# Simulated properties of Mn5Co3F26, polymorph F2 (part 1 of 2)

The nominal charges in Mn5Co3F26 are Mn +4, Co +2 and F -1. A structure search gave the polymorphs and their orderings their names. “The learned potential” is the interatomic potential of that search. PET-MAD and PET-OMat are open learned potentials, and are named wherever they're used. Our DFT code, like VASP, is a plane-wave DFT code. These logs supplement a report on the compound, whose other calculations supply the inputs that aren't derived here.

F2-14, an ordering of polymorph F2, as relaxed in r²SCAN+rVV10 with no U, in fractional coordinates:
P1; a 4.953, b 5.232, c 15.492, α 89.4, β 80.8, γ 90.0
Mn 0.577 0.356 0.750
Mn 0.345 0.343 0.222
Mn 0.203 0.809 0.518
Mn 0.854 0.845 0.222
Mn 0.967 0.851 0.986
Co 0.467 0.350 0.986
Co 0.077 0.855 0.750
Co 0.695 0.307 0.512
F 0.865 0.533 0.778
F 0.065 0.157 0.187
F 0.421 0.655 0.723
F 0.514 0.046 0.246
F 0.479 0.996 0.553
F 0.530 0.321 0.107
F 0.406 0.380 0.862
F 0.035 0.106 0.493
F 0.627 0.285 0.408
F 0.808 0.556 0.960
F 0.124 0.147 0.012
F 0.750 0.330 0.636
F 0.363 0.516 0.552
F 0.255 0.671 0.013
F 0.185 0.639 0.188
F 0.911 0.862 0.328
F 0.734 0.059 0.777
F 0.010 0.831 0.631
F 0.170 0.365 0.326
F 0.791 0.821 0.102
F 0.136 0.879 0.874
F 0.916 0.621 0.492
F 0.379 0.789 0.414
F 0.288 0.179 0.722
F 0.636 0.530 0.246
F 0.678 0.029 0.959
Mn has 6 F at 1.70–1.97 Å; Co has 6 F at 1.71–2.00 Å.
By those neighbours, the Mn polyhedra share corners with one another and form isolated groups and sheets; no two Co share an anion. All the bonds between cations and anions together form sheets.

A calculation below may use another cell or other axes, or relax the structure again.

## Magnetism of Mn5Co3F26, polymorph F2

The report has this polymorph's magnetic study, which fixed its Hubbard U as follows.

Our DFT code, linear response in r²SCAN+U, polymorph F2, in a first state, with U in = Co 4.0 eV, Mn 4.0 eV, cell repeated 2×1×1
Crystal: 68 atoms, lattice volume = 799.854 Å³
Mn (atom 26 and its equivalents): n₀ = 4.7881, χ₀ = -0.1551 eV⁻¹, χ = -0.0861 eV⁻¹, U = 5.154 eV
Mn (atom 27 and its equivalents): n₀ = 4.6830, χ₀ = -0.2875 eV⁻¹, χ = -0.1081 eV⁻¹, U = 5.753 eV
Mn (atom 28 and its equivalents): n₀ = 4.7877, χ₀ = -0.1523 eV⁻¹, χ = -0.0853 eV⁻¹, U = 5.135 eV
Mn (atom 29 and its equivalents): n₀ = 4.6922, χ₀ = -0.2775 eV⁻¹, χ = -0.1085 eV⁻¹, U = 5.613 eV
Mn (atom 30 and its equivalents): n₀ = 4.6872, χ₀ = -0.2766 eV⁻¹, χ = -0.1089 eV⁻¹, U = 5.568 eV
Co (atom 31 and its equivalents): n₀ = 6.6942, χ₀ = -0.2002 eV⁻¹, χ = -0.0934 eV⁻¹, U = 5.710 eV
Co (atom 32 and its equivalents): n₀ = 6.6882, χ₀ = -0.1934 eV⁻¹, χ = -0.0936 eV⁻¹, U = 5.517 eV
Co (atom 33 and its equivalents): n₀ = 7.1246, χ₀ = -0.0607 eV⁻¹, χ = -0.0435 eV⁻¹, U = 6.393 eV

Our DFT code, linear response in r²SCAN+U, polymorph F2, in the lowest state of that study, with U in = Co 5.87 eV, Mn 5.44 eV, cell repeated 2×1×1
Crystal: 68 atoms, lattice volume = 799.854 Å³
Mn (atom 26 and its equivalents): n₀ = 4.7561, χ₀ = -0.1412 eV⁻¹, χ = -0.0823 eV⁻¹, U = 5.064 eV
Mn (atom 27 and its equivalents): n₀ = 4.6503, χ₀ = -0.2677 eV⁻¹, χ = -0.1049 eV⁻¹, U = 5.781 eV
Mn (atom 28 and its equivalents): n₀ = 4.7574, χ₀ = -0.1389 eV⁻¹, χ = -0.0815 eV⁻¹, U = 5.061 eV
Mn (atom 29 and its equivalents): n₀ = 4.6602, χ₀ = -0.2625 eV⁻¹, χ = -0.1054 eV⁻¹, U = 5.675 eV
Mn (atom 30 and its equivalents): n₀ = 4.6542, χ₀ = -0.2615 eV⁻¹, χ = -0.1058 eV⁻¹, U = 5.627 eV
Co (atom 31 and its equivalents): n₀ = 6.6433, χ₀ = -0.1767 eV⁻¹, χ = -0.0885 eV⁻¹, U = 5.642 eV
Co (atom 32 and its equivalents): n₀ = 6.6364, χ₀ = -0.1735 eV⁻¹, χ = -0.0888 eV⁻¹, U = 5.502 eV
Co (atom 33 and its equivalents): n₀ = 7.1066, χ₀ = -0.0428 eV⁻¹, χ = -0.0340 eV⁻¹, U = 5.955 eV

U by element, polymorph F2. The U used comes from the state before the last search, as the mean over that element's sites, and the last column is how far it moves when recalculated in that search's lowest state
element  U used (eV)  from             change (eV)
Co       5.87         linear response  -0.17
Mn       5.44         linear response  0.0

## The Hubbard U of Mn5Co3F26, polymorph F2

Semilocal functionals spread the electrons of a partly filled d or f shell too far, because each electron partly repels itself. DFT+U adds a penalty on fractional occupations of that shell, and its strength U has to come from somewhere. Here it is calculated in two ways, in VASP 6.6.1 with r²SCAN.

The structure is state F2-14 of polymorph F2. These are its lattice vectors in Å, and its atoms with their fractional coordinates:

```
   4.9535    0.0025   -0.0041
  -0.0014    5.2316   -0.0102
  -2.4629   -0.1440   15.2945
1 F 0.1348 0.4671 0.7782
2 F 0.9353 0.8429 0.1871
3 F 0.5788 0.3453 0.7234
4 F 0.4864 0.9545 0.2458
5 F 0.5213 0.0044 0.5535
6 F 0.4704 0.6794 0.1071
7 F 0.5939 0.6202 0.8622
8 F 0.9654 0.8944 0.4930
9 F 0.3731 0.7153 0.4075
10 F 0.1918 0.4444 0.9601
11 F 0.8760 0.8535 0.0116
12 F 0.2503 0.6698 0.6355
13 F 0.6374 0.4842 0.5521
14 F 0.7451 0.3295 0.0132
15 F 0.8145 0.3615 0.1877
16 F 0.0891 0.1383 0.3276
17 F 0.2660 0.9407 0.7773
18 F 0.9898 0.1687 0.6309
19 F 0.8296 0.6353 0.3261
20 F 0.2087 0.1787 0.1018
21 F 0.8640 0.1211 0.8741
22 F 0.0840 0.3794 0.4921
23 F 0.6210 0.2112 0.4139
24 F 0.7123 0.8214 0.7225
25 F 0.3644 0.4697 0.2465
26 F 0.3221 0.9706 0.9587
27 Mn 0.4231 0.6439 0.7496
28 Mn 0.6547 0.6565 0.2217
29 Mn 0.7972 0.1915 0.5182
30 Mn 0.1463 0.1555 0.2225
31 Mn 0.0331 0.1494 0.9863
32 Co 0.5331 0.6503 0.9862
33 Co 0.9232 0.1445 0.7504
34 Co 0.3048 0.6931 0.5116
```

### The U that matches a hybrid functional

A hybrid functional removes part of the same self-interaction error as a U does, with no parameter for each element. So one way to fix U is to ask at which value r²SCAN+U leaves the same moment on the open shell as HSE06 does. That moment measures how far the shell's electrons are shared with its neighbours. All these runs have the cell of 34 atoms, a 3×3×1 k-mesh and a cutoff of 500 eV, so that they can be compared directly. The U has Dudarev's form, in which it stands for U − J, and is the same on every open shell. Every run starts from the orbitals at U = 4 eV, directly or through its neighbours in U, and is restarted if it doesn't settle, sometimes from free atoms. The inputs shown are excerpts, and the cycles shown are the last start's last. HSE06 has PRECFOCK = Fast. In the tables of moments, ion 27 is Mn, ion 28 is Mn, ion 29 is Mn, ion 30 is Mn, ion 31 is Mn, ion 32 is Co, ion 33 is Co, ion 34 is Co.

#### r²SCAN+U at U = 0 eV

```
DAV:  17    -0.292389955338E+03    0.51960E-04   -0.50502E-05  3000   0.244E-01    0.309E-02
DAV:  18    -0.292389931137E+03    0.24201E-04   -0.51701E-05  3165   0.193E-01
   1 F= -.29238993E+03 E0= -.29238993E+03  d E =-.776964E-10  mag=    25.9993

 magnetization (x)
# of ion       s       p       d       f       tot
   27        0.012   0.018   2.815   0.001   2.846
   28        0.013   0.016   2.866   0.001   2.895
   29        0.012   0.017   2.734   0.001   2.763
   30        0.012   0.013   3.518   0.000   3.543
   31        0.012   0.017   2.816   0.000   2.845
   32        0.007   0.008   2.659   0.000   2.674
   33        0.007   0.008   2.663   0.000   2.678
   34        0.011   0.013   3.136   0.000   3.160
```

| Spin | Highest filled level (eV) | Lowest empty level (eV) |
| --- | --- | --- |
| 1 | 0.9324 | 1.8925 |
| 2 | 1.2989 | 1.5524 |

The gap is 1.5524 − (1.2989) = 0.2535 eV.

#### r²SCAN+U at U = 2 eV

```
DAV:  10    -0.284460491931E+03    0.36592E-04   -0.25869E-04  5895   0.159E-01    0.204E-02
DAV:  11    -0.284460477567E+03    0.14365E-04   -0.14524E-04  3900   0.123E-01
   1 F= -.28446048E+03 E0= -.28446048E+03  d E =-.236225E-32  mag=    26.0000

 magnetization (x)
# of ion       s       p       d       f       tot
   27        0.013   0.019   2.911   0.001   2.944
   28        0.013   0.017   2.906   0.001   2.937
   29        0.012   0.017   2.814   0.001   2.845
   30        0.012   0.013   3.625   0.000   3.650
   31        0.013   0.018   2.913   0.000   2.945
   32        0.008   0.008   2.687   0.000   2.703
   33        0.008   0.008   2.685   0.000   2.701
   34        0.012   0.014   3.221   0.000   3.246
```

| Spin | Highest filled level (eV) | Lowest empty level (eV) |
| --- | --- | --- |
| 1 | 0.3880 | 1.7957 |
| 2 | 0.8390 | 1.9837 |

The gap is 1.7957 − (0.8390) = 0.9567 eV.

#### r²SCAN+U at U = 4 eV

```
ENCUT = 500
LASPH = True
LMAXMIX = 6
EDIFF = 3.4e-05
ISMEAR = 0
SIGMA = 0.03
ISPIN = 2
LDAU = True
LDAUTYPE = 2
LDAUL = -1 2 2
LDAUU = 0 4 4
LDAUJ = 0 0 0
METAGGA = R2SCAN
ISTART = 0
ICHARG = 2
```

```
DAV:  53    -0.277035369101E+03   -0.53320E-04   -0.30332E-04  4290   0.382E-01    0.208E-02
DAV:  54    -0.277035402938E+03   -0.33837E-04   -0.26178E-04  4245   0.362E-01
   1 F= -.27703540E+03 E0= -.27703540E+03  d E =-.710797E-17  mag=    26.0002

 magnetization (x)
# of ion       s       p       d       f       tot
   27        0.014   0.020   2.992   0.001   3.027
   28        0.014   0.018   2.963   0.001   2.995
   29        0.013   0.018   2.897   0.001   2.930
   30        0.012   0.013   3.703   0.000   3.728
   31        0.014   0.019   2.994   0.001   3.027
   32        0.008   0.008   2.720   0.000   2.737
   33        0.008   0.008   2.719   0.000   2.735
   34        0.013   0.015   3.294   0.000   3.322
```

| Spin | Highest filled level (eV) | Lowest empty level (eV) |
| --- | --- | --- |
| 1 | -0.1422 | 1.6972 |
| 2 | 0.3261 | 2.5103 |

The gap is 1.6972 − (0.3261) = 1.3711 eV.

#### r²SCAN+U at U = 6 eV

```
DAV:  11    -0.270042797433E+03    0.48025E-04   -0.36585E-05  3375   0.131E-01    0.270E-02
DAV:  12    -0.270042816883E+03   -0.19450E-04   -0.24221E-05  3000   0.105E-01
   1 F= -.27004282E+03 E0= -.27004282E+03  d E =-.139738E-27  mag=    26.0000

 magnetization (x)
# of ion       s       p       d       f       tot
   27        0.015   0.021   3.072   0.001   3.109
   28        0.014   0.019   3.036   0.001   3.070
   29        0.014   0.019   2.986   0.001   3.020
   30        0.013   0.013   3.761   0.000   3.786
   31        0.015   0.021   3.072   0.001   3.109
   32        0.008   0.008   2.749   0.000   2.766
   33        0.008   0.009   2.748   0.000   2.765
   34        0.014   0.016   3.363   0.000   3.392
```

| Spin | Highest filled level (eV) | Lowest empty level (eV) |
| --- | --- | --- |
| 1 | -0.4149 | 1.6089 |
| 2 | -0.2018 | 3.0649 |

The gap is 1.6089 − (-0.2018) = 1.8107 eV.

#### r²SCAN+U at U = 8 eV

```
DAV:  10    -0.263440352899E+03    0.91941E-04   -0.78997E-05  3750   0.188E-01    0.399E-02
DAV:  11    -0.263440365275E+03   -0.12376E-04   -0.38962E-05  3690   0.163E-01
   1 F= -.26344037E+03 E0= -.26344037E+03  d E =-.753166E-53  mag=    26.0000

 magnetization (x)
# of ion       s       p       d       f       tot
   27        0.016   0.023   3.154   0.001   3.195
   28        0.015   0.020   3.124   0.001   3.159
   29        0.015   0.020   3.084   0.001   3.120
   30        0.013   0.013   3.803   0.000   3.830
   31        0.016   0.022   3.154   0.001   3.193
   32        0.008   0.008   2.772   0.000   2.789
   33        0.008   0.008   2.772   0.000   2.788
   34        0.014   0.017   3.426   0.000   3.458
```

| Spin | Highest filled level (eV) | Lowest empty level (eV) |
| --- | --- | --- |
| 1 | -0.3230 | 1.5237 |
| 2 | -0.6825 | 3.5223 |

The gap is 1.5237 − (-0.3230) = 1.8467 eV.

#### r²SCAN+U at U = 10 eV

```
DAV:  11    -0.257205270388E+03   -0.51433E-04   -0.31748E-05  3705   0.222E-01    0.385E-02
DAV:  12    -0.257205304337E+03   -0.33949E-04   -0.41985E-05  3390   0.134E-01
   1 F= -.25720530E+03 E0= -.25720530E+03  d E =-.248555E-19  mag=    26.0000

 magnetization (x)
# of ion       s       p       d       f       tot
   27        0.017   0.025   3.240   0.001   3.284
   28        0.016   0.021   3.225   0.001   3.263
   29        0.016   0.021   3.194   0.001   3.232
   30        0.013   0.013   3.833   0.000   3.860
   31        0.017   0.024   3.240   0.001   3.282
   32        0.008   0.008   2.791   0.000   2.808
   33        0.008   0.008   2.791   0.000   2.807
   34        0.015   0.017   3.487   0.000   3.520
```

| Spin | Highest filled level (eV) | Lowest empty level (eV) |
| --- | --- | --- |
| 1 | -0.2176 | 1.4533 |
| 2 | -0.5280 | 3.9597 |

The gap is 1.4533 − (-0.2176) = 1.6709 eV.

#### HSE06

```
ENCUT = 500
LASPH = True
LMAXMIX = 6
EDIFF = 0.000136
ISMEAR = 0
SIGMA = 0.03
ISPIN = 2
GGA = PE
LHFCALC = True
HFSCREEN = 0.20787
PRECFOCK = Fast
ISTART = 1
ICHARG = 0
```

```
DAV:   8    -0.264009382215E+03    0.17157E-03   -0.30692E-04  3600   0.240E-01    0.164E-01
DAV:   9    -0.264009291668E+03    0.90547E-04   -0.33198E-04  3630   0.212E-01
   1 F= -.26400929E+03 E0= -.26400929E+03  d E =-.198971E-61  mag=    26.0000

 magnetization (x)
# of ion       s       p       d       f       tot
   27        0.013   0.021   2.903   0.001   2.937
   28        0.012   0.018   2.880   0.001   2.912
   29        0.012   0.019   2.825   0.001   2.857
   30        0.010   0.012   3.641   0.000   3.663
   31        0.013   0.020   2.903   0.001   2.936
   32        0.006   0.007   2.713   0.000   2.726
   33        0.006   0.007   2.711   0.000   2.724
   34        0.009   0.012   3.266   0.000   3.287
```

| Spin | Highest filled level (eV) | Lowest empty level (eV) |
| --- | --- | --- |
| 1 | -0.4443 | 2.1129 |
| 2 | 0.0316 | 2.5395 |

The gap is 2.1129 − (0.0316) = 2.0813 eV.

#### Matching

HSE06's gap is 2.0813 eV, and the scan's gaps run from 0.2535 to 1.8467 eV. No two neighbouring runs with a gap and HSE06's spin state lie on either side of it, so the gap fixes no U.

The gap reaches half of HSE06's at U = 2 + 2 × (1.0407 − 0.9567) / (1.3711 − 0.9567) = 2.41 eV. No shell that gets a U is given a lower one, so that the crystal stays clearly an insulator, as it is in HSE06.

Mn's mean moment is 3.0304 μB in HSE06, and 2.9498 and 3.0338 at U = 0 and 2 eV. So U = 0 + 2 × (3.0304 − 2.9498) / (3.0338 − 2.9498) = 1.92 eV. Atom by atom the same working gives 1.83, 0.70, 2.27, 2.41, 1.79, and those that match have a standard deviation of 0.60 eV. The moment changes by 0.0420 μB per eV there, so its last printed digit is worth 0.02 eV. In quadrature these give ± 0.60 eV, which is numerical only.

Co's mean moment is 2.8967 μB in HSE06, and 2.8643 and 2.9110 at U = 2 and 4 eV. So U = 2 + 2 × (2.8967 − 2.8643) / (2.9110 − 2.8643) = 3.39 eV. Atom by atom the same working gives 3.58, 3.53, 3.23, and those that match have a standard deviation of 0.15 eV. The moment changes by 0.0233 μB per eV there, so its last printed digit is worth 0.04 eV. In quadrature these give ± 0.16 eV, which is numerical only.

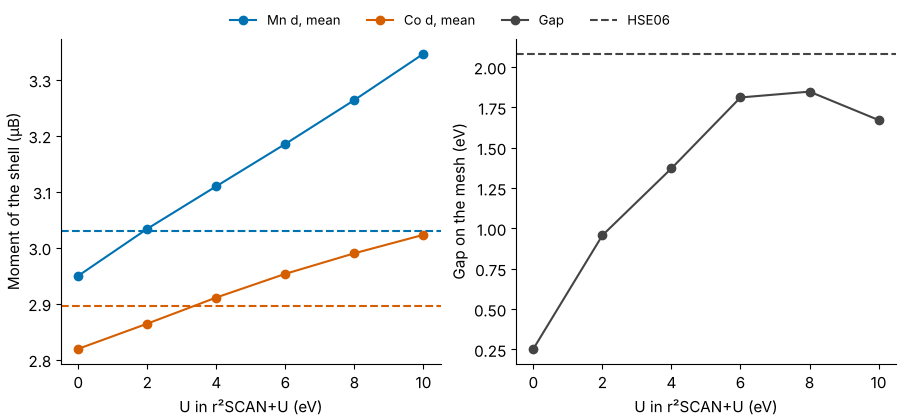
The open shell's moment (left) and the gap (right) in r²SCAN+U against U. The dashed lines are HSE06's values on the same cell and k-mesh.

### Linear response

The exact energy is straight between whole numbers of electrons, and a semilocal functional's is curved. DFT+U assumes that the same should hold for one shell. Linear response measures that curvature. The levels of one atom's shell are lowered by a small amount α, and the shell's electrons N are counted. With the density held the answer is χ₀ = dN/dα, which comes from the orbitals mixing anew, and in a metal also from their refilling. Once the density is self-consistent it is χ, which the electrons' repulsion has made smaller. Then U = 1/χ − 1/χ₀. In VASP the shift is LDAUTYPE = 3, whose LDAUU and LDAUJ lower the two spins' levels. It can't be joined with a U, so the state that answers is plain r²SCAN's. A meta-GGA's potential depends on the kinetic-energy density too, so that is held along with the density. The occupation matrices are held with them, which is why the bare count is read from the table of charges. Only the shifted atom's own answer is inverted, and not the matrix over all sites.

#### Mn (atom 30), in a cell of 34 atoms

The cell is the primitive one, which puts the shifted atom's nearest image 4.95 Å away, and the k-mesh is 3×3×1. The shifted atom is made a species of its own, so these outputs number the ions anew, with it as ion 1. Of the other Mn, ion 31 lies 8.05 Å from it, ion 32 lies 3.57 Å from it, ion 33 lies 5.15 Å from it, ion 34 lies 3.61 Å from it.

The main lines of the ground state's input and its cycles, both from its last start if it needed several, the shell's occupation matrix for each spin, and the charges and moments:

```
ENCUT = 500
LASPH = True
LMAXMIX = 6
EDIFF = 6.800000000000001e-07
ISMEAR = 0
SIGMA = 0.03
ISPIN = 2
METAGGA = R2SCAN
LDAU = True
LDAUTYPE = 3
LDAUL = 2 -1 -1 2
LDAUU = 0 0 0 0
LDAUJ = 0 0 0 0
ISTART = 0
ICHARG = 2
```

```
       N       E                     dE             d eps       ncg     rms          rms(c)
DAV:   1     0.891845219355E+04    0.89185E+04   -0.13090E+05  5928   0.268E+03
DAV:   2     0.198481763707E+04   -0.69336E+04   -0.63371E+04  5538   0.116E+03
DAV:   3     0.376460627287E+01   -0.19811E+04   -0.18258E+04  7461   0.735E+02
DAV:   4    -0.382062311500E+03   -0.38583E+03   -0.33606E+03  7944   0.404E+02
DAV:   5    -0.461541157804E+03   -0.79479E+02   -0.73061E+02  8034   0.264E+02
DAV:   6    -0.476114913080E+03   -0.14574E+02   -0.13901E+02  8034   0.139E+02    0.576E+01
DAV:   7    -0.313216689875E+03    0.16290E+03   -0.20509E+02  7491   0.193E+02    0.626E+01
DAV:   8    -0.298668718831E+03    0.14548E+02   -0.47076E+01  7707   0.103E+02    0.308E+01
DAV:   9    -0.293246965778E+03    0.54218E+01   -0.55457E+01  7671   0.101E+02    0.340E+01
DAV:  10    -0.290735786643E+03    0.25112E+01   -0.11793E+01  7572   0.637E+01    0.237E+01
DAV:  11    -0.290963111139E+03   -0.22732E+00   -0.11141E+01  7797   0.405E+01    0.239E+01
DAV:  12    -0.292083035211E+03   -0.11199E+01   -0.28941E+01  6618   0.440E+01    0.217E+01
DAV:  13    -0.291426637049E+03    0.65640E+00   -0.56215E+00  6915   0.339E+01    0.182E+01
DAV:  14    -0.291267795283E+03    0.15884E+00   -0.45951E+00  7923   0.173E+01    0.730E+00
DAV:  15    -0.291587870282E+03   -0.32007E+00   -0.24968E-01  7878   0.808E+00    0.697E+00
DAV:  16    -0.291737170006E+03   -0.14930E+00   -0.76741E-02  7968   0.451E+00    0.624E+00
DAV:  17    -0.292195144547E+03   -0.45797E+00   -0.29896E-01  7653   0.158E+01    0.350E+00
DAV:  18    -0.292337794068E+03   -0.14265E+00   -0.20341E-01  7968   0.870E+00    0.415E+00
DAV:  19    -0.292329553732E+03    0.82403E-02   -0.12463E-01  7869   0.505E+00    0.225E+00
DAV:  20    -0.292351767996E+03   -0.22214E-01   -0.23445E-02  7932   0.277E+00    0.176E+00
DAV:  21    -0.292367757691E+03   -0.15990E-01   -0.54092E-02  7878   0.312E+00    0.946E-01
DAV:  22    -0.292371614485E+03   -0.38568E-02   -0.59348E-03  8040   0.967E-01    0.867E-01
DAV:  23    -0.292379892370E+03   -0.82779E-02   -0.12813E-02  7860   0.228E+00    0.660E-01
DAV:  24    -0.292382101692E+03   -0.22093E-02   -0.39754E-03  7896   0.121E+00    0.541E-01
DAV:  25    -0.292383960437E+03   -0.18587E-02   -0.60042E-03  7356   0.212E+00    0.349E-01
DAV:  26    -0.292385083894E+03   -0.11235E-02   -0.36542E-03  8013   0.101E+00    0.255E-01
DAV:  27    -0.292385777333E+03   -0.69344E-03   -0.95119E-04  8022   0.529E-01    0.211E-01
DAV:  28    -0.292386524669E+03   -0.74734E-03   -0.78357E-04  8040   0.581E-01    0.163E-01
DAV:  29    -0.292387252428E+03   -0.72776E-03   -0.85964E-04  8013   0.697E-01    0.131E-01
DAV:  30    -0.292388052301E+03   -0.79987E-03   -0.31384E-03  7815   0.136E+00    0.136E-01
DAV:  31    -0.292388936084E+03   -0.88378E-03   -0.17714E-03  7950   0.629E-01    0.116E-01
DAV:  32    -0.292389311936E+03   -0.37585E-03   -0.96987E-04  7995   0.655E-01    0.979E-02
DAV:  33    -0.292389602897E+03   -0.29096E-03   -0.71768E-04  8004   0.464E-01    0.769E-02
DAV:  34    -0.292389761355E+03   -0.15846E-03   -0.23363E-04  7689   0.320E-01    0.547E-02
DAV:  35    -0.292389822582E+03   -0.61227E-04   -0.29900E-04  7806   0.340E-01    0.455E-02
DAV:  36    -0.292389887553E+03   -0.64971E-04   -0.18914E-04  6816   0.366E-01    0.429E-02
DAV:  37    -0.292389922764E+03   -0.35212E-04   -0.13240E-04  7653   0.180E-01    0.388E-02
DAV:  38    -0.292389943190E+03   -0.20426E-04   -0.37733E-05  6861   0.125E-01    0.310E-02
DAV:  39    -0.292389951904E+03   -0.87137E-05   -0.49109E-05  6051   0.131E-01    0.319E-02
DAV:  40    -0.292389958793E+03   -0.68894E-05   -0.57636E-05  6222   0.134E-01    0.281E-02
DAV:  41    -0.292389969794E+03   -0.11001E-04   -0.22172E-05  5376   0.784E-02    0.239E-02
DAV:  42    -0.292389968830E+03    0.96369E-06   -0.18270E-05  5376   0.906E-02    0.160E-02
DAV:  43    -0.292389969246E+03   -0.41591E-06   -0.10582E-05  5115   0.546E-02    0.100E-02
DAV:  44    -0.292389967484E+03    0.17618E-05   -0.55385E-06  3873   0.547E-02    0.525E-03
DAV:  45    -0.292389965952E+03    0.15326E-05   -0.36879E-06  3774   0.376E-02    0.269E-03
DAV:  46    -0.292389965300E+03    0.65139E-06   -0.42802E-06  3846   0.210E-02
   1 F= -.29238997E+03 E0= -.29238997E+03  d E =-.133258E-09  mag=    26.0001
```

```
spin component  1
  0.9034 -0.0186 -0.0158  0.0152  0.0251
 -0.0186  0.9240  0.0513 -0.0272  0.0203
 -0.0158  0.0513  0.4920  0.2533 -0.0414
  0.0152 -0.0272  0.2533  0.7915  0.0163
  0.0251  0.0203 -0.0414  0.0163  0.9080
spin component  2
  0.0934  0.0045  0.0022 -0.0071 -0.0216
  0.0045  0.0781 -0.0112  0.0055 -0.0041
  0.0022 -0.0112  0.1709 -0.0560  0.0056
 -0.0071  0.0055 -0.0560  0.1026 -0.0165
 -0.0216 -0.0041  0.0056 -0.0165  0.0453
```

```
 total charge
# of ion       s       p       d       f       tot
    1        2.113   6.168   4.484   0.041  12.806
   31        2.147   6.277   4.373   0.064  12.860
   32        2.147   6.276   4.393   0.065  12.881
   33        2.150   6.286   4.379   0.067  12.882
   34        2.146   6.277   4.378   0.064  12.865

 magnetization (x)
# of ion       s       p       d       f       tot
    1        0.012   0.013   3.518   0.000   3.543
   31        0.012   0.018   2.815   0.001   2.846
   32        0.013   0.016   2.866   0.000   2.895
   33        0.012   0.017   2.733   0.001   2.763
   34        0.012   0.017   2.816   0.000   2.845
```

The two traces add to 4.0189 + 0.4903 = 4.5092 d electrons. The table of charges is a slightly different projection, and has 4.484. A run with the density held has this input, and a self-consistent one ICHARG = 1 in place of 11:

```
ENCUT = 500
LASPH = True
LMAXMIX = 6
EDIFF = 6.800000000000001e-07
ISMEAR = 0
SIGMA = 0.03
ISPIN = 2
METAGGA = R2SCAN
LDAU = True
LDAUTYPE = 3
LDAUL = 2 -1 -1 2
LDAUU = 0.1 0.0 0.0 0.0
LDAUJ = 0.1 0.0 0.0 0.0
ISTART = 1
ICHARG = 11
```

With the density held, and LDAUU = 0 and LDAUJ = 0, which should give back the ground state:

```
DAV:   5    -0.292389964748E+03   -0.27932E-07   -0.27886E-07  2370   0.695E-03
DAV:   6    -0.292389964771E+03   -0.23028E-07   -0.23247E-07  2370   0.639E-03
   1 F= -.29238996E+03 E0= -.29238996E+03  d E =-.132558E-09  mag=    26.0001

 total charge
# of ion       s       p       d       f       tot
    1        2.113   6.168   4.484   0.041  12.806
   31        2.147   6.277   4.373   0.064  12.860
   32        2.147   6.276   4.393   0.065  12.881
   33        2.150   6.286   4.379   0.067  12.882
   34        2.146   6.277   4.378   0.064  12.865

 magnetization (x)
# of ion       s       p       d       f       tot
    1        0.012   0.013   3.518   0.000   3.543
   31        0.012   0.018   2.815   0.001   2.846
   32        0.013   0.016   2.866   0.000   2.895
   33        0.012   0.017   2.733   0.001   2.763
   34        0.012   0.017   2.816   0.000   2.845
```

With the density held, and LDAUU = 0.1 and LDAUJ = 0.1:

```
DAV:   5    -0.292842001386E+03   -0.96159E-07   -0.95733E-07  2370   0.126E-02
DAV:   6    -0.292842001457E+03   -0.70802E-07   -0.70978E-07  2370   0.106E-02
   1 F= -.29284200E+03 E0= -.29284200E+03  d E =-.133263E-09  mag=    26.0001

 total charge
# of ion       s       p       d       f       tot
    1        2.113   6.168   4.506   0.041  12.828
   31        2.147   6.277   4.373   0.064  12.860
   32        2.147   6.276   4.387   0.065  12.875
   33        2.150   6.286   4.379   0.067  12.882
   34        2.146   6.277   4.378   0.064  12.864

 magnetization (x)
# of ion       s       p       d       f       tot
    1        0.012   0.013   3.523   0.000   3.548
   31        0.012   0.018   2.815   0.001   2.846
   32        0.013   0.016   2.860   0.001   2.889
   33        0.012   0.017   2.733   0.001   2.763
   34        0.012   0.017   2.815   0.000   2.845
```

With the density held, and LDAUU = -0.1 and LDAUJ = -0.1:

```
DAV:   5    -0.291940184417E+03   -0.10001E-06   -0.99782E-07  2370   0.130E-02
DAV:   6    -0.291940184491E+03   -0.73414E-07   -0.73725E-07  2370   0.107E-02
   1 F= -.29194018E+03 E0= -.29194018E+03  d E =-.132320E-09  mag=    26.0001

 total charge
# of ion       s       p       d       f       tot
    1        2.113   6.168   4.461   0.041  12.784
   31        2.147   6.277   4.373   0.064  12.860
   32        2.147   6.276   4.400   0.065  12.888
   33        2.150   6.286   4.379   0.067  12.882
   34        2.146   6.277   4.378   0.064  12.865

 magnetization (x)
# of ion       s       p       d       f       tot
    1        0.012   0.013   3.513   0.000   3.538
   31        0.012   0.018   2.815   0.001   2.846
   32        0.013   0.016   2.873   0.000   2.902
   33        0.012   0.017   2.733   0.001   2.763
   34        0.012   0.017   2.816   0.000   2.845
```

Self-consistent, with LDAUU = 0.1 and LDAUJ = 0.1:

```
DAV:  11    -0.292841238139E+03    0.88099E-06   -0.23597E-07  2523   0.895E-03    0.701E-04
DAV:  12    -0.292841237639E+03    0.50007E-06   -0.30983E-07  2514   0.709E-03
   1 F= -.29284124E+03 E0= -.29284124E+03  d E =-.152343E-09  mag=    26.0000

spin component  1
  0.9048 -0.0180 -0.0157  0.0150  0.0243
 -0.0180  0.9243  0.0512 -0.0271  0.0199
 -0.0157  0.0512  0.4933  0.2527 -0.0413
  0.0150 -0.0271  0.2527  0.7921  0.0163
  0.0243  0.0199 -0.0413  0.0163  0.9086
spin component  2
  0.0939  0.0045  0.0022 -0.0072 -0.0217
  0.0045  0.0786 -0.0113  0.0055 -0.0041
  0.0022 -0.0113  0.1718 -0.0561  0.0056
 -0.0072  0.0055 -0.0561  0.1032 -0.0166
 -0.0217 -0.0041  0.0056 -0.0166  0.0456
```

The traces are 4.0231 + 0.4931 = 4.5162.

Self-consistent, with LDAUU = -0.1 and LDAUJ = -0.1:

```
DAV:  10    -0.291939381306E+03   -0.94427E-06   -0.42321E-07  2613   0.912E-03    0.889E-04
DAV:  11    -0.291939381740E+03   -0.43403E-06   -0.38134E-07  2640   0.100E-02
   1 F= -.29193938E+03 E0= -.29193938E+03  d E =-.106269E-09  mag=    26.0000

spin component  1
  0.9019 -0.0192 -0.0158  0.0154  0.0259
 -0.0192  0.9236  0.0514 -0.0272  0.0206
 -0.0158  0.0514  0.4907  0.2540 -0.0414
  0.0154 -0.0272  0.2540  0.7910  0.0162
  0.0259  0.0206 -0.0414  0.0162  0.9074
spin component  2
  0.0928  0.0045  0.0022 -0.0071 -0.0216
  0.0045  0.0776 -0.0112  0.0055 -0.0041
  0.0022 -0.0112  0.1702 -0.0558  0.0055
 -0.0071  0.0055 -0.0558  0.1021 -0.0164
 -0.0216 -0.0041  0.0055 -0.0164  0.0450
```

The traces are 4.0146 + 0.4877 = 4.5023.

With the density held, and LDAUU = 0.05 and LDAUJ = 0.05:

```
DAV:   5    -0.292615702993E+03   -0.74229E-07   -0.74613E-07  2370   0.117E-02
DAV:   6    -0.292615703049E+03   -0.56629E-07   -0.55987E-07  2370   0.994E-03
   1 F= -.29261570E+03 E0= -.29261570E+03  d E =-.132820E-09  mag=    26.0001

 total charge
# of ion       s       p       d       f       tot
    1        2.113   6.168   4.495   0.041  12.817
   31        2.147   6.277   4.373   0.064  12.860
   32        2.147   6.276   4.390   0.065  12.878
   33        2.150   6.286   4.379   0.067  12.882
   34        2.146   6.277   4.378   0.064  12.864

 magnetization (x)
# of ion       s       p       d       f       tot
    1        0.012   0.013   3.520   0.000   3.545
   31        0.012   0.018   2.815   0.001   2.846
   32        0.013   0.016   2.863   0.001   2.892
   33        0.012   0.017   2.733   0.001   2.763
   34        0.012   0.017   2.815   0.000   2.845
```

With the density held, and LDAUU = -0.05 and LDAUJ = -0.05:

```
DAV:   5    -0.292164790186E+03   -0.74666E-07   -0.74462E-07  2370   0.119E-02
DAV:   6    -0.292164790242E+03   -0.56221E-07   -0.55767E-07  2370   0.986E-03
   1 F= -.29216479E+03 E0= -.29216479E+03  d E =-.132382E-09  mag=    26.0001

 total charge
# of ion       s       p       d       f       tot
    1        2.113   6.168   4.473   0.041  12.795
   31        2.147   6.277   4.373   0.064  12.860
   32        2.147   6.276   4.397   0.065  12.885
   33        2.150   6.286   4.379   0.067  12.882
   34        2.146   6.277   4.378   0.064  12.865

 magnetization (x)
# of ion       s       p       d       f       tot
    1        0.012   0.013   3.515   0.000   3.541
   31        0.012   0.018   2.815   0.001   2.846
   32        0.013   0.016   2.870   0.000   2.899
   33        0.012   0.017   2.733   0.001   2.763
   34        0.012   0.017   2.816   0.000   2.845
```

Self-consistent, with LDAUU = 0.05 and LDAUJ = 0.05:

```
DAV:  11    -0.292615514234E+03    0.78473E-06   -0.16914E-07  2370   0.648E-03    0.597E-04
DAV:  12    -0.292615514063E+03    0.17111E-06   -0.23206E-07  2424   0.597E-03
   1 F= -.29261551E+03 E0= -.29261551E+03  d E =-.139135E-09  mag=    26.0000

spin component  1
  0.9041 -0.0183 -0.0158  0.0151  0.0247
 -0.0183  0.9242  0.0512 -0.0271  0.0201
 -0.0158  0.0512  0.4926  0.2530 -0.0413
  0.0151 -0.0271  0.2530  0.7918  0.0163
  0.0247  0.0201 -0.0413  0.0163  0.9083
spin component  2
  0.0937  0.0045  0.0022 -0.0072 -0.0217
  0.0045  0.0783 -0.0113  0.0055 -0.0041
  0.0022 -0.0113  0.1714 -0.0560  0.0056
 -0.0072  0.0055 -0.0560  0.1029 -0.0166
 -0.0217 -0.0041  0.0056 -0.0166  0.0454
```

The traces are 4.0210 + 0.4917 = 4.5127.

Self-consistent, with LDAUU = -0.05 and LDAUJ = -0.05:

```
DAV:  10    -0.292164586341E+03   -0.82491E-06   -0.23441E-07  2505   0.853E-03    0.751E-04
DAV:  11    -0.292164586714E+03   -0.37358E-06   -0.27795E-07  2424   0.741E-03
   1 F= -.29216459E+03 E0= -.29216459E+03  d E =-.115543E-09  mag=    26.0000

spin component  1
  0.9026 -0.0189 -0.0158  0.0153  0.0255
 -0.0189  0.9238  0.0514 -0.0272  0.0204
 -0.0158  0.0514  0.4913  0.2537 -0.0414
  0.0153 -0.0272  0.2537  0.7913  0.0162
  0.0255  0.0204 -0.0414  0.0162  0.9077
spin component  2
  0.0931  0.0045  0.0022 -0.0071 -0.0216
  0.0045  0.0778 -0.0112  0.0055 -0.0041
  0.0022 -0.0112  0.1706 -0.0559  0.0056
 -0.0071  0.0055 -0.0559  0.1023 -0.0165
 -0.0216 -0.0041  0.0056 -0.0165  0.0451
```

The traces are 4.0167 + 0.4889 = 4.5056.

With the density held, and LDAUU = 0.1 and LDAUJ = -0.1:

```
DAV:   5    -0.292743929412E+03   -0.97833E-07   -0.98088E-07  2370   0.129E-02
DAV:   6    -0.292743929485E+03   -0.72650E-07   -0.72591E-07  2370   0.107E-02
   1 F= -.29274393E+03 E0= -.29274393E+03  d E =-.132320E-09  mag=    26.0001

 total charge
# of ion       s       p       d       f       tot
    1        2.113   6.168   4.489   0.041  12.811
   31        2.147   6.277   4.373   0.064  12.860
   32        2.147   6.276   4.387   0.065  12.875
   33        2.150   6.286   4.379   0.067  12.882
   34        2.146   6.277   4.378   0.064  12.864

 magnetization (x)
# of ion       s       p       d       f       tot
    1        0.012   0.013   3.540   0.000   3.565
   31        0.012   0.018   2.815   0.001   2.846
   32        0.013   0.016   2.860   0.000   2.889
   33        0.012   0.017   2.733   0.001   2.763
   34        0.012   0.017   2.815   0.000   2.845
```

With the density held, and LDAUU = -0.1 and LDAUJ = 0.1:

```
DAV:   5    -0.292038256391E+03   -0.97789E-07   -0.97425E-07  2370   0.128E-02
DAV:   6    -0.292038256463E+03   -0.71959E-07   -0.72111E-07  2370   0.106E-02
   1 F= -.29203826E+03 E0= -.29203826E+03  d E =-.133263E-09  mag=    26.0001

 total charge
# of ion       s       p       d       f       tot
    1        2.113   6.168   4.479   0.041  12.801
   31        2.147   6.277   4.373   0.064  12.860
   32        2.147   6.276   4.400   0.065  12.888
   33        2.150   6.286   4.379   0.067  12.882
   34        2.146   6.277   4.378   0.064  12.865

 magnetization (x)
# of ion       s       p       d       f       tot
    1        0.012   0.013   3.495   0.000   3.521
   31        0.012   0.018   2.815   0.001   2.846
   32        0.013   0.016   2.873   0.001   2.902
   33        0.012   0.017   2.733   0.001   2.763
   34        0.012   0.017   2.816   0.000   2.845
```

Self-consistent, with LDAUU = 0.1 and LDAUJ = -0.1:

```
DAV:   9    -0.292744134148E+03    0.41924E-07   -0.21287E-07  2478   0.772E-03    0.777E-04
DAV:  10    -0.292744133856E+03    0.29180E-06   -0.17500E-07  2388   0.564E-03
   1 F= -.29274413E+03 E0= -.29274413E+03  d E =-.116146E-09  mag=    26.0000

spin component  1
  0.9075 -0.0170 -0.0156  0.0146  0.0228
 -0.0170  0.9251  0.0507 -0.0270  0.0192
 -0.0156  0.0507  0.4977  0.2504 -0.0409
  0.0146 -0.0270  0.2504  0.7936  0.0163
  0.0228  0.0192 -0.0409  0.0163  0.9097
spin component  2
  0.0910  0.0046  0.0022 -0.0070 -0.0212
  0.0046  0.0756 -0.0110  0.0054 -0.0041
  0.0022 -0.0110  0.1666 -0.0549  0.0055
 -0.0070  0.0054 -0.0549  0.0997 -0.0160
 -0.0212 -0.0041  0.0055 -0.0160  0.0440
```

The traces are 4.0336 + 0.4769 = 4.5105.

Self-consistent, with LDAUU = -0.1 and LDAUJ = 0.1:

```
DAV:   9    -0.292038664181E+03    0.19165E-07   -0.24013E-07  2559   0.743E-03    0.893E-04
DAV:  10    -0.292038664457E+03   -0.27566E-06   -0.18289E-07  2487   0.663E-03
   1 F= -.29203866E+03 E0= -.29203866E+03  d E =-.142984E-09  mag=    26.0000

spin component  1
  0.8988 -0.0204 -0.0160  0.0159  0.0276
 -0.0204  0.9228  0.0519 -0.0273  0.0214
 -0.0160  0.0519  0.4863  0.2562 -0.0418
  0.0159 -0.0273  0.2562  0.7894  0.0162
  0.0276  0.0214 -0.0418  0.0162  0.9061
spin component  2
  0.0959  0.0045  0.0022 -0.0073 -0.0221
  0.0045  0.0807 -0.0115  0.0056 -0.0041
  0.0022 -0.0115  0.1754 -0.0570  0.0056
 -0.0073  0.0056 -0.0570  0.1056 -0.0170
 -0.0221 -0.0041  0.0056 -0.0170  0.0466
```

The traces are 4.0034 + 0.5042 = 4.5076.

For shifts of ±0.1 eV, χ₀ = (4.506 − 4.461) / 0.2 = 0.22500 and χ = (4.5162 − 4.5023) / 0.2 = 0.06950 electrons per eV. So U = 1/χ − 1/χ₀ = 14.39 − 4.44 = 9.94 eV, which the rounding of the printed numbers leaves uncertain by 0.14.

The energy falls by Nα + χα²/2, so the last cycles' energies give the same quantities by another road: χ₀ = (2 × (-292.3899648) − (-292.8420015) − (-291.9401845)) / 0.1² = 0.22564, and χ = (2 × (-292.3899653) − (-292.8412376) − (-291.9393817)) / 0.1² = 0.06888. From these U = 10.09 eV.

For shifts of ±0.05 eV, χ₀ = (4.495 − 4.473) / 0.1 = 0.22000 and χ = (4.5127 − 4.5056) / 0.1 = 0.07100 electrons per eV. So U = 1/χ − 1/χ₀ = 14.08 − 4.55 = 9.54 eV, which the rounding of the printed numbers leaves uncertain by 0.27.

The energy falls by Nα + χα²/2, so the last cycles' energies give the same quantities by another road: χ₀ = (2 × (-292.3899648) − (-292.6157030) − (-292.1647902)) / 0.05² = 0.22550, and χ = (2 × (-292.3899653) − (-292.6155141) − (-292.1645867)) / 0.05² = 0.06807. From these U = 10.26 eV.

For Hund's J the two spins are counted apart. With the density held they are half the sum and half the difference of the charge and the moment.

| Run | Lowering of ↑ (eV) | Of ↓ (eV) | ↑ electrons | ↓ electrons |
| --- | --- | --- | --- | --- |
| bare | 0.1 | 0.1 | 4.0145 | 0.4915 |
| bare | -0.1 | -0.1 | 3.9870 | 0.4740 |
| bare | 0.1 | -0.1 | 4.0145 | 0.4745 |
| bare | -0.1 | 0.1 | 3.9870 | 0.4920 |
| screened | 0.1 | 0.1 | 4.0231 | 0.4931 |
| screened | -0.1 | -0.1 | 4.0146 | 0.4877 |
| screened | 0.1 | -0.1 | 4.0336 | 0.4769 |
| screened | -0.1 | 0.1 | 4.0034 | 0.5042 |

Half the sum of the two kinds of shift's slopes is the answer to ↑ alone, and half their difference that to ↓ alone. With a row for each spin that answers and a column for each that is shifted, χ₀ = [[0.1375, 0.0000], [0.0000, 0.0875]] and χ = [[0.0968, -0.0542], [-0.0548, 0.0817]]. Then f = χ⁻¹ − χ₀⁻¹ = [[9.28, 10.98], [11.08, 8.16]] eV, and J = (f↑↓ + f↓↑ − f↑↑ − f↓↓) / 4 = 1.16 eV. With no numerical error f↑↓ and f↓↑ would be equal. That formula weighs the two spins equally. Under opposite shifts they really change by a = 0.1510 and b = -0.1365 per eV, and with those weights J = −((f↑↑ − f↓↑)a + (f↑↓ − f↓↓)b) / (2(a − b)) = 1.14 eV. The latter is the one quoted, and moving the printed numbers at random by their rounding moves it by 0.047 eV.

#### Mn (atom 29), in a cell of 34 atoms

The cell is the primitive one, which puts the shifted atom's nearest image 4.95 Å away, and the k-mesh is 3×3×1. The shifted atom is made a species of its own, so these outputs number the ions anew, with it as ion 1. Of the other Mn, ion 31 lies 4.88 Å from it, ion 32 lies 5.17 Å from it, ion 33 lies 5.15 Å from it, ion 34 lies 7.16 Å from it.

The main lines of the ground state's input and its cycles, both from its last start if it needed several, the shell's occupation matrix for each spin, and the charges and moments:

```
ENCUT = 500
LASPH = True
LMAXMIX = 6
EDIFF = 6.800000000000001e-07
ISMEAR = 0
SIGMA = 0.03
ISPIN = 2
METAGGA = R2SCAN
LDAU = True
LDAUTYPE = 3
LDAUL = 2 -1 -1 2
LDAUU = 0 0 0 0
LDAUJ = 0 0 0 0
ISTART = 0
ICHARG = 2
```

```
       N       E                     dE             d eps       ncg     rms          rms(c)
DAV:   1     0.891845219357E+04    0.89185E+04   -0.13090E+05  5928   0.268E+03
DAV:   2     0.198481763715E+04   -0.69336E+04   -0.63371E+04  5538   0.116E+03
DAV:   3     0.376460629807E+01   -0.19811E+04   -0.18258E+04  7461   0.735E+02
DAV:   4    -0.382062311784E+03   -0.38583E+03   -0.33606E+03  7944   0.404E+02
DAV:   5    -0.461541157728E+03   -0.79479E+02   -0.73061E+02  8034   0.264E+02
DAV:   6    -0.476114913089E+03   -0.14574E+02   -0.13901E+02  8034   0.139E+02    0.576E+01
DAV:   7    -0.313216690022E+03    0.16290E+03   -0.20509E+02  7491   0.193E+02    0.626E+01
DAV:   8    -0.298668718790E+03    0.14548E+02   -0.47076E+01  7707   0.103E+02    0.308E+01
DAV:   9    -0.293246966203E+03    0.54218E+01   -0.55457E+01  7671   0.101E+02    0.340E+01
DAV:  10    -0.290735786560E+03    0.25112E+01   -0.11793E+01  7572   0.637E+01    0.237E+01
DAV:  11    -0.290963111252E+03   -0.22732E+00   -0.11141E+01  7797   0.405E+01    0.239E+01
DAV:  12    -0.292083035881E+03   -0.11199E+01   -0.28941E+01  6618   0.440E+01    0.217E+01
DAV:  13    -0.291426637833E+03    0.65640E+00   -0.56215E+00  6915   0.339E+01    0.182E+01
DAV:  14    -0.291267795065E+03    0.15884E+00   -0.45950E+00  7923   0.173E+01    0.730E+00
DAV:  15    -0.291587870105E+03   -0.32008E+00   -0.24968E-01  7878   0.808E+00    0.697E+00
DAV:  16    -0.291737169507E+03   -0.14930E+00   -0.76740E-02  7968   0.451E+00    0.624E+00
DAV:  17    -0.292195144337E+03   -0.45797E+00   -0.29896E-01  7653   0.158E+01    0.350E+00
DAV:  18    -0.292337793967E+03   -0.14265E+00   -0.20341E-01  7968   0.870E+00    0.415E+00
DAV:  19    -0.292329553964E+03    0.82400E-02   -0.12463E-01  7869   0.505E+00    0.225E+00
DAV:  20    -0.292351768270E+03   -0.22214E-01   -0.23445E-02  7932   0.277E+00    0.176E+00
DAV:  21    -0.292367757890E+03   -0.15990E-01   -0.54092E-02  7878   0.312E+00    0.946E-01
DAV:  22    -0.292371614672E+03   -0.38568E-02   -0.59349E-03  8040   0.967E-01    0.867E-01
DAV:  23    -0.292379892402E+03   -0.82777E-02   -0.12813E-02  7860   0.228E+00    0.660E-01
DAV:  24    -0.292382101709E+03   -0.22093E-02   -0.39753E-03  7896   0.121E+00    0.541E-01
DAV:  25    -0.292383960429E+03   -0.18587E-02   -0.60041E-03  7356   0.212E+00    0.349E-01
DAV:  26    -0.292385083897E+03   -0.11235E-02   -0.36542E-03  8013   0.101E+00    0.255E-01
DAV:  27    -0.292385777331E+03   -0.69343E-03   -0.95117E-04  8022   0.529E-01    0.211E-01
DAV:  28    -0.292386524665E+03   -0.74733E-03   -0.78357E-04  8040   0.581E-01    0.163E-01
DAV:  29    -0.292387252439E+03   -0.72777E-03   -0.85967E-04  8013   0.697E-01    0.131E-01
DAV:  30    -0.292388052315E+03   -0.79988E-03   -0.31387E-03  7815   0.136E+00    0.136E-01
DAV:  31    -0.292388936096E+03   -0.88378E-03   -0.17711E-03  7950   0.629E-01    0.116E-01
DAV:  32    -0.292389311934E+03   -0.37584E-03   -0.97028E-04  7995   0.655E-01    0.979E-02
DAV:  33    -0.292389602946E+03   -0.29101E-03   -0.71734E-04  8004   0.464E-01    0.769E-02
DAV:  34    -0.292389761356E+03   -0.15841E-03   -0.23402E-04  7689   0.320E-01    0.547E-02
DAV:  35    -0.292389822623E+03   -0.61267E-04   -0.29885E-04  7815   0.340E-01    0.455E-02
DAV:  36    -0.292389887570E+03   -0.64947E-04   -0.18896E-04  6789   0.366E-01    0.429E-02
DAV:  37    -0.292389922830E+03   -0.35260E-04   -0.13253E-04  7653   0.180E-01    0.388E-02
DAV:  38    -0.292389943251E+03   -0.20420E-04   -0.37664E-05  6861   0.125E-01    0.310E-02
DAV:  39    -0.292389951927E+03   -0.86758E-05   -0.48925E-05  6024   0.131E-01    0.319E-02
DAV:  40    -0.292389958752E+03   -0.68252E-05   -0.58051E-05  6249   0.135E-01    0.281E-02
DAV:  41    -0.292389969940E+03   -0.11188E-04   -0.21892E-05  5376   0.776E-02    0.240E-02
DAV:  42    -0.292389968954E+03    0.98532E-06   -0.17903E-05  5322   0.901E-02    0.160E-02
DAV:  43    -0.292389969190E+03   -0.23621E-06   -0.10550E-05  5115   0.547E-02    0.100E-02
DAV:  44    -0.292389967418E+03    0.17720E-05   -0.57155E-06  3954   0.550E-02    0.529E-03
DAV:  45    -0.292389965969E+03    0.14491E-05   -0.33436E-06  3684   0.374E-02    0.264E-03
DAV:  46    -0.292389965339E+03    0.63076E-06   -0.45713E-06  3927   0.210E-02
   1 F= -.29238997E+03 E0= -.29238997E+03  d E =-.133189E-09  mag=    26.0001
```

```
spin component  1
  0.5085  0.1699  0.0173  0.0553 -0.2002
  0.1699  0.8757  0.0532  0.0200  0.0866
  0.0173  0.0532  0.5766 -0.2598 -0.0491
  0.0553  0.0200 -0.2598  0.7648 -0.0130
 -0.2002  0.0866 -0.0491 -0.0130  0.8485
spin component  2
  0.2054 -0.0294 -0.0038 -0.0130  0.0428
 -0.0294  0.1304 -0.0163 -0.0075 -0.0125
 -0.0038 -0.0163  0.2283  0.0741  0.0101
 -0.0130 -0.0075  0.0741  0.1607  0.0165
  0.0428 -0.0125  0.0101  0.0165  0.1089
```

```
 total charge
# of ion       s       p       d       f       tot
    1        2.150   6.286   4.379   0.067  12.882
   31        2.147   6.277   4.373   0.064  12.860
   32        2.147   6.276   4.393   0.065  12.881
   33        2.113   6.168   4.484   0.041  12.806
   34        2.146   6.277   4.378   0.064  12.865

 magnetization (x)
# of ion       s       p       d       f       tot
    1        0.012   0.017   2.733   0.001   2.763
   31        0.012   0.018   2.815   0.001   2.846
   32        0.013   0.016   2.866   0.000   2.895
   33        0.012   0.013   3.518   0.000   3.543
   34        0.012   0.017   2.816   0.000   2.845
```

The two traces add to 3.5741 + 0.8337 = 4.4078 d electrons. The table of charges is a slightly different projection, and has 4.379. A run with the density held has this input, and a self-consistent one ICHARG = 1 in place of 11:

```
ENCUT = 500
LASPH = True
LMAXMIX = 6
EDIFF = 6.800000000000001e-07
ISMEAR = 0
SIGMA = 0.03
ISPIN = 2
METAGGA = R2SCAN
LDAU = True
LDAUTYPE = 3
LDAUL = 2 -1 -1 2
LDAUU = 0.1 0.0 0.0 0.0
LDAUJ = 0.1 0.0 0.0 0.0
ISTART = 1
ICHARG = 11
```

With the density held, and LDAUU = 0 and LDAUJ = 0, which should give back the ground state:

```
DAV:   5    -0.292389964958E+03   -0.27328E-07   -0.27355E-07  2370   0.684E-03
DAV:   6    -0.292389964981E+03   -0.23116E-07   -0.22825E-07  2370   0.631E-03
   1 F= -.29238996E+03 E0= -.29238996E+03  d E =-.132620E-09  mag=    26.0001

 total charge
# of ion       s       p       d       f       tot
    1        2.150   6.286   4.379   0.067  12.882
   31        2.147   6.277   4.373   0.064  12.860
   32        2.147   6.276   4.393   0.065  12.881
   33        2.113   6.168   4.484   0.041  12.806
   34        2.146   6.277   4.378   0.064  12.865

 magnetization (x)
# of ion       s       p       d       f       tot
    1        0.012   0.017   2.733   0.001   2.763
   31        0.012   0.018   2.815   0.001   2.846
   32        0.013   0.016   2.866   0.000   2.895
   33        0.012   0.013   3.518   0.000   3.543
   34        0.012   0.017   2.816   0.000   2.845
```

With the density held, and LDAUU = 0.1 and LDAUJ = 0.1:

```
DAV:   5    -0.292832128640E+03   -0.95271E-07   -0.94880E-07  2370   0.134E-02
DAV:   6    -0.292832128709E+03   -0.68772E-07   -0.69063E-07  2370   0.103E-02
   1 F= -.29283213E+03 E0= -.29283213E+03  d E =-.165281E-09  mag=    26.0001

 total charge
# of ion       s       p       d       f       tot
    1        2.150   6.286   4.407   0.067  12.910
   31        2.147   6.277   4.373   0.064  12.860
   32        2.147   6.276   4.393   0.065  12.881
   33        2.113   6.168   4.484   0.041  12.806
   34        2.146   6.277   4.378   0.064  12.864

 magnetization (x)
# of ion       s       p       d       f       tot
    1        0.012   0.017   2.730   0.001   2.759
   31        0.012   0.018   2.815   0.001   2.846
   32        0.013   0.016   2.866   0.000   2.895
   33        0.012   0.013   3.518   0.000   3.543
   34        0.012   0.017   2.815   0.000   2.845
```

With the density held, and LDAUU = -0.1 and LDAUJ = -0.1:

```
DAV:   5    -0.291950543724E+03   -0.94420E-07   -0.94638E-07  2370   0.136E-02
DAV:   6    -0.291950543793E+03   -0.68314E-07   -0.68084E-07  2370   0.100E-02
   1 F= -.29195054E+03 E0= -.29195054E+03  d E =-.109134E-09  mag=    26.0001

 total charge
# of ion       s       p       d       f       tot
    1        2.150   6.286   4.352   0.067  12.855
   31        2.147   6.277   4.373   0.064  12.860
   32        2.147   6.276   4.393   0.065  12.881
   33        2.113   6.168   4.484   0.041  12.806
   34        2.146   6.277   4.378   0.064  12.865

 magnetization (x)
# of ion       s       p       d       f       tot
    1        0.012   0.017   2.737   0.001   2.766
   31        0.012   0.018   2.815   0.001   2.846
   32        0.013   0.016   2.866   0.000   2.895
   33        0.012   0.013   3.518   0.000   3.543
   34        0.012   0.017   2.816   0.000   2.845
```

Self-consistent, with LDAUU = 0.1 and LDAUJ = 0.1:

```
DAV:   9    -0.292831115290E+03    0.46412E-06   -0.48100E-07  2586   0.100E-02    0.107E-03
DAV:  10    -0.292831114972E+03    0.31832E-06   -0.32302E-07  2532   0.104E-02
   1 F= -.29283111E+03 E0= -.29283111E+03  d E =-.135679E-09  mag=    26.0000

spin component  1
  0.5098  0.1694  0.0173  0.0552 -0.1997
  0.1694  0.8759  0.0530  0.0199  0.0863
  0.0173  0.0530  0.5776 -0.2591 -0.0490
  0.0552  0.0199 -0.2591  0.7653 -0.0130
 -0.1997  0.0863 -0.0490 -0.0130  0.8488
spin component  2
  0.2065 -0.0295 -0.0038 -0.0131  0.0428
 -0.0295  0.1313 -0.0164 -0.0075 -0.0125
 -0.0038 -0.0164  0.2293  0.0742  0.0101
 -0.0131 -0.0075  0.0742  0.1615  0.0166
  0.0428 -0.0125  0.0101  0.0166  0.1096
```

The traces are 3.5774 + 0.8382 = 4.4156.

Self-consistent, with LDAUU = -0.1 and LDAUJ = -0.1:

```
DAV:   9    -0.291949585296E+03   -0.12823E-06   -0.38202E-07  2532   0.922E-03    0.112E-03
DAV:  10    -0.291949585321E+03   -0.24724E-07   -0.25649E-07  2532   0.935E-03
   1 F= -.29194959E+03 E0= -.29194959E+03  d E =-.118818E-09  mag=    26.0000

spin component  1
  0.5073  0.1704  0.0174  0.0555 -0.2008
  0.1704  0.8755  0.0533  0.0200  0.0868
  0.0174  0.0533  0.5757 -0.2604 -0.0493
  0.0555  0.0200 -0.2604  0.7643 -0.0130
 -0.2008  0.0868 -0.0493 -0.0130  0.8481
spin component  2
  0.2044 -0.0294 -0.0038 -0.0130  0.0427
 -0.0294  0.1295 -0.0163 -0.0075 -0.0125
 -0.0038 -0.0163  0.2272  0.0741  0.0101
 -0.0130 -0.0075  0.0741  0.1598  0.0164
  0.0427 -0.0125  0.0101  0.0164  0.1083
```

The traces are 3.5709 + 0.8292 = 4.4001.

With the density held, and LDAUU = 0.05 and LDAUJ = 0.05:

```
DAV:   5    -0.292610700164E+03   -0.70591E-07   -0.70163E-07  2370   0.115E-02
DAV:   6    -0.292610700215E+03   -0.50772E-07   -0.51197E-07  2370   0.925E-03
   1 F= -.29261070E+03 E0= -.29261070E+03  d E =-.148177E-09  mag=    26.0001

 total charge
# of ion       s       p       d       f       tot
    1        2.150   6.286   4.393   0.067  12.896
   31        2.147   6.277   4.373   0.064  12.860
   32        2.147   6.276   4.393   0.065  12.881
   33        2.113   6.168   4.484   0.041  12.806
   34        2.146   6.277   4.378   0.064  12.865

 magnetization (x)
# of ion       s       p       d       f       tot
    1        0.012   0.017   2.732   0.001   2.761
   31        0.012   0.018   2.815   0.001   2.846
   32        0.013   0.016   2.866   0.000   2.895
   33        0.012   0.013   3.518   0.000   3.543
   34        0.012   0.017   2.815   0.000   2.845
```

With the density held, and LDAUU = -0.05 and LDAUJ = -0.05:

```
DAV:   5    -0.292169915139E+03   -0.72556E-07   -0.72439E-07  2370   0.117E-02
DAV:   6    -0.292169915192E+03   -0.52634E-07   -0.52930E-07  2370   0.945E-03
   1 F= -.29216992E+03 E0= -.29216992E+03  d E =-.119782E-09  mag=    26.0001

 total charge
# of ion       s       p       d       f       tot
    1        2.150   6.286   4.366   0.067  12.869
   31        2.147   6.277   4.373   0.064  12.860
   32        2.147   6.276   4.393   0.065  12.881
   33        2.113   6.168   4.484   0.041  12.806
   34        2.146   6.277   4.378   0.064  12.865

 magnetization (x)
# of ion       s       p       d       f       tot
    1        0.012   0.017   2.735   0.001   2.764
   31        0.012   0.018   2.815   0.001   2.846
   32        0.013   0.016   2.866   0.000   2.895
   33        0.012   0.013   3.518   0.000   3.543
   34        0.012   0.017   2.816   0.000   2.845
```

Self-consistent, with LDAUU = 0.05 and LDAUJ = 0.05:

```
DAV:   9    -0.292610442966E+03    0.39066E-06   -0.34546E-07  2433   0.824E-03    0.940E-04
DAV:  10    -0.292610442723E+03    0.24246E-06   -0.21623E-07  2370   0.821E-03
   1 F= -.29261044E+03 E0= -.29261044E+03  d E =-.131224E-09  mag=    26.0000

spin component  1
  0.5092  0.1697  0.0173  0.0553 -0.1999
  0.1697  0.8758  0.0531  0.0200  0.0864
  0.0173  0.0531  0.5771 -0.2595 -0.0491
  0.0553  0.0200 -0.2595  0.7651 -0.0130
 -0.1999  0.0864 -0.0491 -0.0130  0.8486
spin component  2
  0.2059 -0.0294 -0.0038 -0.0130  0.0428
 -0.0294  0.1308 -0.0163 -0.0075 -0.0125
 -0.0038 -0.0163  0.2288  0.0742  0.0101
 -0.0130 -0.0075  0.0742  0.1611  0.0165
  0.0428 -0.0125  0.0101  0.0165  0.1093
```

The traces are 3.5758 + 0.8359 = 4.4117.

Self-consistent, with LDAUU = -0.05 and LDAUJ = -0.05:

```
DAV:   9    -0.292169678407E+03   -0.78740E-07   -0.23244E-07  2370   0.752E-03    0.895E-04
DAV:  10    -0.292169678422E+03   -0.15294E-07   -0.15951E-07  2370   0.630E-03
   1 F= -.29216968E+03 E0= -.29216968E+03  d E =-.123517E-09  mag=    26.0000

spin component  1
  0.5079  0.1701  0.0173  0.0554 -0.2005
  0.1701  0.8756  0.0532  0.0200  0.0867
  0.0173  0.0532  0.5762 -0.2601 -0.0492
  0.0554  0.0200 -0.2601  0.7646 -0.0130
 -0.2005  0.0867 -0.0492 -0.0130  0.8483
spin component  2
  0.2049 -0.0294 -0.0038 -0.0130  0.0427
 -0.0294  0.1299 -0.0163 -0.0075 -0.0125
 -0.0038 -0.0163  0.2277  0.0741  0.0101
 -0.0130 -0.0075  0.0741  0.1603  0.0165
  0.0427 -0.0125  0.0101  0.0165  0.1086
```

The traces are 3.5726 + 0.8314 = 4.4040.

With the density held, and LDAUU = 0.1 and LDAUJ = -0.1:

```
DAV:   5    -0.292665379970E+03   -0.91779E-07   -0.91974E-07  2370   0.133E-02
DAV:   6    -0.292665380037E+03   -0.67113E-07   -0.66560E-07  2370   0.100E-02
   1 F= -.29266538E+03 E0= -.29266538E+03  d E =-.109134E-09  mag=    26.0001

 total charge
# of ion       s       p       d       f       tot
    1        2.150   6.286   4.376   0.067  12.879
   31        2.147   6.277   4.373   0.064  12.860
   32        2.147   6.276   4.393   0.065  12.881
   33        2.113   6.168   4.484   0.041  12.806
   34        2.146   6.277   4.378   0.064  12.865

 magnetization (x)
# of ion       s       p       d       f       tot
    1        0.012   0.017   2.761   0.001   2.790
   31        0.012   0.018   2.815   0.001   2.846
   32        0.013   0.016   2.866   0.000   2.895
   33        0.012   0.013   3.518   0.000   3.543
   34        0.012   0.017   2.815   0.000   2.845
```

With the density held, and LDAUU = -0.1 and LDAUJ = 0.1:

```
DAV:   5    -0.292117292394E+03   -0.97090E-07   -0.97543E-07  2370   0.137E-02
DAV:   6    -0.292117292464E+03   -0.70329E-07   -0.70586E-07  2370   0.103E-02
   1 F= -.29211729E+03 E0= -.29211729E+03  d E =-.165281E-09  mag=    26.0001

 total charge
# of ion       s       p       d       f       tot
    1        2.150   6.286   4.383   0.067  12.886
   31        2.147   6.277   4.373   0.064  12.860
   32        2.147   6.276   4.393   0.065  12.881
   33        2.113   6.168   4.484   0.041  12.806
   34        2.146   6.277   4.378   0.064  12.865

 magnetization (x)
# of ion       s       p       d       f       tot
    1        0.012   0.017   2.706   0.001   2.735
   31        0.012   0.018   2.815   0.001   2.846
   32        0.013   0.016   2.866   0.000   2.895
   33        0.012   0.013   3.518   0.000   3.543
   34        0.012   0.017   2.816   0.000   2.845
```

Self-consistent, with LDAUU = 0.1 and LDAUJ = -0.1:

```
DAV:   9    -0.292666136731E+03   -0.13357E-06   -0.22541E-07  2397   0.766E-03    0.877E-04
DAV:  10    -0.292666136872E+03   -0.14045E-06   -0.17032E-07  2370   0.757E-03
   1 F= -.29266614E+03 E0= -.29266614E+03  d E =-.185547E-09  mag=    26.0000

spin component  1
  0.5156  0.1674  0.0170  0.0545 -0.1974
  0.1674  0.8772  0.0523  0.0196  0.0854
  0.0170  0.0523  0.5832 -0.2556 -0.0484
  0.0545  0.0196 -0.2556  0.7681 -0.0128
 -0.1974  0.0854 -0.0484 -0.0128  0.8502
spin component  2
  0.2002 -0.0290 -0.0037 -0.0129  0.0422
 -0.0290  0.1266 -0.0160 -0.0074 -0.0124
 -0.0037 -0.0160  0.2229  0.0731  0.0100
 -0.0129 -0.0074  0.0731  0.1567  0.0161
  0.0422 -0.0124  0.0100  0.0161  0.1060
```

The traces are 3.5943 + 0.8124 = 4.4067.

Self-consistent, with LDAUU = -0.1 and LDAUJ = 0.1:

```
DAV:   9    -0.292117946008E+03    0.22467E-06   -0.27220E-07  2532   0.802E-03    0.114E-03
DAV:  10    -0.292117945709E+03    0.29925E-06   -0.21790E-07  2496   0.815E-03
   1 F= -.29211795E+03 E0= -.29211795E+03  d E =-.879048E-10  mag=    26.0000

spin component  1
  0.5015  0.1724  0.0176  0.0561 -0.2030
  0.1724  0.8742  0.0541  0.0203  0.0878
  0.0176  0.0541  0.5700 -0.2639 -0.0499
  0.0561  0.0203 -0.2639  0.7616 -0.0133
 -0.2030  0.0878 -0.0499 -0.0133  0.8468
spin component  2
  0.2106 -0.0299 -0.0038 -0.0132  0.0433
 -0.0299  0.1343 -0.0166 -0.0077 -0.0126
 -0.0038 -0.0166  0.2336  0.0751  0.0101
 -0.0132 -0.0077  0.0751  0.1647  0.0169
  0.0433 -0.0126  0.0101  0.0169  0.1120
```

The traces are 3.5541 + 0.8552 = 4.4093.

For shifts of ±0.1 eV, χ₀ = (4.407 − 4.352) / 0.2 = 0.27500 and χ = (4.4156 − 4.4001) / 0.2 = 0.07750 electrons per eV. So U = 1/χ − 1/χ₀ = 12.90 − 3.64 = 9.27 eV, which the rounding of the printed numbers leaves uncertain by 0.11.

The energy falls by Nα + χα²/2, so the last cycles' energies give the same quantities by another road: χ₀ = (2 × (-292.3899650) − (-292.8321287) − (-291.9505438)) / 0.1² = 0.27425, and χ = (2 × (-292.3899653) − (-292.8311150) − (-291.9495853)) / 0.1² = 0.07696. From these U = 9.35 eV.

For shifts of ±0.05 eV, χ₀ = (4.393 − 4.366) / 0.1 = 0.27000 and χ = (4.4117 − 4.4040) / 0.1 = 0.07700 electrons per eV. So U = 1/χ − 1/χ₀ = 12.99 − 3.70 = 9.28 eV, which the rounding of the printed numbers leaves uncertain by 0.22.

The energy falls by Nα + χα²/2, so the last cycles' energies give the same quantities by another road: χ₀ = (2 × (-292.3899650) − (-292.6107002) − (-292.1699152)) / 0.05² = 0.27418, and χ = (2 × (-292.3899653) − (-292.6104427) − (-292.1696784)) / 0.05² = 0.07619. From these U = 9.48 eV.

For Hund's J the two spins are counted apart. With the density held they are half the sum and half the difference of the charge and the moment.

| Run | Lowering of ↑ (eV) | Of ↓ (eV) | ↑ electrons | ↓ electrons |
| --- | --- | --- | --- | --- |
| bare | 0.1 | 0.1 | 3.5685 | 0.8385 |
| bare | -0.1 | -0.1 | 3.5445 | 0.8075 |
| bare | 0.1 | -0.1 | 3.5685 | 0.8075 |
| bare | -0.1 | 0.1 | 3.5445 | 0.8385 |
| screened | 0.1 | 0.1 | 3.5774 | 0.8382 |
| screened | -0.1 | -0.1 | 3.5709 | 0.8292 |
| screened | 0.1 | -0.1 | 3.5943 | 0.8124 |
| screened | -0.1 | 0.1 | 3.5541 | 0.8552 |

Half the sum of the two kinds of shift's slopes is the answer to ↑ alone, and half their difference that to ↓ alone. With a row for each spin that answers and a column for each that is shifted, χ₀ = [[0.1200, 0.0000], [0.0000, 0.1550]] and χ = [[0.1167, -0.0843], [-0.0845, 0.1295]]. Then f = χ⁻¹ − χ₀⁻¹ = [[7.85, 10.53], [10.56, 8.14]] eV, and J = (f↑↓ + f↓↑ − f↑↑ − f↓↓) / 4 = 1.27 eV. With no numerical error f↑↓ and f↓↑ would be equal. That formula weighs the two spins equally. Under opposite shifts they really change by a = 0.2010 and b = -0.2140 per eV, and with those weights J = −((f↑↑ − f↓↑)a + (f↑↓ − f↓↓)b) / (2(a − b)) = 1.27 eV. The latter is the one quoted, and moving the printed numbers at random by their rounding moves it by 0.029 eV.

#### Co (atom 34), in a cell of 34 atoms

The cell is the primitive one, which puts the shifted atom's nearest image 4.95 Å away, and the k-mesh is 3×3×1. The shifted atom is made a species of its own, so these outputs number the ions anew, with it as ion 1. Of the other Co, ion 33 lies 7.26 Å from it, ion 34 lies 4.98 Å from it.

The main lines of the ground state's input and its cycles, both from its last start if it needed several, the shell's occupation matrix for each spin, and the charges and moments:

```
ENCUT = 500
LASPH = True
LMAXMIX = 6
EDIFF = 6.800000000000001e-07
ISMEAR = 0
SIGMA = 0.03
ISPIN = 2
METAGGA = R2SCAN
LDAU = True
LDAUTYPE = 3
LDAUL = 2 -1 -1 2
LDAUU = 0 0 0 0
LDAUJ = 0 0 0 0
ISTART = 0
ICHARG = 2
```

```
       N       E                     dE             d eps       ncg     rms          rms(c)
DAV:   1     0.891845219355E+04    0.89185E+04   -0.13090E+05  5928   0.268E+03
DAV:   2     0.198481763694E+04   -0.69336E+04   -0.63371E+04  5538   0.116E+03
DAV:   3     0.376460600159E+01   -0.19811E+04   -0.18258E+04  7461   0.735E+02
DAV:   4    -0.382062311747E+03   -0.38583E+03   -0.33606E+03  7944   0.404E+02
DAV:   5    -0.461541158032E+03   -0.79479E+02   -0.73061E+02  8034   0.264E+02
DAV:   6    -0.476114913169E+03   -0.14574E+02   -0.13901E+02  8034   0.139E+02    0.576E+01
DAV:   7    -0.313216689912E+03    0.16290E+03   -0.20509E+02  7491   0.193E+02    0.626E+01
DAV:   8    -0.298668718826E+03    0.14548E+02   -0.47076E+01  7707   0.103E+02    0.308E+01
DAV:   9    -0.293246965168E+03    0.54218E+01   -0.55457E+01  7671   0.101E+02    0.340E+01
DAV:  10    -0.290735786767E+03    0.25112E+01   -0.11793E+01  7572   0.637E+01    0.237E+01
DAV:  11    -0.290963111030E+03   -0.22732E+00   -0.11141E+01  7797   0.405E+01    0.239E+01
DAV:  12    -0.292083034648E+03   -0.11199E+01   -0.28941E+01  6618   0.440E+01    0.217E+01
DAV:  13    -0.291426636433E+03    0.65640E+00   -0.56215E+00  6915   0.339E+01    0.182E+01
DAV:  14    -0.291267795543E+03    0.15884E+00   -0.45951E+00  7923   0.173E+01    0.730E+00
DAV:  15    -0.291587870487E+03   -0.32007E+00   -0.24968E-01  7878   0.808E+00    0.697E+00
DAV:  16    -0.291737170604E+03   -0.14930E+00   -0.76741E-02  7968   0.451E+00    0.624E+00
DAV:  17    -0.292195144773E+03   -0.45797E+00   -0.29896E-01  7653   0.158E+01    0.350E+00
DAV:  18    -0.292337794232E+03   -0.14265E+00   -0.20341E-01  7968   0.870E+00    0.415E+00
DAV:  19    -0.292329553485E+03    0.82407E-02   -0.12463E-01  7869   0.505E+00    0.225E+00
DAV:  20    -0.292351767684E+03   -0.22214E-01   -0.23445E-02  7932   0.277E+00    0.176E+00
DAV:  21    -0.292367757487E+03   -0.15990E-01   -0.54093E-02  7878   0.312E+00    0.946E-01
DAV:  22    -0.292371614295E+03   -0.38568E-02   -0.59348E-03  8040   0.967E-01    0.867E-01
DAV:  23    -0.292379892324E+03   -0.82780E-02   -0.12813E-02  7860   0.228E+00    0.660E-01
DAV:  24    -0.292382101676E+03   -0.22094E-02   -0.39753E-03  7896   0.121E+00    0.541E-01
DAV:  25    -0.292383960451E+03   -0.18588E-02   -0.60043E-03  7356   0.212E+00    0.349E-01
DAV:  26    -0.292385083900E+03   -0.11234E-02   -0.36542E-03  8013   0.101E+00    0.255E-01
DAV:  27    -0.292385777352E+03   -0.69345E-03   -0.95128E-04  8022   0.529E-01    0.211E-01
DAV:  28    -0.292386524662E+03   -0.74731E-03   -0.78349E-04  8040   0.581E-01    0.163E-01
DAV:  29    -0.292387252440E+03   -0.72778E-03   -0.85967E-04  8013   0.697E-01    0.131E-01
DAV:  30    -0.292388052289E+03   -0.79985E-03   -0.31377E-03  7815   0.136E+00    0.136E-01
DAV:  31    -0.292388936035E+03   -0.88375E-03   -0.17718E-03  7950   0.629E-01    0.116E-01
DAV:  32    -0.292389311902E+03   -0.37587E-03   -0.96994E-04  7995   0.655E-01    0.979E-02
DAV:  33    -0.292389602815E+03   -0.29091E-03   -0.71756E-04  8004   0.464E-01    0.769E-02
DAV:  34    -0.292389761348E+03   -0.15853E-03   -0.23399E-04  7689   0.320E-01    0.547E-02
DAV:  35    -0.292389822620E+03   -0.61271E-04   -0.29862E-04  7806   0.340E-01    0.455E-02
DAV:  36    -0.292389887574E+03   -0.64955E-04   -0.18863E-04  6735   0.365E-01    0.429E-02
DAV:  37    -0.292389922832E+03   -0.35258E-04   -0.13270E-04  7653   0.180E-01    0.388E-02
DAV:  38    -0.292389943231E+03   -0.20398E-04   -0.37632E-05  6888   0.124E-01    0.310E-02
DAV:  39    -0.292389951883E+03   -0.86523E-05   -0.48946E-05  5997   0.131E-01    0.319E-02
DAV:  40    -0.292389958702E+03   -0.68186E-05   -0.58082E-05  6231   0.135E-01    0.281E-02
DAV:  41    -0.292389969919E+03   -0.11217E-04   -0.22558E-05  5421   0.777E-02    0.239E-02
DAV:  42    -0.292389968958E+03    0.96022E-06   -0.18179E-05  5376   0.901E-02    0.160E-02
DAV:  43    -0.292389969286E+03   -0.32739E-06   -0.10202E-05  5088   0.542E-02    0.101E-02
DAV:  44    -0.292389967342E+03    0.19437E-05   -0.59143E-06  3909   0.559E-02    0.530E-03
DAV:  45    -0.292389965906E+03    0.14358E-05   -0.39354E-06  3873   0.380E-02    0.273E-03
DAV:  46    -0.292389965269E+03    0.63761E-06   -0.41132E-06  3828   0.209E-02
   1 F= -.29238997E+03 E0= -.29238997E+03  d E =-.133058E-09  mag=    26.0001
```

```
spin component  1
  0.9627  0.0017  0.0003 -0.0014 -0.0047
  0.0017  0.9540 -0.0015  0.0008  0.0007
  0.0003 -0.0015  0.9678 -0.0067 -0.0002
 -0.0014  0.0008 -0.0067  0.9546 -0.0044
 -0.0047  0.0007 -0.0002 -0.0044  0.9438
spin component  2
  0.2248 -0.0158  0.0313  0.0881  0.2383
 -0.0158  0.1561 -0.0112  0.0115  0.0159
  0.0313 -0.0112  0.2467 -0.0171  0.0806
  0.0881  0.0115 -0.0171  0.2827  0.2204
  0.2383  0.0159  0.0806  0.2204  0.7331
```

```
 total charge
# of ion       s       p       d       f       tot
    1        2.141   6.287   6.401   0.024  14.853
   33        2.103   6.196   6.623   0.013  14.934
   34        2.103   6.197   6.620   0.013  14.933

 magnetization (x)
# of ion       s       p       d       f       tot
    1        0.011   0.013   3.135   0.000   3.159
   33        0.007   0.008   2.659   0.000   2.674
   34        0.007   0.008   2.663   0.000   2.679
```

The two traces add to 4.7829 + 1.6434 = 6.4263 d electrons. The table of charges is a slightly different projection, and has 6.401. A run with the density held has this input, and a self-consistent one ICHARG = 1 in place of 11:

```
ENCUT = 500
LASPH = True
LMAXMIX = 6
EDIFF = 6.800000000000001e-07
ISMEAR = 0
SIGMA = 0.03
ISPIN = 2
METAGGA = R2SCAN
LDAU = True
LDAUTYPE = 3
LDAUL = 2 -1 -1 2
LDAUU = 0.1 0.0 0.0 0.0
LDAUJ = 0.1 0.0 0.0 0.0
ISTART = 1
ICHARG = 11
```

With the density held, and LDAUU = 0 and LDAUJ = 0, which should give back the ground state:

```
DAV:   5    -0.292389964779E+03   -0.27350E-07   -0.27253E-07  2370   0.690E-03
DAV:   6    -0.292389964802E+03   -0.22737E-07   -0.22724E-07  2370   0.634E-03
   1 F= -.29238996E+03 E0= -.29238996E+03  d E =-.132470E-09  mag=    26.0001

 total charge
# of ion       s       p       d       f       tot
    1        2.141   6.287   6.401   0.024  14.853
   33        2.103   6.196   6.623   0.013  14.934
   34        2.103   6.197   6.620   0.013  14.933

 magnetization (x)
# of ion       s       p       d       f       tot
    1        0.011   0.013   3.135   0.000   3.159
   33        0.007   0.008   2.659   0.000   2.674
   34        0.007   0.008   2.663   0.000   2.679
```

With the density held, and LDAUU = 0.1 and LDAUJ = 0.1:

```
DAV:   5    -0.293033988466E+03   -0.10402E-06   -0.10440E-06  2370   0.137E-02
DAV:   6    -0.293033988540E+03   -0.74040E-07   -0.74318E-07  2370   0.103E-02
   1 F= -.29303399E+03 E0= -.29303399E+03  d E =-.975329E-06  mag=    26.0001

 total charge
# of ion       s       p       d       f       tot
    1        2.141   6.287   6.430   0.024  14.881
   33        2.103   6.196   6.622   0.013  14.933
   34        2.103   6.197   6.614   0.013  14.927

 magnetization (x)
# of ion       s       p       d       f       tot
    1        0.011   0.013   3.111   0.000   3.135
   33        0.007   0.008   2.660   0.000   2.675
   34        0.007   0.008   2.669   0.000   2.685
```

With the density held, and LDAUU = -0.1 and LDAUJ = -0.1:

```
DAV:   5    -0.291748596170E+03   -0.10868E-06   -0.10837E-06  2370   0.140E-02
DAV:   6    -0.291748596246E+03   -0.76361E-07   -0.76737E-07  2370   0.103E-02
   1 F= -.29174860E+03 E0= -.29174860E+03  d E =-.127694E-13  mag=    26.0001

 total charge
# of ion       s       p       d       f       tot
    1        2.141   6.287   6.376   0.024  14.828
   33        2.103   6.196   6.623   0.013  14.935
   34        2.103   6.197   6.623   0.013  14.936

 magnetization (x)
# of ion       s       p       d       f       tot
    1        0.011   0.013   3.156   0.000   3.180
   33        0.007   0.008   2.658   0.000   2.674
   34        0.007   0.008   2.660   0.000   2.675
```

Self-consistent, with LDAUU = 0.1 and LDAUJ = 0.1:

```
DAV:   9    -0.293032925045E+03    0.19412E-06   -0.35214E-07  2640   0.172E-02    0.134E-03
DAV:  10    -0.293032924675E+03    0.37082E-06   -0.99099E-07  2937   0.115E-02
   1 F= -.29303292E+03 E0= -.29303292E+03  d E =-.153167E-08  mag=    26.0000

spin component  1
  0.9627  0.0017  0.0003 -0.0014 -0.0047
  0.0017  0.9541 -0.0015  0.0008  0.0007
  0.0003 -0.0015  0.9679 -0.0067 -0.0001
 -0.0014  0.0008 -0.0067  0.9546 -0.0044
 -0.0047  0.0007 -0.0001 -0.0044  0.9439
spin component  2
  0.2258 -0.0162  0.0312  0.0879  0.2381
 -0.0162  0.1579 -0.0111  0.0116  0.0160
  0.0312 -0.0111  0.2484 -0.0168  0.0805
  0.0879  0.0116 -0.0168  0.2845  0.2198
  0.2381  0.0160  0.0805  0.2198  0.7337
```

The traces are 4.7832 + 1.6503 = 6.4335.

Self-consistent, with LDAUU = -0.1 and LDAUJ = -0.1:

```
DAV:   9    -0.291747695671E+03    0.35574E-06   -0.45352E-07  2640   0.127E-02    0.132E-03
DAV:  10    -0.291747695411E+03    0.25964E-06   -0.52891E-07  2658   0.118E-02
   1 F= -.29174770E+03 E0= -.29174770E+03  d E =-.873225E-11  mag=    26.0000

spin component  1
  0.9626  0.0017  0.0003 -0.0014 -0.0047
  0.0017  0.9540 -0.0015  0.0008  0.0007
  0.0003 -0.0015  0.9677 -0.0066 -0.0002
 -0.0014  0.0008 -0.0066  0.9545 -0.0044
 -0.0047  0.0007 -0.0002 -0.0044  0.9437
spin component  2
  0.2238 -0.0155  0.0314  0.0883  0.2386
 -0.0155  0.1543 -0.0113  0.0115  0.0158
  0.0314 -0.0113  0.2451 -0.0175  0.0808
  0.0883  0.0115 -0.0175  0.2810  0.2210
  0.2386  0.0158  0.0808  0.2210  0.7326
```

The traces are 4.7825 + 1.6368 = 6.4193.

With the density held, and LDAUU = 0.05 and LDAUJ = 0.05:

```
DAV:   5    -0.292711619967E+03   -0.81141E-07   -0.81186E-07  2370   0.116E-02
DAV:   6    -0.292711620027E+03   -0.59837E-07   -0.59976E-07  2370   0.996E-03
   1 F= -.29271162E+03 E0= -.29271162E+03  d E =-.165988E-07  mag=    26.0001

 total charge
# of ion       s       p       d       f       tot
    1        2.141   6.287   6.415   0.024  14.866
   33        2.103   6.196   6.622   0.013  14.934
   34        2.103   6.197   6.617   0.013  14.930

 magnetization (x)
# of ion       s       p       d       f       tot
    1        0.011   0.013   3.124   0.000   3.148
   33        0.007   0.008   2.659   0.000   2.674
   34        0.007   0.008   2.665   0.000   2.681
```

With the density held, and LDAUU = -0.05 and LDAUJ = -0.05:

```
DAV:   5    -0.292068968890E+03   -0.78195E-07   -0.78214E-07  2370   0.115E-02
DAV:   6    -0.292068968948E+03   -0.58091E-07   -0.58015E-07  2370   0.981E-03
   1 F= -.29206897E+03 E0= -.29206897E+03  d E =-.109486E-10  mag=    26.0001

 total charge
# of ion       s       p       d       f       tot
    1        2.141   6.287   6.389   0.024  14.840
   33        2.103   6.196   6.623   0.013  14.934
   34        2.103   6.197   6.622   0.013  14.935

 magnetization (x)
# of ion       s       p       d       f       tot
    1        0.011   0.013   3.146   0.000   3.170
   33        0.007   0.008   2.658   0.000   2.674
   34        0.007   0.008   2.661   0.000   2.677
```

Self-consistent, with LDAUU = 0.05 and LDAUJ = 0.05:

```
DAV:   9    -0.292711357259E+03    0.21938E-06   -0.18223E-07  2532   0.106E-02    0.106E-03
DAV:  10    -0.292711357053E+03    0.20593E-06   -0.32656E-07  2532   0.782E-03
   1 F= -.29271136E+03 E0= -.29271136E+03  d E =-.456372E-09  mag=    26.0000

spin component  1
  0.9627  0.0017  0.0003 -0.0014 -0.0047
  0.0017  0.9540 -0.0015  0.0008  0.0007
  0.0003 -0.0015  0.9678 -0.0067 -0.0002
 -0.0014  0.0008 -0.0067  0.9546 -0.0044
 -0.0047  0.0007 -0.0002 -0.0044  0.9439
spin component  2
  0.2253 -0.0160  0.0312  0.0880  0.2382
 -0.0160  0.1570 -0.0112  0.0116  0.0160
  0.0312 -0.0112  0.2475 -0.0170  0.0806
  0.0880  0.0116 -0.0170  0.2836  0.2201
  0.2382  0.0160  0.0806  0.2201  0.7334
```

The traces are 4.7830 + 1.6468 = 6.4298.

Self-consistent, with LDAUU = -0.05 and LDAUJ = -0.05:

```
DAV:   9    -0.292068743870E+03    0.64014E-07   -0.25720E-07  2478   0.845E-03    0.108E-03
DAV:  10    -0.292068743625E+03    0.24492E-06   -0.21311E-07  2451   0.106E-02
   1 F= -.29206874E+03 E0= -.29206874E+03  d E =-.320101E-10  mag=    26.0000

spin component  1
  0.9626  0.0017  0.0003 -0.0014 -0.0047
  0.0017  0.9540 -0.0015  0.0008  0.0007
  0.0003 -0.0015  0.9678 -0.0067 -0.0002
 -0.0014  0.0008 -0.0067  0.9545 -0.0044
 -0.0047  0.0007 -0.0002 -0.0044  0.9438
spin component  2
  0.2243 -0.0156  0.0313  0.0882  0.2385
 -0.0156  0.1552 -0.0113  0.0115  0.0159
  0.0313 -0.0113  0.2459 -0.0173  0.0807
  0.0882  0.0115 -0.0173  0.2818  0.2207
  0.2385  0.0159  0.0807  0.2207  0.7329
```

The traces are 4.7827 + 1.6401 = 6.4228.

With the density held, and LDAUU = 0.1 and LDAUJ = -0.1:

```
DAV:   5    -0.292705165016E+03   -0.10681E-06   -0.10700E-06  2370   0.139E-02
DAV:   6    -0.292705165091E+03   -0.75779E-07   -0.75860E-07  2370   0.102E-02
   1 F= -.29270517E+03 E0= -.29270517E+03  d E =-.127582E-13  mag=    26.0001

 total charge
# of ion       s       p       d       f       tot
    1        2.141   6.287   6.381   0.024  14.833
   33        2.103   6.196   6.623   0.013  14.935
   34        2.103   6.197   6.623   0.013  14.936

 magnetization (x)
# of ion       s       p       d       f       tot
    1        0.011   0.013   3.160  -0.000   3.184
   33        0.007   0.008   2.658   0.000   2.674
   34        0.007   0.008   2.660   0.000   2.675
```

With the density held, and LDAUU = -0.1 and LDAUJ = 0.1:

```
DAV:   5    -0.292077419620E+03   -0.10573E-06   -0.10577E-06  2370   0.139E-02
DAV:   6    -0.292077419696E+03   -0.75153E-07   -0.75196E-07  2370   0.104E-02
   1 F= -.29207742E+03 E0= -.29207742E+03  d E =-.975329E-06  mag=    26.0001

 total charge
# of ion       s       p       d       f       tot
    1        2.141   6.287   6.425   0.024  14.877
   33        2.103   6.196   6.622   0.013  14.933
   34        2.103   6.197   6.614   0.013  14.927

 magnetization (x)
# of ion       s       p       d       f       tot
    1        0.011   0.013   3.107   0.000   3.131
   33        0.007   0.008   2.660   0.000   2.675
   34        0.007   0.008   2.669   0.000   2.685
```

Self-consistent, with LDAUU = 0.1 and LDAUJ = -0.1:

```
DAV:   9    -0.292704593114E+03    0.13896E-05   -0.59458E-07  2748   0.178E-02    0.140E-03
DAV:  10    -0.292704593058E+03    0.55683E-07   -0.12221E-06  2928   0.147E-02
   1 F= -.29270459E+03 E0= -.29270459E+03  d E =-.663039E-12  mag=    26.0000

spin component  1
  0.9633  0.0018  0.0003 -0.0015 -0.0049
  0.0018  0.9547 -0.0016  0.0008  0.0005
  0.0003 -0.0016  0.9687 -0.0070 -0.0001
 -0.0015  0.0008 -0.0070  0.9554 -0.0044
 -0.0049  0.0005 -0.0001 -0.0044  0.9447
spin component  2
  0.2234 -0.0152  0.0314  0.0885  0.2388
 -0.0152  0.1534 -0.0113  0.0116  0.0160
  0.0314 -0.0113  0.2443 -0.0177  0.0809
  0.0885  0.0116 -0.0177  0.2800  0.2212
  0.2388  0.0160  0.0809  0.2212  0.7321
```

The traces are 4.7868 + 1.6332 = 6.4200.

Self-consistent, with LDAUU = -0.1 and LDAUJ = 0.1:

```
DAV:   9    -0.292076779652E+03   -0.51705E-06   -0.51765E-07  2640   0.218E-02    0.152E-03
DAV:  10    -0.292076779572E+03    0.79701E-07   -0.14564E-06  3126   0.139E-02
   1 F= -.29207678E+03 E0= -.29207678E+03  d E =-.916716E-08  mag=    26.0000

spin component  1
  0.9619  0.0015  0.0003 -0.0014 -0.0045
  0.0015  0.9534 -0.0014  0.0008  0.0009
  0.0003 -0.0014  0.9669 -0.0063 -0.0002
 -0.0014  0.0008 -0.0063  0.9536 -0.0045
 -0.0045  0.0009 -0.0002 -0.0045  0.9429
spin component  2
  0.2262 -0.0165  0.0311  0.0877  0.2378
 -0.0165  0.1589 -0.0111  0.0115  0.0159
  0.0311 -0.0111  0.2492 -0.0164  0.0803
  0.0877  0.0115 -0.0164  0.2856  0.2195
  0.2378  0.0159  0.0803  0.2195  0.7342
```

The traces are 4.7787 + 1.6541 = 6.4328.

For shifts of ±0.1 eV, χ₀ = (6.430 − 6.376) / 0.2 = 0.27000 and χ = (6.4335 − 6.4193) / 0.2 = 0.07100 electrons per eV. So U = 1/χ − 1/χ₀ = 14.08 − 3.70 = 10.38 eV, which the rounding of the printed numbers leaves uncertain by 0.13.

The energy falls by Nα + χα²/2, so the last cycles' energies give the same quantities by another road: χ₀ = (2 × (-292.3899648) − (-293.0339885) − (-291.7485962)) / 0.1² = 0.26552, and χ = (2 × (-292.3899653) − (-293.0329247) − (-291.7476954)) / 0.1² = 0.06895. From these U = 10.74 eV.

For shifts of ±0.05 eV, χ₀ = (6.415 − 6.389) / 0.1 = 0.26000 and χ = (6.4298 − 6.4228) / 0.1 = 0.07000 electrons per eV. So U = 1/χ − 1/χ₀ = 14.29 − 3.85 = 10.44 eV, which the rounding of the printed numbers leaves uncertain by 0.27.

The energy falls by Nα + χα²/2, so the last cycles' energies give the same quantities by another road: χ₀ = (2 × (-292.3899648) − (-292.7116200) − (-292.0689689)) / 0.05² = 0.26375, and χ = (2 × (-292.3899653) − (-292.7113571) − (-292.0687436)) / 0.05² = 0.06806. From these U = 10.90 eV.

For Hund's J the two spins are counted apart. With the density held they are half the sum and half the difference of the charge and the moment.

| Run | Lowering of ↑ (eV) | Of ↓ (eV) | ↑ electrons | ↓ electrons |
| --- | --- | --- | --- | --- |
| bare | 0.1 | 0.1 | 4.7705 | 1.6595 |
| bare | -0.1 | -0.1 | 4.7660 | 1.6100 |
| bare | 0.1 | -0.1 | 4.7705 | 1.6105 |
| bare | -0.1 | 0.1 | 4.7660 | 1.6590 |
| screened | 0.1 | 0.1 | 4.7832 | 1.6503 |
| screened | -0.1 | -0.1 | 4.7825 | 1.6368 |
| screened | 0.1 | -0.1 | 4.7868 | 1.6332 |
| screened | -0.1 | 0.1 | 4.7787 | 1.6541 |

Half the sum of the two kinds of shift's slopes is the answer to ↑ alone, and half their difference that to ↓ alone. With a row for each spin that answers and a column for each that is shifted, χ₀ = [[0.0225, 0.0000], [0.0025, 0.2450]] and χ = [[0.0220, -0.0185], [-0.0185, 0.0860]]. Then f = χ⁻¹ − χ₀⁻¹ = [[11.05, 11.94], [12.39, 10.11]] eV, and J = (f↑↓ + f↓↑ − f↑↑ − f↓↓) / 4 = 0.79 eV. With no numerical error f↑↓ and f↓↑ would be equal. That formula weighs the two spins equally. Under opposite shifts they really change by a = 0.0405 and b = -0.1045 per eV, and with those weights J = −((f↑↑ − f↓↑)a + (f↑↓ − f↓↓)b) / (2(a − b)) = 0.84 eV. The latter is the one quoted, and moving the printed numbers at random by their rounding moves it by 0.300 eV.

#### Co (atom 32), in a cell of 34 atoms

The cell is the primitive one, which puts the shifted atom's nearest image 4.95 Å away, and the k-mesh is 3×3×1. The shifted atom is made a species of its own, so these outputs number the ions anew, with it as ion 1. Of the other Co, ion 33 lies 5.07 Å from it, ion 34 lies 7.26 Å from it.

The main lines of the ground state's input and its cycles, both from its last start if it needed several, the shell's occupation matrix for each spin, and the charges and moments:

```
ENCUT = 500
LASPH = True
LMAXMIX = 6
EDIFF = 6.800000000000001e-07
ISMEAR = 0
SIGMA = 0.03
ISPIN = 2
METAGGA = R2SCAN
LDAU = True
LDAUTYPE = 3
LDAUL = 2 -1 -1 2
LDAUU = 0 0 0 0
LDAUJ = 0 0 0 0
ISTART = 0
ICHARG = 2
```

```
       N       E                     dE             d eps       ncg     rms          rms(c)
DAV:   1     0.891845219353E+04    0.89185E+04   -0.13090E+05  5928   0.268E+03
DAV:   2     0.198481763696E+04   -0.69336E+04   -0.63371E+04  5538   0.116E+03
DAV:   3     0.376460623040E+01   -0.19811E+04   -0.18258E+04  7461   0.735E+02
DAV:   4    -0.382062311588E+03   -0.38583E+03   -0.33606E+03  7944   0.404E+02
DAV:   5    -0.461541158377E+03   -0.79479E+02   -0.73061E+02  8034   0.264E+02
DAV:   6    -0.476114913211E+03   -0.14574E+02   -0.13901E+02  8034   0.139E+02    0.576E+01
DAV:   7    -0.313216689967E+03    0.16290E+03   -0.20509E+02  7491   0.193E+02    0.626E+01
DAV:   8    -0.298668718790E+03    0.14548E+02   -0.47076E+01  7707   0.103E+02    0.308E+01
DAV:   9    -0.293246964906E+03    0.54218E+01   -0.55457E+01  7671   0.101E+02    0.340E+01
DAV:  10    -0.290735786831E+03    0.25112E+01   -0.11793E+01  7572   0.637E+01    0.237E+01
DAV:  11    -0.290963110979E+03   -0.22732E+00   -0.11141E+01  7797   0.405E+01    0.239E+01
DAV:  12    -0.292083034341E+03   -0.11199E+01   -0.28941E+01  6618   0.440E+01    0.217E+01
DAV:  13    -0.291426636102E+03    0.65640E+00   -0.56215E+00  6915   0.339E+01    0.182E+01
DAV:  14    -0.291267795661E+03    0.15884E+00   -0.45951E+00  7923   0.173E+01    0.730E+00
DAV:  15    -0.291587870590E+03   -0.32007E+00   -0.24968E-01  7878   0.808E+00    0.697E+00
DAV:  16    -0.291737170869E+03   -0.14930E+00   -0.76741E-02  7968   0.451E+00    0.624E+00
DAV:  17    -0.292195144916E+03   -0.45797E+00   -0.29896E-01  7653   0.158E+01    0.350E+00
DAV:  18    -0.292337794240E+03   -0.14265E+00   -0.20341E-01  7968   0.870E+00    0.415E+00
DAV:  19    -0.292329553431E+03    0.82408E-02   -0.12463E-01  7869   0.505E+00    0.225E+00
DAV:  20    -0.292351767537E+03   -0.22214E-01   -0.23445E-02  7932   0.277E+00    0.176E+00
DAV:  21    -0.292367757365E+03   -0.15990E-01   -0.54093E-02  7878   0.312E+00    0.946E-01
DAV:  22    -0.292371614170E+03   -0.38568E-02   -0.59348E-03  8040   0.967E-01    0.867E-01
DAV:  23    -0.292379892302E+03   -0.82781E-02   -0.12813E-02  7860   0.228E+00    0.660E-01
DAV:  24    -0.292382101695E+03   -0.22094E-02   -0.39754E-03  7896   0.121E+00    0.541E-01
DAV:  25    -0.292383960473E+03   -0.18588E-02   -0.60043E-03  7356   0.212E+00    0.349E-01
DAV:  26    -0.292385083884E+03   -0.11234E-02   -0.36541E-03  8013   0.101E+00    0.255E-01
DAV:  27    -0.292385777363E+03   -0.69348E-03   -0.95128E-04  8022   0.529E-01    0.211E-01
DAV:  28    -0.292386524664E+03   -0.74730E-03   -0.78342E-04  8040   0.581E-01    0.163E-01
DAV:  29    -0.292387252429E+03   -0.72777E-03   -0.85966E-04  8013   0.697E-01    0.131E-01
DAV:  30    -0.292388052256E+03   -0.79983E-03   -0.31372E-03  7815   0.136E+00    0.136E-01
DAV:  31    -0.292388935984E+03   -0.88373E-03   -0.17719E-03  7950   0.629E-01    0.116E-01
DAV:  32    -0.292389311880E+03   -0.37590E-03   -0.97006E-04  7995   0.655E-01    0.979E-02
DAV:  33    -0.292389602766E+03   -0.29089E-03   -0.71771E-04  8004   0.464E-01    0.769E-02
DAV:  34    -0.292389761350E+03   -0.15858E-03   -0.23418E-04  7689   0.320E-01    0.547E-02
DAV:  35    -0.292389822578E+03   -0.61228E-04   -0.29907E-04  7806   0.340E-01    0.455E-02
DAV:  36    -0.292389887656E+03   -0.65077E-04   -0.18849E-04  6789   0.365E-01    0.428E-02
DAV:  37    -0.292389922814E+03   -0.35158E-04   -0.13257E-04  7662   0.180E-01    0.389E-02
DAV:  38    -0.292389943248E+03   -0.20434E-04   -0.37618E-05  6888   0.124E-01    0.310E-02
DAV:  39    -0.292389951900E+03   -0.86528E-05   -0.49047E-05  5997   0.131E-01    0.319E-02
DAV:  40    -0.292389958680E+03   -0.67790E-05   -0.58141E-05  6240   0.135E-01    0.281E-02
DAV:  41    -0.292389969963E+03   -0.11283E-04   -0.22371E-05  5421   0.771E-02    0.239E-02
DAV:  42    -0.292389969046E+03    0.91652E-06   -0.17874E-05  5376   0.898E-02    0.160E-02
DAV:  43    -0.292389969298E+03   -0.25182E-06   -0.10124E-05  5088   0.540E-02    0.101E-02
DAV:  44    -0.292389967265E+03    0.20327E-05   -0.60445E-06  3909   0.565E-02    0.531E-03
DAV:  45    -0.292389965930E+03    0.13351E-05   -0.38327E-06  3846   0.378E-02    0.270E-03
DAV:  46    -0.292389965339E+03    0.59152E-06   -0.40684E-06  3819   0.206E-02
   1 F= -.29238997E+03 E0= -.29238997E+03  d E =-.132881E-09  mag=    26.0001
```

```
spin component  1
  0.9428 -0.0028  0.0005 -0.0071 -0.0045
 -0.0028  0.9307 -0.0035  0.0018 -0.0141
  0.0005 -0.0035  0.9451  0.0030 -0.0037
 -0.0071  0.0018  0.0030  0.9177 -0.0015
 -0.0045 -0.0141 -0.0037 -0.0015  0.9198
spin component  2
  0.2931 -0.1874  0.0199  0.1322 -0.2758
 -0.1874  0.2382  0.0572  0.0041  0.3081
  0.0199  0.0572  0.2814  0.3265  0.0904
  0.1322  0.0041  0.3265  0.6871  0.0228
 -0.2758  0.3081  0.0904  0.0228  0.4921
```

```
 total charge
# of ion       s       p       d       f       tot
    1        2.103   6.196   6.623   0.013  14.934
   33        2.103   6.197   6.620   0.013  14.933
   34        2.141   6.287   6.401   0.024  14.853

 magnetization (x)
# of ion       s       p       d       f       tot
    1        0.007   0.008   2.659   0.000   2.674
   33        0.007   0.008   2.663   0.000   2.679
   34        0.011   0.013   3.135   0.000   3.159
```

The two traces add to 4.6561 + 1.9919 = 6.6480 d electrons. The table of charges is a slightly different projection, and has 6.623. A run with the density held has this input, and a self-consistent one ICHARG = 1 in place of 11:

```
ENCUT = 500
LASPH = True
LMAXMIX = 6
EDIFF = 6.800000000000001e-07
ISMEAR = 0
SIGMA = 0.03
ISPIN = 2
METAGGA = R2SCAN
LDAU = True
LDAUTYPE = 3
LDAUL = 2 -1 -1 2
LDAUU = 0.1 0.0 0.0 0.0
LDAUJ = 0.1 0.0 0.0 0.0
ISTART = 1
ICHARG = 11
```

With the density held, and LDAUU = 0 and LDAUJ = 0, which should give back the ground state:

```
DAV:   5    -0.292389964874E+03   -0.27721E-07   -0.27488E-07  2370   0.687E-03
DAV:   6    -0.292389964897E+03   -0.22832E-07   -0.22925E-07  2370   0.637E-03
   1 F= -.29238996E+03 E0= -.29238996E+03  d E =-.132334E-09  mag=    26.0001

 total charge
# of ion       s       p       d       f       tot
    1        2.103   6.196   6.623   0.013  14.934
   33        2.103   6.197   6.620   0.013  14.933
   34        2.141   6.287   6.401   0.024  14.853

 magnetization (x)
# of ion       s       p       d       f       tot
    1        0.007   0.008   2.659   0.000   2.674
   33        0.007   0.008   2.663   0.000   2.679
   34        0.011   0.013   3.135   0.000   3.159
```

With the density held, and LDAUU = 0.1 and LDAUJ = 0.1:

```
DAV:   5    -0.293055595789E+03   -0.10648E-06   -0.10627E-06  2370   0.128E-02
DAV:   6    -0.293055595867E+03   -0.77896E-07   -0.78001E-07  2370   0.108E-02
   1 F= -.29305560E+03 E0= -.29305560E+03  d E =-.233510E-10  mag=    26.0001

 total charge
# of ion       s       p       d       f       tot
    1        2.103   6.196   6.639   0.013  14.950
   33        2.103   6.197   6.620   0.013  14.933
   34        2.141   6.287   6.401   0.024  14.852

 magnetization (x)
# of ion       s       p       d       f       tot
    1        0.007   0.008   2.655   0.000   2.671
   33        0.007   0.008   2.663   0.000   2.679
   34        0.011   0.013   3.136   0.000   3.160
```

With the density held, and LDAUU = -0.1 and LDAUJ = -0.1:

```
DAV:   5    -0.291726028334E+03   -0.11412E-06   -0.11433E-06  2370   0.133E-02
DAV:   6    -0.291726028419E+03   -0.85289E-07   -0.85077E-07  2370   0.113E-02
   1 F= -.29172603E+03 E0= -.29172603E+03  d E =-.111630E-06  mag=    26.0001

 total charge
# of ion       s       p       d       f       tot
    1        2.103   6.196   6.605   0.013  14.916
   33        2.103   6.197   6.620   0.013  14.933
   34        2.141   6.287   6.402   0.024  14.854

 magnetization (x)
# of ion       s       p       d       f       tot
    1        0.007   0.008   2.663   0.000   2.679
   33        0.007   0.008   2.663   0.000   2.678
   34        0.011   0.013   3.134   0.000   3.158
```

Self-consistent, with LDAUU = 0.1 and LDAUJ = 0.1:

```
DAV:   9    -0.293055021510E+03    0.20290E-06   -0.26611E-07  2640   0.996E-03    0.114E-03
DAV:  10    -0.293055021109E+03    0.40161E-06   -0.33936E-07  2622   0.952E-03
   1 F= -.29305502E+03 E0= -.29305502E+03  d E =-.534394E-10  mag=    26.0000

spin component  1
  0.9431 -0.0026  0.0005 -0.0069 -0.0043
 -0.0026  0.9310 -0.0034  0.0018 -0.0139
  0.0005 -0.0034  0.9454  0.0028 -0.0036
 -0.0069  0.0018  0.0028  0.9182 -0.0015
 -0.0043 -0.0139 -0.0036 -0.0015  0.9202
spin component  2
  0.2939 -0.1875  0.0199  0.1320 -0.2762
 -0.1875  0.2384  0.0569  0.0038  0.3081
  0.0199  0.0569  0.2824  0.3270  0.0903
  0.1320  0.0038  0.3270  0.6881  0.0228
 -0.2762  0.3081  0.0903  0.0228  0.4929
```

The traces are 4.6579 + 1.9957 = 6.6536.

Self-consistent, with LDAUU = -0.1 and LDAUJ = -0.1:

```
DAV:   9    -0.291725450711E+03    0.48654E-07   -0.29746E-07  2640   0.992E-03    0.113E-03
DAV:  10    -0.291725450733E+03   -0.21595E-07   -0.38251E-07  2559   0.926E-03
   1 F= -.29172545E+03 E0= -.29172545E+03  d E =-.561811E-09  mag=    26.0000

spin component  1
  0.9425 -0.0029  0.0005 -0.0072 -0.0047
 -0.0029  0.9305 -0.0036  0.0019 -0.0143
  0.0005 -0.0036  0.9448  0.0033 -0.0038
 -0.0072  0.0019  0.0033  0.9172 -0.0015
 -0.0047 -0.0143 -0.0038 -0.0015  0.9193
spin component  2
  0.2922 -0.1872  0.0197  0.1323 -0.2756
 -0.1872  0.2377  0.0572  0.0038  0.3079
  0.0197  0.0572  0.2805  0.3261  0.0907
  0.1323  0.0038  0.3261  0.6863  0.0229
 -0.2756  0.3079  0.0907  0.0229  0.4916
```

The traces are 4.6543 + 1.9883 = 6.6426.

With the density held, and LDAUU = 0.05 and LDAUJ = 0.05:

```
DAV:   5    -0.292722578695E+03   -0.52642E-07   -0.52957E-07  2370   0.100E-02
DAV:   6    -0.292722578735E+03   -0.40127E-07   -0.40176E-07  2370   0.839E-03
   1 F= -.29272258E+03 E0= -.29272258E+03  d E =-.390671E-10  mag=    26.0001

 total charge
# of ion       s       p       d       f       tot
    1        2.103   6.196   6.631   0.013  14.942
   33        2.103   6.197   6.620   0.013  14.933
   34        2.141   6.287   6.401   0.024  14.853

 magnetization (x)
# of ion       s       p       d       f       tot
    1        0.007   0.008   2.657   0.000   2.672
   33        0.007   0.008   2.663   0.000   2.679
   34        0.011   0.013   3.136   0.000   3.160
```

With the density held, and LDAUU = -0.05 and LDAUJ = -0.05:

```
DAV:   5    -0.292057773010E+03   -0.56876E-07   -0.56257E-07  2370   0.104E-02
DAV:   6    -0.292057773052E+03   -0.41808E-07   -0.42301E-07  2370   0.846E-03
   1 F= -.29205777E+03 E0= -.29205777E+03  d E =-.210356E-08  mag=    26.0001

 total charge
# of ion       s       p       d       f       tot
    1        2.103   6.196   6.614   0.013  14.925
   33        2.103   6.197   6.620   0.013  14.933
   34        2.141   6.287   6.402   0.024  14.853

 magnetization (x)
# of ion       s       p       d       f       tot
    1        0.007   0.008   2.661   0.000   2.676
   33        0.007   0.008   2.663   0.000   2.678
   34        0.011   0.013   3.135   0.000   3.159
```

Self-consistent, with LDAUU = 0.05 and LDAUJ = 0.05:

```
DAV:   9    -0.292722424714E+03   -0.27991E-07   -0.24424E-07  2532   0.788E-03    0.904E-04
DAV:  10    -0.292722424635E+03    0.78944E-07   -0.29358E-07  2586   0.751E-03
   1 F= -.29272242E+03 E0= -.29272242E+03  d E =-.778074E-10  mag=    26.0000

spin component  1
  0.9429 -0.0027  0.0005 -0.0070 -0.0044
 -0.0027  0.9309 -0.0035  0.0018 -0.0140
  0.0005 -0.0035  0.9452  0.0029 -0.0036
 -0.0070  0.0018  0.0029  0.9179 -0.0015
 -0.0044 -0.0140 -0.0036 -0.0015  0.9200
spin component  2
  0.2935 -0.1874  0.0198  0.1321 -0.2760
 -0.1874  0.2382  0.0570  0.0038  0.3080
  0.0198  0.0570  0.2819  0.3268  0.0904
  0.1321  0.0038  0.3268  0.6876  0.0228
 -0.2760  0.3080  0.0904  0.0228  0.4925
```

The traces are 4.6569 + 1.9937 = 6.6506.

Self-consistent, with LDAUU = -0.05 and LDAUJ = -0.05:

```
DAV:   9    -0.292057639260E+03    0.25743E-06   -0.30699E-07  2523   0.751E-03    0.924E-04
DAV:  10    -0.292057639046E+03    0.21375E-06   -0.23742E-07  2496   0.895E-03
   1 F= -.29205764E+03 E0= -.29205764E+03  d E =-.241960E-09  mag=    26.0000

spin component  1
  0.9426 -0.0028  0.0005 -0.0072 -0.0046
 -0.0028  0.9306 -0.0036  0.0019 -0.0142
  0.0005 -0.0036  0.9449  0.0032 -0.0037
 -0.0072  0.0019  0.0032  0.9175 -0.0015
 -0.0046 -0.0142 -0.0037 -0.0015  0.9195
spin component  2
  0.2927 -0.1873  0.0198  0.1323 -0.2757
 -0.1873  0.2379  0.0571  0.0038  0.3080
  0.0198  0.0571  0.2810  0.3264  0.0906
  0.1323  0.0038  0.3264  0.6868  0.0228
 -0.2757  0.3080  0.0906  0.0228  0.4919
```

The traces are 4.6551 + 1.9903 = 6.6454.

With the density held, and LDAUU = 0.1 and LDAUJ = -0.1:

```
DAV:   5    -0.292657227196E+03   -0.10784E-06   -0.10754E-06  2370   0.128E-02
DAV:   6    -0.292657227276E+03   -0.80014E-07   -0.79933E-07  2370   0.110E-02
   1 F= -.29265723E+03 E0= -.29265723E+03  d E =-.111630E-06  mag=    26.0001

 total charge
# of ion       s       p       d       f       tot
    1        2.103   6.196   6.618   0.013  14.929
   33        2.103   6.197   6.620   0.013  14.933
   34        2.141   6.287   6.402   0.024  14.854

 magnetization (x)
# of ion       s       p       d       f       tot
    1        0.007   0.008   2.676   0.000   2.692
   33        0.007   0.008   2.663   0.000   2.678
   34        0.011   0.013   3.134   0.000   3.158
```

With the density held, and LDAUU = -0.1 and LDAUJ = 0.1:

```
DAV:   5    -0.292124396926E+03   -0.11302E-06   -0.11305E-06  2370   0.133E-02
DAV:   6    -0.292124397010E+03   -0.83215E-07   -0.83145E-07  2370   0.112E-02
   1 F= -.29212440E+03 E0= -.29212440E+03  d E =-.233510E-10  mag=    26.0001

 total charge
# of ion       s       p       d       f       tot
    1        2.103   6.196   6.626   0.013  14.937
   33        2.103   6.197   6.620   0.013  14.933
   34        2.141   6.287   6.401   0.024  14.852

 magnetization (x)
# of ion       s       p       d       f       tot
    1        0.007   0.008   2.642   0.000   2.658
   33        0.007   0.008   2.663   0.000   2.679
   34        0.011   0.013   3.136   0.000   3.160
```

Self-consistent, with LDAUU = 0.1 and LDAUJ = -0.1:

```
DAV:   9    -0.292657318888E+03    0.50390E-06   -0.82097E-07  2721   0.120E-02    0.186E-03
DAV:  10    -0.292657318543E+03    0.34562E-06   -0.54680E-07  2667   0.110E-02
   1 F= -.29265732E+03 E0= -.29265732E+03  d E =-.496508E-07  mag=    26.0000

spin component  1
  0.9445 -0.0020  0.0004 -0.0063 -0.0032
 -0.0020  0.9321 -0.0030  0.0017 -0.0128
  0.0004 -0.0030  0.9466  0.0017 -0.0032
 -0.0063  0.0017  0.0017  0.9202 -0.0014
 -0.0032 -0.0128 -0.0032 -0.0014  0.9221
spin component  2
  0.2927 -0.1873  0.0195  0.1308 -0.2762
 -0.1873  0.2359  0.0567  0.0039  0.3061
  0.0195  0.0567  0.2805  0.3262  0.0900
  0.1308  0.0039  0.3262  0.6822  0.0230
 -0.2762  0.3061  0.0900  0.0230  0.4891
```

The traces are 4.6655 + 1.9804 = 6.6459.

Self-consistent, with LDAUU = -0.1 and LDAUJ = 0.1:

```
DAV:   9    -0.292124697650E+03   -0.35684E-06   -0.76744E-07  2712   0.104E-02    0.173E-03
DAV:  10    -0.292124697883E+03   -0.23277E-06   -0.38600E-07  2442   0.963E-03
   1 F= -.29212470E+03 E0= -.29212470E+03  d E =-.303378E-10  mag=    26.0000

spin component  1
  0.9411 -0.0036  0.0006 -0.0079 -0.0058
 -0.0036  0.9293 -0.0041  0.0020 -0.0154
  0.0006 -0.0041  0.9435  0.0044 -0.0042
 -0.0079  0.0020  0.0044  0.9152 -0.0016
 -0.0058 -0.0154 -0.0042 -0.0016  0.9174
spin component  2
  0.2935 -0.1872  0.0200  0.1333 -0.2754
 -0.1872  0.2402  0.0574  0.0037  0.3098
  0.0200  0.0574  0.2823  0.3265  0.0909
  0.1333  0.0037  0.3265  0.6917  0.0228
 -0.2754  0.3098  0.0909  0.0228  0.4954
```

The traces are 4.6465 + 2.0031 = 6.6496.

For shifts of ±0.1 eV, χ₀ = (6.639 − 6.605) / 0.2 = 0.17000 and χ = (6.6536 − 6.6426) / 0.2 = 0.05500 electrons per eV. So U = 1/χ − 1/χ₀ = 18.18 − 5.88 = 12.30 eV, which the rounding of the printed numbers leaves uncertain by 0.22.

The energy falls by Nα + χα²/2, so the last cycles' energies give the same quantities by another road: χ₀ = (2 × (-292.3899649) − (-293.0555959) − (-291.7260284)) / 0.1² = 0.16945, and χ = (2 × (-292.3899653) − (-293.0550211) − (-291.7254507)) / 0.1² = 0.05412. From these U = 12.58 eV.

For shifts of ±0.05 eV, χ₀ = (6.631 − 6.614) / 0.1 = 0.17000 and χ = (6.6506 − 6.6454) / 0.1 = 0.05200 electrons per eV. So U = 1/χ − 1/χ₀ = 19.23 − 5.88 = 13.35 eV, which the rounding of the printed numbers leaves uncertain by 0.50.

The energy falls by Nα + χα²/2, so the last cycles' energies give the same quantities by another road: χ₀ = (2 × (-292.3899649) − (-292.7225787) − (-292.0577731)) / 0.05² = 0.16880, and χ = (2 × (-292.3899653) − (-292.7224246) − (-292.0576390)) / 0.05² = 0.05320. From these U = 12.87 eV.

For Hund's J the two spins are counted apart. With the density held they are half the sum and half the difference of the charge and the moment.

| Run | Lowering of ↑ (eV) | Of ↓ (eV) | ↑ electrons | ↓ electrons |
| --- | --- | --- | --- | --- |
| bare | 0.1 | 0.1 | 4.6470 | 1.9920 |
| bare | -0.1 | -0.1 | 4.6340 | 1.9710 |
| bare | 0.1 | -0.1 | 4.6470 | 1.9710 |
| bare | -0.1 | 0.1 | 4.6340 | 1.9920 |
| screened | 0.1 | 0.1 | 4.6579 | 1.9957 |
| screened | -0.1 | -0.1 | 4.6543 | 1.9883 |
| screened | 0.1 | -0.1 | 4.6655 | 1.9804 |
| screened | -0.1 | 0.1 | 4.6465 | 2.0031 |

Half the sum of the two kinds of shift's slopes is the answer to ↑ alone, and half their difference that to ↓ alone. With a row for each spin that answers and a column for each that is shifted, χ₀ = [[0.0650, 0.0000], [0.0000, 0.1050]] and χ = [[0.0565, -0.0385], [-0.0382, 0.0753]]. Then f = χ⁻¹ − χ₀⁻¹ = [[11.69, 13.85], [13.76, 10.81]] eV, and J = (f↑↓ + f↓↑ − f↑↑ − f↓↓) / 4 = 1.28 eV. With no numerical error f↑↓ and f↓↑ would be equal. That formula weighs the two spins equally. Under opposite shifts they really change by a = 0.0950 and b = -0.1135 per eV, and with those weights J = −((f↑↑ − f↓↑)a + (f↑↓ − f↓↓)b) / (2(a − b)) = 1.30 eV. The latter is the one quoted, and moving the printed numbers at random by their rounding moves it by 0.083 eV.

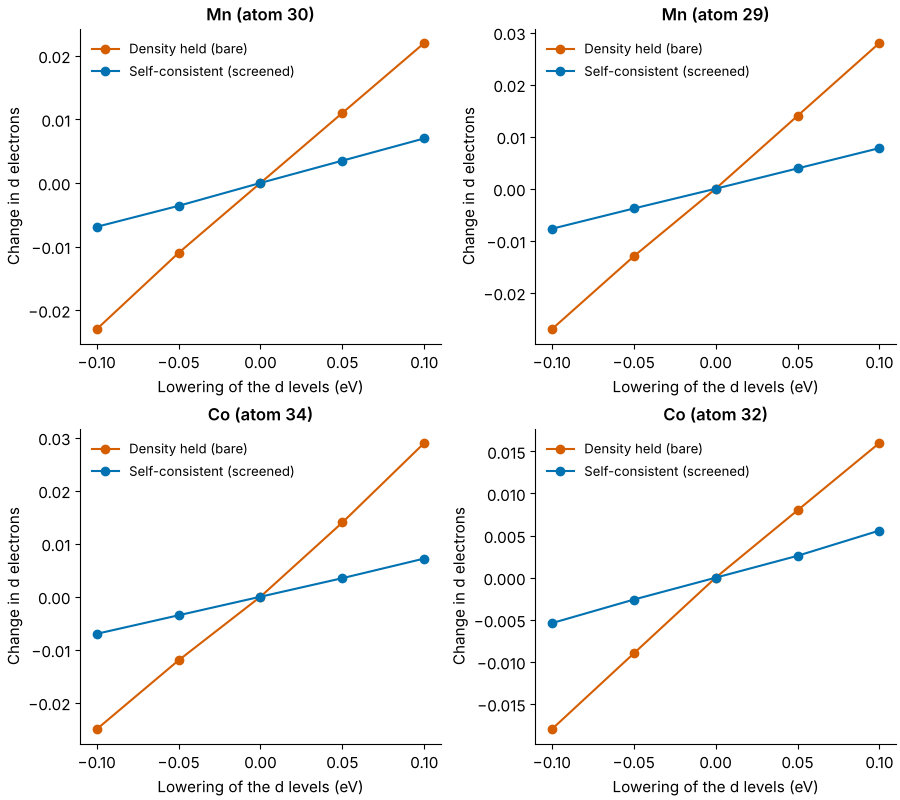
The electrons that one atom's shell gains as its levels are lowered, in the cell of 34 atoms. U is the inverse slope of the screened line less that of the bare one.

#### Results of the linear response

Mn (atom 30) has U = 9.94 eV in the cell of 34 atoms, from the counts. Its errors are 0.14 eV from the printed digits, 0.14 eV from the difference between counts and energies, 0.17 eV from halving the shift (by the energies), or 0.26 eV in quadrature. Its J is 1.14 ± 0.05 eV, with 0.05 from the printed digits, 0.01 from the weighting of the spins.

Mn (atom 29) has U = 9.27 eV in the cell of 34 atoms, from the counts. Its errors are 0.11 eV from the printed digits, 0.08 eV from the difference between counts and energies, 0.13 eV from halving the shift (by the energies), or 0.19 eV in quadrature. Its J is 1.27 ± 0.03 eV, with 0.03 from the printed digits, 0.00 from the weighting of the spins.

Co (atom 34) has U = 10.38 eV in the cell of 34 atoms, from the counts. Its errors are 0.13 eV from the printed digits, 0.36 eV from the difference between counts and energies, 0.17 eV from halving the shift (by the energies), or 0.41 eV in quadrature. Its J is 0.84 ± 0.30 eV, with 0.30 from the printed digits, 0.05 from the weighting of the spins.

Co (atom 32) has U = 12.58 eV in the cell of 34 atoms, from the energies, since the counts have too few digits. Its errors are 0.28 eV from the difference between counts and energies, 0.30 eV from halving the shift (by the energies), or 0.41 eV in quadrature. Its J is 1.30 ± 0.09 eV, with 0.08 from the printed digits, 0.02 from the weighting of the spins.

### The U that is adopted

All of this crystal's polymorphs share one U for each element, so that their results can be compared. It was fixed on polymorph F1, and is rounded to 0.1 eV. Mn takes the lowest U that gives half of HSE06's gap, which by convention is the least that a shell is given. Co takes the U that matches HSE06's moment, since a d shell's sharing of electrons with its neighbours sets bond lengths and magnetic couplings.

| Element | U (eV) | Fixed by |
| --- | --- | --- |
| Mn | 2.7 | half of HSE06's gap |
| Co | 3.3 | HSE06's moment |

That U was fixed without the runs above, on another state of polymorph F1, which gave this scan.

A hybrid functional removes part of the same self-interaction error as a U does, with no parameter for each element. So one way to fix U is to ask at which value r²SCAN+U leaves the same moment on the open shell as HSE06 does. That moment measures how far the shell's electrons are shared with its neighbours. All these runs have the cell of 34 atoms, a 3×3×1 k-mesh and a cutoff of 500 eV, so that they can be compared directly. The U has Dudarev's form, in which it stands for U − J, and is the same on every open shell. Every run starts from the orbitals at U = 4 eV, directly or through its neighbours in U, and is restarted if it doesn't settle, sometimes from free atoms. The inputs shown are excerpts, and the cycles shown are the last start's last. HSE06 has PRECFOCK = Fast. In the tables of moments, ion 27 is Mn, ion 28 is Mn, ion 29 is Mn, ion 30 is Mn, ion 31 is Mn, ion 32 is Co, ion 33 is Co, ion 34 is Co.

#### r²SCAN+U at U = 0 eV, in another state

```
DAV:  14    -0.292163123701E+03   -0.11138E-03   -0.11189E-03  8010   0.412E-01    0.121E-01
DAV:  15    -0.292163097856E+03    0.25846E-04   -0.28538E-04  3660   0.314E-01
   1 F= -.29216310E+03 E0= -.29216308E+03  d E =-.432074E-04  mag=    28.0008

 magnetization (x)
# of ion       s       p       d       f       tot
   27        0.013   0.018   2.862   0.001   2.893
   28        0.012   0.017   2.736   0.001   2.766
   29        0.017   0.018   3.627   0.001   3.663
   30        0.013   0.018   3.668   0.001   3.700
   31        0.012   0.017   2.749   0.001   2.779
   32        0.012   0.011   3.142  -0.000   3.165
   33        0.011   0.012   3.135   0.000   3.158
   34        0.008   0.008   2.682   0.000   2.697
```

| Spin | Highest filled level (eV) | Lowest empty level (eV) |
| --- | --- | --- |
| 1 | 1.1137 | 1.7541 |
| 2 | 1.3432 | 1.4797 |

The gap is 1.4797 − (1.3432) = 0.1365 eV.

#### r²SCAN+U at U = 2 eV, in another state

```
DAV:  28    -0.284537134391E+03    0.14528E-03   -0.22920E-04  4470   0.270E-01    0.510E-02
DAV:  29    -0.284537115890E+03    0.18501E-04   -0.69910E-05  3705   0.104E-01
   1 F= -.28453712E+03 E0= -.28453712E+03  d E =-.146008E-53  mag=    28.0000

 magnetization (x)
# of ion       s       p       d       f       tot
   27        0.014   0.019   2.941   0.001   2.974
   28        0.013   0.018   2.817   0.001   2.848
   29        0.017   0.018   3.696   0.001   3.732
   30        0.014   0.019   3.711   0.001   3.744
   31        0.013   0.018   2.824   0.001   2.856
   32        0.013   0.012   3.228  -0.000   3.253
   33        0.012   0.013   3.224   0.000   3.250
   34        0.008   0.008   2.685   0.000   2.702
```

| Spin | Highest filled level (eV) | Lowest empty level (eV) |
| --- | --- | --- |
| 1 | 0.5409 | 1.8437 |
| 2 | 0.9966 | 1.9086 |

The gap is 1.8437 − (0.9966) = 0.8471 eV.

#### r²SCAN+U at U = 4 eV, in another state

```
ENCUT = 500
LASPH = True
LMAXMIX = 6
EDIFF = 3.4e-05
ISMEAR = 0
SIGMA = 0.03
ISPIN = 2
LDAU = True
LDAUTYPE = 2
LDAUL = -1 2 2
LDAUU = 0 4 4
LDAUJ = 0 0 0
METAGGA = R2SCAN
ISTART = 0
ICHARG = 2
```

```
DAV:  35    -0.277432363590E+03   -0.20730E-02   -0.98596E-04  6120   0.449E-01    0.610E-02
DAV:  36    -0.277432359055E+03    0.45344E-05   -0.50447E-05  3645   0.493E-02
   1 F= -.27743236E+03 E0= -.27743236E+03  d E =-.304453-102  mag=    27.9998

 magnetization (x)
# of ion       s       p       d       f       tot
   27        0.014   0.020   3.013   0.001   3.048
   28        0.013   0.019   2.900   0.001   2.932
   29        0.017   0.019   3.741   0.001   3.777
   30        0.014   0.019   3.746   0.001   3.780
   31        0.013   0.018   2.905   0.001   2.937
   32        0.014   0.013   3.301  -0.000   3.328
   33        0.013   0.014   3.297   0.000   3.324
   34        0.008   0.008   2.720   0.000   2.736
```

| Spin | Highest filled level (eV) | Lowest empty level (eV) |
| --- | --- | --- |
| 1 | -0.0574 | 1.8464 |
| 2 | 0.4976 | 2.4506 |

The gap is 1.8464 − (0.4976) = 1.3488 eV.

#### r²SCAN+U at U = 6 eV, in another state

```
DAV:   9    -0.270784495507E+03    0.29593E-03   -0.18019E-03  7965   0.482E-01    0.488E-02
DAV:  10    -0.270784479442E+03    0.16065E-04   -0.74388E-05  4050   0.202E-01
   1 F= -.27078448E+03 E0= -.27078448E+03  d E =-.139992E-92  mag=    28.0000

 magnetization (x)
# of ion       s       p       d       f       tot
   27        0.015   0.022   3.088   0.001   3.126
   28        0.014   0.019   2.987   0.001   3.022
   29        0.017   0.019   3.774   0.001   3.810
   30        0.015   0.019   3.775   0.001   3.809
   31        0.014   0.019   2.992   0.001   3.027
   32        0.015   0.014   3.369  -0.000   3.398
   33        0.014   0.015   3.365   0.000   3.394
   34        0.008   0.008   2.749   0.000   2.766
```

| Spin | Highest filled level (eV) | Lowest empty level (eV) |
| --- | --- | --- |
| 1 | -0.5518 | 1.7750 |
| 2 | -0.0191 | 3.0183 |

The gap is 1.7750 − (-0.0191) = 1.7941 eV.

#### r²SCAN+U at U = 8 eV, in another state

```
DAV:   9    -0.264545512027E+03    0.57382E-03   -0.31606E-03  7605   0.632E-01    0.530E-02
DAV:  10    -0.264545481067E+03    0.30960E-04   -0.20088E-04  5430   0.257E-01
   1 F= -.26454548E+03 E0= -.26454548E+03  d E =-.437728E-94  mag=    28.0000

 magnetization (x)
# of ion       s       p       d       f       tot
   27        0.016   0.023   3.169   0.001   3.209
   28        0.015   0.021   3.084   0.001   3.120
   29        0.017   0.019   3.797   0.001   3.834
   30        0.015   0.019   3.797   0.001   3.832
   31        0.015   0.020   3.090   0.001   3.126
   32        0.015   0.015   3.432   0.000   3.463
   33        0.015   0.016   3.429   0.000   3.459
   34        0.008   0.008   2.773   0.000   2.790
```

| Spin | Highest filled level (eV) | Lowest empty level (eV) |
| --- | --- | --- |
| 1 | -0.7428 | 1.7068 |
| 2 | -0.5309 | 3.4952 |

The gap is 1.7068 − (-0.5309) = 2.2377 eV.

#### r²SCAN+U at U = 10 eV, in another state

```
DAV:  17    -0.258696181900E+03   -0.54595E-04   -0.52827E-05  3255   0.107E-01    0.227E-02
DAV:  18    -0.258696215700E+03   -0.33799E-04   -0.10074E-04  3405   0.650E-02
   1 F= -.25869622E+03 E0= -.25869622E+03  d E =-.372357-102  mag=    28.0000

 magnetization (x)
# of ion       s       p       d       f       tot
   27        0.017   0.025   3.255   0.001   3.299
   28        0.016   0.022   3.195   0.001   3.233
   29        0.017   0.019   3.813   0.001   3.850
   30        0.015   0.019   3.812   0.001   3.847
   31        0.016   0.021   3.203   0.001   3.241
   32        0.016   0.016   3.493   0.000   3.525
   33        0.015   0.017   3.490   0.000   3.522
   34        0.008   0.008   2.791   0.000   2.808
```

| Spin | Highest filled level (eV) | Lowest empty level (eV) |
| --- | --- | --- |
| 1 | -0.6062 | 1.5347 |
| 2 | -0.6532 | 3.9562 |

The gap is 1.5347 − (-0.6062) = 2.1409 eV.

#### HSE06, in another state

```
ENCUT = 500
LASPH = True
LMAXMIX = 6
EDIFF = 0.000136
ISMEAR = 0
SIGMA = 0.03
ISPIN = 2
GGA = PE
LHFCALC = True
HFSCREEN = 0.20787
PRECFOCK = Fast
ISTART = 1
ICHARG = 0
```

```
DAV:   6    -0.264144216699E+03    0.20178E-03   -0.99547E-04  5715   0.440E-01    0.295E-01
DAV:   7    -0.264144095788E+03    0.12091E-03   -0.38138E-04  4245   0.354E-01
   1 F= -.26414410E+03 E0= -.26414410E+03  d E =-.462194E-33  mag=    28.0000

 magnetization (x)
# of ion       s       p       d       f       tot
   27        0.013   0.021   2.919   0.001   2.954
   28        0.012   0.019   2.828   0.001   2.860
   29        0.015   0.018   3.679   0.001   3.713
   30        0.012   0.018   3.688   0.001   3.718
   31        0.012   0.019   2.832   0.001   2.864
   32        0.010   0.010   3.273   0.000   3.294
   33        0.010   0.011   3.269   0.000   3.290
   34        0.006   0.007   2.713   0.000   2.726
```

| Spin | Highest filled level (eV) | Lowest empty level (eV) |
| --- | --- | --- |
| 1 | -0.4160 | 2.2495 |
| 2 | 0.1968 | 2.4747 |

The gap is 2.2495 − (0.1968) = 2.0527 eV.

#### Matching, in another state

The gap matches HSE06's at U = 6 + 2 × (2.0527 − 1.7941) / (2.2377 − 1.7941) = 7.17 eV. Between those runs, 0.1 eV of gap is worth 0.45 eV of U.

The gap reaches half of HSE06's at U = 2 + 2 × (1.0264 − 0.8471) / (1.3488 − 0.8471) = 2.71 eV. No shell that gets a U is given a lower one, so that the crystal stays clearly an insulator, as it is in HSE06.

Mn's mean moment is 3.1892 μB in HSE06, and 3.1284 and 3.1978 at U = 0 and 2 eV. So U = 0 + 2 × (3.1892 − 3.1284) / (3.1978 − 3.1284) = 1.75 eV. Atom by atom the same working gives 1.44, 2.27, 1.51, 0.93, 2.20, and those that match have a standard deviation of 0.50 eV. The moment changes by 0.0347 μB per eV there, so its last printed digit is worth 0.03 eV. In quadrature these give ± 0.50 eV, which is numerical only.

Co's mean moment is 3.0850 μB in HSE06, and 3.0457 and 3.1060 at U = 2 and 4 eV. So U = 2 + 2 × (3.0850 − 3.0457) / (3.1060 − 3.0457) = 3.30 eV. Atom by atom the same working gives 3.23, 3.23, 3.60, and those that match have a standard deviation of 0.17 eV. The moment changes by 0.0301 μB per eV there, so its last printed digit is worth 0.03 eV. In quadrature these give ± 0.18 eV, which is numerical only.

```
```

### Limits

The open shells' moments start parallel. That need not be the lowest spin order, so gaps in another order or on another k-mesh will differ. There is no spin–orbit coupling, and the atoms are held where r²SCAN+rVV10 put them. The runs leave out rVV10. A U belongs to the projectors on which it acts, here those of VASP's Mn_sv_GW, Co_sv_GW, and doesn't carry over to another code or another PAW file. Only the atoms named were shifted. Any other kind of site may answer differently, which the errors leave out. A matched U is a fit to HSE06, and the linear response's is a curvature of r²SCAN's energy, so the two need not agree, and neither's error covers their difference. The scan gives the same U to every open shell, so its gaps answer to those shells together. Co (atom 32)'s response gives an implausibly large U, so its results are in doubt. The response is from one cell only, whose size is untested, for Mn (atom 30), Mn (atom 29), Co (atom 34), Co (atom 32). The response's U is taken from the energies, as the counts have too few digits, for Co (atom 32). The gap reaches half of HSE06's only at U = 2.4 eV, above the U that matches Mn's moment. The adopted U was fixed earlier, on another state of polymorph F1, and can differ from this state's. Mn's U is the one at which the scan that fixed it, on polymorph F1, reaches half of HSE06's gap with one U on the shells. In another state, or beside another shell's higher U, the gap may differ.

## Charges and bonding of Mn5Co3F26 in polymorph F2

Values are for ordering F2-14 (P1) alone. It stands for 100% of this polymorph's weight at 300 K, which includes any orderings that have no DFT of their own.

Bader's analysis divides space at the surfaces across which the electron density has no gradient, so that each nucleus has a basin. The basins were found in the density of all electrons, rebuilt from the projector-augmented waves, with the weights of Yu and Trinkle in critic2. The smooth valence density was then added up in them, since a grid can't resolve the cusps at the nuclei.

The cell has 34 atoms, and these vectors in Å, which fix the axes x, y and z and all fractional coordinates: a₁ = (4.9535, 0.0025, -0.0041); a₂ = (-0.0014, 5.2316, -0.0102); a₃ = (-2.4629, -0.1440, 15.2945). The density is that of r²SCAN+rVV10 in VASP at 600 eV, on a 5×5×2 mesh of k-points, and is tabulated on a grid of 90×90×270 points. A Hubbard U − J of 2.7 eV on the d shell of Mn and 3.3 eV on the d shell of Co is added, as calculated in VASP for this composition (for Mn chosen within the range tried to match half of HSE06's gap; for Co chosen within the range tried to match HSE06's moment), and the structure is kept as it was relaxed, without a U and with the relaxation's own spins. The spins are parallel, as in the relaxation, which need not be the lowest order.

```
       N       E                     dE             d eps       ncg     rms          rms(c)
DAV:   1     0.999466917469E+04    0.99947E+04   -0.13968E+05 30640   0.330E+03
DAV:   2     0.251258125260E+04   -0.74821E+04   -0.67526E+04 28830   0.141E+03
DAV:   3     0.152130582830E+03   -0.23605E+04   -0.21987E+04 38760   0.901E+02
DAV:   4    -0.318483106649E+03   -0.47061E+03   -0.41601E+03 40360   0.457E+02
DAV:   5    -0.416862486046E+03   -0.98379E+02   -0.87137E+02 41110   0.307E+02
DAV:   6    -0.437716500833E+03   -0.20854E+02   -0.19846E+02 41560   0.164E+02    0.538E+01
DAV:   7    -0.311623966912E+03    0.12609E+03   -0.81007E+01 39880   0.116E+02    0.484E+01
DAV:   8    -0.302575498059E+03    0.90485E+01   -0.16651E+01 41360   0.508E+01    0.454E+01
DAV:   9    -0.281250659428E+03    0.21325E+02   -0.25377E+01 40360   0.741E+01    0.306E+01
DAV:  10    -0.270971765266E+03    0.10279E+02   -0.21886E+01 40270   0.855E+01    0.192E+01
DAV:  11    -0.268564502840E+03    0.24073E+01   -0.90802E+00 40510   0.716E+01    0.147E+01
DAV:  12    -0.269269664006E+03   -0.70516E+00   -0.24935E+00 38480   0.240E+01    0.154E+01
DAV:  13    -0.269278657151E+03   -0.89931E-02   -0.32843E-01 41250   0.622E+00    0.152E+01
DAV:  14    -0.270696038951E+03   -0.14174E+01   -0.23546E+00 30770   0.761E+01    0.124E+01
DAV:  15    -0.270658848608E+03    0.37190E-01   -0.46315E+00 35810   0.783E+01    0.210E+01
DAV:  16    -0.270241132704E+03    0.41772E+00   -0.44656E+00 41150   0.147E+01    0.146E+01
DAV:  17    -0.270156723778E+03    0.84409E-01   -0.41518E-01 39330   0.118E+01    0.702E+00
DAV:  18    -0.270247105948E+03   -0.90382E-01   -0.29534E-01 40860   0.126E+01    0.611E+00
DAV:  19    -0.270654229965E+03   -0.40712E+00   -0.10344E+00 35150   0.316E+01    0.370E+00
DAV:  20    -0.270829026882E+03   -0.17480E+00   -0.42134E-01 41310   0.107E+01    0.287E+00
DAV:  21    -0.270847177127E+03   -0.18150E-01   -0.19953E-01 33660   0.186E+01    0.181E+00
DAV:  22    -0.270880220672E+03   -0.33044E-01   -0.85764E-02 40650   0.817E+00    0.153E+00
DAV:  23    -0.270913970965E+03   -0.33750E-01   -0.39409E-02 41000   0.440E+00    0.134E+00
DAV:  24    -0.270928690828E+03   -0.14720E-01   -0.14066E-02 41440   0.257E+00    0.128E+00
DAV:  25    -0.270923288849E+03    0.54020E-02   -0.32513E-02 33670   0.858E+00    0.726E-01
DAV:  26    -0.270926494132E+03   -0.32053E-02   -0.27532E-02 41580   0.271E+00    0.642E-01
DAV:  27    -0.270928143359E+03   -0.16492E-02   -0.24253E-03 41550   0.944E-01    0.588E-01
DAV:  28    -0.270935158296E+03   -0.70149E-02   -0.65087E-03 37260   0.351E+00    0.499E-01
DAV:  29    -0.270941163801E+03   -0.60055E-02   -0.67887E-03 41060   0.174E+00    0.463E-01
DAV:  30    -0.270944439648E+03   -0.32758E-02   -0.29301E-03 41330   0.892E-01    0.435E-01
DAV:  31    -0.270947053637E+03   -0.26140E-02   -0.78451E-04 40790   0.728E-01    0.410E-01
DAV:  32    -0.270959488195E+03   -0.12435E-01   -0.56294E-03 39080   0.262E+00    0.386E-01
DAV:  33    -0.270963723514E+03   -0.42353E-02   -0.42594E-03 40990   0.106E+00    0.390E-01
DAV:  34    -0.270970459014E+03   -0.67355E-02   -0.24506E-03 39990   0.156E+00    0.396E-01
DAV:  35    -0.270984994929E+03   -0.14536E-01   -0.15640E-02 40100   0.395E+00    0.482E-01
DAV:  36    -0.270987840438E+03   -0.28455E-02   -0.60671E-03 40570   0.968E-01    0.450E-01
DAV:  37    -0.270993951747E+03   -0.61113E-02   -0.52391E-03 40610   0.210E+00    0.446E-01
DAV:  38    -0.270995290867E+03   -0.13391E-02   -0.28178E-03 41140   0.116E+00    0.366E-01
DAV:  39    -0.270997271808E+03   -0.19809E-02   -0.15914E-03 40640   0.105E+00    0.319E-01
DAV:  40    -0.270999019270E+03   -0.17475E-02   -0.17571E-03 37670   0.130E+00    0.255E-01
DAV:  41    -0.271002055301E+03   -0.30360E-02   -0.27789E-03 39440   0.173E+00    0.206E-01
DAV:  42    -0.271003631086E+03   -0.15758E-02   -0.21642E-03 40460   0.906E-01    0.178E-01
DAV:  43    -0.271004354214E+03   -0.72313E-03   -0.49023E-04 36930   0.569E-01    0.167E-01
DAV:  44    -0.271007229762E+03   -0.28755E-02   -0.24502E-03 39140   0.165E+00    0.150E-01
DAV:  45    -0.271008535598E+03   -0.13058E-02   -0.18064E-03 39430   0.662E-01    0.143E-01
DAV:  46    -0.271009424293E+03   -0.88870E-03   -0.31191E-04 30740   0.485E-01    0.131E-01
DAV:  47    -0.271011825617E+03   -0.24013E-02   -0.24001E-03 38030   0.149E+00    0.133E-01
DAV:  48    -0.271011764397E+03    0.61220E-04   -0.73585E-04 37890   0.254E-01    0.130E-01
DAV:  49    -0.271011827895E+03   -0.63498E-04   -0.94878E-05 22530   0.352E-01    0.133E-01
DAV:  50    -0.271013525856E+03   -0.16980E-02   -0.10976E-03 37960   0.103E+00    0.129E-01
DAV:  51    -0.271013301379E+03    0.22448E-03   -0.25625E-04 26430   0.349E-01    0.125E-01
DAV:  52    -0.271014067303E+03   -0.76592E-03   -0.30122E-04 31700   0.491E-01    0.119E-01
DAV:  53    -0.271015914896E+03   -0.18476E-02   -0.20983E-03 36710   0.127E+00    0.105E-01
DAV:  54    -0.271015474819E+03    0.44008E-03   -0.60869E-04 31390   0.639E-01    0.110E-01
DAV:  55    -0.271016333675E+03   -0.85886E-03   -0.29863E-04 26830   0.542E-01    0.101E-01
DAV:  56    -0.271016402510E+03   -0.68835E-04   -0.15195E-04 24750   0.133E-01    0.104E-01
DAV:  57    -0.271016676004E+03   -0.27349E-03   -0.11618E-04 26610   0.417E-01    0.116E-01
DAV:  58    -0.271017053920E+03   -0.37792E-03   -0.13246E-04 25020   0.253E-01    0.117E-01
DAV:  59    -0.271017032337E+03    0.21583E-04   -0.54421E-05 22750   0.627E-02    0.118E-01
DAV:  60    -0.271016953691E+03    0.78646E-04   -0.19433E-05 18870   0.171E-01    0.124E-01
DAV:  61    -0.271016978001E+03   -0.24310E-04   -0.61355E-06 12700   0.481E-02    0.124E-01
DAV:  62    -0.271017187430E+03   -0.20943E-03   -0.27765E-04 26170   0.728E-01    0.125E-01
DAV:  63    -0.271017430768E+03   -0.24334E-03   -0.15171E-04 25300   0.181E-01    0.127E-01
DAV:  64    -0.271017246645E+03    0.18412E-03   -0.35006E-05 18540   0.173E-01    0.123E-01
DAV:  65    -0.271017119204E+03    0.12744E-03   -0.26401E-05 17280   0.904E-02    0.124E-01
DAV:  66    -0.271016960666E+03    0.15854E-03   -0.20780E-05 16320   0.106E-01    0.125E-01
DAV:  67    -0.271016050077E+03    0.91059E-03   -0.33359E-04 26130   0.472E-01    0.132E-01
DAV:  68    -0.271017752548E+03   -0.17025E-02   -0.10495E-03 29830   0.979E-01    0.119E-01
DAV:  69    -0.271018279812E+03   -0.52726E-03   -0.45186E-04 25760   0.295E-01    0.116E-01
DAV:  70    -0.271018923944E+03   -0.64413E-03   -0.27705E-04 27280   0.384E-01    0.112E-01
DAV:  71    -0.271019363453E+03   -0.43951E-03   -0.26533E-04 27000   0.287E-01    0.114E-01
DAV:  72    -0.271019669733E+03   -0.30628E-03   -0.13136E-04 22710   0.188E-01    0.111E-01
DAV:  73    -0.271019455338E+03    0.21439E-03   -0.57542E-05 19310   0.170E-01    0.110E-01
DAV:  74    -0.271019348402E+03    0.10694E-03   -0.20386E-05 15810   0.786E-02    0.110E-01
DAV:  75    -0.271017660275E+03    0.16881E-02   -0.13409E-03 32620   0.917E-01    0.114E-01
DAV:  76    -0.271019313314E+03   -0.16530E-02   -0.96410E-04 31890   0.846E-01    0.107E-01
DAV:  77    -0.271019112084E+03    0.20123E-03   -0.71214E-05 20540   0.207E-01    0.105E-01
DAV:  78    -0.271019444779E+03   -0.33270E-03   -0.69220E-05 21160   0.225E-01    0.106E-01
DAV:  79    -0.271019863501E+03   -0.41872E-03   -0.16273E-04 23200   0.282E-01    0.112E-01
DAV:  80    -0.271019900640E+03   -0.37138E-04   -0.67331E-05 23490   0.509E-02    0.112E-01
DAV:  81    -0.271019822915E+03    0.77725E-04   -0.44717E-06 13000   0.742E-02    0.114E-01
DAV:  82    -0.271020530711E+03   -0.70780E-03   -0.26409E-04 24890   0.447E-01    0.109E-01
DAV:  83    -0.271020804339E+03   -0.27363E-03   -0.12824E-04 20500   0.167E-01    0.104E-01
DAV:  84    -0.271020942798E+03   -0.13846E-03   -0.44951E-05 18260   0.105E-01    0.100E-01
DAV:  85    -0.271017763511E+03    0.31793E-02   -0.31511E-03 33350   0.155E+00    0.131E-01
DAV:  86    -0.271019327134E+03   -0.15636E-02   -0.73161E-04 32050   0.605E-01    0.115E-01
DAV:  87    -0.271020623966E+03   -0.12968E-02   -0.10812E-03 31900   0.867E-01    0.982E-02
DAV:  88    -0.271020884794E+03   -0.26083E-03   -0.30427E-04 24080   0.158E-01    0.972E-02
DAV:  89    -0.271020957348E+03   -0.72554E-04   -0.59944E-05 21210   0.758E-02    0.968E-02
DAV:  90    -0.271021208976E+03   -0.25163E-03   -0.47689E-05 17750   0.161E-01    0.974E-02
DAV:  91    -0.271020953597E+03    0.25538E-03   -0.31254E-05 18260   0.177E-01    0.980E-02
DAV:  92    -0.271022047775E+03   -0.10942E-02   -0.11086E-03 33890   0.909E-01    0.855E-02
DAV:  93    -0.271021585725E+03    0.46205E-03   -0.30305E-04 29400   0.386E-01    0.851E-02
DAV:  94    -0.271021445216E+03    0.14051E-03   -0.59831E-05 18230   0.128E-01    0.873E-02
DAV:  95    -0.271020560596E+03    0.88462E-03   -0.41591E-04 27420   0.506E-01    0.907E-02
DAV:  96    -0.271021192414E+03   -0.63182E-03   -0.15001E-04 23260   0.355E-01    0.846E-02
DAV:  97    -0.271019607543E+03    0.15849E-02   -0.93078E-04 32080   0.880E-01    0.103E-01
DAV:  98    -0.271020226566E+03   -0.61902E-03   -0.17327E-04 23990   0.284E-01    0.927E-02
DAV:  99    -0.271019463932E+03    0.76263E-03   -0.25011E-04 26770   0.439E-01    0.972E-02
DAV: 100    -0.271019099684E+03    0.36425E-03   -0.20262E-04 23260   0.256E-01    0.965E-02
DAV: 101    -0.271019573450E+03   -0.47377E-03   -0.96781E-05 21630   0.276E-01    0.931E-02
DAV: 102    -0.271020571731E+03   -0.99828E-03   -0.73601E-04 28980   0.656E-01    0.906E-02
DAV: 103    -0.271020166836E+03    0.40489E-03   -0.17368E-04 23320   0.295E-01    0.900E-02
DAV: 104    -0.271020437211E+03   -0.27037E-03   -0.24170E-05 17090   0.167E-01    0.870E-02
DAV: 105    -0.271020706827E+03   -0.26962E-03   -0.64087E-05 21180   0.200E-01    0.873E-02
DAV: 106    -0.271020741861E+03   -0.35033E-04   -0.43728E-05 21070   0.137E-01    0.872E-02
DAV: 107    -0.271020552246E+03    0.18961E-03   -0.20629E-05 17230   0.140E-01    0.877E-02
DAV: 108    -0.271020483649E+03    0.68597E-04   -0.18498E-05 16190   0.114E-01    0.885E-02
DAV: 109    -0.271020844361E+03   -0.36071E-03   -0.76073E-05 20340   0.236E-01    0.879E-02
DAV: 110    -0.271021008157E+03   -0.16380E-03   -0.53925E-05 17440   0.116E-01    0.895E-02
DAV: 111    -0.271020080040E+03    0.92812E-03   -0.32747E-04 24840   0.516E-01    0.919E-02
DAV: 112    -0.271021105823E+03   -0.10258E-02   -0.35445E-04 25770   0.614E-01    0.840E-02
DAV: 113    -0.271020985313E+03    0.12051E-03   -0.13785E-04 25330   0.396E-01    0.954E-02
DAV: 114    -0.271021127004E+03   -0.14169E-03   -0.64891E-05 19540   0.102E-01    0.952E-02
DAV: 115    -0.271021081689E+03    0.45315E-04   -0.13241E-05 16210   0.129E-01    0.910E-02
DAV: 116    -0.271021433865E+03   -0.35218E-03   -0.75316E-05 20000   0.231E-01    0.867E-02
DAV: 117    -0.271020131454E+03    0.13024E-02   -0.65973E-04 29670   0.710E-01    0.889E-02
DAV: 118    -0.271021000886E+03   -0.86943E-03   -0.21587E-04 24590   0.440E-01    0.815E-02
DAV: 119    -0.271021061694E+03   -0.60808E-04   -0.34863E-05 17110   0.979E-02    0.833E-02
DAV: 120    -0.271021331124E+03   -0.26943E-03   -0.50764E-05 17690   0.169E-01    0.824E-02
DAV: 121    -0.271021605200E+03   -0.27408E-03   -0.86358E-05 21020   0.176E-01    0.831E-02
DAV: 122    -0.271020649531E+03    0.95567E-03   -0.50931E-04 24920   0.659E-01    0.855E-02
DAV: 123    -0.271022309931E+03   -0.16604E-02   -0.13302E-03 32530   0.103E+00    0.795E-02
DAV: 124    -0.271022024763E+03    0.28517E-03   -0.16738E-04 24490   0.259E-01    0.772E-02
DAV: 125    -0.271021498609E+03    0.52615E-03   -0.13176E-04 21510   0.300E-01    0.806E-02
DAV: 126    -0.271021702195E+03   -0.20359E-03   -0.26963E-05 17250   0.124E-01    0.792E-02
DAV: 127    -0.271023232040E+03   -0.15298E-02   -0.17992E-03 33590   0.110E+00    0.843E-02
DAV: 128    -0.271023368406E+03   -0.13637E-03   -0.37212E-04 30700   0.767E-02    0.793E-02
DAV: 129    -0.271023508047E+03   -0.13964E-03   -0.48253E-05 19150   0.151E-01    0.765E-02
DAV: 130    -0.271023544661E+03   -0.36615E-04   -0.13972E-05 15630   0.470E-02    0.767E-02
DAV: 131    -0.271023539171E+03    0.54900E-05   -0.45901E-06 12710   0.364E-02
   1 F= -.27102354E+03 E0= -.27102354E+03  d E =-.240674E-68  mag=    26.0003
```

This is critic2's table, with the atoms in order of atomic number. Volumes are in bohr³, each of 0.14818 Å³. The last column has the valence electrons in each basin, and the columns cp, ncp and mult, which label the sites, aren't used. Nor are Pop and Lap, the sums of the whole density and its Laplacian, which the cusps spoil.

```
* Integrated atomic properties
# Integrable properties 1 to 4
# Id   cp   ncp   Name  Z   mult     Volume            Pop             Lap          electrons
  1    1    1      F    9   --   8.83792900E+01  9.77615585E+00 -1.46628466E-01  7.65577980E+00
  2    2    2      F    9   --   8.65831992E+01  9.65716021E+00  4.91805782E-02  7.66734147E+00
  3    3    3      F    9   --   8.61482395E+01  9.68069910E+00  1.37486517E-01  7.65043280E+00
  4    4    4      F    9   --   8.55654619E+01  9.64822680E+00  1.02892395E-02  7.65327766E+00
  5    5    5      F    9   --   8.61343018E+01  9.62670124E+00 -1.33513300E-01  7.65921581E+00
  6    6    6      F    9   --   8.88804265E+01  9.71120185E+00  3.09330727E-02  7.69136260E+00
  7    7    7      F    9   --   8.93753693E+01  9.63773055E+00 -3.57936554E-01  7.64979557E+00
  8    8    8      F    9   --   8.59301056E+01  9.64101990E+00  1.45989710E-01  7.64809671E+00
  9    9    9      F    9   --   9.55483786E+01  9.48820918E+00 -5.68275018E-01  7.51064374E+00
  10   10   10     F    9   --   8.77074642E+01  9.69097018E+00  1.34638577E-02  7.65295930E+00
  11   11   11     F    9   --   8.63163483E+01  9.69733058E+00 -1.47460155E-02  7.65021843E+00
  12   12   12     F    9   --   8.59000542E+01  9.62124996E+00 -5.46921812E-01  7.65976008E+00
  13   13   13     F    9   --   8.61192237E+01  9.63406674E+00 -1.26933803E-01  7.65750228E+00
  14   14   14     F    9   --   8.69604537E+01  9.62277228E+00 -4.27754113E-03  7.65063921E+00
  15   15   15     F    9   --   8.61420889E+01  9.62541707E+00  1.01552250E-02  7.66578411E+00
  16   16   16     F    9   --   9.60801962E+01  9.51120812E+00 -3.56366901E+00  7.54581913E+00
  17   17   17     F    9   --   8.76560829E+01  9.67238619E+00 -1.77835140E-01  7.65312353E+00
  18   18   18     F    9   --   8.64352318E+01  9.69544261E+00 -4.47708680E-01  7.68271119E+00
  19   19   19     F    9   --   9.41852247E+01  9.53895975E+00  4.00425463E-01  7.51924183E+00
  20   20   20     F    9   --   8.74754682E+01  9.65907695E+00 -3.46103039E+00  7.66868114E+00
  21   21   21     F    9   --   8.88513629E+01  9.70549425E+00 -5.85474059E-01  7.64044120E+00
  22   22   22     F    9   --   8.55602046E+01  9.65061017E+00  2.66366770E-01  7.64772749E+00
  23   23   23     F    9   --   9.42332276E+01  9.58400371E+00  2.43299398E-02  7.51522945E+00
  24   24   24     F    9   --   8.68022222E+01  9.78973619E+00  1.12594335E-01  7.65195528E+00
  25   25   25     F    9   --   8.51527941E+01  9.62728632E+00 -1.67047237E-02  7.65312162E+00
  26   26   26     F    9   --   8.82147949E+01  9.66348799E+00 -2.12227895E-02  7.65367324E+00
  27   27   27     Mn   25  --   4.21728269E+01  2.29608565E+01  2.08764291E-01  1.27055685E+01
  28   28   28     Mn   25  --   4.23316271E+01  2.63108084E+01 -3.70425269E-01  1.27170999E+01
  29   29   29     Mn   25  --   4.19522747E+01  2.32640906E+01  1.48145063E-02  1.27034873E+01
  30   30   30     Mn   25  --   4.93350166E+01  2.66492072E+01  6.09879430E+00  1.29106501E+01
  31   31   31     Mn   25  --   4.21876776E+01  2.21137653E+01  9.55262030E-01  1.27076368E+01
  32   32   32     Co   27  --   5.71259565E+01  2.46785397E+01  2.80920318E-01  1.53575925E+01
  33   33   33     Co   27  --   5.69051626E+01  2.53376082E+01  9.59704402E-01  1.53570395E+01
  34   34   34     Co   27  --   4.99568769E+01  2.41879853E+01  8.23828022E-01  1.49863904E+01
------------------------------------------------------------------------------------------------
  Sum                            2.67430463E+03  4.46359465E+02 -7.78421771E-12  3.08000000E+02
```

critic2 took 5.2 s, reading the grids included, with 16 threads (Intel(R) Xeon(R) Processor).

The basins hold 308.000 of the cell's 308 valence electrons, and fill 396.29 of its 396.29 Å³. An atom's charge is the valence count that the calculation gives it, less the electrons N in its basin. Its radius is that of a sphere of the basin's volume.

The moments are sums of VASP's spin density in soft-edged spheres round the atoms, as large as can be without overlapping (radii F 0.77 Å, Mn 0.77 Å, Co 0.77 Å). They miss the spin between the spheres, so they can lie below VASP's projected moments.

| Site | Atoms | Fractional position | Valence | N | Charge (e) | Volume (Å³) | Radius (Å) | Moment in a sphere (μB) |
| --- | --- | --- | --- | --- | --- | --- | --- | --- |
| Mn1 | 1 | 0.423 0.644 0.750 | 15 | 12.706 | +2.294 | 6.25 | 1.14 | +2.52 |
| Mn2 | 1 | 0.655 0.657 0.222 | 15 | 12.717 | +2.283 | 6.27 | 1.14 | +2.51 |
| Mn3 | 1 | 0.797 0.191 0.518 | 15 | 12.704 | +2.296 | 6.22 | 1.14 | +2.45 |
| Mn4 | 1 | 0.146 0.155 0.222 | 15 | 12.911 | +2.089 | 7.31 | 1.20 | +3.11 |
| Mn5 | 1 | 0.033 0.149 0.986 | 15 | 12.708 | +2.292 | 6.25 | 1.14 | +2.52 |
| Co1 | 1 | 0.533 0.650 0.986 | 17 | 15.358 | +1.642 | 8.47 | 1.26 | +2.45 |
| Co2 | 1 | 0.923 0.145 0.750 | 17 | 15.357 | +1.643 | 8.43 | 1.26 | +2.45 |
| Co3 | 1 | 0.305 0.693 0.512 | 17 | 14.986 | +2.014 | 7.40 | 1.21 | +3.02 |
| F1 | 1 | 0.135 0.467 0.778 | 7 | 7.656 | -0.656 | 13.10 | 1.46 | +0.03 |
| F2 | 1 | 0.935 0.843 0.187 | 7 | 7.667 | -0.667 | 12.83 | 1.45 | +0.02 |
| F3 | 1 | 0.579 0.345 0.723 | 7 | 7.650 | -0.650 | 12.77 | 1.45 | +0.03 |
| F4 | 1 | 0.486 0.954 0.246 | 7 | 7.653 | -0.653 | 12.68 | 1.45 | +0.03 |
| F5 | 1 | 0.521 0.004 0.553 | 7 | 7.659 | -0.659 | 12.76 | 1.45 | +0.05 |
| F6 | 1 | 0.470 0.679 0.107 | 7 | 7.691 | -0.691 | 13.17 | 1.47 | +0.03 |
| F7 | 1 | 0.594 0.620 0.862 | 7 | 7.650 | -0.650 | 13.24 | 1.47 | +0.02 |
| F8 | 1 | 0.965 0.894 0.493 | 7 | 7.648 | -0.648 | 12.73 | 1.45 | +0.06 |
| F9 | 1 | 0.373 0.715 0.408 | 7 | 7.511 | -0.511 | 14.16 | 1.50 | +0.34 |
| F10 | 1 | 0.192 0.444 0.960 | 7 | 7.653 | -0.653 | 13.00 | 1.46 | +0.03 |
| F11 | 1 | 0.876 0.853 0.012 | 7 | 7.650 | -0.650 | 12.79 | 1.45 | +0.03 |
| F12 | 1 | 0.250 0.670 0.636 | 7 | 7.660 | -0.660 | 12.73 | 1.45 | +0.05 |
| F13 | 1 | 0.637 0.484 0.552 | 7 | 7.657 | -0.657 | 12.76 | 1.45 | +0.05 |
| F14 | 1 | 0.745 0.329 0.013 | 7 | 7.651 | -0.651 | 12.89 | 1.45 | +0.03 |
| F15 | 1 | 0.815 0.361 0.188 | 7 | 7.666 | -0.666 | 12.76 | 1.45 | +0.02 |
| F16 | 1 | 0.089 0.138 0.328 | 7 | 7.546 | -0.546 | 14.24 | 1.50 | +0.01 |
| F17 | 1 | 0.266 0.941 0.777 | 7 | 7.653 | -0.653 | 12.99 | 1.46 | +0.03 |
| F18 | 1 | 0.990 0.169 0.631 | 7 | 7.683 | -0.683 | 12.81 | 1.45 | +0.04 |
| F19 | 1 | 0.830 0.635 0.326 | 7 | 7.519 | -0.519 | 13.96 | 1.49 | +0.06 |
| F20 | 1 | 0.209 0.179 0.102 | 7 | 7.669 | -0.669 | 12.96 | 1.46 | +0.01 |
| F21 | 1 | 0.864 0.121 0.874 | 7 | 7.640 | -0.640 | 13.17 | 1.46 | +0.02 |
| F22 | 1 | 0.084 0.379 0.492 | 7 | 7.648 | -0.648 | 12.68 | 1.45 | +0.06 |
| F23 | 1 | 0.621 0.211 0.414 | 7 | 7.515 | -0.515 | 13.96 | 1.49 | +0.07 |
| F24 | 1 | 0.712 0.821 0.722 | 7 | 7.652 | -0.652 | 12.86 | 1.45 | +0.03 |
| F25 | 1 | 0.364 0.470 0.246 | 7 | 7.653 | -0.653 | 12.62 | 1.44 | +0.03 |
| F26 | 1 | 0.322 0.971 0.959 | 7 | 7.654 | -0.654 | 13.07 | 1.46 | +0.03 |

For an error bar the charges were found again in r²SCAN+U with lighter settings: 500 eV, a 2×2×1 mesh, a grid of 72×72×216 points and no rVV10.

```
* Integrated atomic properties
# Integrable properties 1 to 4
# Id   cp   ncp   Name  Z   mult     Volume            Pop             Lap          electrons
  1    1    1      F    9   --   8.82990771E+01  9.62248411E+00  3.70270054E-02  7.65358920E+00
  2    2    2      F    9   --   8.66682686E+01  9.58908430E+00  1.06241309E-02  7.66667545E+00
  3    3    3      F    9   --   8.62079774E+01  9.63691686E+00 -6.12022053E-02  7.64965043E+00
  4    4    4      F    9   --   8.55418584E+01  9.74400868E+00  2.19649879E-02  7.65243623E+00
  5    5    5      F    9   --   8.61965892E+01  9.56474544E+00 -3.79157081E-02  7.65802953E+00
  6    6    6      F    9   --   8.87789646E+01  9.87360176E+00 -2.31875769E-01  7.68860924E+00
  7    7    7      F    9   --   8.93881807E+01  9.60605658E+00  6.28100825E-01  7.64764877E+00
  8    8    8      F    9   --   8.58832721E+01  9.54123496E+00 -1.02412231E-01  7.64693303E+00
  9    9    9      F    9   --   9.55532011E+01  9.49456399E+00 -1.22959145E-01  7.50719953E+00
  10   10   10     F    9   --   8.76210859E+01  9.65286816E+00  1.32420801E-01  7.65118643E+00
  11   11   11     F    9   --   8.61879420E+01  9.56922136E+00 -7.06074042E-02  7.64845267E+00
  12   12   12     F    9   --   8.58378495E+01  9.70033423E+00 -2.87219480E-01  7.65815882E+00
  13   13   13     F    9   --   8.60820530E+01  9.72784894E+00  3.08910204E-01  7.65654956E+00
  14   14   14     F    9   --   8.69382305E+01  9.63261803E+00  2.65534166E-02  7.64918980E+00
  15   15   15     F    9   --   8.62795173E+01  9.62829710E+00  2.46654584E-01  7.66568078E+00
  16   16   16     F    9   --   9.61136967E+01  9.53904673E+00  4.84346904E-01  7.54472559E+00
  17   17   17     F    9   --   8.76189560E+01  9.71514654E+00 -1.74608185E-02  7.65221225E+00
  18   18   18     F    9   --   8.63127335E+01  9.71202199E+00 -1.09897276E-01  7.68137112E+00
  19   19   19     F    9   --   9.41068857E+01  9.44946998E+00 -1.19378827E-01  7.51395985E+00
  20   20   20     F    9   --   8.73347204E+01  9.97528520E+00 -7.23480285E-01  7.66729532E+00
  21   21   21     F    9   --   8.88513357E+01  9.64025642E+00 -2.93868211E-02  7.63913199E+00
  22   22   22     F    9   --   8.54665570E+01  9.64029161E+00 -1.80910540E-02  7.64615184E+00
  23   23   23     F    9   --   9.41606680E+01  9.45960949E+00 -6.97173189E-02  7.51155835E+00
  24   24   24     F    9   --   8.68207666E+01  9.74483428E+00 -2.58922991E-02  7.65010463E+00
  25   25   25     F    9   --   8.51306710E+01  9.69515780E+00 -1.84751088E-01  7.65232084E+00
  26   26   26     F    9   --   8.82622487E+01  9.83662385E+00 -5.87484716E-02  7.65231969E+00
  27   27   27     Mn   25  --   4.22523464E+01  2.16886006E+01  3.12341960E-02  1.27141996E+01
  28   28   28     Mn   25  --   4.24011130E+01  2.35399211E+01 -8.14723590E-02  1.27213510E+01
  29   29   29     Mn   25  --   4.20480273E+01  2.22813262E+01  6.95952869E-02  1.27126823E+01
  30   30   30     Mn   25  --   4.94766629E+01  2.24200695E+01  7.98263425E-02  1.29181131E+01
  31   31   31     Mn   25  --   4.22645424E+01  2.23604354E+01  6.60811540E-02  1.27153256E+01
  32   32   32     Co   27  --   5.71734689E+01  2.52398542E+01 -3.06617546E-01  1.53591988E+01
  33   33   33     Co   27  --   5.69805089E+01  2.41496266E+01 -5.17268353E-03  1.53587109E+01
  34   34   34     Co   27  --   5.00646582E+01  2.44303985E+01  5.20918953E-01  1.49892756E+01
------------------------------------------------------------------------------------------------
  Sum                            2.67430463E+03  4.37101861E+02 -5.73630032E-12  3.07999998E+02
```

critic2 took 2.9 s, reading the grids included, with 16 threads (AMD EPYC).

Then they were found with those settings in the hybrid HSE06, with no U.

```
       N       E                     dE             d eps       ncg     rms          rms(c)
DAV:   1    -0.263976634710E+03   -0.26398E+03   -0.36621E+00  5235   0.367E+01    0.182E+00
DAV:   2    -0.263997073846E+03   -0.20439E-01   -0.46977E-01  5595   0.967E+00    0.117E+00
DAV:   3    -0.263998530617E+03   -0.14568E-02   -0.66124E-02  5745   0.438E+00    0.819E-01
DAV:   4    -0.263998575534E+03   -0.44917E-04   -0.11265E-02  4665   0.169E+00    0.573E-01
DAV:   5    -0.263997794067E+03    0.78147E-03   -0.14907E-03  2265   0.110E+00    0.417E-01
DAV:   6    -0.263998087584E+03   -0.29352E-03   -0.53282E-03  3480   0.733E-01    0.301E-01
DAV:   7    -0.263998150602E+03   -0.63018E-04   -0.66532E-04  1800   0.704E-01    0.238E-01
DAV:   8    -0.263998246125E+03   -0.95523E-04   -0.65107E-04  1860   0.478E-01    0.192E-01
DAV:   9    -0.263998399604E+03   -0.15348E-03   -0.64281E-04  1875   0.436E-01    0.160E-01
DAV:  10    -0.263998583519E+03   -0.18391E-03   -0.60228E-04  1800   0.371E-01    0.139E-01
DAV:  11    -0.263998774948E+03   -0.19143E-03   -0.44520E-04  1755   0.360E-01    0.126E-01
DAV:  12    -0.263998971281E+03   -0.19633E-03   -0.42368E-04  1725   0.324E-01    0.118E-01
DAV:  13    -0.263999155342E+03   -0.18406E-03   -0.29454E-04  1650   0.303E-01    0.112E-01
DAV:  14    -0.263999349484E+03   -0.19414E-03   -0.48041E-04  1665   0.293E-01
   1 F= -.26399935E+03 E0= -.26399935E+03  d E =-.163120E-18  mag=    26.0000
```

```
* Integrated atomic properties
# Integrable properties 1 to 4
# Id   cp   ncp   Name  Z   mult     Volume            Pop             Lap          electrons
  1    1    1      F    9   --   8.82438759E+01  9.62520299E+00  3.32369503E-02  7.65600430E+00
  2    2    2      F    9   --   8.66570888E+01  9.59298465E+00  1.03073641E-02  7.67054961E+00
  3    3    3      F    9   --   8.61432440E+01  9.63929503E+00 -6.18514496E-02  7.65177389E+00
  4    4    4      F    9   --   8.54713426E+01  9.74760054E+00  2.75453298E-02  7.65617124E+00
  5    5    5      F    9   --   8.61750421E+01  9.56772671E+00 -4.05954754E-02  7.66128052E+00
  6    6    6      F    9   --   8.88032777E+01  9.87894287E+00 -2.47597367E-01  7.69387064E+00
  7    7    7      F    9   --   8.93836507E+01  9.60912521E+00  6.47088436E-01  7.65041704E+00
  8    8    8      F    9   --   8.58225100E+01  9.54486639E+00 -9.64657152E-02  7.65093504E+00
  9    9    9      F    9   --   9.55778738E+01  9.49265803E+00 -1.33626563E-01  7.50582576E+00
  10   10   10     F    9   --   8.75613021E+01  9.65509985E+00  1.29261139E-01  7.65313839E+00
  11   11   11     F    9   --   8.61096443E+01  9.57137750E+00 -6.91133391E-02  7.65034889E+00
  12   12   12     F    9   --   8.58607654E+01  9.70554513E+00 -2.84097940E-01  7.66329329E+00
  13   13   13     F    9   --   8.60702059E+01  9.73089366E+00  3.13497553E-01  7.65994359E+00
  14   14   14     F    9   --   8.68611510E+01  9.63496361E+00  2.73306836E-02  7.65131800E+00
  15   15   15     F    9   --   8.62618454E+01  9.63216786E+00  2.44441295E-01  7.66952529E+00
  16   16   16     F    9   --   9.61600357E+01  9.54188476E+00  4.83761108E-01  7.54781719E+00
  17   17   17     F    9   --   8.75667881E+01  9.71765546E+00 -1.70454053E-02  7.65444490E+00
  18   18   18     F    9   --   8.63130237E+01  9.71791071E+00 -1.23426701E-01  7.68718588E+00
  19   19   19     F    9   --   9.40305748E+01  9.44688350E+00 -8.96947322E-02  7.51178350E+00
  20   20   20     F    9   --   8.73845444E+01  9.98022584E+00 -7.32065461E-01  7.67217712E+00
  21   21   21     F    9   --   8.88253999E+01  9.64219279E+00 -2.21011339E-02  7.64076602E+00
  22   22   22     F    9   --   8.53959710E+01  9.64369139E+00 -2.23911584E-02  7.64993457E+00
  23   23   23     F    9   --   9.41444211E+01  9.45916418E+00 -6.67684337E-02  7.51169126E+00
  24   24   24     F    9   --   8.67528082E+01  9.74744998E+00 -3.23642989E-02  7.65249943E+00
  25   25   25     F    9   --   8.50509851E+01  9.69873452E+00 -1.85809066E-01  7.65602881E+00
  26   26   26     F    9   --   8.81979503E+01  9.83895491E+00 -6.74733326E-02  7.65446932E+00
  27   27   27     Mn   25  --   4.23113531E+01  2.16708066E+01  2.43060579E-02  1.26963477E+01
  28   28   28     Mn   25  --   4.24697254E+01  2.35230470E+01 -9.41384640E-02  1.27044929E+01
  29   29   29     Mn   25  --   4.21292967E+01  2.22669538E+01  7.14767153E-02  1.26984185E+01
  30   30   30     Mn   25  --   4.95574982E+01  2.24151861E+01  9.06271870E-02  1.29133078E+01
  31   31   31     Mn   25  --   4.23233085E+01  2.23422125E+01  6.93542110E-02  1.26970504E+01
  32   32   32     Co   27  --   5.73634766E+01  2.52424389E+01 -3.02974374E-01  1.53616752E+01
  33   33   33     Co   27  --   5.71758438E+01  2.41526454E+01  1.55658978E-03  1.53615450E+01
  34   34   34     Co   27  --   5.01488102E+01  2.44251680E+01  5.15809792E-01  1.49839669E+01
------------------------------------------------------------------------------------------------
  Sum                            2.67430463E+03  4.37101656E+02 -1.88293825E-12  3.07999998E+02
```

The error bar is the root of the sum of the squares of the two changes in each element's mean. It covers the settings and the choice between these two functionals, and not the choice of how to divide space.

| Element | First run (e) | Lighter settings (e) | HSE06 (e) | ± |
| --- | --- | --- | --- | --- |
| Mn | +2.251 | +2.244 | +2.258 | 0.016 |
| Co | +1.766 | +1.764 | +1.764 | 0.002 |
| F | -0.637 | -0.635 | -0.638 | 0.003 |

Hirshfeld's rule divides space otherwise. It shares the density at each point among the atoms in proportion to their free, neutral densities, and usually gives smaller charges. Here it was applied to the smooth valence density of the first run.

```
* Integrated atomic properties
# Integrable properties 1 to 4
# Id   cp   ncp   Name  Z   mult     Volume            Pop             Lap          electrons
  1    1    1      F    9   --   6.17652062E+01  9.28066378E+00 -2.00504081E+00  7.16329570E+00
  2    2    2      F    9   --   6.03990404E+01  9.14638410E+00 -2.06626176E+00  7.15946724E+00
  3    3    3      F    9   --   6.12067094E+01  9.18693304E+00 -1.99320978E+00  7.15970823E+00
  4    4    4      F    9   --   6.08116447E+01  9.14296811E+00 -2.04218658E+00  7.15102677E+00
  5    5    5      F    9   --   6.16265192E+01  9.13292053E+00 -1.98976950E+00  7.16833224E+00
  6    6    6      F    9   --   6.17778688E+01  9.20554364E+00 -2.02991482E+00  7.18852393E+00
  7    7    7      F    9   --   6.25010275E+01  9.14584927E+00 -1.99519222E+00  7.16087908E+00
  8    8    8      F    9   --   6.18544651E+01  9.14901346E+00 -1.97988917E+00  7.15915393E+00
  9    9    9      F    9   --   7.38974276E+01  9.12249713E+00 -1.35730524E+00  7.14829428E+00
  10   10   10     F    9   --   6.15594234E+01  9.19577770E+00 -2.00249135E+00  7.16082986E+00
  11   11   11     F    9   --   6.08111540E+01  9.20152371E+00 -2.00595110E+00  7.15752076E+00
  12   12   12     F    9   --   6.14757581E+01  9.12467009E+00 -2.01097698E+00  7.16602797E+00
  13   13   13     F    9   --   6.15837823E+01  9.14121411E+00 -1.98982497E+00  7.16756591E+00
  14   14   14     F    9   --   6.09595336E+01  9.12797492E+00 -1.99500414E+00  7.15891131E+00
  15   15   15     F    9   --   6.02555013E+01  9.11601387E+00 -2.06090349E+00  7.15930238E+00
  16   16   16     F    9   --   7.36339972E+01  9.14120768E+00 -1.41714282E+00  7.17886041E+00
  17   17   17     F    9   --   6.16364514E+01  9.17911694E+00 -1.99044809E+00  7.16287741E+00
  18   18   18     F    9   --   6.12257280E+01  9.19346201E+00 -2.01454903E+00  7.18373887E+00
  19   19   19     F    9   --   7.34346195E+01  9.18551513E+00 -1.37943706E+00  7.16883386E+00
  20   20   20     F    9   --   6.11386918E+01  9.14339384E+00 -2.10157817E+00  7.15588493E+00
  21   21   21     F    9   --   6.22615392E+01  9.21481172E+00 -1.99833178E+00  7.15283189E+00
  22   22   22     F    9   --   6.16379318E+01  9.15867936E+00 -1.98010616E+00  7.15889107E+00
  23   23   23     F    9   --   7.35519588E+01  9.23284652E+00 -1.38222485E+00  7.16719232E+00
  24   24   24     F    9   --   6.14797539E+01  9.29561495E+00 -2.00050101E+00  7.16086361E+00
  25   25   25     F    9   --   6.05909186E+01  9.12262286E+00 -2.03629909E+00  7.15147704E+00
  26   26   26     F    9   --   6.16410746E+01  9.16823070E+00 -1.99783394E+00  7.16145699E+00
  27   27   27     Mn   25  --   1.27230604E+02  2.46896994E+01  6.85754366E+00  1.44225315E+01
  28   28   28     Mn   25  --   1.27504086E+02  2.80310846E+01  6.78791557E+00  1.44253011E+01
  29   29   29     Mn   25  --   1.27820725E+02  2.50059206E+01  6.91993301E+00  1.44329158E+01
  30   30   30     Mn   25  --   1.35938012E+02  2.82116022E+01  6.36484989E+00  1.44643180E+01
  31   31   31     Mn   25  --   1.27921204E+02  2.38342905E+01  6.82250758E+00  1.44161638E+01
  32   32   32     Co   27  --   1.29406399E+02  2.59300879E+01  5.19917947E+00  1.66029359E+01
  33   33   33     Co   27  --   1.28367110E+02  2.65917022E+01  5.21241643E+00  1.66049133E+01
  34   34   34     Co   27  --   1.25398769E+02  2.56096285E+01  5.65802826E+00  1.63991721E+01
------------------------------------------------------------------------------------------------
  Sum                            2.67430463E+03  4.46359465E+02 -4.58783234E-10  3.08000000E+02
```

critic2 took 8.0 s, reading the grids included, with 16 threads (Intel(R) Xeon(R) Processor).

| Element | Valence | Mean N | Hirshfeld charge (e) | Bader charge (e) |
| --- | --- | --- | --- | --- |
| Mn | 15 | 14.432 | +0.568 | +2.251 |
| Co | 17 | 16.536 | +0.464 | +1.766 |
| F | 7 | 7.163 | -0.163 | -0.637 |

The nominal charges are oxidation states that were assumed with the composition, and not calculated, so they need not be this structure's. Against them the mean Bader charges are Mn +2.25 for +4 (56%), Co +1.77 for +2 (88%) and F -0.64 for -1 (64%).

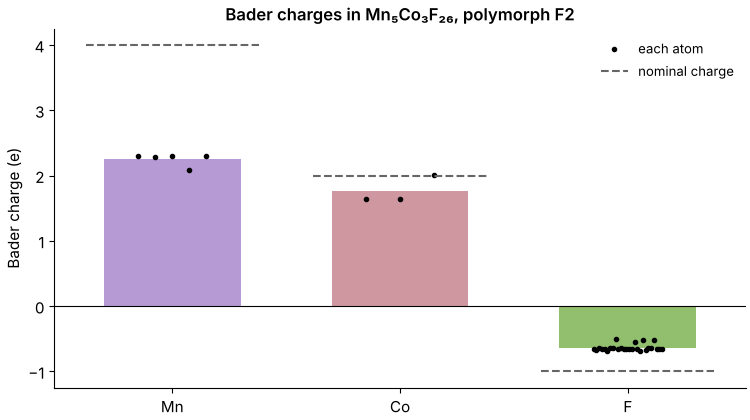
The Bader charge of each atom (dots) and each element's mean (bars), with the assumed nominal charges (dashed).

Neighbours are pairs with no third atom in the sphere that they span, and within 1.2 times either atom's nearest distance, with each distance scaled by the two covalent radii. A contact with under a fifth of the density of the densest one between the same elements is left out, as is one whose line dips twice. Along each pair's straight line the density of all electrons was interpolated, and its least value found. That lies close to the bond critical point of an unbent bond. It is low where closed shells touch, and higher where electrons are shared. Its place divides the distance into two radii.

| Pair | Distance (Å) | In the cell | Least density (e/Å³) | First radius (Å) | Second radius (Å) |
| --- | --- | --- | --- | --- | --- |
| Mn4–F16 | 1.701 | 1 | 1.183 | 0.85 | 0.85 |
| Mn2–F19 | 1.713 | 1 | 1.169 | 0.86 | 0.86 |
| Mn3–F23 | 1.713 | 1 | 1.172 | 0.86 | 0.86 |
| Mn5–F11 | 1.807 | 1 | 0.858 | 0.90 | 0.90 |
| Mn5–F14 | 1.810 | 1 | 0.851 | 0.91 | 0.91 |
| Mn5–F21 | 1.810 | 1 | 0.855 | 0.91 | 0.91 |
| Mn1–F3 | 1.812 | 1 | 0.844 | 0.91 | 0.91 |
| Mn5–F10 | 1.812 | 1 | 0.848 | 0.91 | 0.91 |
| Mn1–F24 | 1.814 | 1 | 0.842 | 0.91 | 0.91 |
| Mn1–F17 | 1.815 | 1 | 0.838 | 0.91 | 0.91 |
| Mn5–F26 | 1.815 | 1 | 0.839 | 0.91 | 0.91 |
| Mn1–F1 | 1.818 | 1 | 0.832 | 0.91 | 0.91 |
| Mn1–F7 | 1.819 | 1 | 0.830 | 0.91 | 0.91 |
| Mn3–F22 | 1.828 | 1 | 0.789 | 0.90 | 0.93 |
| Mn2–F4 | 1.831 | 1 | 0.789 | 0.90 | 0.93 |
| Mn3–F8 | 1.831 | 1 | 0.783 | 0.90 | 0.93 |
| Mn2–F25 | 1.832 | 1 | 0.786 | 0.90 | 0.93 |
| Mn3–F13 | 1.834 | 1 | 0.781 | 0.90 | 0.94 |
| Mn3–F5 | 1.838 | 1 | 0.772 | 0.90 | 0.94 |
| Mn1–F12 | 1.842 | 1 | 0.762 | 0.90 | 0.94 |
| Mn2–F15 | 1.844 | 1 | 0.759 | 0.90 | 0.94 |
| Mn2–F2 | 1.849 | 1 | 0.748 | 0.91 | 0.94 |
| Mn3–F18 | 1.856 | 1 | 0.741 | 0.91 | 0.95 |
| Mn5–F20 | 1.866 | 1 | 0.709 | 0.91 | 0.95 |
| Mn2–F6 | 1.867 | 1 | 0.716 | 0.91 | 0.95 |
| Mn4–F20 | 1.947 | 1 | 0.522 | 0.95 | 0.99 |
| Mn4–F2 | 1.966 | 1 | 0.541 | 0.98 | 0.98 |
| Mn4–F25 | 1.966 | 1 | 0.536 | 0.98 | 0.98 |
| Mn4–F15 | 1.970 | 1 | 0.535 | 0.98 | 0.98 |
| Mn4–F4 | 1.972 | 1 | 0.529 | 0.99 | 0.99 |
| Co3–F9 | 1.706 | 1 | 1.149 | 0.85 | 0.85 |
| Co2–F18 | 1.937 | 1 | 0.541 | 0.95 | 0.99 |
| Co1–F6 | 1.952 | 1 | 0.521 | 0.96 | 1.00 |
| Co3–F22 | 1.966 | 1 | 0.508 | 0.96 | 1.00 |
| Co3–F8 | 1.967 | 1 | 0.508 | 0.96 | 1.00 |
| Co3–F12 | 1.985 | 1 | 0.501 | 0.97 | 1.01 |
| Co1–F11 | 1.987 | 1 | 0.469 | 0.97 | 1.01 |
| Co1–F10 | 1.989 | 1 | 0.467 | 0.97 | 1.01 |
| Co1–F26 | 1.989 | 1 | 0.457 | 0.97 | 1.01 |
| Co2–F21 | 1.990 | 1 | 0.461 | 0.98 | 1.01 |
| Co1–F14 | 1.992 | 1 | 0.452 | 0.98 | 1.02 |
| Co2–F3 | 1.992 | 1 | 0.454 | 0.98 | 1.02 |
| Co2–F1 | 1.993 | 1 | 0.463 | 0.98 | 1.02 |
| Co2–F24 | 1.994 | 1 | 0.461 | 0.98 | 1.02 |
| Co2–F17 | 1.994 | 1 | 0.452 | 0.98 | 1.02 |
| Co3–F5 | 1.995 | 1 | 0.476 | 0.98 | 1.02 |
| Co1–F7 | 1.996 | 1 | 0.456 | 0.98 | 1.02 |
| Co3–F13 | 1.997 | 1 | 0.473 | 0.98 | 1.02 |

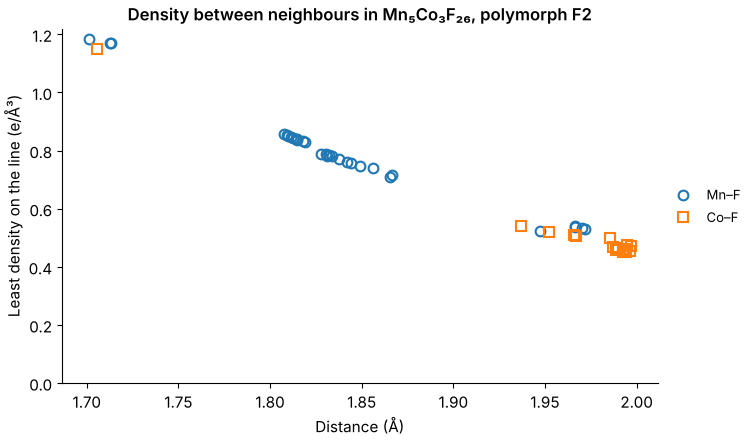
The least electron density on the straight line between each pair of neighbours, against their distance.

This is the density in e/Å³ along the densest contact of each pair of elements, against the share of the way from the first atom to the second.

| Share | Mn–F, 1.70 Å | Co–F, 1.71 Å |
| --- | --- | --- |
| 0.15 | 22.3 | 35.1 |
| 0.20 | 15.3 | 23.6 |
| 0.25 | 9.98 | 13.4 |
| 0.30 | 5.71 | 6.93 |
| 0.35 | 3.17 | 3.56 |
| 0.40 | 1.89 | 1.99 |
| 0.45 | 1.33 | 1.33 |
| 0.50 | 1.18 | 1.15 |
| 0.55 | 1.32 | 1.27 |
| 0.60 | 1.71 | 1.66 |
| 0.65 | 2.38 | 2.36 |
| 0.70 | 3.47 | 3.49 |
| 0.75 | 5.15 | 5.25 |
| 0.80 | 7.49 | 7.73 |
| 0.85 | 10.5 | 10.9 |

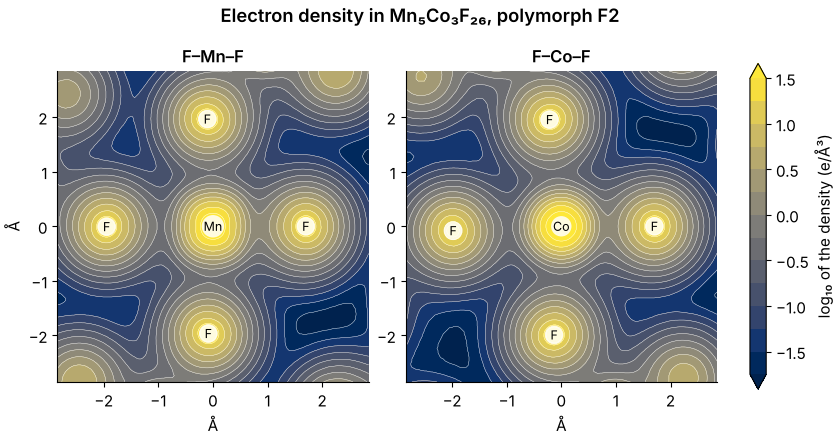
The density of all electrons in planes through F–Mn–F and F–Co–F, with contours a quarter of a decade apart. Atoms within 0.35 Å of a plane are labelled.

The electron localisation function, ELF, is near 1 where electrons pair, 0.5 in a uniform gas, and near 0 between closed shells. It was found from the smooth valence orbitals, as the mean of the two spins', on a grid of 30×32×96 points, so it is only qualitative near a nucleus, and means nothing inside the cores. These are its values along the same lines.

| Share | Mn–F | Co–F |
| --- | --- | --- |
| 0.25 | 0.65 | 0.62 |
| 0.30 | 0.57 | 0.53 |
| 0.35 | 0.43 | 0.39 |
| 0.40 | 0.27 | 0.25 |
| 0.45 | 0.18 | 0.18 |
| 0.50 | 0.25 | 0.23 |
| 0.55 | 0.45 | 0.41 |
| 0.60 | 0.65 | 0.63 |
| 0.65 | 0.77 | 0.76 |
| 0.70 | 0.79 | 0.79 |
| 0.75 | 0.74 | 0.76 |

| Pair | Mean ELF where the density is least |
| --- | --- |
| Mn–F | 0.17 |
| Co–F | 0.10 |

Its maxima above 0.6 that lie over 0.45 Å from every nucleus mark bonding pairs, lone pairs, or the closed outer shell of an anion or a cation. One this close to a heavy atom can lie inside its core. In a void with almost no density the function is unreliable. Those over 0.5 Å beyond the nearest atom's covalent radius aren't listed. This is the highest beside each site.

| Nearest site | ELF | Fractional position | Distance (Å) | Next nearest | Its distance (Å) |
| --- | --- | --- | --- | --- | --- |
| F8 | 0.86 | 0.900 0.844 0.469 | 0.52 | Mn3 | 2.06 |
| F4 | 0.86 | 0.533 0.969 0.281 | 0.56 | Mn2 | 2.01 |
| F25 | 0.86 | 0.367 0.500 0.281 | 0.56 | Mn2 | 2.00 |
| F21 | 0.86 | 0.767 0.062 0.875 | 0.57 | Mn5 | 2.04 |
| F22 | 0.86 | 0.167 0.312 0.490 | 0.54 | Mn3 | 2.05 |
| F11 | 0.86 | 0.933 0.812 0.042 | 0.55 | Mn5 | 2.06 |
| F10 | 0.86 | 0.100 0.500 0.948 | 0.55 | Mn5 | 1.98 |
| F26 | 0.86 | 0.367 0.031 0.938 | 0.53 | Mn5 | 2.02 |
| F5 | 0.86 | 0.467 0.062 0.573 | 0.53 | Mn3 | 2.08 |
| F13 | 0.86 | 0.700 0.531 0.583 | 0.58 | Mn3 | 2.13 |
| F3 | 0.86 | 0.500 0.281 0.708 | 0.54 | Mn1 | 2.05 |
| F15 | 0.86 | 0.733 0.312 0.167 | 0.54 | Mn2 | 2.05 |
| F1 | 0.86 | 0.067 0.531 0.792 | 0.54 | Mn1 | 2.07 |
| F20 | 0.86 | 0.300 0.125 0.104 | 0.53 | Mn5 | 2.08 |
| F7 | 0.86 | 0.700 0.656 0.865 | 0.55 | Mn1 | 2.07 |
| F24 | 0.86 | 0.700 0.812 0.688 | 0.54 | Mn1 | 2.01 |
| F17 | 0.86 | 0.333 0.000 0.802 | 0.56 | Mn1 | 2.10 |
| F12 | 0.86 | 0.167 0.594 0.635 | 0.57 | Mn1 | 2.02 |
| F2 | 0.86 | 0.967 0.812 0.156 | 0.55 | Mn2 | 2.15 |
| F14 | 0.86 | 0.667 0.250 0.010 | 0.57 | Mn5 | 1.98 |
| F18 | 0.86 | 0.100 0.188 0.635 | 0.55 | Co2 | 2.12 |
| F19 | 0.86 | 0.800 0.719 0.344 | 0.55 | Mn2 | 1.94 |
| F23 | 0.86 | 0.700 0.250 0.396 | 0.56 | Mn3 | 1.91 |
| F6 | 0.86 | 0.367 0.719 0.104 | 0.55 | Co1 | 2.15 |
| F16 | 0.86 | 0.133 0.219 0.344 | 0.52 | Mn4 | 1.92 |
| F9 | 0.85 | 0.467 0.688 0.396 | 0.54 | Co3 | 2.08 |
| Mn1 | 0.74 | 0.333 0.656 0.740 | 0.45 | F1 | 1.58 |
| Mn2 | 0.74 | 0.700 0.719 0.240 | 0.46 | F19 | 1.46 |
| Mn3 | 0.74 | 0.767 0.125 0.500 | 0.46 | F23 | 1.49 |
| Mn5 | 0.74 | 0.000 0.125 0.010 | 0.45 | F11 | 1.55 |
| Mn4 | 0.73 | 0.067 0.125 0.229 | 0.45 | F16 | 1.51 |

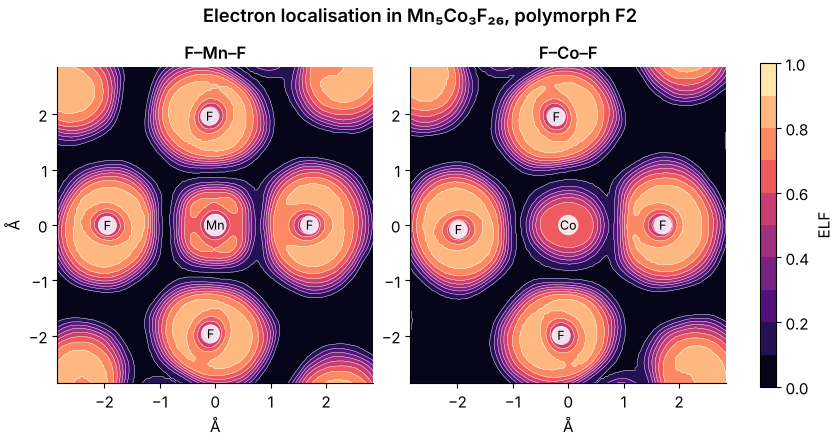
The electron localisation function of the valence electrons in planes through F–Mn–F and F–Co–F. Atoms within 0.35 Å of a plane are labelled, and values inside their cores mean nothing. Any specks or ragged edges where the density is low are numerical noise.

VASP averages an electron's electrostatic energy in the smooth density over a small sphere round each nucleus. Between atoms of one element, a lower energy tends to bind the core electrons more tightly. It isn't a core level, which also feels exchange and correlation, and the true shape of the atom's own shells inside its sphere. So calculated core levels can split by more or less. These are VASP's values in eV, with the atoms in order of atomic number.

```
 average (electrostatic) potential at core
       1-120.8533       2-120.7929       3-120.8509       4-120.6883       5-120.7116
       6-120.2957       7-120.9416       8-120.6920       9-119.9662      10-120.9718
      11-121.0029      12-121.0682      13-120.7357      14-120.9520      15-120.7988
      16-119.5222      17-120.8416      18-120.3500      19-119.6988      20-121.2049
      21-121.0848      22-120.6758      23-119.7254      24-120.8767      25-120.6874
      26-120.9208      27-100.8489      28-100.2872      29-100.3900      30 -98.5553
      31-100.9306      32 -94.0239      33 -93.9773      34 -97.6102
```

| Site | Energy at the core (eV) | Below the element's mean (eV) | Madelung potential of the Bader charges (V) | Of the nominal charges (V) |
| --- | --- | --- | --- | --- |
| Mn1 | -100.849 | +0.65 | -23.33 | -42.00 |
| Mn2 | -100.287 | +0.08 | -23.66 | -34.14 |
| Mn3 | -100.390 | +0.19 | -23.81 | -47.20 |
| Mn4 | -98.555 | -1.65 | -21.14 | -31.93 |
| Mn5 | -100.931 | +0.73 | -23.15 | -34.20 |
| Co1 | -94.024 | -1.18 | -16.91 | -17.88 |
| Co2 | -93.977 | -1.23 | -16.96 | -25.04 |
| Co3 | -97.610 | +2.41 | -20.48 | -31.82 |
| F1 | -120.853 | +0.20 | +9.52 | +12.84 |
| F2 | -120.793 | +0.14 | +9.96 | +24.28 |
| F3 | -120.851 | +0.20 | +9.46 | +11.21 |
| F4 | -120.688 | +0.04 | +9.24 | +21.31 |
| F5 | -120.712 | +0.06 | +9.66 | +6.70 |
| F6 | -120.296 | -0.35 | +9.55 | +21.56 |
| F7 | -120.942 | +0.29 | +9.53 | +15.34 |
| F8 | -120.692 | +0.04 | +9.13 | +6.02 |
| F9 | -119.966 | -0.68 | +5.13 | +1.95 |
| F10 | -120.972 | +0.32 | +9.60 | +18.55 |
| F11 | -121.003 | +0.35 | +9.63 | +20.30 |
| F12 | -121.068 | +0.42 | +9.77 | +8.19 |
| F13 | -120.736 | +0.09 | +9.69 | +6.77 |
| F14 | -120.952 | +0.30 | +9.62 | +20.40 |
| F15 | -120.799 | +0.15 | +9.94 | +24.31 |
| F16 | -119.522 | -1.13 | +5.54 | +11.92 |
| F17 | -120.842 | +0.19 | +9.48 | +12.69 |
| F18 | -120.350 | -0.30 | +9.49 | +8.45 |
| F19 | -119.699 | -0.95 | +5.51 | +11.17 |
| F20 | -121.205 | +0.55 | +10.23 | +25.42 |
| F21 | -121.085 | +0.43 | +9.56 | +15.92 |
| F22 | -120.676 | +0.03 | +9.10 | +6.16 |
| F23 | -119.725 | -0.92 | +5.51 | +6.67 |
| F24 | -120.877 | +0.23 | +9.46 | +11.09 |
| F25 | -120.687 | +0.04 | +9.22 | +21.15 |
| F26 | -120.921 | +0.27 | +9.62 | +18.58 |

The Madelung potentials are Ewald sums over point charges at the other nuclei. A higher one binds electrons more tightly, but it leaves out the atom's own charge and the shapes of its neighbours, so it need not follow small shifts. Their energy, E = ½ Σ qV, is -7.44 eV per atom with the Bader charges and -18.77 with the nominal ones.

## Elastic constants of Mn5Co3F26, polymorph F2

The elastic tensor says how hard the crystal is to deform in each way, and so whether it is mechanically stable, how stiff a polycrystal or a film of it would be, and how fast sound travels in it. It is found here by straining the cell a little, relaxing the atoms and reading the stress.

The values are for this polymorph's structure F2-14.

### The set-up

The calculations are in VASP, with the projector augmented-wave method, plane waves up to 600 eV and r²SCAN+rVV10 with a Hubbard U of 3.3 eV on Co's d shell (fitted to HSE06's moment) and 2.7 eV on Mn's d shell (fitted to half of HSE06's gap). The cell has 34 atoms, and its k-mesh is 4×4×2, centred on Γ. There is no spin–orbit coupling. Every distorted cell keeps that mesh and the same Fourier grids, of which the finer is 100×108×320, so that the errors of the grids cancel between cells. VASP calculates one fixed geometry at a time, which is called a point, and a quasi-Newton optimiser outside it moves the atoms between points, with a first guess at the curvatures that it corrects as it goes. The U comes from a separate calculation on this compound, and is held fixed as the cell is strained. No error bar here covers its uncertainty. The spins are parallel, since no other order had been established for this structure in a cell of this size. The cell's moment is 26.00 μB, and the moments within the atoms' spheres are 0.03, 0.02, 0.03, 0.03, 0.05, 0.04, 0.02, 0.06, 0.34, 0.03, 0.03, 0.05, 0.05, 0.03, 0.02, 0.01, 0.03, 0.04, 0.06, 0.01, 0.02, 0.05, 0.07, 0.03, 0.03, 0.03 μB on F, 2.52, 2.50, 2.46, 3.15, 2.52 μB on Mn and 2.46, 2.46, 3.02 μB on Co.

The U and these settings move the minimum a little, so the cell was relaxed again, from where an earlier relaxation had ended, and then the atoms alone. The points' volumes were 396.29, 404.27, 398.19, 397.72, 397.60, 397.30, 397.50, 397.50, 397.50, 397.50, 397.50, 397.50, 397.50, 397.50, 397.50, 397.50 and 397.50 Å³. The second is a deliberate change, which tests the stress against the energy. A soft crystal's stress depends strongly on where its atoms sit, so the limit on forces is 3 meV/Å, or 6 after eight points. A relaxation that never meets its limits ends by calculating its best geometry again. VASP's input for the last of these points was:

```
ENCUT = 600
PREC = Normal
LASPH = True
GGA_COMPAT = False
LMAXMIX = 6
LREAL = False
ISIF = 2
ALGO = Normal
EDIFF = 1.7e-06
NELM = 100
NELMIN = 14
NBANDS = 197
ISMEAR = 0
SIGMA = 0.03
NGXF = 100
NGYF = 108
NGZF = 320
NGX = 32
NGY = 36
NGZ = 96
AMIX = 0.2
AMIX_MAG = 0.6
BMIX_MAG = 0.3
AMIN = 0.03
ISPIN = 2
MAGMOM = 0.0 0.0 0.0 0.0 0.0 0.0 0.0 0.0 0.0 0.0 0.0 0.0 0.0 0.0 0.0 0.0 0.0 0.0 0.0 0.0 0.0 0.0 0.0 0.0 0.0 0.0 2.84 2.881 2.759 3.543 2.838 2.678 2.683 3.153
LDAU = True
LDAUTYPE = 2
LDAUL = -1 2 2
LDAUU = 0.0 2.7 3.3
LDAUJ = 0 0 0
METAGGA = R2SCAN
LUSE_VDW = True
IVDW_NL = 2
BPARAM = 11.95
CPARAM = 0.0093
```

At the first point the electrons settled in these cycles, whose columns are the step, the energy in eV, its change, the change of the band energy, the number of evaluations, and the residuals of the orbitals and of the density:

```
DAV:   1     0.918382135534E+04    0.91838E+04   -0.14559E+05 24615   0.314E+03
DAV:   2     0.188442328692E+04   -0.72994E+04   -0.66176E+04 23460   0.132E+03
DAV:   3    -0.116011179477E+03   -0.20004E+04   -0.18515E+04 31875   0.786E+02
DAV:   4    -0.394823481662E+03   -0.27881E+03   -0.25036E+03 32025   0.337E+02
DAV:   5    -0.436455610143E+03   -0.41632E+02   -0.39006E+02 33465   0.177E+02
DAV:   6    -0.441387855386E+03   -0.49322E+01   -0.47784E+01 33585   0.670E+01    0.555E+01
DAV:   7    -0.311594354701E+03    0.12979E+03   -0.64947E+01 29070   0.808E+01    0.493E+01
DAV:   8    -0.301995090930E+03    0.95993E+01   -0.37510E+01 33570   0.369E+01    0.459E+01
DAV:   9    -0.282647171770E+03    0.19348E+02   -0.18567E+01 31845   0.634E+01    0.362E+01
DAV:  10    -0.269379738663E+03    0.13267E+02   -0.29326E+01 32310   0.899E+01    0.186E+01
DAV:  11    -0.268424167164E+03    0.95557E+00   -0.68083E+00 33225   0.520E+01    0.151E+01
DAV:  12    -0.268963785321E+03   -0.53962E+00   -0.79867E-01 31455   0.133E+01    0.137E+01
DAV:  13    -0.269394062546E+03   -0.43028E+00   -0.26843E+00 27075   0.499E+01    0.989E+00
DAV:  14    -0.269646231749E+03   -0.25217E+00   -0.21163E+00 33480   0.236E+01    0.852E+00
DAV:  15    -0.270238105860E+03   -0.59187E+00   -0.58733E-01 26745   0.292E+01    0.622E+00
DAV:  16    -0.270660322998E+03   -0.42222E+00   -0.88355E-01 32220   0.242E+01    0.469E+00
DAV:  17    -0.270739457943E+03   -0.79135E-01   -0.31696E-01 32055   0.927E+00    0.371E+00
DAV:  18    -0.270831445779E+03   -0.91988E-01   -0.13600E-01 30750   0.922E+00    0.264E+00
DAV:  19    -0.270922132906E+03   -0.90687E-01   -0.12277E-01 32265   0.101E+01    0.197E+00
DAV:  20    -0.270943197211E+03   -0.21064E-01   -0.72456E-02 32085   0.981E+00    0.120E+00
DAV:  21    -0.270949693952E+03   -0.64967E-02   -0.18029E-02 33090   0.240E+00    0.111E+00
DAV:  22    -0.270960896138E+03   -0.11202E-01   -0.12199E-02 31980   0.489E+00    0.762E-01
DAV:  23    -0.270971309157E+03   -0.10413E-01   -0.16209E-02 33570   0.395E+00    0.617E-01
DAV:  24    -0.270978017644E+03   -0.67085E-02   -0.76866E-03 31110   0.233E+00    0.463E-01
DAV:  25    -0.270982887005E+03   -0.48694E-02   -0.39121E-03 33330   0.139E+00    0.432E-01
DAV:  26    -0.270985194662E+03   -0.23077E-02   -0.12548E-03 33075   0.767E-01    0.406E-01
DAV:  27    -0.270990786902E+03   -0.55922E-02   -0.24952E-03 29790   0.172E+00    0.362E-01
DAV:  28    -0.270994607419E+03   -0.38205E-02   -0.22576E-03 33600   0.987E-01    0.356E-01
DAV:  29    -0.270999924430E+03   -0.53170E-02   -0.17270E-03 31365   0.113E+00    0.343E-01
DAV:  30    -0.271006429800E+03   -0.65054E-02   -0.34154E-03 33465   0.131E+00    0.344E-01
DAV:  31    -0.271013978151E+03   -0.75484E-02   -0.50925E-03 30900   0.182E+00    0.313E-01
DAV:  32    -0.271020841483E+03   -0.68633E-02   -0.63522E-03 33435   0.175E+00    0.314E-01
DAV:  33    -0.271023447965E+03   -0.26065E-02   -0.24112E-03 33195   0.129E+00    0.253E-01
DAV:  34    -0.271027120327E+03   -0.36724E-02   -0.31259E-03 32400   0.141E+00    0.241E-01
DAV:  35    -0.271028281893E+03   -0.11616E-02   -0.13692E-03 33030   0.527E-01    0.223E-01
DAV:  36    -0.271031677983E+03   -0.33961E-02   -0.66795E-03 29505   0.231E+00    0.162E-01
DAV:  37    -0.271032258547E+03   -0.58056E-03   -0.18902E-03 33375   0.459E-01    0.139E-01
DAV:  38    -0.271033107475E+03   -0.84893E-03   -0.46231E-04 28470   0.530E-01    0.120E-01
DAV:  39    -0.271033415153E+03   -0.30768E-03   -0.21276E-04 25035   0.227E-01    0.116E-01
DAV:  40    -0.271033763768E+03   -0.34861E-03   -0.73846E-05 19290   0.223E-01    0.108E-01
DAV:  41    -0.271035311571E+03   -0.15478E-02   -0.19139E-03 31680   0.106E+00    0.882E-02
DAV:  42    -0.271035958099E+03   -0.64653E-03   -0.97093E-04 28935   0.451E-01    0.777E-02
DAV:  43    -0.271036621974E+03   -0.66388E-03   -0.64253E-04 27780   0.664E-01    0.690E-02
DAV:  44    -0.271036952252E+03   -0.33028E-03   -0.51648E-04 27030   0.344E-01    0.634E-02
DAV:  45    -0.271037196687E+03   -0.24443E-03   -0.19220E-04 22635   0.361E-01    0.538E-02
DAV:  46    -0.271037421517E+03   -0.22483E-03   -0.27146E-04 25455   0.381E-01    0.552E-02
DAV:  47    -0.271037636236E+03   -0.21472E-03   -0.26733E-04 24105   0.338E-01    0.496E-02
DAV:  48    -0.271037812195E+03   -0.17596E-03   -0.15050E-04 21975   0.240E-01    0.398E-02
DAV:  49    -0.271037935924E+03   -0.12373E-03   -0.10055E-04 19155   0.225E-01    0.345E-02
DAV:  50    -0.271037979641E+03   -0.43717E-04   -0.33788E-05 15750   0.742E-02    0.319E-02
DAV:  51    -0.271038076824E+03   -0.97183E-04   -0.49312E-05 16545   0.170E-01    0.286E-02
DAV:  52    -0.271038140439E+03   -0.63615E-04   -0.45271E-05 18120   0.988E-02    0.275E-02
DAV:  53    -0.271038195261E+03   -0.54822E-04   -0.25012E-05 15180   0.103E-01    0.267E-02
DAV:  54    -0.271038249696E+03   -0.54434E-04   -0.30760E-05 16725   0.976E-02    0.269E-02
DAV:  55    -0.271038277154E+03   -0.27459E-04   -0.42219E-05 14880   0.549E-02    0.258E-02
DAV:  56    -0.271038290444E+03   -0.13290E-04   -0.12244E-05 13110   0.810E-02    0.260E-02
DAV:  57    -0.271038080264E+03    0.21018E-03   -0.13210E-04 18900   0.275E-01    0.279E-02
DAV:  58    -0.271038230129E+03   -0.14987E-03   -0.58281E-05 16665   0.190E-01    0.273E-02
DAV:  59    -0.271038217457E+03    0.12672E-04   -0.31668E-06 10620   0.315E-02    0.267E-02
DAV:  60    -0.271038203716E+03    0.13742E-04   -0.33205E-06 10440   0.569E-02    0.268E-02
DAV:  61    -0.271038012877E+03    0.19084E-03   -0.10187E-04 17100   0.241E-01    0.281E-02
DAV:  62    -0.271037873708E+03    0.13917E-03   -0.11430E-04 19320   0.201E-01    0.279E-02
DAV:  63    -0.271037898282E+03   -0.24575E-04   -0.26430E-05 15510   0.272E-02    0.271E-02
DAV:  64    -0.271037869621E+03    0.28661E-04   -0.73138E-06 11205   0.762E-02    0.273E-02
DAV:  65    -0.271037813948E+03    0.55673E-04   -0.20331E-05 14790   0.836E-02    0.276E-02
DAV:  66    -0.271037721907E+03    0.92041E-04   -0.69663E-05 18060   0.190E-01    0.309E-02
DAV:  67    -0.271037759937E+03   -0.38030E-04   -0.99087E-06 12585   0.616E-02    0.300E-02
DAV:  68    -0.271037733066E+03    0.26871E-04   -0.32985E-05 16155   0.151E-01    0.325E-02
DAV:  69    -0.271037568885E+03    0.16418E-03   -0.15913E-04 20985   0.271E-01    0.395E-02
DAV:  70    -0.271037288792E+03    0.28009E-03   -0.44933E-04 26370   0.407E-01    0.504E-02
DAV:  71    -0.271037355708E+03   -0.66916E-04   -0.80163E-05 17880   0.482E-02    0.489E-02
DAV:  72    -0.271037337948E+03    0.17760E-04   -0.15753E-05 14145   0.106E-01    0.516E-02
DAV:  73    -0.271037355696E+03   -0.17749E-04   -0.32302E-06 10200   0.443E-02    0.502E-02
DAV:  74    -0.271037127696E+03    0.22800E-03   -0.22922E-04 20655   0.347E-01    0.518E-02
DAV:  75    -0.271037136619E+03   -0.89228E-05   -0.35769E-05 16635   0.503E-02
```

For each point the next listing has VASP's last cycle, its energy in eV and its stress, and then the largest force. The stress is in kbar, in the order xx, yy, zz, xy, yz, zx, and is positive in compression. Below, stresses are multiplied by −0.1, to be in GPa and positive in tension, and are put in the order xx, yy, zz, yz, xz, xy.

```
point 1
DAV:  75    -0.271037136619E+03   -0.89228E-05   -0.35769E-05 16635   0.503E-02
   1 F= -.27103714E+03 E0= -.27103714E+03  d E =-.185811E-26  mag=    26.0000
  in kB       2.08203     0.39396     4.18524    -0.02284     0.29655    -1.44177
  largest force 476.9 meV/Å
point 2
DAV:  35    -0.271024190180E+03   -0.10981E-05   -0.35469E-06 16110   0.185E-02
   1 F= -.27102419E+03 E0= -.27102419E+03  d E =-.233585E-13  mag=    26.0000
  in kB      -4.74837    -6.87473    -3.01376     0.01788     0.47052    -1.32388
  largest force 442.7 meV/Å
point 3
DAV:  30    -0.271090909584E+03   -0.55500E-06   -0.32452E-06 14370   0.108E-02
   1 F= -.27109091E+03 E0= -.27109091E+03  d E =-.602898E-21  mag=    26.0000
  in kB     -10.93121   -10.04212   -10.83953     0.12423    -0.01128     0.02502
  largest force 61.6 meV/Å
point 4
DAV:  22    -0.271089690699E+03    0.34467E-06   -0.10039E-06 11130   0.101E-02
   1 F= -.27108969E+03 E0= -.27108969E+03  d E =-.189540E-21  mag=    26.0000
  in kB     -11.63526   -10.88965   -12.02464    -0.05393    -0.00923     0.20868
  largest force 66.8 meV/Å
point 5
DAV:  25    -0.271094532966E+03    0.59466E-07   -0.23753E-06 14130   0.120E-02
   1 F= -.27109453E+03 E0= -.27109453E+03  d E =-.189579E-21  mag=    26.0000
  in kB     -10.52512   -10.72733   -10.81525    -0.00614     0.05740    -0.04226
  largest force 23.6 meV/Å
point 6
DAV:  28    -0.271093702725E+03   -0.10425E-05   -0.35303E-06 17595   0.143E-02
   1 F= -.27109370E+03 E0= -.27109370E+03  d E =-.519000E-22  mag=    26.0000
  in kB     -10.55048   -10.45686   -10.57483    -0.02350    -0.04572    -0.02913
  largest force 16.8 meV/Å
point 7
DAV:  17    -0.271094618419E+03   -0.14407E-05   -0.27483E-06 11865   0.166E-02
   1 F= -.27109462E+03 E0= -.27109462E+03  d E =-.948819E-21  mag=    26.0000
  in kB     -10.70122   -10.68149   -10.59514     0.00427    -0.00845     0.01839
  largest force 5.0 meV/Å
point 8
DAV:  16    -0.271094581164E+03    0.11332E-05   -0.32927E-06 15540   0.186E-02
   1 F= -.27109458E+03 E0= -.27109458E+03  d E =-.113199E-20  mag=    26.0000
  in kB     -10.73230   -10.70021   -10.63327     0.00139    -0.02335     0.01500
  largest force 5.2 meV/Å
point 9
DAV:  43    -0.271094237252E+03    0.43192E-06   -0.23925E-06 13230   0.139E-02
   1 F= -.27109424E+03 E0= -.27109424E+03  d E =-.119523E-20  mag=    26.0000
  in kB     -10.70154   -10.71055   -10.69339     0.07418    -0.08926     0.00739
  largest force 5.4 meV/Å
point 10
DAV:   8    -0.271094275511E+03   -0.55307E-06   -0.11168E-06 11940   0.217E-02
   1 F= -.27109428E+03 E0= -.27109428E+03  d E =-.148343E-20  mag=    26.0000
  in kB     -10.66717   -10.62812   -10.67754     0.07271    -0.08900     0.01795
  largest force 3.7 meV/Å
point 11
DAV:   5    -0.271094277249E+03   -0.77771E-06   -0.14077E-05 25320   0.418E-02
   1 F= -.27109428E+03 E0= -.27109428E+03  d E =-.172637E-20  mag=    26.0000
  in kB     -10.65345   -10.63757   -10.69310     0.08430    -0.09505     0.01701
  largest force 9.4 meV/Å
point 12
DAV:  16    -0.271094280269E+03   -0.95760E-06   -0.35545E-07 10200   0.103E-02
   1 F= -.27109428E+03 E0= -.27109428E+03  d E =-.124081E-20  mag=    26.0000
  in kB     -10.67976   -10.62417   -10.65898     0.06648    -0.08126     0.01779
  largest force 6.0 meV/Å
point 13
DAV:  16    -0.271094308914E+03    0.72368E-06   -0.61066E-07 11850   0.135E-02
   1 F= -.27109431E+03 E0= -.27109431E+03  d E =-.136946E-20  mag=    26.0000
  in kB     -10.67535   -10.65050   -10.60927     0.05208    -0.06000     0.01881
  largest force 3.4 meV/Å
point 14
DAV:  15    -0.271094300031E+03   -0.14550E-05   -0.27966E-06 15030   0.151E-02
   1 F= -.27109430E+03 E0= -.27109430E+03  d E =-.137380E-20  mag=    26.0000
  in kB     -10.72380   -10.68909   -10.70934     0.07982    -0.06813     0.01547
  largest force 4.9 meV/Å
point 15
DAV:  28    -0.271094244194E+03    0.91936E-06   -0.13775E-05 18315   0.396E-02
   1 F= -.27109424E+03 E0= -.27109424E+03  d E =-.143446E-20  mag=    26.0000
  in kB     -10.64562   -10.62063   -10.63235     0.05791    -0.09321     0.02163
  largest force 3.1 meV/Å
point 16
DAV:  14    -0.271094251169E+03   -0.54351E-06   -0.68723E-07 10890   0.147E-02
   1 F= -.27109425E+03 E0= -.27109425E+03  d E =-.983342E-21  mag=    26.0000
  in kB     -10.69974   -10.66070   -10.68517     0.07279    -0.09359     0.02993
  largest force 3.1 meV/Å
point 17
DAV:  17    -0.271094255613E+03   -0.82568E-06   -0.89213E-08  9825   0.683E-03
   1 F= -.27109426E+03 E0= -.27109426E+03  d E =-.103171E-20  mag=    26.0000
  in kB     -10.66798   -10.63496   -10.66451     0.07163    -0.08929     0.02789
  largest force 1.8 meV/Å
```

The last point's cell, and its atoms' positions in Å and forces in eV/Å, follow. The atoms are in the order 26 F, 5 Mn and 3 Co.

```
  volume of cell :      397.50
      direct lattice vectors                 reciprocal lattice vectors
    -4.964550404 -0.000119149  0.003146601    -0.201407468  0.000062070  0.032568219
    -0.001368518 -5.238235965  0.001520060     0.000005914 -0.190903353  0.002102623
     2.471481187  0.168412805 15.283743737     0.000041465  0.000018974  0.065422081

 POSITION                                       TOTAL-FORCE (eV/Angst)
 -----------------------------------------------------------------------------------
      1.25511     -2.32286     11.89374         0.000238      0.000015      0.000002
     -4.18370     -4.37402      2.86795        -0.000322     -0.000315     -0.000045
     -1.05541     -1.66492     11.02375         0.000283     -0.000247     -0.000082
     -1.84004     -4.97525      3.78019         0.000304      0.000162      0.000245
     -1.22568      0.04900      8.46062         0.000282     -0.000532     -0.000212
     -2.06223     -3.56705      1.65460         0.000292      0.000403      0.000979
     -0.83659     -3.05375     13.16203        -0.000045     -0.000339     -0.000958
     -3.58240     -4.63246      7.53051         0.000270      0.000119      0.000587
     -0.85925     -3.70487      6.22460         0.000091      0.000231     -0.000241
      1.45315     -2.14243     14.65878        -0.000149     -0.000499      0.000168
     -4.35125     -4.43079      0.20678         0.000044      0.000220     -0.000681
      0.33952     -3.41795      9.70607        -0.000075      0.000074     -0.000065
     -1.79429     -2.46967      8.43753        -0.000113     -0.000247     -0.000219
     -3.66024     -1.66990      0.21429         0.000269     -0.000360      0.000166
     -3.55719     -1.87438      2.87155        -0.000359      0.000203     -0.000306
      0.37776     -0.67514      5.03662         0.000376      0.000189     -0.000051
      0.56717     -4.78511     11.89613         0.000363     -0.000228     -0.000149
     -3.36462     -0.81064      9.62953         0.000506     -0.000036      0.000125
     -3.32502     -3.27125      4.99737        -0.000512      0.000048      0.000323
     -0.78362     -0.92229      1.55956        -0.000206     -0.000135      0.000050
     -2.10946     -0.43151     13.37551        -0.000017      0.000270     -0.000183
      0.80182     -1.94125      7.50694        -0.000104      0.000308      0.000701
     -2.05335     -1.06683      6.31758        -0.000717     -0.000032      0.000072
     -1.75350     -4.14361     11.02612         0.000221     -0.000165      0.000010
     -1.19841     -2.45465      3.78316        -0.000056      0.000517      0.000328
      0.76745     -4.91797     14.65351        -0.000390      0.000390     -0.000302
     -0.24996     -3.22912     11.44915         0.000012      0.000476      0.000638
     -2.70448     -3.41394      3.40028        -0.000030     -0.000829     -0.000314
     -2.67927     -0.94562      7.91278         0.000756      0.000694     -0.000419
     -0.17804     -0.78590      3.41886        -0.000954     -0.000505     -0.000521
      2.27521     -0.58505     15.08041        -0.000546     -0.001037      0.000848
     -0.20826     -3.20722     15.07630        -0.000465     -0.000785     -0.000369
     -2.72838     -0.61280     11.46920        -0.000486      0.000670     -0.000038
     -0.25189     -3.57365      7.81538         0.001237      0.001301     -0.000085
 -----------------------------------------------------------------------------------
    total drift:                               -0.017208     -0.015732     -0.002774
```

This is the unstrained structure of polymorph F2. Reduced by its symmetry, with the conventional cell in Å and degrees and one atom of each site, it is:

```
P1; a 4.965, b 5.238, c 15.483, α 89.4, β 80.9, γ 90.0
Mn 0.577 0.359 0.749
Mn 0.345 0.341 0.222
Mn 0.203 0.803 0.518
Mn 0.853 0.843 0.224
Mn 0.967 0.857 0.987
Co 0.467 0.356 0.986
Co 0.077 0.859 0.750
Co 0.695 0.301 0.511
F 0.866 0.532 0.778
F 0.064 0.159 0.187
F 0.429 0.659 0.721
F 0.507 0.042 0.247
F 0.478 0.992 0.553
F 0.531 0.316 0.108
F 0.403 0.389 0.861
F 0.034 0.100 0.492
F 0.624 0.280 0.407
F 0.815 0.560 0.959
F 0.117 0.154 0.013
F 0.752 0.327 0.635
F 0.364 0.511 0.552
F 0.256 0.681 0.014
F 0.190 0.636 0.188
F 0.912 0.861 0.330
F 0.727 0.061 0.778
F 0.009 0.825 0.630
F 0.168 0.365 0.327
F 0.791 0.821 0.102
F 0.140 0.890 0.875
F 0.917 0.614 0.491
F 0.381 0.783 0.413
F 0.288 0.186 0.721
F 0.636 0.523 0.247
F 0.678 0.030 0.959
Mn has 6 F at 1.71–2.00 Å; Co has 6 F at 1.71–2.03 Å.
```

Tensors and directions refer to the frame that has x along a and y along b. In it the conventional cell's vectors, in Å, are:

```
a = 4.9646 0.0001 -0.0031
b = 0.0014 5.2382 -0.0015
c = 2.4715 0.1684 15.2837
```

### The strained cells

Hooke's law in Voigt's notation is σ = C ε, where the indices 1 to 6 stand for xx, yy, zz, yz, xz and xy, and a shear is the engineering strain, twice the tensor's entry. The symmetry of this cell leaves 21 independent constants. Each strain gives six stresses, and 6 strains fix them all. Each is taken with both signs, and half the difference of the two stresses is used, which cancels the stress at rest and the term of second order. In each run the first point has the atoms carried along by the strain, and the later ones relax them at a fixed cell. The last geometry is calculated again, from its own orbitals, since the stress settles later than the energy. The forces' change between such repeats is their noise, and can take them a little over the limit.

Strain 1 is ε₁ = 1%.

```
point 1
DAV:  68    -0.271069510443E+03    0.15941E-05   -0.44618E-06 14400   0.242E-02
   1 F= -.27106951E+03 E0= -.27106951E+03  d E =-.120467E-26  mag=    26.0000
  in kB     -31.51547   -23.23871   -16.69683    -0.67125    -0.29794    -1.08004
  largest force 199.7 meV/Å
point 2
DAV:  20    -0.271087366191E+03   -0.13759E-05   -0.54485E-06 15510   0.156E-02
   1 F= -.27108737E+03 E0= -.27108737E+03  d E =-.363721E-27  mag=    26.0000
  in kB     -16.09068   -14.01690   -10.34639     0.04459    -0.13305     0.16961
  largest force 20.8 meV/Å
point 3
DAV:   8    -0.271087635280E+03   -0.10777E-05   -0.77376E-06 22335   0.624E-02
   1 F= -.27108764E+03 E0= -.27108764E+03  d E =-.226642E-25  mag=    26.0000
  in kB     -16.81639   -14.49286   -10.46338     0.10964    -0.13868     0.20970
  largest force 11.1 meV/Å
point 4
DAV:   8    -0.271087638079E+03   -0.80767E-06   -0.44326E-06 18255   0.347E-02
   1 F= -.27108764E+03 E0= -.27108764E+03  d E =-.226071E-24  mag=    26.0000
  in kB     -16.87049   -14.50708   -10.55781     0.18401    -0.15544     0.17136
  largest force 12.3 meV/Å
point 5
DAV:  20    -0.271087735342E+03    0.11739E-05   -0.11292E-06 12225   0.156E-02
   1 F= -.27108774E+03 E0= -.27108774E+03  d E =-.318255E-22  mag=    26.0000
  in kB     -16.80960   -14.57212   -10.55076     0.12970    -0.12267     0.17326
  largest force 5.6 meV/Å
point 6
DAV:  16    -0.271087797428E+03    0.15046E-05   -0.23641E-06 13530   0.194E-02
   1 F= -.27108780E+03 E0= -.27108780E+03  d E =-.217451E-20  mag=    26.0000
  in kB     -16.77197   -14.43065   -10.40712     0.14840    -0.13850     0.18857
  largest force 4.4 meV/Å
point 7
DAV:  14    -0.271087853567E+03   -0.36957E-06   -0.35168E-07 10200   0.881E-03
   1 F= -.27108785E+03 E0= -.27108785E+03  d E =-.120287E-19  mag=    26.0000
  in kB     -16.87177   -14.53481   -10.45262     0.15037    -0.13652     0.18851
  largest force 3.7 meV/Å
point 8
DAV:  27    -0.271087612071E+03    0.78754E-06   -0.38870E-06 16920   0.235E-02
   1 F= -.27108761E+03 E0= -.27108761E+03  d E =-.102511E-18  mag=    26.0000
  in kB     -16.76401   -14.43214   -10.43748     0.14886    -0.16583     0.16726
  largest force 4.1 meV/Å
point 9
DAV:  18    -0.271087570967E+03   -0.90041E-06   -0.55584E-06 16995   0.173E-02
   1 F= -.27108757E+03 E0= -.27108757E+03  d E =-.185483E-18  mag=    26.0000
  in kB     -16.38986   -14.08508   -10.17714     0.14507    -0.14347     0.16981
  largest force 5.6 meV/Å
point 10
DAV:  14    -0.271087578682E+03   -0.90039E-06   -0.31658E-07 10200   0.901E-03
   1 F= -.27108758E+03 E0= -.27108758E+03  d E =-.307756E-18  mag=    26.0000
  in kB     -16.73689   -14.43731   -10.54018     0.13881    -0.15588     0.17758
  largest force 7.6 meV/Å
point 11
DAV:  17    -0.271087587418E+03    0.14957E-05   -0.43162E-07 10740   0.138E-02
   1 F= -.27108759E+03 E0= -.27108759E+03  d E =-.648630E-18  mag=    26.0000
  in kB     -16.83076   -14.50184   -10.62083     0.12708    -0.16574     0.17439
  largest force 7.1 meV/Å
point 12
DAV:  46    -0.271087371690E+03    0.80682E-06   -0.47663E-06 16425   0.357E-02
   1 F= -.27108737E+03 E0= -.27108737E+03  d E =-.128738E-17  mag=    26.0000
  in kB     -16.75787   -14.40801   -10.54935     0.13484    -0.17470     0.17792
  largest force 5.6 meV/Å
point 13
DAV:  14    -0.271087360262E+03    0.19121E-07   -0.21409E-07 10155   0.836E-03
   1 F= -.27108736E+03 E0= -.27108736E+03  d E =-.152241E-17  mag=    26.0000
  in kB     -16.78254   -14.41917   -10.56543     0.13228    -0.17867     0.18453
  largest force 7.0 meV/Å
```

The last point's cell, positions and forces are:

```
  volume of cell :      401.48
      direct lattice vectors                 reciprocal lattice vectors
    -5.014195900 -0.000119100  0.003146600    -0.199413335  0.000062070  0.032568219
    -0.001382200 -5.238236000  0.001520100     0.000005854 -0.190903352  0.002102623
     2.496196000  0.168412800 15.283743700     0.000041054  0.000018974  0.065422081

 POSITION                                       TOTAL-FORCE (eV/Angst)
 -----------------------------------------------------------------------------------
      1.25175     -2.32114     11.88223        -0.000109     -0.000114     -0.001002
     -4.20823     -4.38895      2.88627        -0.001139     -0.000246     -0.000819
     -1.07805     -1.67802     11.03469         0.001102     -0.000294      0.000220
     -1.84333     -4.97115      3.77257        -0.000540     -0.000174     -0.001223
     -1.25596      0.07209      8.43789         0.000367      0.000973     -0.000960
     -2.09863     -3.56129      1.65721        -0.001767     -0.003443      0.002021
     -0.82870     -3.06994     13.16571         0.001369      0.002656     -0.001387
     -3.63486     -4.62566      7.53784        -0.000458      0.000752     -0.001309
     -0.84373     -3.68042      6.20947         0.000833      0.000140     -0.000184
      1.45870     -2.14120     14.67194        -0.000738      0.001812      0.001719
     -4.38056     -4.44224      0.20018         0.000432     -0.003864      0.001903
      0.32265     -3.41384      9.70005         0.000101     -0.000037      0.000335
     -1.80298     -2.44825      8.41371         0.000162      0.000116     -0.000235
     -3.71062     -1.68425      0.20887        -0.001711      0.000450     -0.000309
     -3.60597     -1.88549      2.89049        -0.000854     -0.000122     -0.001145
      0.35959     -0.68955      5.05083        -0.000077      0.000294     -0.001610
      0.58387     -4.78648     11.88333         0.001593      0.000231      0.000812
     -3.37991     -0.80739      9.62727         0.000903     -0.000737      0.000209
     -3.33459     -3.28614      5.01130        -0.001176     -0.000075     -0.000554
     -0.77432     -0.91755      1.56520        -0.000713     -0.000080     -0.001952
     -2.14318     -0.44679     13.37441        -0.000806      0.001037      0.000739
      0.82153     -1.93651      7.51326        -0.000039      0.000607     -0.000644
     -2.10278     -1.04026      6.30019         0.000840      0.000043      0.000061
     -1.75595     -4.15921     11.03736         0.000568     -0.000117      0.000671
     -1.22549     -2.44716      3.77518        -0.001060     -0.000011     -0.002064
      0.79467     -4.91298     14.66484         0.000964     -0.001867      0.003283
     -0.25278     -3.23626     11.44866        -0.003880      0.002984      0.002639
     -2.73009     -3.41764      3.40711         0.004305     -0.002188     -0.005090
     -2.71015     -0.93081      7.90336        -0.001596      0.000065      0.001796
     -0.17982     -0.78972      3.42687         0.002498     -0.000564     -0.001596
      2.30064     -0.59019     15.08331         0.001565      0.000134      0.000516
     -0.20842     -3.21210     15.07855         0.001494      0.004636      0.003130
     -2.75585     -0.61998     11.46909        -0.001779     -0.000837      0.002335
     -0.25540     -3.55842      7.80812        -0.000653     -0.002160     -0.000302
 -----------------------------------------------------------------------------------
    total drift:                               -0.012943     -0.007203      0.023400
```

Strain 1 reversed is ε₁ = −1%.

```
point 1
DAV:  43    -0.271089638488E+03   -0.62048E-06   -0.15558E-05 19650   0.104E-01
   1 F= -.27108964E+03 E0= -.27108964E+03  d E =-.410483E-40  mag=    26.0031
  in kB      11.20717     3.61725    -4.14848     0.91588     0.32286     1.92638
  largest force 252.3 meV/Å
point 2
DAV:  44    -0.271128238970E+03    0.16638E-06   -0.66182E-06 16830   0.481E-02
   1 F= -.27112824E+03 E0= -.27112824E+03  d E =-.993859E-38  mag=    26.0000
  in kB      -6.21510    -6.71850   -11.41957     0.18818     0.01082     1.04505
  largest force 48.3 meV/Å
point 3
DAV:  18    -0.271128651267E+03   -0.11183E-05   -0.48053E-06 12960   0.224E-02
   1 F= -.27112865E+03 E0= -.27112865E+03  d E =-.107571E-36  mag=    26.0000
  in kB      -6.10250    -6.84034   -10.26455    -0.00313     0.19692     0.18289
  largest force 21.6 meV/Å
point 4
DAV:  13    -0.271129423632E+03   -0.12472E-05   -0.43633E-06 15210   0.343E-02
   1 F= -.27112942E+03 E0= -.27112942E+03  d E =-.362645E-39  mag=    26.0000
  in kB      -5.16730    -5.30673   -10.12048     0.00225    -0.00226     0.13514
  largest force 12.6 meV/Å
point 5
DAV:  16    -0.271127547288E+03   -0.13759E-05   -0.24350E-06 14235   0.195E-02
   1 F= -.27112755E+03 E0= -.27112755E+03  d E =-.831810E-41  mag=    26.0000
  in kB      -5.22143    -4.90657   -10.24968     0.01961    -0.19188     0.39587
  largest force 22.1 meV/Å
point 6
DAV:  14    -0.271129374490E+03   -0.13571E-05   -0.85520E-07 12390   0.199E-02
   1 F= -.27112937E+03 E0= -.27112937E+03  d E =-.769017E-39  mag=    26.0000
  in kB      -5.32755    -5.51454   -10.14289     0.06614    -0.04748     0.34862
  largest force 13.6 meV/Å
point 7
DAV:  15    -0.271129516987E+03   -0.31353E-06   -0.15936E-06 13095   0.119E-02
   1 F= -.27112952E+03 E0= -.27112952E+03  d E =-.946792E-38  mag=    26.0000
  in kB      -5.35444    -5.76377   -10.32118     0.06748    -0.02363     0.41454
  largest force 9.3 meV/Å
point 8
DAV:  14    -0.271129468345E+03    0.52164E-06   -0.62029E-07 11010   0.166E-02
   1 F= -.27112947E+03 E0= -.27112947E+03  d E =-.380735E-39  mag=    26.0000
  in kB      -5.41625    -5.68157   -10.43737    -0.00021    -0.00999     0.21152
  largest force 12.4 meV/Å
point 9
DAV:  14    -0.271129587588E+03   -0.56675E-06   -0.41476E-07 10305   0.124E-02
   1 F= -.27112959E+03 E0= -.27112959E+03  d E =-.200805E-38  mag=    26.0000
  in kB      -5.37073    -5.69505   -10.30080     0.04402    -0.00024     0.27656
  largest force 4.7 meV/Å
point 10
DAV:  14    -0.271129593521E+03    0.21661E-06   -0.35911E-07 10275   0.108E-02
   1 F= -.27112959E+03 E0= -.27112959E+03  d E =-.100643E-37  mag=    26.0000
  in kB      -5.43782    -5.79410   -10.21328     0.03422    -0.01057     0.36446
  largest force 5.7 meV/Å
point 11
DAV:  14    -0.271129602110E+03   -0.14072E-07   -0.29933E-07 10200   0.933E-03
   1 F= -.27112960E+03 E0= -.27112960E+03  d E =-.271893E-38  mag=    26.0000
  in kB      -5.40085    -5.76125   -10.23784     0.05039     0.00898     0.30842
  largest force 5.2 meV/Å
point 12
DAV:  14    -0.271129600998E+03   -0.26049E-06   -0.53963E-07 10200   0.122E-02
   1 F= -.27112960E+03 E0= -.27112960E+03  d E =-.423221E-38  mag=    26.0000
  in kB      -5.36128    -5.69869   -10.20570    -0.00073     0.01537     0.25590
  largest force 5.2 meV/Å
point 13
DAV:  14    -0.271129608909E+03    0.91604E-07   -0.42541E-07 10200   0.120E-02
   1 F= -.27112961E+03 E0= -.27112961E+03  d E =-.598820E-38  mag=    26.0000
  in kB      -5.48789    -5.81095   -10.22507     0.06656    -0.01791     0.32593
  largest force 4.8 meV/Å
point 14
DAV: 113    -0.271106608837E+03    0.38224E-05   -0.35082E-05 17160   0.602E-02
   1 F= -.27110661E+03 E0= -.27110661E+03  d E =-.165938E-24  mag=    26.0003
  in kB      -4.69851    -5.75318   -10.19645     0.45900     0.58887    -0.72047
  largest force 53.9 meV/Å
point 15
DAV:  86    -0.271106427544E+03    0.59254E-06   -0.11184E-05 16920   0.453E-02
   1 F= -.27110643E+03 E0= -.27110643E+03  d E =-.444204E-20  mag=    26.0000
  in kB      -4.57634    -6.17712   -10.65387     0.50210     0.92612     0.03668
  largest force 14.3 meV/Å
point 16
DAV:  11    -0.271105832790E+03   -0.26728E-06   -0.14340E-06 13095   0.195E-02
   1 F= -.27110583E+03 E0= -.27110583E+03  d E =-.116145E-19  mag=    26.0000
  in kB      -4.68870    -5.98866   -10.62231     0.64924     0.83654    -0.02321
  largest force 25.9 meV/Å
point 17
DAV:   6    -0.271105530350E+03   -0.36100E-06   -0.16148E-05 24900   0.351E-02
   1 F= -.27110553E+03 E0= -.27110553E+03  d E =-.159022E-19  mag=    26.0000
  in kB      -4.70971    -5.86064   -10.39085     0.63543     0.79738    -0.18128
  largest force 41.6 meV/Å
point 18
DAV:  14    -0.271105502952E+03   -0.44004E-06   -0.48007E-07 10230   0.130E-02
   1 F= -.27110550E+03 E0= -.27110550E+03  d E =-.224718E-19  mag=    26.0000
  in kB      -4.79664    -5.87473   -10.35749     0.63423     0.79640    -0.24540
  largest force 38.4 meV/Å
point 19
DAV:  18    -0.271105598168E+03   -0.87458E-06   -0.61781E-07 11055   0.107E-02
   1 F= -.27110560E+03 E0= -.27110560E+03  d E =-.279273E-19  mag=    26.0000
  in kB      -4.87822    -5.96199   -10.43739     0.66166     0.77138    -0.23179
  largest force 38.2 meV/Å
point 20
DAV:  14    -0.271105610021E+03    0.14328E-05   -0.13417E-06 11955   0.193E-02
   1 F= -.27110561E+03 E0= -.27110561E+03  d E =-.388180E-19  mag=    26.0000
  in kB      -3.37218    -4.44775    -9.00317     0.66339     0.78049    -0.26196
  largest force 37.2 meV/Å
point 21
DAV:  30    -0.271105419581E+03    0.16420E-05   -0.39855E-06 15345   0.313E-02
   1 F= -.27110542E+03 E0= -.27110542E+03  d E =-.194366E-19  mag=    26.0000
  in kB      -4.73080    -5.79399   -10.31429     0.65872     0.81986    -0.23707
  largest force 39.5 meV/Å
point 22
DAV:  18    -0.271105424250E+03   -0.80750E-06   -0.78824E-07 10965   0.120E-02
   1 F= -.27110542E+03 E0= -.27110542E+03  d E =-.257866E-19  mag=    26.0000
  in kB      -4.51901    -5.58418   -10.10533     0.65633     0.82076    -0.23852
  largest force 41.6 meV/Å
point 23
DAV:  17    -0.271105378778E+03   -0.53509E-06   -0.61748E-07 11205   0.635E-03
   1 F= -.27110538E+03 E0= -.27110538E+03  d E =-.287789E-19  mag=    26.0000
  in kB      -4.85040    -5.89148   -10.40288     0.64163     0.80688    -0.25631
  largest force 36.9 meV/Å
point 24
DAV:  15    -0.271105402487E+03   -0.15016E-05   -0.19582E-06 12735   0.959E-03
   1 F= -.27110540E+03 E0= -.27110540E+03  d E =-.235319E-19  mag=    26.0000
  in kB      -4.89883    -5.95740   -10.48377     0.65485     0.81596    -0.23952
  largest force 41.2 meV/Å
point 25
DAV:  71    -0.271088466745E+03   -0.58104E-06   -0.29553E-06 14235   0.377E-02
   1 F= -.27108847E+03 E0= -.27108847E+03  d E =-.419578E-26  mag=    25.9999
  in kB      -3.34417    -5.07594   -10.04838     0.33112     0.53375    -0.99698
  largest force 47.4 meV/Å
point 26
DAV:  54    -0.271106796637E+03   -0.69911E-05   -0.71724E-05 20865   0.400E-02
   1 F= -.27110680E+03 E0= -.27110680E+03  d E =-.251298E-33  mag=    26.0031
  in kB      -4.15683    -5.48310   -10.17581     0.12377     0.63888    -0.71088
  largest force 22.7 meV/Å
point 27
DAV:  60    -0.271108422469E+03    0.48234E-05   -0.11753E-05 11760   0.276E-02
   1 F= -.27110842E+03 E0= -.27110842E+03  d E =-.198124E-31  mag=    26.0002
  in kB      -4.04205    -5.46908    -9.98665     0.33599     0.63964    -0.70942
  largest force 23.9 meV/Å
point 28
DAV:  94    -0.271113207859E+03   -0.43982E-05   -0.41156E-05 17700   0.494E-02
   1 F= -.27111321E+03 E0= -.27111321E+03  d E =-.542653E-27  mag=    25.9987
  in kB      -8.65412    -9.80476   -14.65825     0.27509     0.53402    -0.41627
  largest force 21.4 meV/Å
point 29
DAV:  64    -0.271128106064E+03    0.12875E-05   -0.48687E-06 16335   0.441E-02
   1 F= -.27112811E+03 E0= -.27112811E+03  d E =-.754247E-38  mag=    26.0000
  in kB      -5.29461    -5.74940   -10.63978     0.19402     0.24508     0.76147
  largest force 45.0 meV/Å
point 30
DAV:  63    -0.271079828401E+03   -0.12743E-06   -0.48118E-06 16515   0.556E-02
   1 F= -.27107983E+03 E0= -.27107983E+03  d E =-.171420E-30  mag=    26.0001
  in kB      -3.22937    -4.39873    -9.81608     0.03530    -0.09721    -1.13335
  largest force 67.7 meV/Å
point 31
DAV:  21    -0.271082261444E+03    0.49848E-06   -0.55169E-07 10275   0.857E-03
   1 F= -.27108226E+03 E0= -.27108226E+03  d E =-.121857E-28  mag=    26.0000
  in kB      -4.01908    -6.66874   -10.83455     0.01810    -0.00386    -0.20431
  largest force 38.1 meV/Å
point 32
DAV:  30    -0.271082560360E+03   -0.28205E-06   -0.48739E-07 10290   0.937E-03
   1 F= -.27108256E+03 E0= -.27108256E+03  d E =-.194434E-24  mag=    26.0000
  in kB      -3.96686    -6.29387   -10.67651    -0.00692    -0.05588    -0.16831
  largest force 6.2 meV/Å
point 33
DAV:  14    -0.271082637548E+03    0.62204E-06   -0.78442E-07 10545   0.146E-02
   1 F= -.27108264E+03 E0= -.27108264E+03  d E =-.312046E-24  mag=    26.0000
  in kB      -3.83307    -6.33453   -10.61247    -0.10932     0.10388    -0.26028
  largest force 9.1 meV/Å
point 34
DAV:  14    -0.271082692681E+03    0.66357E-08   -0.49381E-07 10200   0.859E-03
   1 F= -.27108269E+03 E0= -.27108269E+03  d E =-.352824E-24  mag=    26.0000
  in kB      -4.01462    -6.37329   -10.67972     0.01546    -0.00221    -0.21366
  largest force 6.7 meV/Å
point 35
DAV:  15    -0.271082694039E+03   -0.11886E-05   -0.61385E-06 15960   0.192E-02
   1 F= -.27108269E+03 E0= -.27108269E+03  d E =-.389802E-24  mag=    26.0000
  in kB      -3.95855    -6.43319   -10.69170    -0.04560     0.02276    -0.21921
  largest force 6.3 meV/Å
point 36
DAV:  19    -0.271082860060E+03    0.74280E-06   -0.25484E-06 13815   0.176E-02
   1 F= -.27108286E+03 E0= -.27108286E+03  d E =-.101903E-23  mag=    26.0000
  in kB      -3.95496    -6.44702   -10.72898    -0.04655     0.06817    -0.23759
  largest force 3.0 meV/Å
point 37
DAV:  38    -0.271082291516E+03    0.59506E-06   -0.72448E-07 10320   0.169E-02
   1 F= -.27108229E+03 E0= -.27108229E+03  d E =-.249972E-24  mag=    26.0000
  in kB      -3.97104    -6.36289   -10.76926    -0.04447     0.02507    -0.24091
  largest force 5.1 meV/Å
```

The last point's cell, positions and forces are:

```
  volume of cell :      393.53
      direct lattice vectors                 reciprocal lattice vectors
    -4.914904900 -0.000119100  0.003146600    -0.203441887  0.000062069  0.032568220
    -0.001354800 -5.238236000  0.001520100     0.000005972 -0.190903352  0.002102623
     2.446766400  0.168412800 15.283743700     0.000041884  0.000018974  0.065422081

 POSITION                                       TOTAL-FORCE (eV/Angst)
 -----------------------------------------------------------------------------------
      1.25928     -2.32601     11.90513        -0.000332     -0.000419     -0.001019
     -4.15901     -4.36022      2.85089        -0.000930     -0.000337      0.000345
     -1.03218     -1.65530     11.01381         0.000073     -0.000643      0.000004
     -1.83682     -4.97832      3.78775        -0.000069     -0.000778      0.000700
     -1.19635      0.03142      8.47860        -0.000811      0.000855      0.001092
     -2.02623     -3.57078      1.65377        -0.001214     -0.004898      0.000952
     -0.84232     -3.04421     13.15833         0.001161      0.003325     -0.000324
     -3.53206     -4.63241      7.52445        -0.000574     -0.000821     -0.001315
     -0.87347     -3.72409      6.23751        -0.000615     -0.000209     -0.000186
      1.44938     -2.14815     14.64631         0.000494      0.001679      0.000651
     -4.31908     -4.42445      0.21245         0.000475     -0.003471      0.000546
      0.35512     -3.41997      9.71079         0.000295      0.000119      0.000638
     -1.78826     -2.48515      8.45736         0.000626      0.000546      0.001152
     -3.60884     -1.66194      0.22166        -0.001494      0.000946     -0.001598
     -3.51042     -1.86352      2.85612        -0.000200     -0.000214     -0.000816
      0.39115     -0.66020      5.02421         0.000161      0.000015     -0.000603
      0.55325     -4.78608     11.90703        -0.000099      0.001927      0.000063
     -3.34700     -0.80885      9.63202        -0.000133     -0.002269     -0.000979
     -3.31568     -3.25803      4.98554         0.000173      0.000872     -0.000348
     -0.79197     -0.92858      1.55412        -0.000403     -0.000550     -0.000540
     -2.07258     -0.42334     13.37713        -0.000837      0.001705      0.001685
      0.77848     -1.93834      7.50247         0.000768     -0.001234     -0.000971
     -2.01185     -1.08693      6.33176         0.001690     -0.000421      0.000218
     -1.74799     -4.13197     11.01372         0.001042      0.001217      0.001653
     -1.17395     -2.46067      3.79350        -0.000281     -0.000653     -0.000738
      0.74388     -4.92660     14.64054         0.001254     -0.001815      0.001857
     -0.24523     -3.22474     11.44925        -0.000789      0.000506      0.000790
     -2.68012     -3.41004      3.39526         0.000064     -0.000404     -0.001797
     -2.65080     -0.95335      7.92075        -0.000685      0.000473      0.001922
     -0.17814     -0.78212      3.41192        -0.000026     -0.000648      0.000909
      2.25217     -0.58495     15.07794         0.000325      0.000268     -0.001604
     -0.20542     -3.20787     15.07415        -0.000038      0.003358     -0.001824
     -2.69839     -0.60794     11.46997         0.000888     -0.000385      0.000058
     -0.25027     -3.58119      7.82116         0.000042      0.002360     -0.000572
 -----------------------------------------------------------------------------------
    total drift:                               -0.000394     -0.000320     -0.015933
```

Strain 2 is ε₂ = 1%.

```
point 1
DAV:  64    -0.271086470193E+03    0.45729E-07   -0.86735E-07 10590   0.105E-02
   1 F= -.27108647E+03 E0= -.27108647E+03  d E =-.239089E-17  mag=    26.0000
  in kB     -23.84364   -33.24814   -14.86774     0.89114     1.05254    -0.69872
  largest force 194.4 meV/Å
point 2
DAV:  97    -0.271128320916E+03   -0.13293E-05   -0.65028E-06 16215   0.367E-02
   1 F= -.27112832E+03 E0= -.27112832E+03  d E =-.879914E-27  mag=    26.0000
  in kB     -15.37574   -19.56347   -11.13619    -0.23618    -0.35559     1.41886
  largest force 52.3 meV/Å
point 3
DAV:  11    -0.271129535490E+03   -0.10577E-05   -0.21930E-06 13575   0.325E-02
   1 F= -.27112954E+03 E0= -.27112954E+03  d E =-.422171E-26  mag=    26.0000
  in kB     -15.14872   -18.88784   -10.57850    -0.04064    -0.59448     0.90363
  largest force 14.4 meV/Å
point 4
DAV:   8    -0.271129734882E+03    0.67913E-06   -0.26942E-06 15795   0.379E-02
   1 F= -.27112973E+03 E0= -.27112973E+03  d E =-.272628E-27  mag=    26.0000
  in kB     -15.79103   -19.66766   -10.82747    -0.15164    -0.47652     0.77729
  largest force 6.6 meV/Å
point 5
DAV:  14    -0.271129693009E+03   -0.84354E-06   -0.18408E-06 11190   0.280E-02
   1 F= -.27112969E+03 E0= -.27112969E+03  d E =-.430464E-26  mag=    26.0000
  in kB     -15.91708   -19.91348   -10.95716    -0.13334    -0.42090     0.77033
  largest force 8.4 meV/Å
point 6
DAV:  65    -0.271079547871E+03   -0.15144E-05   -0.22899E-06 14490   0.128E-02
   1 F= -.27107955E+03 E0= -.27107955E+03  d E =-.654991E-17  mag=    25.9999
  in kB     -15.00669   -20.11840   -10.82631    -0.12900    -0.44116    -0.67070
  largest force 64.0 meV/Å
point 7
DAV:  52    -0.271083303659E+03    0.22671E-06   -0.93318E-06 16605   0.673E-02
   1 F= -.27108330E+03 E0= -.27108330E+03  d E =-.642396E-20  mag=    26.0000
  in kB     -14.43512   -20.40581   -11.29429    -0.18028    -0.52101     0.41995
  largest force 26.5 meV/Å
point 8
DAV:   9    -0.271083979230E+03   -0.11614E-05   -0.63266E-06 19905   0.398E-02
   1 F= -.27108398E+03 E0= -.27108398E+03  d E =-.811712E-18  mag=    26.0000
  in kB     -14.39176   -20.32872   -11.45666    -0.23273    -0.53845     0.40240
  largest force 10.8 meV/Å
point 9
DAV:  11    -0.271083820824E+03   -0.11059E-05   -0.13649E-06 12030   0.238E-02
   1 F= -.27108382E+03 E0= -.27108382E+03  d E =-.410675E-18  mag=    26.0000
  in kB     -14.55704   -20.72157   -11.34613    -0.17602    -0.52055     0.32051
  largest force 11.0 meV/Å
point 10
DAV:  14    -0.271083990704E+03    0.77123E-06   -0.20228E-06 11895   0.238E-02
   1 F= -.27108399E+03 E0= -.27108399E+03  d E =-.892673E-18  mag=    26.0000
  in kB     -14.49299   -20.36838   -11.39283    -0.22108    -0.54664     0.38259
  largest force 6.6 meV/Å
point 11
DAV:  14    -0.271084014842E+03   -0.24130E-06   -0.23263E-06 12855   0.102E-02
   1 F= -.27108401E+03 E0= -.27108401E+03  d E =-.176631E-17  mag=    26.0000
  in kB     -14.51425   -20.50298   -11.22164    -0.18713    -0.51585     0.36069
  largest force 6.5 meV/Å
point 12
DAV:  14    -0.271084021059E+03   -0.53228E-06   -0.21999E-06 13140   0.428E-02
   1 F= -.27108402E+03 E0= -.27108402E+03  d E =-.101645E-17  mag=    26.0000
  in kB     -14.47095   -20.39960   -11.27841    -0.20171    -0.53100     0.37642
  largest force 3.5 meV/Å
point 13
DAV:  14    -0.271084026619E+03    0.95156E-06   -0.10177E-05 16350   0.735E-02
   1 F= -.27108403E+03 E0= -.27108403E+03  d E =-.174114E-17  mag=    26.0000
  in kB     -14.40783   -20.35082   -11.36876    -0.21100    -0.53213     0.36288
  largest force 3.6 meV/Å
point 14
DAV:  14    -0.271084030773E+03   -0.10346E-05   -0.51063E-06 14970   0.578E-02
   1 F= -.27108403E+03 E0= -.27108403E+03  d E =-.126180E-17  mag=    26.0000
  in kB     -14.43844   -20.39490   -11.31730    -0.19828    -0.51296     0.36671
  largest force 3.8 meV/Å
point 15
DAV:  21    -0.271084029605E+03   -0.22155E-06   -0.19760E-06 11100   0.131E-02
   1 F= -.27108403E+03 E0= -.27108403E+03  d E =-.139251E-17  mag=    26.0000
  in kB     -14.44514   -20.38708   -11.29495    -0.20012    -0.51435     0.37154
  largest force 4.4 meV/Å
```

The last point's cell, positions and forces are:

```
  volume of cell :      401.48
      direct lattice vectors                 reciprocal lattice vectors
    -4.964550400 -0.000120300  0.003146600    -0.201407468  0.000061455  0.032568219
    -0.001368500 -5.290618400  0.001520100     0.000005913 -0.189013219  0.002102623
     2.471481200  0.170096900 15.283743700     0.000041465  0.000018786  0.065422081

 POSITION                                       TOTAL-FORCE (eV/Angst)
 -----------------------------------------------------------------------------------
      1.24704     -2.34147     11.88478        -0.000084     -0.000817      0.000519
     -4.16981     -4.43250      2.87685        -0.000393      0.000731      0.000907
     -1.06911     -1.70534     11.03106         0.000947     -0.000432      0.001534
     -1.82014     -5.00271      3.77711         0.000081      0.001060      0.000088
     -1.23849      0.06853      8.44793        -0.000258      0.000066      0.000096
     -2.06284     -3.59228      1.65589        -0.000002      0.000703      0.000441
     -0.83175     -3.09780     13.16512        -0.000172     -0.001005     -0.000977
     -3.60032     -4.69154      7.53335        -0.000236     -0.000890     -0.000966
     -0.85446     -3.72776      6.22053        -0.000737     -0.000236     -0.001562
      1.44020     -2.14763     14.66552        -0.000008     -0.000153      0.000605
     -4.33428     -4.49872      0.20216        -0.000190      0.000431      0.000057
      0.33190     -3.45127      9.70302         0.000031     -0.000183      0.000702
     -1.78171     -2.46791      8.42584         0.001564     -0.000061      0.001024
     -3.66792     -1.70179      0.20926        -0.000599      0.000140     -0.000248
     -3.57521     -1.91378      2.87917        -0.000325      0.000560     -0.000766
      0.37564     -0.68871      5.04083        -0.000152      0.000386     -0.000407
      0.58014     -4.81944     11.89005         0.000109     -0.000954     -0.001548
     -3.36105     -0.81921      9.62864        -0.000747     -0.000166     -0.001081
     -3.31933     -3.31232      5.00257        -0.000395     -0.000145      0.000354
     -0.77967     -0.92292      1.56221        -0.000794      0.000389     -0.001601
     -2.11213     -0.44997     13.37395        -0.000212     -0.000647      0.001641
      0.81062     -1.96757      7.51149         0.000809     -0.001110     -0.000476
     -2.06362     -1.06205      6.30940         0.000723      0.000438      0.000454
     -1.74672     -4.20069     11.03535         0.000009     -0.000948     -0.000444
     -1.21007     -2.46224      3.77902        -0.000032      0.000012     -0.000114
      0.77818     -4.95857     14.66177        -0.000296      0.000042     -0.000753
     -0.25091     -3.26670     11.44983         0.000522     -0.001126     -0.001324
     -2.70298     -3.44725      3.40310        -0.000396      0.000474      0.000769
     -2.68194     -0.94783      7.90810         0.000039     -0.000083     -0.001478
     -0.17658     -0.79338      3.42154        -0.001036      0.002863      0.000513
      2.27686     -0.59442     15.08136        -0.001365     -0.000074     -0.000574
     -0.20627     -3.24217     15.07829         0.001245      0.000229      0.004212
     -2.72961     -0.62435     11.46845         0.000455     -0.000448     -0.000620
     -0.25302     -3.60137      7.81380         0.001894      0.000954      0.001024
 -----------------------------------------------------------------------------------
    total drift:                               -0.015571     -0.010225      0.007497
```

Strain 2 reversed is ε₂ = −1%.

```
point 1
DAV:  38    -0.271082565037E+03   -0.14048E-05   -0.16863E-05 16384   0.123E-01
   1 F= -.27108257E+03 E0= -.27108257E+03  d E =-.121145E-17  mag=    26.0000
  in kB       2.28805    13.82922    -6.85780    -0.19075     0.17548     1.91023
  largest force 252.8 meV/Å
point 2
DAV:  20    -0.271098305519E+03   -0.12321E-05   -0.35794E-06 13256   0.392E-02
   1 F= -.27109831E+03 E0= -.27109831E+03  d E =-.235769E-18  mag=    26.0000
  in kB      -8.09573    -1.14369    -9.85817     0.72575     1.66530    -0.07174
  largest force 30.8 meV/Å
point 3
DAV:  18    -0.271096268385E+03   -0.10203E-05   -0.37688E-06 13760   0.590E-02
   1 F= -.27109627E+03 E0= -.27109627E+03  d E =-.342223E-16  mag=    26.0000
  in kB      -8.69264    -0.40606   -10.86514     1.18856     1.46115    -0.35610
  largest force 42.5 meV/Å
point 4
DAV:  20    -0.271100033003E+03   -0.17153E-06   -0.21641E-06 12512   0.182E-02
   1 F= -.27110003E+03 E0= -.27110003E+03  d E =-.230232E-17  mag=    26.0000
  in kB      -6.63088     0.67909    -9.64546     1.00029     1.57549    -0.13509
  largest force 10.2 meV/Å
point 5
DAV:  55    -0.271073442700E+03   -0.60408E-06   -0.44010E-07  8992   0.101E-02
   1 F= -.27107344E+03 E0= -.27107344E+03  d E =-.675449E-92  mag=    26.0000
  in kB      -7.66930     3.24248    -7.47018     0.21975     0.86051     0.48957
  largest force 80.7 meV/Å
point 6
DAV:  34    -0.271076150452E+03   -0.23247E-06   -0.14990E-06 11656   0.282E-02
   1 F= -.27107615E+03 E0= -.27107615E+03  d E =-.123071E-11  mag=    26.0000
  in kB      -5.91071     5.14734    -6.18841     0.35321     0.72884     0.20852
  largest force 47.9 meV/Å
point 7
DAV:  36    -0.271076040105E+03    0.58015E-06   -0.61488E-06 12864   0.488E-02
   1 F= -.27107604E+03 E0= -.27107604E+03  d E =-.749951E-99  mag=    26.0000
  in kB      -8.83563     1.96640    -9.51871     0.02560     0.75476     0.13609
  largest force 18.5 meV/Å
point 8
DAV:  15    -0.271076655572E+03   -0.68955E-06   -0.92757E-06 16808   0.289E-02
   1 F= -.27107666E+03 E0= -.27107666E+03  d E =-.364550E-98  mag=    26.0000
  in kB      -8.79021     2.47764    -8.72376     0.20829     0.68758     0.18938
  largest force 13.0 meV/Å
point 9
DAV:  30    -0.271076679199E+03   -0.14363E-05   -0.16485E-05 15024   0.105E-01
   1 F= -.27107668E+03 E0= -.27107668E+03  d E =-.100804E-92  mag=    26.0000
  in kB      -8.71079     2.48138    -8.49174    -0.01759     0.79357     0.13101
  largest force 25.7 meV/Å
point 10
DAV:  14    -0.271076779122E+03   -0.17528E-06   -0.19577E-06 11728   0.157E-02
   1 F= -.27107678E+03 E0= -.27107678E+03  d E =-.419113E-95  mag=    26.0000
  in kB      -8.72485     2.39396    -8.47013    -0.01065     0.83523     0.12519
  largest force 16.0 meV/Å
point 11
DAV:  16    -0.271095895188E+03   -0.11653E-05   -0.38332E-06 11880   0.280E-02
   1 F= -.27109590E+03 E0= -.27109590E+03  d E =-.249876E-17  mag=    26.0000
  in kB      -7.02459     0.61007    -8.77586     0.94740     1.25541    -0.84544
  largest force 91.0 meV/Å
point 12
DAV:  24    -0.271099503991E+03   -0.47767E-06   -0.23466E-06 11584   0.184E-02
   1 F= -.27109950E+03 E0= -.27109950E+03  d E =-.536290E-15  mag=    26.0000
  in kB      -7.21105     0.06573   -10.23945     0.85763     1.44236    -0.21490
  largest force 29.3 meV/Å
point 13
DAV:  14    -0.271099831063E+03   -0.87535E-06   -0.13801E-06 10848   0.204E-02
   1 F= -.27109983E+03 E0= -.27109983E+03  d E =-.317938E-15  mag=    26.0000
  in kB      -6.97339     0.24345    -9.77668     1.13065     1.32264    -0.11590
  largest force 8.5 meV/Å
point 14
DAV:  14    -0.271099882680E+03   -0.10664E-05   -0.72611E-07  9624   0.193E-02
   1 F= -.27109988E+03 E0= -.27109988E+03  d E =-.860272E-15  mag=    26.0000
  in kB      -6.94304     0.24525    -9.74247     1.04242     1.33972    -0.17823
  largest force 6.7 meV/Å
point 15
DAV:  14    -0.271099872673E+03   -0.28517E-06   -0.74606E-07  9528   0.191E-02
   1 F= -.27109987E+03 E0= -.27109987E+03  d E =-.160754E-14  mag=    26.0000
  in kB      -7.04944     0.25422    -9.84680     1.04110     1.32462    -0.17282
  largest force 7.7 meV/Å
point 16
DAV:  14    -0.271099880690E+03   -0.58243E-06   -0.55871E-07  9624   0.189E-02
   1 F= -.27109988E+03 E0= -.27109988E+03  d E =-.139345E-14  mag=    26.0000
  in kB      -6.98721     0.27811    -9.83401     1.08255     1.34286    -0.16134
  largest force 5.5 meV/Å
point 17
DAV:  14    -0.271099889840E+03   -0.66729E-06   -0.91917E-07 10000   0.161E-02
   1 F= -.27109989E+03 E0= -.27109989E+03  d E =-.148988E-14  mag=    26.0000
  in kB      -6.92507     0.21678    -9.81619     1.05346     1.38132    -0.17038
  largest force 6.0 meV/Å
point 18
DAV:  14    -0.271099908877E+03   -0.14847E-06   -0.71815E-07  9600   0.175E-02
   1 F= -.27109991E+03 E0= -.27109991E+03  d E =-.172370E-14  mag=    26.0000
  in kB      -6.99177     0.31573    -9.88831     1.01445     1.34382    -0.18822
  largest force 6.9 meV/Å
point 19
DAV:  14    -0.271099909081E+03   -0.52656E-06   -0.55502E-07  9504   0.163E-02
   1 F= -.27109991E+03 E0= -.27109991E+03  d E =-.202542E-14  mag=    26.0000
  in kB      -6.92686     0.29147    -9.83122     1.05949     1.35637    -0.18950
  largest force 6.7 meV/Å
point 20
DAV:  14    -0.271099894751E+03   -0.12485E-05   -0.66272E-07  9624   0.169E-02
   1 F= -.27109989E+03 E0= -.27109989E+03  d E =-.146808E-14  mag=    26.0000
  in kB      -6.97960     0.15583    -9.78428     1.08057     1.37303    -0.15464
  largest force 6.5 meV/Å
point 21
DAV:  14    -0.271099898853E+03    0.19507E-07   -0.90472E-07  9768   0.198E-02
   1 F= -.27109990E+03 E0= -.27109990E+03  d E =-.167206E-14  mag=    26.0000
  in kB      -6.98700     0.27974    -9.85808     1.08420     1.34847    -0.15381
  largest force 5.5 meV/Å
point 22
DAV:  14    -0.271099899672E+03   -0.20357E-06   -0.24059E-07  8640   0.128E-02
   1 F= -.27109990E+03 E0= -.27109990E+03  d E =-.183846E-14  mag=    26.0000
  in kB      -6.97481     0.31665    -9.80203     1.08473     1.36776    -0.16295
  largest force 8.7 meV/Å
```

The last point's cell, positions and forces are:

```
  volume of cell :      393.53
      direct lattice vectors                 reciprocal lattice vectors
    -4.964550400 -0.000117900  0.003146600    -0.201407468  0.000062696  0.032568219
    -0.001368500 -5.185853600  0.001520100     0.000005912 -0.192831670  0.002102624
     2.471481200  0.166728700 15.283743700     0.000041465  0.000019166  0.065422081

 POSITION                                       TOTAL-FORCE (eV/Angst)
 -----------------------------------------------------------------------------------
      1.26013     -2.31822     11.90422        -0.001616      0.000517      0.000685
     -4.19069     -4.29800      2.85408         0.001192     -0.005830     -0.002865
     -1.04581     -1.64114     11.01726        -0.003975      0.003721     -0.001424
     -1.85407     -4.92548      3.78357         0.002793     -0.004799     -0.004024
     -1.21657      0.02719      8.47202         0.003354     -0.005889     -0.004911
     -2.05303     -3.51308      1.65773         0.004669     -0.000470      0.001669
     -0.84409     -3.03267     13.15704        -0.001164      0.003792      0.005489
     -3.56889     -4.57753      7.52687         0.003770      0.003131      0.001206
     -0.86838     -3.68135      6.22810         0.005481     -0.002598      0.001409
      1.46165     -2.14129     14.66029         0.002400      0.004053     -0.002315
     -4.36167     -4.36857      0.20295         0.000869      0.002632      0.004306
      0.34584     -3.39345      9.70779        -0.005003      0.001067      0.000636
     -1.80764     -2.47313      8.44767        -0.002990     -0.004954     -0.002807
     -3.64998     -1.64363      0.22428         0.001224      0.002305     -0.000027
     -3.53863     -1.81487      2.86723         0.001721     -0.004404     -0.001423
      0.38409     -0.64059      5.03396         0.000007     -0.003214      0.004131
      0.55472     -4.76511     11.89937        -0.001611      0.005487      0.000053
     -3.37027     -0.81112      9.62916         0.002855      0.001893     -0.001978
     -3.33387     -3.21508      4.99177         0.000267     -0.005254     -0.002294
     -0.78417     -0.91009      1.55869         0.000743     -0.001414      0.000817
     -2.10910     -0.42882     13.37689        -0.001073      0.004532      0.001795
      0.79225     -1.91880      7.49955        -0.007892      0.001904      0.003248
     -2.04409     -1.07172      6.32441        -0.005296     -0.002668     -0.001489
     -1.75996     -4.10310     11.01371        -0.003128      0.004703     -0.000251
     -1.18752     -2.42444      3.79687         0.000685     -0.003384      0.003396
      0.75597     -4.88340     14.64148         0.000820      0.003458      0.001033
     -0.25082     -3.20686     11.44783        -0.000991      0.000207     -0.001193
     -2.70301     -3.35948      3.39873         0.001189     -0.001807      0.002197
     -2.67890     -0.94617      7.91573         0.001650     -0.000629      0.001713
     -0.17678     -0.75884      3.41864        -0.000576     -0.002211     -0.001971
      2.27495     -0.58141     15.08042         0.001398      0.001018      0.000095
     -0.20873     -3.18042     15.07434        -0.000934      0.004355     -0.004513
     -2.72895     -0.61562     11.46897        -0.001481     -0.000025      0.002429
     -0.25334     -3.54833      7.81575         0.000643      0.000775     -0.002823
 -----------------------------------------------------------------------------------
    total drift:                               -0.009747      0.008904     -0.007857
```

Strain 3 is ε₃ = 1%.

```
point 1
DAV:  44    -0.271074315186E+03    0.31041E-05   -0.57549E-05 21690   0.497E-02
   1 F= -.27107432E+03 E0= -.27107432E+03  d E =-.488604E-33  mag=    26.0048
  in kB     -16.04771   -13.71736   -43.40498    -0.02070    -1.03140     1.16894
  largest force 448.0 meV/Å
point 2
DAV:  44    -0.271074311068E+03    0.71810E-05   -0.55991E-05 21135   0.503E-02
   1 F= -.27107431E+03 E0= -.27107431E+03  d E =-.495602E-33  mag=    26.0049
  in kB     -16.03267   -13.70436   -43.38845    -0.01937    -1.03131     1.16899
  largest force 448.0 meV/Å
point 3
DAV:  68    -0.271131362097E+03   -0.26402E-06   -0.85783E-07 11655   0.636E-03
   1 F= -.27113136E+03 E0= -.27113136E+03  d E =-.146928E-31  mag=    26.0000
  in kB     -10.55395   -10.20864   -18.23814    -0.00132     0.18732     0.69614
  largest force 85.5 meV/Å
point 4
DAV:  72    -0.271108310954E+03   -0.89720E-07   -0.58136E-07 10380   0.106E-02
   1 F= -.27110831E+03 E0= -.27110831E+03  d E =-.883829E-14  mag=    26.0000
  in kB     -10.72438   -11.01801   -18.46790     0.44221     0.83812    -0.03840
  largest force 96.0 meV/Å
point 5
DAV:  17    -0.271109979989E+03   -0.16250E-05   -0.36763E-06 13605   0.263E-02
   1 F= -.27110998E+03 E0= -.27110998E+03  d E =-.257508E-14  mag=    26.0000
  in kB     -11.38278   -10.66839   -18.35477     0.40657     1.32974    -0.37708
  largest force 17.0 meV/Å
point 6
DAV:  11    -0.271110400944E+03   -0.80423E-06   -0.11197E-06 12135   0.225E-02
   1 F= -.27111040E+03 E0= -.27111040E+03  d E =-.176962E-13  mag=    26.0000
  in kB     -11.29698   -10.95434   -17.79137     0.64900     1.25266    -0.37346
  largest force 16.7 meV/Å
point 7
DAV:  10    -0.271110550616E+03   -0.12638E-06   -0.10478E-06 12225   0.189E-02
   1 F= -.27111055E+03 E0= -.27111055E+03  d E =-.361815E-13  mag=    26.0000
  in kB     -11.33191   -10.82678   -17.76479     0.69102     1.01747    -0.28240
  largest force 10.3 meV/Å
point 8
DAV:  14    -0.271110567102E+03   -0.37799E-06   -0.18184E-06 10965   0.104E-02
   1 F= -.27111057E+03 E0= -.27111057E+03  d E =-.348538E-34  mag=    26.0000
  in kB     -11.30675   -10.81850   -17.75860     0.60786     1.08934    -0.30485
  largest force 6.6 meV/Å
point 9
DAV:  14    -0.271110599437E+03   -0.96800E-06   -0.17901E-06 12165   0.236E-02
   1 F= -.27111060E+03 E0= -.27111060E+03  d E =-.314685E-34  mag=    26.0000
  in kB     -11.35545   -10.85920   -17.88038     0.63138     1.07911    -0.32064
  largest force 5.4 meV/Å
point 10
DAV:  14    -0.271110565782E+03   -0.20370E-06   -0.20909E-06 12000   0.155E-02
   1 F= -.27111057E+03 E0= -.27111057E+03  d E =-.571628E-34  mag=    26.0000
  in kB     -11.28819   -10.78697   -17.83989     0.66707     1.08954    -0.30543
  largest force 6.2 meV/Å
point 11
DAV:  14    -0.271110603415E+03    0.82676E-06   -0.10823E-06 11085   0.227E-02
   1 F= -.27111060E+03 E0= -.27111060E+03  d E =-.104465E-33  mag=    26.0000
  in kB     -11.35063   -10.80993   -17.83303     0.64824     1.05598    -0.30494
  largest force 6.8 meV/Å
point 12
DAV:  14    -0.271110580629E+03   -0.25037E-06   -0.73907E-07 10485   0.110E-02
   1 F= -.27111058E+03 E0= -.27111058E+03  d E =-.101628E-33  mag=    26.0000
  in kB     -11.24831   -10.77408   -17.81206     0.62638     1.10955    -0.32730
  largest force 7.7 meV/Å
point 13
DAV:  14    -0.271110596342E+03   -0.17173E-06   -0.61975E-07 11145   0.111E-02
   1 F= -.27111060E+03 E0= -.27111060E+03  d E =-.897020E-34  mag=    26.0000
  in kB     -11.31847   -10.78291   -17.80468     0.65567     1.08372    -0.30152
  largest force 6.1 meV/Å
point 14
DAV:  14    -0.271110611656E+03   -0.62487E-06   -0.39451E-07 10725   0.156E-02
   1 F= -.27111061E+03 E0= -.27111061E+03  d E =-.110407E-33  mag=    26.0000
  in kB     -11.31491   -10.79157   -17.84956     0.64423     1.08332    -0.31130
  largest force 7.0 meV/Å
point 15
DAV:  14    -0.271110614494E+03   -0.13648E-05   -0.45460E-06 13185   0.257E-02
   1 F= -.27111061E+03 E0= -.27111061E+03  d E =-.127553E-33  mag=    26.0000
  in kB     -11.30211   -10.77818   -17.85037     0.65560     1.08545    -0.31536
  largest force 5.3 meV/Å
point 16
DAV:  16    -0.271110615836E+03    0.74646E-06   -0.28150E-07 10200   0.142E-02
   1 F= -.27111062E+03 E0= -.27111062E+03  d E =-.580143E-34  mag=    26.0000
  in kB     -11.31089   -10.80051   -17.79065     0.63376     1.10499    -0.31145
  largest force 4.8 meV/Å
point 17
DAV:  14    -0.271110630159E+03    0.10200E-05   -0.39512E-07 10200   0.125E-02
   1 F= -.27111063E+03 E0= -.27111063E+03  d E =-.128868E-33  mag=    26.0000
  in kB     -11.34162   -10.77636   -17.81732     0.65789     1.08468    -0.29204
  largest force 8.1 meV/Å
point 18
DAV:  14    -0.271110636634E+03    0.12219E-05   -0.68277E-07 10545   0.237E-02
   1 F= -.27111064E+03 E0= -.27111064E+03  d E =-.555868E-34  mag=    26.0000
  in kB     -11.27457   -10.76115   -17.88389     0.65387     1.10285    -0.33474
  largest force 7.6 meV/Å
point 19
DAV:  14    -0.271110637934E+03   -0.14965E-05   -0.14589E-06 12615   0.227E-02
   1 F= -.27111064E+03 E0= -.27111064E+03  d E =-.916025E-34  mag=    26.0000
  in kB     -11.34369   -10.79502   -17.83918     0.60602     1.11268    -0.31914
  largest force 8.1 meV/Å
point 20
DAV:  27    -0.271110642302E+03   -0.79312E-06   -0.94396E-07 11955   0.652E-03
   1 F= -.27111064E+03 E0= -.27111064E+03  d E =-.382234E-34  mag=    26.0000
  in kB     -11.40116   -10.79172   -17.73775     0.68178     1.09384    -0.27998
  largest force 6.8 meV/Å
point 21
DAV:  16    -0.271110675964E+03    0.49517E-06   -0.49455E-07 10200   0.143E-02
   1 F= -.27111068E+03 E0= -.27111068E+03  d E =-.566825E-34  mag=    26.0000
  in kB     -11.32612   -10.78740   -17.88327     0.64389     1.10397    -0.31026
  largest force 7.9 meV/Å
point 22
DAV:  14    -0.271110677102E+03   -0.11276E-06   -0.46622E-07 10620   0.886E-03
   1 F= -.27111068E+03 E0= -.27111068E+03  d E =-.296572E-34  mag=    26.0000
  in kB     -11.34659   -10.81095   -17.81705     0.63598     1.13093    -0.30637
  largest force 7.6 meV/Å
point 23
DAV:  15    -0.271110691140E+03    0.63035E-06   -0.46942E-07 10290   0.896E-03
   1 F= -.27111069E+03 E0= -.27111069E+03  d E =-.314227E-34  mag=    26.0000
  in kB     -11.40127   -10.85527   -17.83583     0.63490     1.17520    -0.29281
  largest force 7.4 meV/Å
```

The last point's cell, positions and forces are:

```
  volume of cell :      401.48
      direct lattice vectors                 reciprocal lattice vectors
    -4.964550400 -0.000119100  0.003178100    -0.201407468  0.000062069  0.032245762
    -0.001368500 -5.238236000  0.001535300     0.000005912 -0.190903352  0.002081805
     2.471481200  0.168412800 15.436581100     0.000041465  0.000018974  0.064774338

 POSITION                                       TOTAL-FORCE (eV/Angst)
 -----------------------------------------------------------------------------------
      1.25420     -2.33636     12.01603        -0.005109     -0.000393     -0.000615
     -4.17927     -4.35939      2.86698        -0.001065      0.000568      0.000608
     -1.05967     -1.67932     11.15493        -0.001742     -0.003670     -0.000434
     -1.83620     -4.96166      3.78075        -0.003003      0.000987      0.005357
     -1.22647      0.05293      8.56744         0.002706     -0.002168     -0.002037
     -2.06249     -3.54032      1.65471        -0.002060      0.000533     -0.003594
     -0.82922     -3.08017     13.29039        -0.001329     -0.003234     -0.002580
     -3.58397     -4.62797      7.64076         0.002603      0.000683      0.001893
     -0.85042     -3.69704      6.32838        -0.001931      0.002382     -0.000840
      1.44759     -2.15068     14.81109        -0.000510      0.002212     -0.000031
     -4.34803     -4.43699      0.18434         0.002460     -0.000069      0.002252
      0.32987     -3.42128      9.82424         0.001047      0.001533      0.003565
     -1.79492     -2.46637      8.54415         0.000009     -0.001844     -0.003329
     -3.65763     -1.67665      0.20410        -0.000674     -0.000209      0.002278
     -3.55305     -1.85647      2.87982        -0.001689      0.002745      0.000505
      0.36985     -0.65859      5.04427        -0.002475      0.001687     -0.003559
      0.56749     -4.80053     12.01386         0.001165      0.001128     -0.004485
     -3.35779     -0.81359      9.74370         0.005566     -0.001353      0.001041
     -3.31854     -3.26177      5.00243        -0.000451      0.000271      0.003179
     -0.77253     -0.91412      1.55526        -0.002686      0.002114     -0.003191
     -2.12446     -0.45000     13.51202         0.002886     -0.001616     -0.000498
      0.79996     -1.93598      7.61364         0.000032     -0.001267      0.002063
     -2.05927     -1.06007      6.42375         0.000647     -0.002327     -0.001406
     -1.75492     -4.15856     11.15207         0.002952     -0.001930     -0.006481
     -1.19454     -2.44287      3.79534        -0.000917      0.002687      0.003023
      0.76161     -4.92792     14.79574         0.001032      0.001902      0.000787
     -0.25139     -3.24383     11.57359         0.001419     -0.000555     -0.001539
     -2.70088     -3.39849      3.40303        -0.004079      0.000702      0.001079
     -2.68038     -0.94168      8.02163         0.002020     -0.000869      0.002067
     -0.17532     -0.77266      3.42268        -0.001205      0.001122      0.001893
      2.27431     -0.59315     15.22279         0.000893      0.001013     -0.001140
     -0.20873     -3.21781     15.21742         0.002795      0.002151      0.002535
     -2.73037     -0.62611     11.59244         0.000757     -0.005703      0.000895
     -0.25376     -3.56938      7.92454        -0.000065      0.000788      0.000738
 -----------------------------------------------------------------------------------
    total drift:                                0.003607     -0.017306      0.036073
```

Strain 3 reversed is ε₃ = −1%.

```
point 1
DAV:  71    -0.271046363706E+03    0.30195E-08   -0.11826E-06 12180   0.101E-02
   1 F= -.27104636E+03 E0= -.27104636E+03  d E =-.314023E-35  mag=    26.0000
  in kB      -4.01374    -6.51541    25.80617     0.04351     1.06245    -1.11077
  largest force 489.1 meV/Å
point 2
DAV:  45    -0.271077298336E+03   -0.88946E-06   -0.24930E-06 14580   0.104E-02
   1 F= -.27107730E+03 E0= -.27107730E+03  d E =-.464446E-37  mag=    26.0000
  in kB     -11.06183    -9.94314    -0.40644     0.13335    -0.29364     0.37828
  largest force 56.8 meV/Å
point 3
DAV:  15    -0.271077990445E+03   -0.28040E-06   -0.85696E-07 11820   0.146E-02
   1 F= -.27107799E+03 E0= -.27107799E+03  d E =-.341648E-37  mag=    26.0000
  in kB     -10.68966   -10.14534    -1.35893     0.04339    -0.28717     0.78729
  largest force 17.6 meV/Å
point 4
DAV:  18    -0.271078214509E+03    0.90076E-06   -0.32472E-06 14595   0.112E-02
   1 F= -.27107821E+03 E0= -.27107821E+03  d E =-.139757E-36  mag=    26.0000
  in kB     -10.77602    -9.87883    -1.47317     0.02702    -0.32435     0.77221
  largest force 13.9 meV/Å
point 5
DAV:  22    -0.271078477216E+03    0.12044E-05   -0.39024E-06 16260   0.185E-02
   1 F= -.27107848E+03 E0= -.27107848E+03  d E =-.169866E-35  mag=    26.0000
  in kB     -10.90995   -10.12083    -1.38293     0.06088    -0.31377     0.61233
  largest force 8.7 meV/Å
point 6
DAV:  43    -0.271078131922E+03    0.46469E-06   -0.63633E-07 10725   0.138E-02
   1 F= -.27107813E+03 E0= -.27107813E+03  d E =-.207012E-34  mag=    26.0000
  in kB     -10.67652    -9.80766    -1.09696     0.05878    -0.36356     0.65018
  largest force 5.0 meV/Å
point 7
DAV:  18    -0.271078170407E+03   -0.22149E-06   -0.17886E-06 13035   0.890E-03
   1 F= -.27107817E+03 E0= -.27107817E+03  d E =-.374270E-34  mag=    26.0000
  in kB     -10.62863    -9.81282    -1.19668     0.04746    -0.33935     0.67339
  largest force 4.4 meV/Å
point 8
DAV:  15    -0.271078191479E+03    0.34503E-07   -0.71125E-07 10380   0.130E-02
   1 F= -.27107819E+03 E0= -.27107819E+03  d E =-.126675E-33  mag=    26.0000
  in kB     -10.63031    -9.78551    -1.24265     0.06071    -0.33797     0.67108
  largest force 2.8 meV/Å
point 9
DAV:  38    -0.271078151649E+03   -0.81219E-06   -0.41292E-07 10320   0.814E-03
   1 F= -.27107815E+03 E0= -.27107815E+03  d E =-.410879E-33  mag=    26.0000
  in kB     -10.61704    -9.76243    -1.20191     0.05768    -0.34109     0.65806
  largest force 2.4 meV/Å
point 10
DAV:  20    -0.271078175498E+03   -0.57927E-06   -0.18662E-06 13635   0.122E-02
   1 F= -.27107818E+03 E0= -.27107818E+03  d E =-.435296E-33  mag=    26.0000
  in kB     -10.63422    -9.82112    -1.22879     0.06011    -0.33786     0.66766
  largest force 3.5 meV/Å
point 11
DAV:  96    -0.271079328701E+03    0.13562E-05   -0.29518E-06 13560   0.190E-02
   1 F= -.27107933E+03 E0= -.27107933E+03  d E =-.185157E-39  mag=    26.0000
  in kB     -10.74069   -10.02785    -1.27939     0.06106    -0.33127     0.68348
  largest force 8.2 meV/Å
point 12
DAV:  70    -0.271078007709E+03   -0.10802E-05   -0.15364E-06 12285   0.149E-02
   1 F= -.27107801E+03 E0= -.27107801E+03  d E =-.533006E-36  mag=    26.0000
  in kB     -10.81654    -9.90754    -1.11693     0.07846    -0.32364     0.70700
  largest force 8.6 meV/Å
point 13
DAV:   8    -0.271078081201E+03   -0.67111E-06   -0.14507E-06 12825   0.220E-02
   1 F= -.27107808E+03 E0= -.27107808E+03  d E =-.111903E-36  mag=    26.0000
  in kB     -10.69977    -9.85302    -1.18548     0.06705    -0.34375     0.67733
  largest force 5.0 meV/Å
point 14
DAV:   8    -0.271078072194E+03   -0.88630E-06   -0.10967E-06 10245   0.172E-02
   1 F= -.27107807E+03 E0= -.27107807E+03  d E =-.278443E-36  mag=    26.0000
  in kB     -10.70757    -9.85507    -1.16156     0.05856    -0.33413     0.68260
  largest force 9.1 meV/Å
point 15
DAV:  15    -0.271078089458E+03   -0.15041E-05   -0.66578E-07 10890   0.126E-02
   1 F= -.27107809E+03 E0= -.27107809E+03  d E =-.102265E-35  mag=    26.0000
  in kB     -10.68696    -9.83712    -1.15349     0.04617    -0.33471     0.67861
  largest force 6.8 meV/Å
point 16
DAV:  16    -0.271078124142E+03    0.75616E-06   -0.99333E-07 13125   0.140E-02
   1 F= -.27107812E+03 E0= -.27107812E+03  d E =-.249104E-35  mag=    26.0000
  in kB     -10.70639    -9.84929    -1.16891     0.06223    -0.33560     0.68013
  largest force 4.7 meV/Å
point 17
DAV:  17    -0.271078128155E+03   -0.16689E-05   -0.24799E-07 10275   0.111E-02
   1 F= -.27107813E+03 E0= -.27107813E+03  d E =-.618156E-35  mag=    26.0000
  in kB     -10.69342    -9.87730    -1.09473     0.04093    -0.31049     0.67356
  largest force 4.9 meV/Å
point 18
DAV:  17    -0.271078177080E+03    0.48348E-06   -0.18193E-06 14025   0.190E-02
   1 F= -.27107818E+03 E0= -.27107818E+03  d E =-.117367E-34  mag=    26.0000
  in kB     -10.66184    -9.81303    -1.15527     0.05085    -0.30900     0.66973
  largest force 3.0 meV/Å
point 19
DAV:  80    -0.271086667446E+03   -0.67761E-06   -0.10356E-05 18915   0.216E-02
   1 F= -.27108667E+03 E0= -.27108667E+03  d E =-.721508E-48  mag=    26.0000
  in kB      -8.06961    -6.99249    -0.19131     0.10087    -0.29062     0.28722
  largest force 17.4 meV/Å
point 20
DAV:  93    -0.271078480922E+03    0.48834E-05   -0.24513E-05 14970   0.418E-02
   1 F= -.27107848E+03 E0= -.27107848E+03  d E =-.101855E-35  mag=    25.9983
  in kB      -9.72516    -8.66190    -1.12704     0.07034    -0.34160     0.27426
  largest force 18.3 meV/Å
point 21
DAV:  43    -0.271081057768E+03    0.98148E-05   -0.89132E-05 21915   0.438E-01
   1 F= -.27108106E+03 E0= -.27108106E+03  d E =-.498038E-36  mag=    26.0009
  in kB     -12.10686   -11.88655    -2.87504    -0.47824    -0.11512     0.76783
  largest force 16.6 meV/Å
point 22
DAV:  43    -0.271081066984E+03    0.39459E-05   -0.91692E-05 22035   0.445E-01
   1 F= -.27108107E+03 E0= -.27108107E+03  d E =-.566784E-36  mag=    26.0006
  in kB     -12.14381   -11.91825    -2.90439    -0.47412    -0.11735     0.77435
  largest force 16.4 meV/Å
point 23
DAV:  64    -0.271080911628E+03    0.92336E-05   -0.28881E-05 15990   0.521E-02
   1 F= -.27108091E+03 E0= -.27108091E+03  d E =-.310078E-48  mag=    26.0008
  in kB      -9.12319    -8.00305    -1.08296    -0.04808    -0.48003     0.29580
  largest force 13.1 meV/Å
point 24
DAV:  85    -0.271077653900E+03   -0.11164E-05   -0.91442E-06 18060   0.338E-02
   1 F= -.27107765E+03 E0= -.27107765E+03  d E =-.283997E-42  mag=    26.0005
  in kB      -9.76844    -8.33782    -0.28537     0.11233    -0.48573     0.39278
  largest force 46.4 meV/Å
point 25
DAV:  64    -0.271077898372E+03   -0.77435E-06   -0.54682E-07 10200   0.116E-02
   1 F= -.27107790E+03 E0= -.27107790E+03  d E =-.498973E-41  mag=    26.0000
  in kB     -10.69227    -9.85929    -1.27341     0.06411    -0.33690     0.72661
  largest force 52.4 meV/Å
point 26
DAV:  31    -0.271078340737E+03    0.52622E-06   -0.25257E-06 11625   0.100E-02
   1 F= -.27107834E+03 E0= -.27107834E+03  d E =-.634080E-39  mag=    26.0000
  in kB     -10.72529    -9.98868    -1.24090     0.05686    -0.31457     0.70404
  largest force 23.3 meV/Å
point 27
DAV:  27    -0.271078371320E+03    0.41623E-06   -0.88654E-07 11985   0.116E-02
   1 F= -.27107837E+03 E0= -.27107837E+03  d E =-.192867E-37  mag=    26.0000
  in kB     -10.61158    -9.69985    -1.06642     0.09844    -0.37738     0.66593
  largest force 15.7 meV/Å
point 28
DAV:  18    -0.271078237692E+03   -0.12717E-05   -0.37188E-06 13845   0.123E-02
   1 F= -.27107824E+03 E0= -.27107824E+03  d E =-.764360E-37  mag=    26.0000
  in kB     -10.65760    -9.70124    -1.07977     0.10160    -0.38762     0.67414
  largest force 13.9 meV/Å
```

The last point's cell, positions and forces are:

```
  volume of cell :      393.53
      direct lattice vectors                 reciprocal lattice vectors
    -4.964550400 -0.000119100  0.003115100    -0.201407469  0.000062069  0.032897191
    -0.001368500 -5.238236000  0.001504900     0.000005912 -0.190903352  0.002123862
     2.471481200  0.168412800 15.130906300     0.000041465  0.000018974  0.066082910

 POSITION                                       TOTAL-FORCE (eV/Angst)
 -----------------------------------------------------------------------------------
      1.24990     -2.32216     11.77646         0.000090      0.000004      0.000467
     -4.17892     -4.36811      2.85722        -0.000429     -0.000370     -0.000183
     -1.05675     -1.66506     10.89571         0.000769      0.000380      0.000134
     -1.83711     -4.96696      3.77049         0.000034     -0.000720      0.000380
     -1.23031      0.04078      8.36115         0.002650     -0.000849     -0.000137
     -2.04885     -3.56089      1.65326        -0.001559     -0.002401      0.001539
     -0.85217     -3.05086     13.03236        -0.000378      0.001863      0.002018
     -3.58513     -4.64325      7.42534         0.001370      0.001208      0.001789
     -0.87344     -3.71665      6.12767         0.000539      0.000275      0.000779
      1.45597     -2.13978     14.51251        -0.001791     -0.000826     -0.000830
     -4.34938     -4.42937      0.21774        -0.002029     -0.002932      0.000940
      0.34857     -3.42331      9.59077         0.000180      0.000198     -0.000219
     -1.79639     -2.47764      8.33701        -0.000155     -0.001275     -0.000270
     -3.65886     -1.66827      0.22777        -0.003742      0.001143     -0.001200
     -3.55564     -1.86836      2.86257         0.000178     -0.000087      0.000089
      0.39190     -0.66616      5.02428         0.000004     -0.000223     -0.000566
      0.56343     -4.78379     11.77735        -0.000760     -0.001091     -0.000429
     -3.37952     -0.81731      9.51842         0.001851     -0.002029      0.001713
     -3.33192     -3.26476      4.98542         0.000787      0.000017      0.000365
     -0.79135     -0.91927      1.56166        -0.001250     -0.000225      0.000307
     -2.09398     -0.42940     13.23741        -0.001755      0.001564      0.000478
      0.80200     -1.95336      7.40316        -0.000438      0.001225      0.001280
     -2.04611     -1.07680      6.21827        -0.001503     -0.000556     -0.001081
     -1.75542     -4.14299     10.89723         0.000411      0.000559      0.000040
     -1.19787     -2.44369      3.77457         0.000227     -0.000769     -0.000740
      0.77261     -4.91517     14.50422        -0.001447     -0.000353      0.001585
     -0.25325     -3.22874     11.32610        -0.000211     -0.000134      0.000778
     -2.70165     -3.40627      3.39272        -0.001694      0.001195      0.000169
     -2.68147     -0.95488      7.80901         0.001133     -0.000137     -0.000133
     -0.17502     -0.77795      3.41138        -0.000208     -0.001226      0.001086
      2.27809     -0.58345     14.93638         0.001155      0.001267      0.001521
     -0.20699     -3.20613     14.93206         0.008737      0.005677     -0.009153
     -2.73068     -0.61212     11.34670        -0.001874     -0.000218     -0.000848
     -0.25363     -3.58276      7.71201         0.001108     -0.000156     -0.001666
 -----------------------------------------------------------------------------------
    total drift:                               -0.023064     -0.001936     -0.001641
```

Strain 4 is ε₄ = 1.5%.

```
point 1
DAV:  94    -0.271082088761E+03   -0.95959E-06   -0.87315E-07 11010   0.127E-02
   1 F= -.27108209E+03 E0= -.27108209E+03  d E =-.251334E-22  mag=    26.0000
  in kB     -10.53542    -9.16700   -11.64853    -1.83673    -6.69071     0.02056
  largest force 112.1 meV/Å
point 2
DAV:  48    -0.271088267318E+03   -0.68083E-06   -0.10687E-05 17730   0.574E-02
   1 F= -.27108827E+03 E0= -.27108827E+03  d E =-.342208E-20  mag=    26.0000
  in kB     -10.60963   -11.04673    -9.92576     0.07270    -2.59390    -0.02194
  largest force 14.9 meV/Å
point 3
DAV:  20    -0.271088400540E+03   -0.33827E-06   -0.46991E-06 16440   0.140E-02
   1 F= -.27108840E+03 E0= -.27108840E+03  d E =-.257773E-20  mag=    26.0000
  in kB     -10.78943   -11.15519    -9.86675     0.61395    -2.69244     0.05998
  largest force 8.7 meV/Å
point 4
DAV:  25    -0.271088487410E+03   -0.17451E-06   -0.11905E-06 10905   0.119E-02
   1 F= -.27108849E+03 E0= -.27108849E+03  d E =-.917087E-20  mag=    26.0000
  in kB     -10.71756   -11.29222    -9.83666     0.51190    -2.79952     0.03632
  largest force 3.9 meV/Å
point 5
DAV:  24    -0.271088536619E+03   -0.16745E-05   -0.33546E-06 15435   0.132E-02
   1 F= -.27108854E+03 E0= -.27108854E+03  d E =-.610697E-20  mag=    26.0000
  in kB     -10.65458   -11.21867    -9.90010     0.40623    -2.73087     0.02245
  largest force 3.7 meV/Å
point 6
DAV:  43    -0.271088529406E+03    0.59776E-06   -0.13166E-05 19725   0.520E-02
   1 F= -.27108853E+03 E0= -.27108853E+03  d E =-.901084E-20  mag=    26.0000
  in kB     -10.66668   -11.19571    -9.90993     0.40972    -2.74665     0.03561
  largest force 4.3 meV/Å
point 7
DAV:  15    -0.271088584808E+03   -0.14845E-05   -0.52321E-06 15645   0.121E-02
   1 F= -.27108858E+03 E0= -.27108858E+03  d E =-.125586E-19  mag=    26.0000
  in kB     -10.70061   -11.26497    -9.86601     0.47777    -2.76900     0.03999
  largest force 2.3 meV/Å
point 8
DAV:  80    -0.271088775738E+03   -0.17778E-06   -0.16617E-06 12510   0.910E-03
   1 F= -.27108878E+03 E0= -.27108878E+03  d E =-.175357E-20  mag=    26.0000
  in kB     -10.78885   -11.32946    -9.88605     0.48463    -2.80734     0.06311
  largest force 2.5 meV/Å
point 9
DAV:   9    -0.271088830376E+03    0.53141E-06   -0.34051E-07 10200   0.888E-03
   1 F= -.27108883E+03 E0= -.27108883E+03  d E =-.202743E-20  mag=    26.0000
  in kB     -10.76367   -11.32375    -9.92619     0.47695    -2.81934     0.06109
  largest force 4.2 meV/Å
```

The last point's cell, positions and forces are:

```
  volume of cell :      397.48
      direct lattice vectors                 reciprocal lattice vectors
    -4.964550400 -0.000095500  0.003145700    -0.201407469 -0.000182203  0.032569586
    -0.001368500 -5.238224600 -0.037766700     0.000005912 -0.190929862  0.003534598
     2.471481200  0.283040900 15.285006800     0.000041465 -0.000471718  0.065425619

 POSITION                                       TOTAL-FORCE (eV/Angst)
 -----------------------------------------------------------------------------------
      1.25660     -2.24637     11.87764         0.001851      0.000453      0.001049
     -4.18581     -4.35444      2.83416        -0.000744     -0.000412      0.000044
     -1.05315     -1.57994     11.00431        -0.000714      0.002064      0.000932
     -1.84095     -4.96526      3.74233        -0.000330     -0.000102     -0.000392
     -1.22514      0.12197      8.46359         0.000101      0.000118      0.000225
     -2.06193     -3.55486      1.62723         0.000381     -0.000236      0.001566
     -0.83967     -2.96690     13.13542        -0.000067      0.000041     -0.001385
     -3.58164     -4.55036      7.49956         0.000107     -0.000305      0.000439
     -0.85269     -3.63039      6.19853        -0.000406     -0.000141     -0.000721
      1.45031     -2.02813     14.64493        -0.000603     -0.000065     -0.000047
     -4.34682     -4.44019      0.16781         0.000706     -0.000484     -0.000076
      0.34072     -3.33938      9.68212         0.000142     -0.000037     -0.000901
     -1.79748     -2.39694      8.42130        -0.000026      0.000419     -0.000303
     -3.66233     -1.68084      0.20107        -0.000756     -0.000282      0.000006
     -3.55305     -1.85495      2.85696         0.000177     -0.000074      0.000266
      0.37280     -0.66244      5.03053         0.000115     -0.000459      0.000592
      0.56403     -4.70743     11.86439         0.000622     -0.002074     -0.000729
     -3.36502     -0.73569      9.62736        -0.001573      0.003044     -0.000439
     -3.32052     -3.26129      4.97165        -0.000260     -0.000429      0.001166
     -0.78242     -0.91883      1.55245        -0.000004     -0.000052      0.000447
     -2.10885     -0.32700     13.36915         0.001191     -0.002571     -0.000503
      0.79810     -1.85833      7.49943         0.000568     -0.000284     -0.000468
     -2.05931     -0.98531      6.31283         0.000374      0.000609     -0.000657
     -1.75457     -4.05779     10.99389        -0.001528     -0.000285     -0.001462
     -1.19576     -2.44550      3.75973         0.000009     -0.000221      0.000144
      0.77067     -4.80221     14.61491         0.000369     -0.000375      0.000051
     -0.25004     -3.14742     11.42406        -0.001036     -0.000214      0.004106
     -2.70362     -3.40063      3.37283         0.000015      0.000424     -0.003822
     -2.68088     -0.86689      7.90984        -0.000479      0.001560      0.000028
     -0.17784     -0.77246      3.41112         0.000319     -0.000132      0.001629
      2.27592     -0.47523     15.07447        -0.000923     -0.000015     -0.001006
     -0.20796     -3.09722     15.04929         0.001208      0.001407      0.000758
     -2.72792     -0.53135     11.46563         0.000215     -0.001203     -0.001508
     -0.25310     -3.49415      7.79167         0.000977      0.000312      0.000970
 -----------------------------------------------------------------------------------
    total drift:                               -0.020181      0.009791     -0.005285
```

Strain 4 reversed is ε₄ = −1.5%.

```
point 1
DAV:  73    -0.271081663691E+03   -0.11581E-05   -0.18500E-06 11715   0.166E-02
   1 F= -.27108166E+03 E0= -.27108166E+03  d E =-.435431E-22  mag=    26.0000
  in kB     -10.29370   -11.64901    -9.13016     1.95206     6.53209     0.00212
  largest force 108.6 meV/Å
point 2
DAV:  18    -0.271088201097E+03   -0.54354E-06   -0.17198E-06 12420   0.179E-02
   1 F= -.27108820E+03 E0= -.27108820E+03  d E =-.611118E-23  mag=    26.0000
  in kB     -10.56487   -10.09460   -11.22052     0.08319     2.45665     0.06744
  largest force 19.4 meV/Å
point 3
DAV:   8    -0.271088432522E+03    0.12736E-05   -0.12160E-05 26130   0.524E-02
   1 F= -.27108843E+03 E0= -.27108843E+03  d E =-.100234E-22  mag=    26.0000
  in kB     -10.59998   -10.02130   -10.87918    -0.53177     2.81091    -0.01704
  largest force 19.4 meV/Å
point 4
DAV:   8    -0.271088456627E+03    0.14368E-05   -0.18066E-06 14535   0.326E-02
   1 F= -.27108846E+03 E0= -.27108846E+03  d E =-.162886E-22  mag=    26.0000
  in kB     -10.38359    -9.97043   -10.79333    -0.40006     2.93609    -0.02679
  largest force 15.2 meV/Å
point 5
DAV:  14    -0.271088486070E+03    0.97760E-07   -0.91262E-07 10860   0.186E-02
   1 F= -.27108849E+03 E0= -.27108849E+03  d E =-.949514E-23  mag=    26.0000
  in kB     -10.48888    -9.97396   -10.81279    -0.28390     2.87461     0.02211
  largest force 9.7 meV/Å
point 6
DAV:  14    -0.271088490954E+03   -0.41737E-06   -0.15416E-06 11160   0.146E-02
   1 F= -.27108849E+03 E0= -.27108849E+03  d E =-.361068E-22  mag=    26.0000
  in kB     -10.50883   -10.00240   -10.80925    -0.33151     2.79293    -0.00021
  largest force 8.0 meV/Å
point 7
DAV:  14    -0.271088518437E+03   -0.17064E-06   -0.16978E-06 12480   0.996E-03
   1 F= -.27108852E+03 E0= -.27108852E+03  d E =-.140755E-22  mag=    26.0000
  in kB     -10.47374    -9.99787   -10.81226    -0.35483     2.81316    -0.00394
  largest force 7.2 meV/Å
point 8
DAV:  14    -0.271088525374E+03   -0.11935E-06   -0.13184E-06 11925   0.106E-02
   1 F= -.27108853E+03 E0= -.27108853E+03  d E =-.218207E-22  mag=    26.0000
  in kB     -10.51980   -10.00371   -10.84188    -0.30550     2.82118     0.01078
  largest force 7.3 meV/Å
point 9
DAV:  14    -0.271088511974E+03   -0.60099E-07   -0.85614E-07 11130   0.171E-02
   1 F= -.27108851E+03 E0= -.27108851E+03  d E =-.407763E-22  mag=    26.0000
  in kB     -10.52085   -10.01449   -10.89088    -0.34579     2.80643     0.00066
  largest force 6.3 meV/Å
point 10
DAV:  14    -0.271088532874E+03   -0.16109E-06   -0.38972E-07 10545   0.126E-02
   1 F= -.27108853E+03 E0= -.27108853E+03  d E =-.152846E-22  mag=    26.0000
  in kB     -10.51601   -10.03066   -10.80220    -0.33528     2.79079     0.00609
  largest force 6.2 meV/Å
point 11
DAV:  14    -0.271088527554E+03    0.10341E-05   -0.78964E-07 10635   0.241E-02
   1 F= -.27108853E+03 E0= -.27108853E+03  d E =-.192049E-22  mag=    26.0000
  in kB     -10.50670    -9.98851   -10.84741    -0.32225     2.79224     0.00294
  largest force 7.5 meV/Å
point 12
DAV:  14    -0.271088508112E+03   -0.15285E-06   -0.82147E-07 11790   0.894E-03
   1 F= -.27108851E+03 E0= -.27108851E+03  d E =-.492985E-22  mag=    26.0000
  in kB     -10.41178    -9.94938   -10.84745    -0.33189     2.82446    -0.00335
  largest force 6.7 meV/Å
point 13
DAV:  14    -0.271088532353E+03    0.24633E-06   -0.10714E-06 10740   0.165E-02
   1 F= -.27108853E+03 E0= -.27108853E+03  d E =-.130606E-22  mag=    26.0000
  in kB     -10.50721    -9.97191   -10.84859    -0.32558     2.78921     0.00708
  largest force 6.6 meV/Å
point 14
DAV:  18    -0.271088553924E+03   -0.81579E-06   -0.64050E-07 10890   0.125E-02
   1 F= -.27108855E+03 E0= -.27108855E+03  d E =-.211815E-22  mag=    26.0000
  in kB     -10.52939   -10.03833   -10.85095    -0.33587     2.76696    -0.00068
  largest force 5.9 meV/Å
point 15
DAV:  14    -0.271088560829E+03   -0.69039E-06   -0.24963E-07 10200   0.119E-02
   1 F= -.27108856E+03 E0= -.27108856E+03  d E =-.174396E-22  mag=    26.0000
  in kB     -10.49203   -10.01213   -10.89401    -0.31264     2.78442     0.00221
  largest force 6.5 meV/Å
point 16
DAV:  14    -0.271088546669E+03   -0.78338E-06   -0.49475E-07 10200   0.202E-02
   1 F= -.27108855E+03 E0= -.27108855E+03  d E =-.252660E-22  mag=    26.0000
  in kB     -10.53552    -9.95450   -10.89828    -0.34376     2.77512     0.00656
  largest force 11.0 meV/Å
point 17
DAV:  14    -0.271088572997E+03    0.94891E-06   -0.43175E-07 10200   0.159E-02
   1 F= -.27108857E+03 E0= -.27108857E+03  d E =-.105968E-22  mag=    26.0000
  in kB     -10.57093   -10.10701   -10.91204    -0.33318     2.75258    -0.00053
  largest force 6.2 meV/Å
point 18
DAV:  14    -0.271088579719E+03   -0.61311E-06   -0.33511E-07 10200   0.993E-03
   1 F= -.27108858E+03 E0= -.27108858E+03  d E =-.167800E-22  mag=    26.0000
  in kB     -10.46728    -9.97399   -10.92647    -0.31429     2.76896    -0.00123
  largest force 8.1 meV/Å
point 19
DAV:  15    -0.271088583844E+03    0.90096E-06   -0.82540E-07 10830   0.135E-02
   1 F= -.27108858E+03 E0= -.27108858E+03  d E =-.227968E-22  mag=    26.0000
  in kB     -10.64704   -10.13689   -10.95090    -0.34128     2.74758     0.00709
  largest force 11.8 meV/Å
point 20
DAV:  15    -0.271088591633E+03   -0.56077E-06   -0.12868E-07 10155   0.613E-03
   1 F= -.27108859E+03 E0= -.27108859E+03  d E =-.177719E-22  mag=    26.0000
  in kB     -10.51635   -10.00062   -10.82842    -0.33839     2.74431     0.00256
  largest force 2.7 meV/Å
point 21
DAV:  15    -0.271088609843E+03    0.88568E-06   -0.31970E-07  9930   0.136E-02
   1 F= -.27108861E+03 E0= -.27108861E+03  d E =-.176371E-22  mag=    26.0000
  in kB     -10.52023    -9.99942   -10.83641    -0.33852     2.74195     0.00259
  largest force 3.2 meV/Å
```

The last point's cell, positions and forces are:

```
  volume of cell :      397.48
      direct lattice vectors                 reciprocal lattice vectors
    -4.964550400 -0.000142700  0.003147500    -0.201407468  0.000306348  0.032570517
    -0.001368500 -5.238247400  0.040806900     0.000005912 -0.190898321  0.000670886
     2.471481200  0.053784700 15.282480600     0.000041465  0.000509669  0.065425904

 POSITION                                       TOTAL-FORCE (eV/Angst)
 -----------------------------------------------------------------------------------
      1.25455     -2.39371     11.90969        -0.000256      0.001602      0.000328
     -4.18056     -4.40376      2.89975        -0.000466     -0.001057      0.000068
     -1.05707     -1.74446     11.04436        -0.000885      0.000212     -0.001186
     -1.83826     -4.99347      3.81738        -0.000248     -0.000994      0.000331
     -1.22606     -0.01335      8.45713        -0.000755      0.000678     -0.000116
     -2.06156     -3.58891      1.68088        -0.000591     -0.001841      0.000504
     -0.83260     -3.13847     13.18929        -0.000340      0.001350     -0.000847
     -3.58339     -4.70256      7.56361        -0.000356     -0.000055     -0.000145
     -0.86486     -3.77203      6.25064        -0.000465      0.000829      0.000071
      1.45662     -2.26508     14.67227        -0.000233      0.001720     -0.000327
     -4.35680     -4.42893      0.24609         0.001473     -0.001007      0.001179
      0.33816     -3.48886      9.73035         0.000498      0.000432      0.000249
     -1.79206     -2.53153      8.45350        -0.000124      0.000463      0.000247
     -3.65877     -1.66657      0.22829        -0.000505      0.000556     -0.000459
     -3.56219     -1.90362      2.88417        -0.000193     -0.000729     -0.000186
      0.38341     -0.69584      5.04118        -0.000715     -0.001572     -0.000543
      0.57189     -4.85695     11.92818         0.000748      0.000258      0.000158
     -3.36321     -0.87586      9.63318        -0.000331      0.000887     -0.000105
     -3.33031     -3.29018      5.02104         0.000252     -0.000786      0.000224
     -0.78640     -0.93499      1.56625        -0.000351     -0.000170     -0.000896
     -2.10909     -0.54031     13.38318         0.001275     -0.000127     -0.000447
      0.80400     -2.01216      7.51700        -0.000414      0.000113     -0.000084
     -2.04976     -1.13827      6.32287        -0.000267      0.000795     -0.000043
     -1.75117     -4.22388     11.05907         0.000304     -0.000151     -0.000857
     -1.20174     -2.47187      3.80535        -0.000204     -0.000839     -0.000240
      0.76294     -5.04264     14.69169         0.001579      0.000997     -0.000560
     -0.24882     -3.30503     11.47478         0.000039      0.001007      0.000598
     -2.70524     -3.43636      3.42611        -0.000891      0.000881      0.000178
     -2.67831     -1.01223      7.91669         0.000633     -0.002059     -0.000214
     -0.17826     -0.80814      3.42545         0.000040      0.000583      0.000525
      2.27388     -0.70273     15.08670         0.000465      0.000104      0.000962
     -0.20909     -3.32503     15.10295         0.003036      0.000771      0.000654
     -2.72738     -0.68755     11.47421        -0.001511     -0.000485     -0.000558
     -0.25184     -3.64026      7.83929        -0.000241     -0.002367      0.001536
 -----------------------------------------------------------------------------------
    total drift:                               -0.013151      0.011213      0.009144
```

Strain 5 is ε₅ = 1.5%.

```
point 1
DAV:  47    -0.271100252670E+03   -0.97329E-05   -0.11055E-05 12060   0.402E-02
   1 F= -.27110025E+03 E0= -.27110025E+03  d E =-.296959E-45  mag=    26.0027
  in kB     -10.89755   -10.71007    -7.87201    -0.46588     0.46427    -9.21187
  largest force 242.0 meV/Å
point 2
DAV:  64    -0.271132320977E+03   -0.66811E-06   -0.18937E-06 13485   0.315E-02
   1 F= -.27113232E+03 E0= -.27113232E+03  d E =-.169218E-41  mag=    26.0000
  in kB     -11.25409    -9.59864   -10.99673     0.46185    -0.10099    -2.30645
  largest force 48.1 meV/Å
point 3
DAV:  42    -0.271085281799E+03   -0.18607E-06   -0.77074E-07 10785   0.136E-02
   1 F= -.27108528E+03 E0= -.27108528E+03  d E =-.613971E-23  mag=    26.0002
  in kB     -10.57495   -10.03116   -10.81468     0.42257    -0.02113    -3.79702
  largest force 43.2 meV/Å
point 4
DAV:  38    -0.271087606220E+03    0.14245E-05   -0.42284E-06 17475   0.261E-02
   1 F= -.27108761E+03 E0= -.27108761E+03  d E =-.325766E-30  mag=    26.0000
  in kB     -10.20719   -10.21329   -11.63329     0.24074     0.08663    -3.47782
  largest force 16.3 meV/Å
point 5
DAV:  21    -0.271087944794E+03    0.14886E-05   -0.21709E-06 13545   0.154E-02
   1 F= -.27108794E+03 E0= -.27108794E+03  d E =-.625948E-28  mag=    26.0000
  in kB     -10.47242   -10.18609   -11.83790     0.25230     0.02354    -3.45881
  largest force 8.3 meV/Å
point 6
DAV:  57    -0.271086298408E+03   -0.67703E-06   -0.11895E-05 17760   0.720E-02
   1 F= -.27108630E+03 E0= -.27108630E+03  d E =-.172542E-25  mag=    26.0000
  in kB     -10.48916    -9.76111   -11.07710     0.23694    -0.09747    -3.34153
  largest force 20.4 meV/Å
point 7
DAV:  14    -0.271087314134E+03   -0.97589E-06   -0.97468E-07 11685   0.213E-02
   1 F= -.27108731E+03 E0= -.27108731E+03  d E =-.735226E-27  mag=    26.0000
  in kB     -10.41606    -9.97306   -11.36874     0.28500    -0.12781    -3.42697
  largest force 9.9 meV/Å
point 8
DAV:  14    -0.271087339133E+03    0.19463E-07   -0.10040E-06 10740   0.125E-02
   1 F= -.27108734E+03 E0= -.27108734E+03  d E =-.343351E-27  mag=    26.0000
  in kB     -10.40471    -9.97836   -11.58476     0.27481    -0.14626    -3.43952
  largest force 7.3 meV/Å
point 9
DAV:  14    -0.271087348516E+03   -0.31260E-06   -0.67637E-07 11340   0.150E-02
   1 F= -.27108735E+03 E0= -.27108735E+03  d E =-.417067E-27  mag=    26.0000
  in kB     -10.08702    -9.66599   -11.22276     0.27561    -0.13623    -3.43962
  largest force 9.9 meV/Å
point 10
DAV:  14    -0.271087329990E+03   -0.18378E-06   -0.16135E-06 11985   0.101E-02
   1 F= -.27108733E+03 E0= -.27108733E+03  d E =-.129315E-26  mag=    26.0000
  in kB     -10.47158   -10.04236   -11.47814     0.27024    -0.13871    -3.42826
  largest force 13.9 meV/Å
point 11
DAV:  14    -0.271087364824E+03    0.13297E-05   -0.15467E-06 12495   0.375E-02
   1 F= -.27108736E+03 E0= -.27108736E+03  d E =-.690878E-27  mag=    26.0000
  in kB     -10.43560   -10.00762   -11.46293     0.29192    -0.12533    -3.41978
  largest force 7.7 meV/Å
point 12
DAV:  14    -0.271087369353E+03   -0.84066E-07   -0.29379E-07 10200   0.635E-03
   1 F= -.27108737E+03 E0= -.27108737E+03  d E =-.732891E-27  mag=    26.0000
  in kB     -10.41378   -10.00397   -11.48016     0.29044    -0.12987    -3.42188
  largest force 6.3 meV/Å
point 13
DAV:  15    -0.271087372049E+03   -0.25795E-06   -0.34731E-07 10185   0.716E-03
   1 F= -.27108737E+03 E0= -.27108737E+03  d E =-.642598E-27  mag=    26.0000
  in kB     -10.40173    -9.99720   -11.51930     0.29042    -0.12385    -3.43596
  largest force 5.2 meV/Å
point 14
DAV:  15    -0.271087373998E+03   -0.52893E-06   -0.14295E-06 13605   0.201E-02
   1 F= -.27108737E+03 E0= -.27108737E+03  d E =-.684907E-27  mag=    26.0000
  in kB     -10.38900    -9.98520   -11.51613     0.28978    -0.12693    -3.43461
  largest force 4.5 meV/Å
```

The last point's cell, positions and forces are:

```
  volume of cell :      397.48
      direct lattice vectors                 reciprocal lattice vectors
    -4.964526800 -0.000119100 -0.034087500    -0.201663074  0.000062069  0.034080693
    -0.001357100 -5.238236000  0.001509800    -0.000009858 -0.190903352  0.002102697
     2.586109300  0.168412800 15.302279800    -0.000449226  0.000018974  0.065425451

 POSITION                                       TOTAL-FORCE (eV/Angst)
 -----------------------------------------------------------------------------------
      1.34073     -2.32388     11.89658        -0.000923     -0.001229     -0.000205
     -4.16056     -4.37638      2.83632        -0.000292      0.001201      0.000682
     -0.96890     -1.66500     11.01745        -0.000071     -0.001078      0.000078
     -1.81955     -4.97354      3.76732        -0.000095     -0.000686     -0.000228
     -1.16261      0.04766      8.44936        -0.000081      0.000683     -0.000557
     -2.04363     -3.56879      1.63074        -0.001410     -0.003212      0.000677
     -0.74409     -3.05013     13.16356         0.000214      0.002195     -0.001273
     -3.51792     -4.63638      7.50200        -0.001518      0.002714      0.000622
     -0.80271     -3.70038      6.22463         0.000485      0.000052     -0.000326
      1.56838     -2.13981     14.66848         0.000541      0.000743     -0.000179
     -4.35384     -4.42907      0.17289         0.000390     -0.003654     -0.000396
      0.41472     -3.42202      9.70428         0.000160     -0.000584      0.000374
     -1.73072     -2.46890      8.43193        -0.002425      0.001870     -0.000337
     -3.66095     -1.66617      0.17783         0.000495     -0.001231     -0.001119
     -3.53578     -1.87793      2.83669         0.000737      0.000864     -0.000401
      0.40427     -0.68100      5.03153        -0.000615      0.000591     -0.000150
      0.65088     -4.78361     11.90289        -0.000105     -0.000609      0.001097
     -3.29642     -0.80619      9.61298        -0.000746      0.000442      0.000321
     -3.30577     -3.26854      4.97192         0.001875      0.000945      0.000387
     -0.77594     -0.92228      1.55851         0.001078     -0.001237     -0.001282
     -2.00225     -0.42750     13.35276         0.000193      0.000267     -0.000776
      0.86719     -1.94111      7.52157        -0.000597      0.001194      0.001177
     -1.98896     -1.07439      6.30224        -0.000977      0.000876      0.000798
     -1.66875     -4.14107     11.02394        -0.001053     -0.000903      0.000743
     -1.17930     -2.45709      3.76754         0.000698     -0.000581     -0.001519
      0.88106     -4.91782     14.66484         0.003314     -0.002985      0.000882
     -0.16485     -3.22848     11.44917        -0.000019      0.000233      0.001076
     -2.68392     -3.41520      3.37581         0.000498      0.000788     -0.002565
     -2.61484     -0.94696      7.89676         0.001121     -0.000500     -0.001380
     -0.15766     -0.78807      3.41521        -0.001267      0.001708      0.000495
      2.38904     -0.58300     15.09599        -0.001278     -0.000009      0.001406
     -0.09419     -3.20570     15.07405        -0.000413      0.002089      0.001682
     -2.64294     -0.61206     11.45038         0.000547     -0.000064      0.000699
     -0.18782     -3.57407      7.81351         0.001540     -0.000894     -0.000501
 -----------------------------------------------------------------------------------
    total drift:                               -0.018016     -0.016196     -0.000938
```

Strain 5 reversed is ε₅ = −1.5%.

```
point 1
DAV:  71    -0.271083868696E+03   -0.54417E-05   -0.62691E-05 19515   0.364E-02
   1 F= -.27108387E+03 E0= -.27108387E+03  d E =-.160909E-23  mag=    26.0001
  in kB      -7.89803    -8.43407   -11.43533     0.79421    -0.00207     9.41002
  largest force 227.2 meV/Å
point 2
DAV: 115    -0.271079248149E+03   -0.51550E-05   -0.40475E-06 10500   0.247E-02
   1 F= -.27107925E+03 E0= -.27107925E+03  d E =-.754117E-18  mag=    26.0015
  in kB      -9.26511    -9.54445   -12.58121     0.81045     0.00073     9.36251
  largest force 229.0 meV/Å
point 3
DAV:  84    -0.271083158512E+03   -0.11171E-06   -0.26957E-06 13200   0.399E-02
   1 F= -.27108316E+03 E0= -.27108316E+03  d E =-.890826E-25  mag=    26.0001
  in kB      -6.98028    -7.00982   -11.36853     0.92062     0.08724     9.14803
  largest force 228.5 meV/Å
point 4
DAV:  11    -0.271096830080E+03    0.21108E-06   -0.63506E-06 17580   0.215E-02
   1 F= -.27109683E+03 E0= -.27109683E+03  d E =-.149399E-16  mag=    26.0000
  in kB     -11.09618   -11.27143    -9.95722    -0.42022     0.14669     3.49805
  largest force 27.5 meV/Å
point 5
DAV:  60    -0.271096700991E+03   -0.16352E-05   -0.94880E-06 14310   0.299E-02
   1 F= -.27109670E+03 E0= -.27109670E+03  d E =-.370226E-31  mag=    25.9954
  in kB      -8.67145    -9.01770    -6.79200     1.34222    -0.41643     3.39236
  largest force 66.6 meV/Å
point 6
DAV:  88    -0.271091947923E+03   -0.22744E-06   -0.58018E-06 18330   0.178E-02
   1 F= -.27109195E+03 E0= -.27109195E+03  d E =-.868530E-22  mag=    26.0001
  in kB     -10.52446   -10.83558    -9.02746    -0.10665     0.06434     3.05111
  largest force 18.9 meV/Å
point 7
DAV:  39    -0.271086555798E+03   -0.44107E-06   -0.66134E-06 18000   0.370E-02
   1 F= -.27108656E+03 E0= -.27108656E+03  d E =-.893338E-18  mag=    26.0000
  in kB     -10.39099   -10.19807    -9.48880    -0.42753    -0.04869     3.14611
  largest force 21.7 meV/Å
point 8
DAV:  18    -0.271087589891E+03    0.47237E-06   -0.65533E-06 16170   0.170E-02
   1 F= -.27108759E+03 E0= -.27108759E+03  d E =-.144202E-16  mag=    26.0000
  in kB     -11.22972   -11.49856    -9.85437    -0.16969    -0.05906     3.43645
  largest force 9.6 meV/Å
point 9
DAV:  11    -0.271087573501E+03    0.13231E-05   -0.87018E-07 10635   0.160E-02
   1 F= -.27108757E+03 E0= -.27108757E+03  d E =-.496071E-16  mag=    26.0000
  in kB     -11.16860   -11.46817    -9.71988    -0.08398    -0.06952     3.44778
  largest force 14.4 meV/Å
point 10
DAV:  56    -0.271087011945E+03   -0.23589E-06   -0.59690E-07 10455   0.103E-02
   1 F= -.27108701E+03 E0= -.27108701E+03  d E =-.636777E-16  mag=    26.0000
  in kB     -10.99104   -11.23426    -9.64646    -0.08247    -0.12834     3.44501
  largest force 12.7 meV/Å
point 11
DAV:  54    -0.271102042720E+03    0.77620E-05   -0.19176E-05 12495   0.385E-02
   1 F= -.27110204E+03 E0= -.27110204E+03  d E =-.132874E-22  mag=    25.9996
  in kB     -11.50423   -11.40740   -10.07743    -0.45063     0.15988     3.68263
  largest force 20.1 meV/Å
point 12
DAV:  68    -0.271126230991E+03   -0.14838E-05   -0.11972E-05 17760   0.158E-02
   1 F= -.27112623E+03 E0= -.27112623E+03  d E =-.761699E-25  mag=    26.0000
  in kB      -9.42556    -8.42273    -8.48007    -0.29390     0.00780     4.16795
  largest force 31.9 meV/Å
point 13
DAV:  22    -0.271129081525E+03    0.57295E-06   -0.41952E-06 15900   0.537E-02
   1 F= -.27112908E+03 E0= -.27112908E+03  d E =-.353011E-23  mag=    26.0000
  in kB     -12.19578   -10.52638    -9.25824    -0.03603    -0.07670     3.96055
  largest force 17.9 meV/Å
point 14
DAV:   9    -0.271129411560E+03    0.31696E-06   -0.48580E-06 16845   0.418E-02
   1 F= -.27112941E+03 E0= -.27112941E+03  d E =-.326403E-24  mag=    26.0000
  in kB     -12.21273   -10.59997    -9.11181    -0.10297    -0.05349     3.96518
  largest force 10.6 meV/Å
point 15
DAV:  14    -0.271129300468E+03   -0.10601E-07   -0.62783E-07 10485   0.165E-02
   1 F= -.27112930E+03 E0= -.27112930E+03  d E =-.768567E-24  mag=    26.0000
  in kB     -12.15116   -10.48181    -9.02235    -0.10510    -0.04375     3.81518
  largest force 6.4 meV/Å
point 16
DAV:  14    -0.271129415681E+03   -0.21025E-06   -0.53585E-07 10200   0.141E-02
   1 F= -.27112942E+03 E0= -.27112942E+03  d E =-.628457E-24  mag=    26.0000
  in kB     -12.22559   -10.58641    -9.08548    -0.08826    -0.04554     3.87290
  largest force 4.8 meV/Å
point 17
DAV:  39    -0.271085270920E+03    0.37743E-06   -0.11315E-06 12420   0.239E-02
   1 F= -.27108527E+03 E0= -.27108527E+03  d E =-.387388E-22  mag=    26.0003
  in kB     -11.56242   -11.19912    -9.11473    -0.08197     0.07611     2.47678
  largest force 61.7 meV/Å
point 18
DAV:  47    -0.271086597751E+03   -0.53527E-06   -0.15342E-06 13170   0.217E-02
   1 F= -.27108660E+03 E0= -.27108660E+03  d E =-.699059E-18  mag=    26.0000
  in kB     -11.26603   -11.65201   -10.14319    -0.30359     0.01566     3.50063
  largest force 25.4 meV/Å
point 19
DAV:   9    -0.271086986048E+03   -0.12675E-05   -0.22149E-06 14550   0.484E-02
   1 F= -.27108699E+03 E0= -.27108699E+03  d E =-.111577E-17  mag=    26.0000
  in kB     -10.96225   -11.12763    -9.89167    -0.16082    -0.09113     3.52418
  largest force 12.9 meV/Å
point 20
DAV:  11    -0.271086944693E+03   -0.14500E-05   -0.20157E-06 12720   0.231E-02
   1 F= -.27108694E+03 E0= -.27108694E+03  d E =-.237807E-16  mag=    26.0000
  in kB     -10.85230   -11.20845    -9.72766    -0.17897    -0.06835     3.38580
  largest force 9.9 meV/Å
point 21
DAV:  16    -0.271087035993E+03   -0.33854E-06   -0.10495E-06 11190   0.852E-03
   1 F= -.27108704E+03 E0= -.27108704E+03  d E =-.478081E-17  mag=    26.0000
  in kB     -10.94946   -11.14793    -9.83383    -0.24719    -0.06623     3.40694
  largest force 6.2 meV/Å
point 22
DAV:  23    -0.271087154609E+03   -0.85200E-06   -0.91247E-06 16845   0.512E-02
   1 F= -.27108715E+03 E0= -.27108715E+03  d E =-.243371E-16  mag=    26.0000
  in kB     -10.87853   -11.07187    -9.72202    -0.20858    -0.00130     3.42435
  largest force 4.8 meV/Å
point 23
DAV:  33    -0.271087065062E+03    0.14067E-05   -0.91764E-06 17400   0.423E-02
   1 F= -.27108707E+03 E0= -.27108707E+03  d E =-.246056E-16  mag=    26.0000
  in kB     -10.83635   -11.06374    -9.73396    -0.18545    -0.05044     3.41099
  largest force 6.3 meV/Å
point 24
DAV:  18    -0.271087097765E+03   -0.13341E-05   -0.23381E-06 11880   0.114E-02
   1 F= -.27108710E+03 E0= -.27108710E+03  d E =-.251674E-16  mag=    26.0000
  in kB     -11.09399   -11.28123    -9.88713    -0.21309    -0.04670     3.42178
  largest force 6.2 meV/Å
point 25
DAV:  17    -0.271087085962E+03    0.11280E-05   -0.35672E-06 13875   0.304E-02
   1 F= -.27108709E+03 E0= -.27108709E+03  d E =-.441923E-16  mag=    26.0000
  in kB     -11.00718   -11.17441    -9.87419    -0.20389    -0.05119     3.42699
  largest force 4.8 meV/Å
point 26
DAV:  16    -0.271087088348E+03   -0.15297E-05   -0.53852E-07 10335   0.142E-02
   1 F= -.27108709E+03 E0= -.27108709E+03  d E =-.394424E-16  mag=    26.0000
  in kB     -10.92949   -11.08959    -9.79439    -0.20863    -0.05578     3.42301
  largest force 2.6 meV/Å
```

The last point's cell, positions and forces are:

```
  volume of cell :      397.48
      direct lattice vectors                 reciprocal lattice vectors
    -4.964574000 -0.000119100  0.040380700    -0.201174523  0.000062069  0.031059410
    -0.001379900 -5.238236000  0.001530400     0.000021683 -0.190903352  0.002102786
     2.356853100  0.168412800 15.265207600     0.000532160  0.000018975  0.065426073

 POSITION                                       TOTAL-FORCE (eV/Angst)
 -----------------------------------------------------------------------------------
      1.17143     -2.32232     11.89016        -0.000230      0.001574      0.000420
     -4.20567     -4.37173      2.89737        -0.000295     -0.000382      0.000366
     -1.14017     -1.66548     11.02900        -0.000158      0.001621      0.000205
     -1.85969     -4.97399      3.79404        -0.000388     -0.000575     -0.000579
     -1.28732      0.04587      8.47216         0.000430      0.000296      0.000681
     -2.07974     -3.56108      1.67897        -0.000639     -0.001640     -0.001149
     -0.92843     -3.05638     13.15951        -0.000494      0.000066      0.000560
     -3.64603     -4.63276      7.56004        -0.000645      0.000914     -0.001469
     -0.91619     -3.71402      6.22519        -0.000154      0.000510     -0.000089
      1.33528     -2.14130     14.64890         0.000224     -0.001285     -0.000356
     -4.35075     -4.42906      0.24115        -0.000723     -0.001617     -0.000412
      0.26586     -3.41623      9.70767         0.000282      0.000840      0.000640
     -1.85706     -2.47497      8.44307         0.000142      0.000522      0.000972
     -3.66183     -1.67081      0.25106        -0.000225     -0.000205      0.000611
     -3.58097     -1.87048      2.90509         0.000927     -0.000324      0.001018
      0.35353     -0.66762      5.04030        -0.000337     -0.000314      0.000099
      0.48534     -4.78659     11.88910         0.000056      0.001398      0.000289
     -3.43069     -0.82064      9.64662        -0.000746      0.001786      0.000459
     -3.34796     -3.27351      5.02174         0.000278      0.000012     -0.000928
     -0.79399     -0.91940      1.56080         0.000348     -0.000919     -0.001161
     -2.21788     -0.43155     13.39913         0.000327     -0.000115     -0.000158
      0.73743     -1.94540      7.49199         0.000148      0.000392     -0.000153
     -2.11676     -1.06333      6.33336        -0.000485     -0.000901      0.000916
     -1.83630     -4.14678     11.02781         0.000592      0.000834      0.000484
     -1.22014     -2.44863      3.80156         0.000531     -0.001308     -0.000122
      0.65165     -4.91474     14.64261         0.000534     -0.001109      0.000038
     -0.33336     -3.22999     11.44868        -0.000543      0.000119     -0.000746
     -2.72574     -3.41103      3.42472         0.000184      0.000554      0.000979
     -2.74270     -0.94838      7.92927         0.000171      0.000093     -0.001261
     -0.19895     -0.78219      3.42215         0.000856     -0.001651     -0.000426
      2.15932     -0.58387     15.06519         0.000156     -0.000039      0.000574
     -0.32424     -3.20621     15.07908         0.000019     -0.000167     -0.002542
     -2.81188     -0.61362     11.48820        -0.000597     -0.000522      0.000510
     -0.31547     -3.57663      7.81735         0.000454      0.001544      0.001731
 -----------------------------------------------------------------------------------
    total drift:                               -0.016057     -0.013268      0.010697
```

Strain 6 is ε₆ = 1.5%.

```
point 1
DAV:  56    -0.271081595988E+03   -0.90552E-05   -0.58894E-06 10755   0.558E-02
   1 F= -.27108160E+03 E0= -.27108160E+03  d E =-.209303E-27  mag=    26.0025
  in kB     -11.47023    -8.72894   -10.56286   -18.62272    -2.03886    -0.39553
  largest force 198.8 meV/Å
point 2
DAV:  52    -0.271071081379E+03    0.12893E-05   -0.66925E-06 16545   0.213E-02
   1 F= -.27107108E+03 E0= -.27107108E+03  d E =-.184137E-26  mag=    26.0002
  in kB     -11.05999    -8.45891   -10.21476   -18.56659    -2.24067    -0.60161
  largest force 183.3 meV/Å
point 3
DAV:  74    -0.270935838585E+03    0.67298E-05   -0.31017E-05 13035   0.415E-02
   1 F= -.27093584E+03 E0= -.27093584E+03  d E =-.911888E-24  mag=    25.9996
  in kB     -14.06135    -8.07152   -12.96461    -9.02947    -1.33616     0.34057
  largest force 236.0 meV/Å
point 4
DAV:  23    -0.270948382697E+03    0.33902E-06   -0.75595E-07 10320   0.213E-02
   1 F= -.27094838E+03 E0= -.27094838E+03  d E =-.488614E-19  mag=    26.0000
  in kB     -13.19114    -9.90400   -12.64366    -9.66078     0.20542     0.09024
  largest force 93.7 meV/Å
point 5
DAV:  44    -0.270931540901E+03   -0.13333E-05   -0.32250E-06 14805   0.262E-02
   1 F= -.27093154E+03 E0= -.27093154E+03  d E =-.144406E-18  mag=    26.0000
  in kB     -14.53814    -8.37014   -12.24075   -15.67789    -2.35704    -0.44500
  largest force 276.3 meV/Å
point 6
DAV:  32    -0.270927550627E+03   -0.11594E-05   -0.37124E-06 15690   0.111E-02
   1 F= -.27092755E+03 E0= -.27092755E+03  d E =-.436419E-18  mag=    26.0000
  in kB     -14.24298    -7.41166   -12.15913   -16.58531    -2.76763    -0.64957
  largest force 310.7 meV/Å
point 7
DAV:  14    -0.270927611100E+03   -0.11594E-05   -0.56317E-07 10515   0.127E-02
   1 F= -.27092761E+03 E0= -.27092761E+03  d E =-.598406E-18  mag=    26.0000
  in kB     -13.87125    -7.14701   -11.87954   -16.55547    -2.71840    -0.65848
  largest force 311.0 meV/Å
point 8
DAV:  19    -0.270927654639E+03    0.93569E-06   -0.68156E-07 10305   0.128E-02
   1 F= -.27092765E+03 E0= -.27092765E+03  d E =-.567084E-18  mag=    26.0000
  in kB     -10.19703    -3.42896    -8.14427   -16.59425    -2.74708    -0.70886
  largest force 339.4 meV/Å
point 9
DAV:  45    -0.270927239065E+03   -0.15748E-05   -0.26791E-06 14880   0.176E-02
   1 F= -.27092724E+03 E0= -.27092724E+03  d E =-.109959E-17  mag=    26.0000
  in kB     -14.12693    -7.32045   -12.12008   -16.57173    -2.77262    -0.66584
  largest force 311.0 meV/Å
point 10
DAV:  15    -0.270927281898E+03   -0.16313E-05   -0.38209E-06 16050   0.107E-02
   1 F= -.27092728E+03 E0= -.27092728E+03  d E =-.112076E-17  mag=    26.0000
  in kB     -14.21591    -7.46644   -12.23966   -16.54273    -2.74242    -0.66152
  largest force 311.1 meV/Å
point 11
DAV:  14    -0.270927281457E+03    0.27125E-06   -0.22490E-07 10005   0.575E-03
   1 F= -.27092728E+03 E0= -.27092728E+03  d E =-.132428E-17  mag=    26.0000
  in kB     -14.27008    -7.47525   -12.24318   -16.56452    -2.77261    -0.65346
  largest force 310.6 meV/Å
point 12
DAV:  18    -0.270927168262E+03   -0.10348E-05   -0.50078E-06 15960   0.135E-02
   1 F= -.27092717E+03 E0= -.27092717E+03  d E =-.126865E-17  mag=    26.0000
  in kB     -14.07959    -7.22109   -11.97266   -16.62371    -2.82071    -0.65613
  largest force 311.0 meV/Å
point 13
DAV:  16    -0.270927194695E+03   -0.81360E-06   -0.56374E-07 10470   0.104E-02
   1 F= -.27092719E+03 E0= -.27092719E+03  d E =-.124066E-17  mag=    26.0000
  in kB     -14.14727    -7.35994   -12.14674   -16.55662    -2.76229    -0.65420
  largest force 311.1 meV/Å
point 14
DAV:  14    -0.270927192762E+03   -0.11866E-05   -0.13766E-07  9855   0.893E-03
   1 F= -.27092719E+03 E0= -.27092719E+03  d E =-.114587E-17  mag=    26.0000
  in kB     -14.17242    -7.38729   -12.17285   -16.55061    -2.77110    -0.65560
  largest force 310.8 meV/Å
point 15
DAV:  17    -0.270927202652E+03   -0.16769E-05   -0.76301E-07 11355   0.147E-02
   1 F= -.27092720E+03 E0= -.27092720E+03  d E =-.132727E-17  mag=    26.0000
  in kB     -14.17198    -7.38791   -12.16588   -16.55462    -2.77252    -0.65572
  largest force 310.9 meV/Å
point 16
DAV:  18    -0.270927191060E+03   -0.95929E-06   -0.35440E-07  9885   0.949E-03
   1 F= -.27092719E+03 E0= -.27092719E+03  d E =-.132395E-17  mag=    26.0000
  in kB     -14.15688    -7.37183   -12.15484   -16.55222    -2.77170    -0.65572
  largest force 310.7 meV/Å
point 17
DAV:  30    -0.270927042958E+03    0.28163E-06   -0.15577E-06 11085   0.115E-02
   1 F= -.27092704E+03 E0= -.27092704E+03  d E =-.113719E-17  mag=    26.0000
  in kB     -14.10741    -7.27369   -12.09098   -16.56842    -2.81794    -0.65908
  largest force 311.0 meV/Å
point 18
DAV:  16    -0.270927060569E+03    0.77058E-06   -0.37017E-07 10005   0.106E-02
   1 F= -.27092706E+03 E0= -.27092706E+03  d E =-.116552E-17  mag=    26.0000
  in kB     -14.18924    -7.38663   -12.20184   -16.54568    -2.78809    -0.65360
  largest force 310.8 meV/Å
point 19
DAV:  14    -0.270927058146E+03   -0.15378E-06   -0.93678E-08  9390   0.442E-03
   1 F= -.27092706E+03 E0= -.27092706E+03  d E =-.117792E-17  mag=    26.0000
  in kB     -14.13849    -7.33581   -12.15755   -16.54400    -2.78679    -0.65630
  largest force 310.6 meV/Å
point 20
DAV:  14    -0.270920830352E+03    0.12920E-05   -0.51060E-07 10200   0.189E-02
   1 F= -.27092083E+03 E0= -.27092083E+03  d E =-.895063E-18  mag=    26.0000
  in kB     -14.36751    -6.80651   -12.13515   -17.80799    -3.43073    -0.76131
  largest force 370.1 meV/Å
point 21
DAV:  14    -0.270920824731E+03   -0.86919E-07   -0.38313E-07 10785   0.110E-02
   1 F= -.27092082E+03 E0= -.27092082E+03  d E =-.904410E-18  mag=    26.0000
  in kB     -14.41170    -6.84541   -12.19383   -17.83955    -3.41546    -0.76013
  largest force 369.6 meV/Å
point 22
DAV:  60    -0.271081326651E+03    0.20077E-06   -0.10964E-05 11355   0.379E-02
   1 F= -.27108133E+03 E0= -.27108133E+03  d E =-.709213E-27  mag=    25.9965
  in kB     -11.60737    -8.95180   -10.62249   -18.61706    -2.04100    -0.37162
  largest force 200.0 meV/Å
point 23
DAV:  52    -0.271114640697E+03   -0.37473E-06   -0.92697E-06 16860   0.620E-02
   1 F= -.27111464E+03 E0= -.27111464E+03  d E =-.652459E-31  mag=    26.0000
  in kB     -11.91806   -10.31315   -10.78615   -10.11633    -0.06030     1.60063
  largest force 38.7 meV/Å
point 24
DAV:  23    -0.271116427325E+03   -0.11670E-05   -0.68338E-06 16005   0.560E-02
   1 F= -.27111643E+03 E0= -.27111643E+03  d E =-.255383E-28  mag=    26.0000
  in kB     -11.01133   -10.57355    -9.79409   -10.63797     0.74340     0.80268
  largest force 26.9 meV/Å
point 25
DAV:  13    -0.271116949782E+03   -0.68463E-06   -0.36548E-06 15630   0.456E-02
   1 F= -.27111695E+03 E0= -.27111695E+03  d E =-.360721E-30  mag=    26.0000
  in kB     -11.57021   -10.14282   -10.00448   -11.08559     0.42526     0.65995
  largest force 6.7 meV/Å
point 26
DAV:  15    -0.271116832222E+03   -0.93468E-06   -0.77445E-07 10875   0.138E-02
   1 F= -.27111683E+03 E0= -.27111683E+03  d E =-.113367E-30  mag=    26.0000
  in kB     -12.15972   -10.30975   -10.26539   -11.03516     0.19368     0.68648
  largest force 9.6 meV/Å
point 27
DAV:  14    -0.271117028447E+03   -0.54432E-06   -0.36060E-07 10365   0.120E-02
   1 F= -.27111703E+03 E0= -.27111703E+03  d E =-.140043E-29  mag=    26.0000
  in kB     -11.80214   -10.29490   -10.11028   -11.06093     0.36280     0.71550
  largest force 4.5 meV/Å
point 28
DAV:  41    -0.271077704857E+03   -0.10408E-05   -0.36451E-06 17235   0.163E-02
   1 F= -.27107770E+03 E0= -.27107770E+03  d E =-.708734E-41  mag=    25.9986
  in kB     -11.61876   -11.02759   -10.56966   -11.13777    -0.03414    -0.48172
  largest force 68.4 meV/Å
point 29
DAV:  83    -0.271090578796E+03   -0.34901E-06   -0.13040E-05 17700   0.841E-02
   1 F= -.27109058E+03 E0= -.27109058E+03  d E =-.358104E-42  mag=    26.0000
  in kB     -10.99247   -10.87034   -10.95805   -11.11180    -0.73412     0.93629
  largest force 42.7 meV/Å
point 30
DAV:  11    -0.271091757077E+03   -0.13722E-05   -0.30209E-06 13485   0.262E-02
   1 F= -.27109176E+03 E0= -.27109176E+03  d E =-.682856E-42  mag=    26.0000
  in kB     -10.88328   -10.43086   -10.50856   -11.43950    -0.71254     0.79556
  largest force 15.9 meV/Å
point 31
DAV:  16    -0.271091799500E+03   -0.15210E-05   -0.90938E-06 18765   0.176E-02
   1 F= -.27109180E+03 E0= -.27109180E+03  d E =-.511827E-40  mag=    26.0000
  in kB     -11.02021   -10.73109   -10.27709   -11.57107    -0.64618     0.51056
  largest force 7.7 meV/Å
point 32
DAV:  14    -0.271091979009E+03   -0.28926E-06   -0.15245E-06 12270   0.139E-02
   1 F= -.27109198E+03 E0= -.27109198E+03  d E =-.156220E-40  mag=    26.0000
  in kB     -10.96251   -10.53268   -10.28227   -11.50923    -0.66172     0.56280
  largest force 4.7 meV/Å
point 33
DAV:  14    -0.271091972598E+03   -0.22096E-06   -0.18477E-06 12000   0.974E-03
   1 F= -.27109197E+03 E0= -.27109197E+03  d E =-.116134E-38  mag=    26.0000
  in kB     -10.91308   -10.48190   -10.20274   -11.54478    -0.63704     0.58422
  largest force 5.6 meV/Å
point 34
DAV:  14    -0.271091999830E+03   -0.94553E-06   -0.12161E-06 11025   0.219E-02
   1 F= -.27109200E+03 E0= -.27109200E+03  d E =-.984049E-39  mag=    26.0000
  in kB     -10.95411   -10.55617   -10.11975   -11.56329    -0.63118     0.57281
  largest force 6.0 meV/Å
point 35
DAV:  14    -0.271092029641E+03   -0.96770E-07   -0.73101E-07 10515   0.149E-02
   1 F= -.27109203E+03 E0= -.27109203E+03  d E =-.135957E-38  mag=    26.0000
  in kB     -10.95825   -10.49920   -10.10722   -11.52714    -0.65110     0.58760
  largest force 5.7 meV/Å
point 36
DAV:  14    -0.271092032642E+03   -0.30218E-06   -0.36865E-07 10200   0.933E-03
   1 F= -.27109203E+03 E0= -.27109203E+03  d E =-.548249E-38  mag=    26.0000
  in kB     -10.94354   -10.43071   -10.19425   -11.56916    -0.63466     0.58696
  largest force 6.1 meV/Å
point 37
DAV:  14    -0.271092057821E+03   -0.40069E-06   -0.39290E-07 10200   0.116E-02
   1 F= -.27109206E+03 E0= -.27109206E+03  d E =-.113817E-37  mag=    26.0000
  in kB     -10.97453   -10.54027   -10.15783   -11.58769    -0.63913     0.57593
  largest force 3.8 meV/Å
point 38
DAV:  14    -0.271092035312E+03   -0.28994E-06   -0.70123E-07 10770   0.155E-02
   1 F= -.27109204E+03 E0= -.27109204E+03  d E =-.120099E-37  mag=    26.0000
  in kB     -10.98613   -10.48535   -10.06357   -11.53348    -0.66776     0.60109
  largest force 4.9 meV/Å
point 39
DAV:  14    -0.271092077981E+03   -0.63747E-06   -0.36046E-07 10200   0.133E-02
   1 F= -.27109208E+03 E0= -.27109208E+03  d E =-.466312E-37  mag=    26.0000
  in kB     -10.94359   -10.41429   -10.05620   -11.55828    -0.63418     0.60179
  largest force 3.9 meV/Å
point 40
DAV:  15    -0.271092082077E+03   -0.30466E-06   -0.14866E-07 10140   0.506E-03
   1 F= -.27109208E+03 E0= -.27109208E+03  d E =-.994082E-37  mag=    26.0000
  in kB     -10.91547   -10.38420   -10.02873   -11.55889    -0.63612     0.60045
  largest force 3.2 meV/Å
```

The last point's cell, positions and forces are:

```
  volume of cell :      397.48
      direct lattice vectors                 reciprocal lattice vectors
    -4.964551300 -0.037353200  0.003146600    -0.201419264  0.001572715  0.032568219
    -0.040655300 -5.238246300  0.001520100     0.001437767 -0.190914134  0.002102623
     2.472744300  0.186948900 15.283743700     0.000041325  0.000018664  0.065422081

 POSITION                                       TOTAL-FORCE (eV/Angst)
 -----------------------------------------------------------------------------------
      1.24199     -2.31515     11.88186        -0.000229      0.000657      0.001014
     -4.21315     -4.40841      2.87385        -0.000415      0.000650      0.000844
     -1.06681     -1.66614     11.01608         0.000028      0.000948      0.000340
     -1.87848     -5.00315      3.79814         0.000164     -0.000702     -0.000610
     -1.23421      0.05981      8.44112        -0.000963      0.000339      0.000257
     -2.08994     -3.61137      1.65736        -0.000526     -0.000649      0.000087
     -0.84815     -3.05039     13.16142        -0.000039     -0.000846      0.000903
     -3.62245     -4.63370      7.50501        -0.001050     -0.000023     -0.000170
     -0.89402     -3.68182      6.22302         0.000017     -0.000282     -0.000117
      1.44428     -2.14575     14.67614         0.000668     -0.000816      0.000587
     -4.38053     -4.48793      0.19204        -0.000349     -0.000383     -0.000149
      0.31483     -3.41936      9.70536         0.000110      0.001011     -0.000393
     -1.81605     -2.46294      8.45838        -0.000914      0.000433      0.000255
     -3.66241     -1.71841      0.22895         0.000821     -0.000088      0.000020
     -3.58123     -1.90294      2.86238         0.001208      0.000332      0.000751
      0.36538     -0.68492      5.03889        -0.000386     -0.000163     -0.000075
      0.54710     -4.78230     11.90522        -0.000289      0.000264     -0.000420
     -3.37527     -0.78023      9.62585        -0.000778     -0.000219     -0.000066
     -3.35827     -3.28911      4.99490         0.001005      0.000132      0.000029
     -0.79122     -0.92481      1.55972         0.000735      0.000039      0.000844
     -2.10338     -0.48733     13.37817        -0.000242     -0.000456     -0.000327
      0.78398     -1.91253      7.52775         0.000106     -0.000266     -0.000610
     -2.06905     -1.08869      6.31868         0.000160     -0.000083      0.000408
     -1.77315     -4.15291     11.03650         0.000562      0.000270     -0.000423
     -1.23111     -2.47319      3.76976         0.000959     -0.000587     -0.000464
      0.73017     -4.92908     14.63906         0.000290     -0.000887      0.000433
     -0.26704     -3.22997     11.44868         0.000114      0.000424     -0.000267
     -2.73459     -3.44225      3.40010         0.000498      0.001103     -0.000265
     -2.69289     -0.94255      7.91266        -0.000657     -0.000474      0.000716
     -0.18822     -0.79339      3.42005         0.000774      0.000733      0.000396
      2.27610     -0.58718     15.08117         0.000101      0.000077     -0.001329
     -0.22674     -3.22797     15.07694         0.000098     -0.000995     -0.003032
     -2.72494     -0.63422     11.46910        -0.001031      0.001268     -0.000398
     -0.28504     -3.55030      7.81306        -0.000551     -0.000762      0.001229
 -----------------------------------------------------------------------------------
    total drift:                                0.000727      0.004068     -0.003356
```

Strain 6 reversed is ε₆ = −1.5%.

```
point 1
DAV:  43    -0.271075014342E+03   -0.10713E-05   -0.16819E-06 14910   0.166E-02
   1 F= -.27107501E+03 E0= -.27107501E+03  d E =-.290284E-30  mag=    26.0000
  in kB      -9.63261   -11.14254   -11.09323    18.92931     2.38551     1.34315
  largest force 180.0 meV/Å
point 2
DAV:  36    -0.271090354996E+03   -0.15335E-05   -0.12401E-06 14160   0.116E-02
   1 F= -.27109035E+03 E0= -.27109035E+03  d E =-.129522E-20  mag=    26.0000
  in kB     -11.26860    -9.35887   -11.17708    10.59629     0.78659     0.03204
  largest force 31.6 meV/Å
point 3
DAV:  35    -0.271092111148E+03   -0.78101E-06   -0.19010E-06 12945   0.101E-02
   1 F= -.27109211E+03 E0= -.27109211E+03  d E =-.101300E-19  mag=    26.0000
  in kB     -10.99852    -9.42741   -10.13862    11.30331     0.28536    -0.19581
  largest force 24.0 meV/Å
point 4
DAV:  17    -0.271092967843E+03    0.41114E-06   -0.67585E-06 13545   0.211E-02
   1 F= -.27109297E+03 E0= -.27109297E+03  d E =-.104088E-20  mag=    26.0000
  in kB     -11.29791    -9.13768   -10.50236    12.03942     0.43476    -0.07535
  largest force 13.4 meV/Å
point 5
DAV:  53    -0.271093562682E+03   -0.70402E-07   -0.76802E-06 16845   0.307E-02
   1 F= -.27109356E+03 E0= -.27109356E+03  d E =-.150436E-20  mag=    26.0000
  in kB     -11.33616    -9.34059   -10.72828    11.83793     0.67042    -0.03884
  largest force 11.8 meV/Å
point 6
DAV:  68    -0.271094198217E+03   -0.43749E-06   -0.26571E-06 15075   0.252E-02
   1 F= -.27109420E+03 E0= -.27109420E+03  d E =-.128544E-24  mag=    26.0000
  in kB     -11.01854    -8.74324   -10.53401    11.70670     0.72121    -0.12360
  largest force 6.1 meV/Å
point 7
DAV:  14    -0.271094254031E+03    0.10650E-05   -0.48604E-07 10200   0.103E-02
   1 F= -.27109425E+03 E0= -.27109425E+03  d E =-.900283E-23  mag=    26.0000
  in kB     -11.27122    -9.03198   -10.62179    11.73337     0.63303    -0.06569
  largest force 6.7 meV/Å
point 8
DAV:  29    -0.271094334716E+03   -0.85284E-06   -0.25384E-06 13080   0.103E-02
   1 F= -.27109433E+03 E0= -.27109433E+03  d E =-.590446E-23  mag=    26.0000
  in kB     -11.00684    -8.74314   -10.32907    11.76285     0.68329    -0.04743
  largest force 3.1 meV/Å
point 9
DAV:  14    -0.271094357604E+03    0.83230E-06   -0.40050E-07 10200   0.180E-02
   1 F= -.27109436E+03 E0= -.27109436E+03  d E =-.530914E-23  mag=    26.0000
  in kB     -11.27224    -9.04296   -10.59473    11.72150     0.70518    -0.02772
  largest force 3.6 meV/Å
point 10
DAV:  14    -0.271094368236E+03   -0.62034E-06   -0.39046E-06 14970   0.858E-03
   1 F= -.27109437E+03 E0= -.27109437E+03  d E =-.429380E-23  mag=    26.0000
  in kB     -11.29058    -9.04549   -10.60037    11.72614     0.71039    -0.01823
  largest force 3.9 meV/Å
```

The last point's cell, positions and forces are:

```
  volume of cell :      397.48
      direct lattice vectors                 reciprocal lattice vectors
    -4.964549500  0.037115000  0.003146600    -0.201418333 -0.001448569  0.032568219
     0.037918300 -5.238225700  0.001520100    -0.001425942 -0.190914048  0.002102623
     2.470218100  0.149876700 15.283743700     0.000041610  0.000019286  0.065422081

 POSITION                                       TOTAL-FORCE (eV/Angst)
 -----------------------------------------------------------------------------------
      1.27137     -2.34272     11.90792         0.001156     -0.000406     -0.002092
     -4.15031     -4.33044      2.85700        -0.000031     -0.000265      0.000129
     -1.04887     -1.67586     11.04120        -0.000215     -0.003007     -0.001113
     -1.80008     -4.93648      3.76313         0.000015      0.000710      0.000260
     -1.22200      0.05383      8.47625        -0.000177     -0.000827     -0.000087
     -2.02549     -3.50829      1.65769        -0.000083      0.000167      0.000688
     -0.82069     -3.08627     13.16145         0.000924      0.000484     -0.001220
     -3.54764     -4.61377      7.55065        -0.000256     -0.001010     -0.000748
     -0.83096     -3.71358      6.22376        -0.000518     -0.000483     -0.000395
      1.46119     -2.15885     14.64995        -0.000373     -0.000122      0.000684
     -4.31290     -4.39467      0.21448         0.000907      0.001480      0.000190
      0.35991     -3.40967      9.70459        -0.000335     -0.000589      0.000347
     -1.77793     -2.45877      8.41669        -0.000308     -0.000314     -0.000288
     -3.65306     -1.64223      0.20736        -0.000401      0.000493      0.000419
     -3.53207     -1.83462      2.88435        -0.000238     -0.000232      0.000238
      0.39132     -0.64952      5.03631         0.000210     -0.000234     -0.000253
      0.59561     -4.79799     11.87697         0.000543      0.002426      0.000918
     -3.35946     -0.82051      9.62880         0.000411     -0.001033     -0.002726
     -3.29652     -3.24564      4.99903        -0.000397      0.000166     -0.000494
     -0.77272     -0.92181      1.56060         0.000032      0.000427      0.000151
     -2.11219     -0.40790     13.37610        -0.000297      0.000859      0.002178
      0.81276     -1.95278      7.48636        -0.001155     -0.001255     -0.000203
     -2.04475     -1.03120      6.31514        -0.000409     -0.000582     -0.000109
     -1.73468     -4.14435     11.01063        -0.000034      0.000201      0.001341
     -1.16692     -2.42446      3.80587         0.000174      0.000390      0.000225
      0.80706     -4.92901     14.66211         0.000044      0.000293      0.000121
     -0.23207     -3.24036     11.44884        -0.000825     -0.000334      0.000392
     -2.67283     -3.37453      3.40170         0.000365     -0.000288     -0.000619
     -2.67223     -0.93063      7.91133        -0.000815      0.002176      0.003072
     -0.16704     -0.76817      3.42016        -0.000418      0.000563     -0.000162
      2.27908     -0.60434     15.08105         0.000453     -0.000348     -0.001309
     -0.18453     -3.21060     15.07682         0.000100      0.000210      0.000795
     -2.72974     -0.60389     11.46864         0.001241     -0.001421      0.001346
     -0.22478     -3.57908      7.81440         0.000710      0.001707     -0.001677
 -----------------------------------------------------------------------------------
    total drift:                               -0.012308      0.006319      0.005732
```

### From the stresses to their changes

With a finite basis, VASP's normal stresses carry an offset, which its energies don't, and which falls as one over the volume. It can be read from any strain that changes the volume, provided that both its cells settled and stayed in the same state. Between the two signs, Simpson's rule gives the work per volume as (σ₊ + 4σ₀ + σ₋)·ε/3, and the excess of that over the rise in energy per volume, divided by the change in relative volume, is the offset.

| strain | work (MPa) | rise in energy (MPa) | change in relative volume | offset (GPa) |
| --- | --- | --- | --- | --- |
| 1 | 21.14 | -2.04 | 0.020 | 1.159 |

That offset, 1.159 GPa, times the unstrained volume over the cell's own, is taken off every normal stress from here on. That leaves the unstrained cell with a stress of -0.092 -0.096 -0.093 0.009 -0.003 -0.007 GPa.

Strain 1. Less the offset, the relaxed stress is 0.530 0.294 -0.091 0.018 -0.018 -0.013 GPa, and the opposite strain's -0.774 -0.535 -0.094 -0.003 0.024 0.004. Half their difference is 0.652 0.414 0.001 0.010 -0.021 -0.009 GPa. From the first points, with the atoms clamped, it is 2.148 1.354 0.639 0.031 0.150 0.079 GPa. The atoms relaxed away from where the strain put them. Taking half the difference between the two signs, the root mean square and the largest shift of each element are, in mÅ: F 23.2 and 37.6; Mn 8.8 and 14.5; Co 8.6 and 13.1.

Strain 2. Less the offset, the relaxed stress is 0.297 0.891 -0.018 0.051 -0.037 0.020 GPa, and the opposite strain's -0.473 -1.203 -0.191 -0.137 0.016 -0.108. Half their difference is 0.385 1.047 0.086 0.094 -0.027 0.064 GPa. From the first points, with the atoms clamped, it is 1.318 2.365 0.412 -0.044 0.130 -0.054 GPa. The atoms relaxed away from where the strain put them. Taking half the difference between the two signs, the root mean square and the largest shift of each element are, in mÅ: F 19.4 and 36.2; Mn 7.6 and 10.0; Co 5.7 and 9.3.

Strain 3. Less the offset, the relaxed stress is -0.008 -0.062 0.636 -0.118 0.029 -0.063 GPa, and the opposite strain's -0.105 -0.201 -1.063 0.039 -0.067 -0.010. Half their difference is 0.049 0.069 0.849 -0.078 0.048 -0.027 GPa. From the first points, with the atoms clamped, it is 0.613 0.372 3.472 0.105 -0.114 0.003 GPa. The atoms relaxed away from where the strain put them. Taking half the difference between the two signs, the root mean square and the largest shift of each element are, in mÅ: F 25.3 and 42.0; Mn 23.2 and 29.1; Co 18.7 and 28.9.

Strain 4. Less the offset, the relaxed stress is -0.083 -0.027 -0.167 0.282 -0.006 -0.048 GPa, and the opposite strain's -0.107 -0.159 -0.076 -0.274 0.000 0.034. Half their difference is 0.012 0.066 -0.046 0.278 -0.003 -0.041 GPa. From the first points, with the atoms clamped, it is 0.012 -0.124 0.126 0.661 -0.001 0.189 GPa. The atoms relaxed away from where the strain put them. Taking half the difference between the two signs, the root mean square and the largest shift of each element are, in mÅ: F 14.2 and 29.6; Mn 8.6 and 13.9; Co 9.8 and 14.8.

Strain 5. Less the offset, the relaxed stress is -0.120 -0.161 -0.008 0.013 0.343 -0.029 GPa, and the opposite strain's -0.066 -0.050 -0.180 0.006 -0.342 0.021. Half their difference is -0.027 -0.055 0.086 0.004 0.343 -0.025 GPa. From the first points, with the atoms clamped, it is 0.150 0.114 -0.178 -0.023 0.931 0.063 GPa. The atoms relaxed away from where the strain put them. Taking half the difference between the two signs, the root mean square and the largest shift of each element are, in mÅ: F 10.1 and 17.4; Mn 5.1 and 6.5; Co 3.6 and 5.4.

Strain 6. Less the offset, the relaxed stress is -0.068 -0.121 -0.156 0.064 -0.060 1.156 GPa, and the opposite strain's -0.030 -0.255 -0.099 -0.071 0.002 -1.173. Half their difference is -0.019 0.067 -0.029 0.067 -0.031 1.164 GPa. From the first points, with the atoms clamped, it is 0.092 -0.121 -0.027 0.221 0.087 1.878 GPa. The atoms relaxed away from where the strain put them. Taking half the difference between the two signs, the root mean square and the largest shift of each element are, in mÅ: F 22.1 and 45.4; Mn 12.2 and 14.6; Co 11.7 and 16.6.

### Checks

The energies give a second estimate of each strain's stiffness, ε·Cε/|ε|², which owes nothing to the stresses. It can be much noisier, since the number of plane waves changes in steps with the cell, and so is only a check against gross errors. The sag is the work done on a cell, by the trapezoid rule, less its rise in energy, as a mean over the two signs. It is near zero if the response is linear, and large if the atoms or electrons fell into another state.

| strain | stiffness from the stresses (GPa) | from the energies (GPa) | mean sag (meV/atom) | largest shift of an atom (mÅ) | largest stress that the fit misses (GPa) |
| --- | --- | --- | --- | --- | --- |
| 1 | 65.2 | 76.0 | -0.039 | 42.9 | 0.024 |
| 2 | 104.7 | 18.5 | 0.315 | 45.0 | 0.035 |
| 3 | 84.9 | -1.7 | 0.316 | 46.5 | 0.033 |
| 4 | 18.5 | 19.8 | -0.011 | 34.8 | 0.054 |
| 5 | 22.9 | 25.2 | -0.019 | 18.6 | 0.005 |
| 6 | 77.6 | 3.7 | 0.607 | 56.0 | 0.054 |

To test the k-mesh, strain 1's relaxed cells were calculated again on a 6×5×2 mesh, without relaxing further. Less the offset, the stress came out, in GPa, as:

```
strain 1          0.4892 0.3875 0.0704 -0.0468 0.0270 0.1733
strain 1 reversed -0.5537 -0.7131 -0.1577 -0.0259 -0.0945 0.0371
```

Divided by the strain's smallest component, 1%, the change in half their difference moves a constant by at most 13.58 GPa.

To test the strain's size, strain 6 was repeated at half of it.

For ε₆ = 0.75%, the points were:

```
point 1
DAV: 114    -0.271122467737E+03    0.38076E-05   -0.44339E-05 18030   0.706E-02
   1 F= -.27112247E+03 E0= -.27112247E+03  d E =-.272515E-36  mag=    25.9996
  in kB     -10.33724    -8.07421   -10.24668    -9.25648    -0.94324     0.58918
  largest force 134.1 meV/Å
point 2
DAV:  74    -0.271085073259E+03   -0.81560E-06   -0.87701E-07 10770   0.193E-02
   1 F= -.27108507E+03 E0= -.27108507E+03  d E =-.186555E-28  mag=    26.0000
  in kB     -10.72790    -9.53441   -10.46408    -9.31165    -1.03712    -0.43108
  largest force 83.7 meV/Å
point 3
DAV:  13    -0.271088311793E+03   -0.12788E-05   -0.23464E-06 13095   0.240E-02
   1 F= -.27108831E+03 E0= -.27108831E+03  d E =-.158796E-23  mag=    26.0000
  in kB     -10.76647   -10.76510   -10.78954    -5.07635    -0.06878     0.26405
  largest force 9.7 meV/Å
point 4
DAV:  13    -0.271088053518E+03   -0.13687E-05   -0.83687E-07 11550   0.148E-02
   1 F= -.27108805E+03 E0= -.27108805E+03  d E =-.109359E-21  mag=    26.0000
  in kB     -10.63179   -10.88018   -10.68259    -4.71676     0.04438     0.24919
  largest force 9.4 meV/Å
point 5
DAV:   8    -0.271088464309E+03    0.16450E-05   -0.10237E-05 25875   0.456E-02
   1 F= -.27108846E+03 E0= -.27108846E+03  d E =-.166492E-21  mag=    26.0000
  in kB     -10.73715   -10.92424   -10.71182    -4.99488     0.03690     0.20417
  largest force 6.9 meV/Å
point 6
DAV:  14    -0.271088481144E+03    0.11513E-05   -0.63884E-07 10665   0.946E-03
   1 F= -.27108848E+03 E0= -.27108848E+03  d E =-.810233E-21  mag=    26.0000
  in kB     -10.42114   -10.93472   -10.40291    -4.99908     0.21035     0.11916
  largest force 17.4 meV/Å
point 7
DAV:  20    -0.271088568460E+03    0.14129E-05   -0.56330E-07 10575   0.104E-02
   1 F= -.27108857E+03 E0= -.27108857E+03  d E =-.153311E-20  mag=    26.0000
  in kB     -10.58784   -10.90829   -10.61205    -5.06437     0.10987     0.15752
  largest force 10.2 meV/Å
point 8
DAV:  14    -0.271088600004E+03    0.37516E-06   -0.63524E-07 11055   0.818E-03
   1 F= -.27108860E+03 E0= -.27108860E+03  d E =-.313258E-20  mag=    26.0000
  in kB     -10.57248   -10.87974   -10.59172    -5.17458     0.09531     0.16243
  largest force 10.6 meV/Å
point 9
DAV:  25    -0.271088636534E+03    0.11046E-06   -0.84053E-07 10470   0.889E-03
   1 F= -.27108864E+03 E0= -.27108864E+03  d E =-.288580E-20  mag=    26.0000
  in kB     -10.50838   -10.87252   -10.49748    -5.33927     0.15472     0.11883
  largest force 14.6 meV/Å
point 10
DAV:  14    -0.271088697070E+03    0.42980E-06   -0.43040E-07 10200   0.978E-03
   1 F= -.27108870E+03 E0= -.27108870E+03  d E =-.446755E-20  mag=    26.0000
  in kB     -10.39465   -10.74796   -10.42493    -5.30980     0.13394     0.11776
  largest force 9.2 meV/Å
point 11
DAV:  14    -0.271088693296E+03    0.90660E-06   -0.16019E-06 12060   0.136E-02
   1 F= -.27108869E+03 E0= -.27108869E+03  d E =-.303309E-20  mag=    26.0000
  in kB     -10.48193   -10.82171   -10.53340    -5.38226     0.13872     0.13092
  largest force 13.3 meV/Å
point 12
DAV:  19    -0.271088673712E+03   -0.42337E-06   -0.10895E-06 11775   0.835E-03
   1 F= -.27108867E+03 E0= -.27108867E+03  d E =-.631581E-20  mag=    26.0000
  in kB     -10.55299   -10.78245   -10.51704    -5.47934     0.09849     0.15160
  largest force 7.5 meV/Å
point 13
DAV:  42    -0.271088558466E+03    0.75231E-06   -0.32669E-07 10200   0.107E-02
   1 F= -.27108856E+03 E0= -.27108856E+03  d E =-.259090E-20  mag=    26.0000
  in kB     -10.53473   -10.85169   -10.55745    -5.46348     0.13750     0.10644
  largest force 9.2 meV/Å
point 14
DAV:  16    -0.271088613753E+03    0.68280E-06   -0.40295E-07 10440   0.121E-02
   1 F= -.27108861E+03 E0= -.27108861E+03  d E =-.487258E-20  mag=    26.0000
  in kB     -10.58596   -10.85789   -10.60172    -5.44632     0.11368     0.14328
  largest force 4.6 meV/Å
point 15
DAV:  19    -0.271088604496E+03   -0.14124E-06   -0.68568E-07 11100   0.534E-03
   1 F= -.27108860E+03 E0= -.27108860E+03  d E =-.242469E-20  mag=    26.0000
  in kB     -10.55815   -10.87129   -10.64890    -5.48673     0.13358     0.11327
  largest force 8.3 meV/Å
point 16
DAV:  21    -0.271088641877E+03   -0.97911E-06   -0.25411E-07 10395   0.640E-03
   1 F= -.27108864E+03 E0= -.27108864E+03  d E =-.393355E-20  mag=    26.0000
  in kB     -10.58821   -10.88972   -10.65931    -5.48369     0.11952     0.12794
  largest force 3.8 meV/Å
point 17
DAV:  16    -0.271088680925E+03   -0.14553E-05   -0.25552E-07 10035   0.110E-02
   1 F= -.27108868E+03 E0= -.27108868E+03  d E =-.414083E-20  mag=    26.0000
  in kB     -10.56185   -10.87041   -10.63776    -5.48750     0.12280     0.12781
  largest force 2.5 meV/Å
```

For ε₆ = −0.75%, the points were:

```
point 1
DAV:  91    -0.271095411062E+03   -0.10265E-05   -0.21745E-06 12465   0.291E-02
   1 F= -.27109541E+03 E0= -.27109541E+03  d E =-.110765E-19  mag=    25.9997
  in kB     -10.32579   -11.28082   -10.95314     9.54795     1.27154     0.63455
  largest force 97.0 meV/Å
point 2
DAV:  58    -0.271108429224E+03    0.13103E-05   -0.37461E-06 15150   0.286E-02
   1 F= -.27110843E+03 E0= -.27110843E+03  d E =-.131029E-18  mag=    26.0000
  in kB     -11.00968    -9.86952   -10.89099     5.50046     0.73281     0.29650
  largest force 31.7 meV/Å
point 3
DAV:  11    -0.271109329259E+03   -0.65970E-06   -0.23119E-06 12525   0.259E-02
   1 F= -.27110933E+03 E0= -.27110933E+03  d E =-.133255E-17  mag=    26.0000
  in kB     -11.26586    -9.91651   -10.52568     5.96164     0.44752     0.06250
  largest force 18.4 meV/Å
point 4
DAV:   9    -0.271109303985E+03    0.84435E-06   -0.12135E-05 19050   0.424E-02
   1 F= -.27110930E+03 E0= -.27110930E+03  d E =-.137099E-17  mag=    26.0000
  in kB     -11.40035    -9.89720   -10.60971     6.28787     0.58462     0.07499
  largest force 15.8 meV/Å
point 5
DAV:  14    -0.271109415064E+03   -0.17956E-06   -0.47410E-07 10425   0.126E-02
   1 F= -.27110942E+03 E0= -.27110942E+03  d E =-.256277E-17  mag=    26.0000
  in kB     -11.25277    -9.87319   -10.63448     6.24275     0.66578     0.05983
  largest force 6.2 meV/Å
point 6
DAV:  14    -0.271109423532E+03    0.23166E-06   -0.56457E-07 10260   0.142E-02
   1 F= -.27110942E+03 E0= -.27110942E+03  d E =-.115759E-17  mag=    26.0000
  in kB     -11.30771    -9.93724   -10.60418     6.21646     0.56404     0.06705
  largest force 6.4 meV/Å
point 7
DAV:  14    -0.271109440947E+03   -0.23771E-06   -0.41255E-07 10200   0.119E-02
   1 F= -.27110944E+03 E0= -.27110944E+03  d E =-.384582E-17  mag=    26.0000
  in kB     -11.33360    -9.88888   -10.54682     6.26770     0.59109     0.07806
  largest force 5.4 meV/Å
point 8
DAV:  14    -0.271109422676E+03    0.16341E-06   -0.42625E-07 10200   0.112E-02
   1 F= -.27110942E+03 E0= -.27110942E+03  d E =-.198164E-17  mag=    26.0000
  in kB     -11.30387    -9.84715   -10.56109     6.23642     0.62660     0.05789
  largest force 6.7 meV/Å
point 9
DAV:  14    -0.271109431728E+03   -0.15600E-06   -0.36682E-07 10200   0.114E-02
   1 F= -.27110943E+03 E0= -.27110943E+03  d E =-.214526E-17  mag=    26.0000
  in kB     -11.32610    -9.96800   -10.59191     6.23041     0.61154     0.06137
  largest force 5.8 meV/Å
point 10
DAV:  14    -0.271109436239E+03   -0.64967E-07   -0.42472E-07 10200   0.103E-02
   1 F= -.27110944E+03 E0= -.27110944E+03  d E =-.299693E-17  mag=    26.0000
  in kB     -11.36562    -9.89132   -10.60387     6.28598     0.56975     0.07578
  largest force 6.2 meV/Å
point 11
DAV:  14    -0.271109435906E+03   -0.18761E-06   -0.47374E-07 10200   0.117E-02
   1 F= -.27110944E+03 E0= -.27110944E+03  d E =-.347100E-17  mag=    26.0000
  in kB     -11.29088    -9.90667   -10.51614     6.24568     0.62493     0.05821
  largest force 5.9 meV/Å
point 12
DAV:  58    -0.271104821011E+03   -0.39779E-05   -0.47500E-05 17115   0.352E-02
   1 F= -.27110482E+03 E0= -.27110482E+03  d E =-.190116E-24  mag=    25.9997
  in kB     -12.22368   -10.58122   -11.94129     5.54917     0.30517    -0.31068
  largest force 26.3 meV/Å
point 13
DAV:  97    -0.271109113321E+03    0.90003E-06   -0.22385E-06 11820   0.227E-02
   1 F= -.27110911E+03 E0= -.27110911E+03  d E =-.716108E-18  mag=    26.0000
  in kB     -11.19577   -10.00112   -10.48356     6.10594     0.45191     0.32683
  largest force 30.5 meV/Å
point 14
DAV:  55    -0.271104161538E+03   -0.28494E-05   -0.61902E-05 20040   0.884E-02
   1 F= -.27110416E+03 E0= -.27110416E+03  d E =-.321891E-19  mag=    26.0069
  in kB     -11.61550    -9.76167   -11.20973     5.11207     0.11580    -0.03929
  largest force 7.4 meV/Å
point 15
DAV: 123    -0.271109874974E+03   -0.43976E-05   -0.56633E-06 11550   0.259E-02
   1 F= -.27110987E+03 E0= -.27110987E+03  d E =-.869918E-19  mag=    25.9990
  in kB     -14.04635   -13.91304   -13.30009     5.36787    -0.01422     0.44685
  largest force 23.3 meV/Å
point 16
DAV:  56    -0.271099370521E+03    0.10745E-06   -0.59139E-06 12165   0.334E-02
   1 F= -.27109937E+03 E0= -.27109937E+03  d E =-.251176E-19  mag=    26.0002
  in kB     -15.92798   -15.56495   -15.48063     6.68144     0.18447    -0.35532
  largest force 31.7 meV/Å
point 17
DAV:  85    -0.271109123745E+03    0.12102E-05   -0.13073E-05 18165   0.343E-02
   1 F= -.27110912E+03 E0= -.27110912E+03  d E =-.408440E-17  mag=    26.0000
  in kB     -11.68825   -10.38036   -11.12469     6.15700     0.48169     0.23094
  largest force 24.9 meV/Å
point 18
DAV:   8    -0.271109289177E+03   -0.27533E-06   -0.13081E-06 12270   0.218E-02
   1 F= -.27110929E+03 E0= -.27110929E+03  d E =-.450238E-17  mag=    26.0000
  in kB     -11.58819   -10.23563   -10.75947     6.20297     0.54102     0.17288
  largest force 15.4 meV/Å
point 19
DAV:  14    -0.271109330423E+03   -0.37214E-06   -0.31768E-07 10440   0.882E-03
   1 F= -.27110933E+03 E0= -.27110933E+03  d E =-.407727E-17  mag=    26.0000
  in kB     -11.55864   -10.21989   -10.67619     6.24116     0.55146     0.15389
  largest force 12.1 meV/Å
point 20
DAV:  14    -0.271109360728E+03   -0.50823E-06   -0.33516E-07 10200   0.941E-03
   1 F= -.27110936E+03 E0= -.27110936E+03  d E =-.473197E-17  mag=    26.0000
  in kB     -11.50994   -10.15718   -10.58332     6.25832     0.56741     0.12823
  largest force 10.5 meV/Å
point 21
DAV:  14    -0.271109371733E+03    0.16092E-05   -0.31399E-07 10200   0.134E-02
   1 F= -.27110937E+03 E0= -.27110937E+03  d E =-.408868E-17  mag=    26.0000
  in kB     -11.54808   -10.19456   -10.62106     6.25454     0.56561     0.13297
  largest force 11.3 meV/Å
point 22
DAV:  14    -0.271109370124E+03    0.76494E-06   -0.28873E-07 10560   0.106E-02
   1 F= -.27110937E+03 E0= -.27110937E+03  d E =-.461695E-17  mag=    26.0000
  in kB     -11.48771   -10.13000   -10.54965     6.24704     0.56061     0.13878
  largest force 9.8 meV/Å
point 23
DAV:  14    -0.271109383448E+03   -0.12398E-05   -0.86171E-07 11640   0.113E-02
   1 F= -.27110938E+03 E0= -.27110938E+03  d E =-.421177E-17  mag=    26.0000
  in kB     -11.47567   -10.12370   -10.53352     6.25234     0.55951     0.13550
  largest force 8.1 meV/Å
point 24
DAV:  14    -0.271109392441E+03   -0.30443E-07   -0.14540E-06 11910   0.830E-03
   1 F= -.27110939E+03 E0= -.27110939E+03  d E =-.397528E-17  mag=    26.0000
  in kB     -11.45401   -10.11750   -10.49283     6.26271     0.56588     0.13882
  largest force 7.8 meV/Å
point 25
DAV:  14    -0.271109401390E+03    0.56637E-06   -0.30516E-07 10200   0.854E-03
   1 F= -.27110940E+03 E0= -.27110940E+03  d E =-.415879E-17  mag=    26.0000
  in kB     -11.45339   -10.10531   -10.49660     6.27537     0.56016     0.11752
  largest force 9.1 meV/Å
point 26
DAV:  15    -0.271109411404E+03   -0.47100E-06   -0.29860E-07 10230   0.649E-03
   1 F= -.27110941E+03 E0= -.27110941E+03  d E =-.365578E-17  mag=    26.0000
  in kB     -11.42940   -10.08071   -10.48624     6.27927     0.57091     0.12301
  largest force 7.1 meV/Å
point 27
DAV:  14    -0.271109423637E+03   -0.15297E-05   -0.36932E-07 10275   0.118E-02
   1 F= -.27110942E+03 E0= -.27110942E+03  d E =-.440450E-17  mag=    26.0000
  in kB     -11.42032   -10.07880   -10.48268     6.25966     0.56124     0.13809
  largest force 8.8 meV/Å
point 28
DAV:  18    -0.271109444884E+03   -0.68414E-06   -0.26560E-07 10200   0.884E-03
   1 F= -.27110944E+03 E0= -.27110944E+03  d E =-.546671E-17  mag=    26.0000
  in kB     -11.27510    -9.91914   -10.28723     6.26939     0.56405     0.12563
  largest force 7.6 meV/Å
point 29
DAV:  19    -0.271109449061E+03   -0.15817E-06   -0.19749E-07 10125   0.437E-03
   1 F= -.27110945E+03 E0= -.27110945E+03  d E =-.527843E-17  mag=    26.0000
  in kB     -11.41621   -10.06826   -10.38821     6.26336     0.55615     0.13792
  largest force 7.3 meV/Å
point 30
DAV:  18    -0.271109462193E+03   -0.10878E-06   -0.32378E-07  9990   0.456E-03
   1 F= -.27110946E+03 E0= -.27110946E+03  d E =-.490158E-17  mag=    26.0000
  in kB     -11.40876   -10.08191   -10.41321     6.26242     0.55144     0.13678
  largest force 8.2 meV/Å
point 31
DAV:  18    -0.271109502915E+03    0.92016E-06   -0.47179E-07 10230   0.134E-02
   1 F= -.27110950E+03 E0= -.27110950E+03  d E =-.423016E-17  mag=    26.0000
  in kB     -11.33567   -10.00868   -10.35920     6.27150     0.55031     0.12356
  largest force 7.2 meV/Å
point 32
DAV:  15    -0.271109507627E+03    0.64357E-06   -0.14482E-06 13185   0.220E-02
   1 F= -.27110951E+03 E0= -.27110951E+03  d E =-.403060E-17  mag=    26.0000
  in kB     -11.37200   -10.05504   -10.42911     6.26330     0.54796     0.14414
  largest force 12.2 meV/Å
point 33
DAV:  43    -0.271109182828E+03   -0.10483E-06   -0.45691E-07 10665   0.890E-03
   1 F= -.27110918E+03 E0= -.27110918E+03  d E =-.242041E-17  mag=    26.0000
  in kB     -11.20646   -10.00821   -10.45132     6.11157     0.46954     0.32421
  largest force 31.1 meV/Å
point 34
DAV:  14    -0.271109187525E+03    0.13255E-05   -0.10813E-07  9915   0.887E-03
   1 F= -.27110919E+03 E0= -.27110919E+03  d E =-.291722E-17  mag=    26.0000
  in kB     -11.22630   -10.04116   -10.50022     6.10345     0.43317     0.33108
  largest force 30.7 meV/Å
point 35
DAV:  79    -0.271103650226E+03    0.97395E-05   -0.40719E-05 17835   0.560E-02
   1 F= -.27110365E+03 E0= -.27110365E+03  d E =-.194785E-19  mag=    26.0021
  in kB     -10.17242    -8.73927   -10.01817     5.14083     0.20406    -0.15144
  largest force 11.8 meV/Å
point 36
DAV:  60    -0.271104959496E+03   -0.80881E-05   -0.99502E-06 11205   0.541E-02
   1 F= -.27110496E+03 E0= -.27110496E+03  d E =-.338267E-28  mag=    26.0000
  in kB     -12.06075   -10.66964   -12.53137     5.10714     0.16595    -0.05965
  largest force 18.0 meV/Å
point 37
DAV:  86    -0.271107719686E+03   -0.52641E-05   -0.27360E-05 16005   0.117E-01
   1 F= -.27110772E+03 E0= -.27110772E+03  d E =-.703456E-26  mag=    26.0010
  in kB     -12.59123   -11.96125   -12.72306     5.86601     0.07909     0.09776
  largest force 13.9 meV/Å
point 38
DAV:  75    -0.271109093536E+03    0.67085E-06   -0.25654E-06 13335   0.266E-02
   1 F= -.27110909E+03 E0= -.27110909E+03  d E =-.415055E-21  mag=    26.0000
  in kB     -11.44286   -10.10697   -10.66581     6.12165     0.51665     0.26032
  largest force 30.2 meV/Å
point 39
DAV:  73    -0.271109082040E+03    0.30101E-07   -0.19473E-06 13860   0.268E-02
   1 F= -.27110908E+03 E0= -.27110908E+03  d E =-.138522E-19  mag=    26.0000
  in kB     -11.53222   -10.16684   -10.76223     6.10068     0.50264     0.24024
  largest force 28.7 meV/Å
point 40
DAV:  14    -0.271109308918E+03   -0.98647E-06   -0.20012E-06 12645   0.264E-02
   1 F= -.27110931E+03 E0= -.27110931E+03  d E =-.692914E-18  mag=    26.0000
  in kB     -11.26076    -9.93703   -10.64987     6.16728     0.64136     0.03234
  largest force 14.9 meV/Å
point 41
DAV:  14    -0.271109313419E+03   -0.32365E-06   -0.22708E-06 13485   0.109E-02
   1 F= -.27110931E+03 E0= -.27110931E+03  d E =-.626573E-18  mag=    26.0000
  in kB     -11.25943    -9.75879   -10.75471     6.24102     0.62597    -0.01193
  largest force 10.0 meV/Å
point 42
DAV:  14    -0.271109375282E+03   -0.14817E-06   -0.24592E-06 12675   0.219E-02
   1 F= -.27110938E+03 E0= -.27110938E+03  d E =-.971266E-18  mag=    26.0000
  in kB     -11.28092    -9.85069   -10.65349     6.23922     0.63414     0.02852
  largest force 9.3 meV/Å
point 43
DAV:  14    -0.271109354648E+03   -0.54628E-07   -0.87495E-07 11070   0.140E-02
   1 F= -.27110935E+03 E0= -.27110935E+03  d E =-.179176E-17  mag=    26.0000
  in kB     -11.34508    -9.91759   -10.65461     6.20708     0.58912     0.07652
  largest force 13.0 meV/Å
point 44
DAV:  14    -0.271109371274E+03   -0.15595E-06   -0.94320E-07 11985   0.991E-03
   1 F= -.27110937E+03 E0= -.27110937E+03  d E =-.126771E-17  mag=    26.0000
  in kB     -11.33186    -9.84076   -10.56441     6.24467     0.59533     0.06808
  largest force 6.0 meV/Å
point 45
DAV:  14    -0.271109376460E+03    0.37803E-06   -0.10171E-06 10590   0.258E-02
   1 F= -.27110938E+03 E0= -.27110938E+03  d E =-.158400E-17  mag=    26.0000
  in kB     -11.27406    -9.83696   -10.57172     6.23370     0.65352     0.02512
  largest force 6.4 meV/Å
point 46
DAV:  14    -0.271109385443E+03    0.86657E-08   -0.42172E-07 10200   0.197E-02
   1 F= -.27110939E+03 E0= -.27110939E+03  d E =-.158974E-17  mag=    26.0000
  in kB     -11.36354    -9.86047   -10.62031     6.26681     0.61666     0.06591
  largest force 5.2 meV/Å
point 47
DAV:  14    -0.271109386479E+03   -0.36729E-07   -0.12992E-06 12840   0.208E-02
   1 F= -.27110939E+03 E0= -.27110939E+03  d E =-.152438E-17  mag=    26.0000
  in kB     -11.41390    -9.90006   -10.67088     6.26255     0.61385     0.06280
  largest force 3.6 meV/Å
```

Less the offset, the relaxed stress is -0.103 -0.072 -0.095 -0.012 -0.013 0.549 GPa, and the opposite strain's -0.018 -0.169 -0.092 -0.061 -0.006 -0.626. Half their difference is -0.043 0.049 -0.002 0.025 -0.003 0.588 GPa. Doubled, that is -0.085 0.097 -0.003 0.049 -0.007 1.175 GPa, against the whole strain's -0.019 0.067 -0.029 0.067 -0.031 1.164. The difference has a part of 0.0037 GPa that is common to the three normal stresses, and at most 0.0628 GPa besides. The first is read as noise in the pressure, which any strain would have, and over a normal strain of 1% it is 0.37 GPa in a constant. The second holds noise as well as any curvature, and over the whole strain's smallest component, 1.5%, it is 4.18 GPa.

### The tensor

A least-squares fit of a tensor with the crystal's symmetry to all these stresses has 15 to spare. It leaves at most 5.40 GPa unexplained in a constant, and a standard deviation of 2.23 GPa. With the atoms relaxed it is, in GPa:

```
    65.2     40.0      2.5      0.9     -1.9     -1.1
    40.0    104.7      7.8      6.0     -3.4      5.1
     2.5      7.8     84.9     -4.5      5.5     -2.1
     0.9      6.0     -4.5     18.5      0.0      0.9
    -1.9     -3.4      5.5      0.0     22.9     -1.9
    -1.1      5.1     -2.1      0.9     -1.9     77.6
```

With the atoms clamped it is:

```
   214.8    133.6     62.6      1.5     11.5      6.7
   133.6    236.5     39.2     -7.1      9.3     -7.2
    62.6     39.2    347.2      9.0    -11.7     -1.1
     1.5     -7.1      9.0     44.1     -0.8     13.7
    11.5      9.3    -11.7     -0.8     62.1      5.0
     6.7     -7.2     -1.1     13.7      5.0    125.2
```

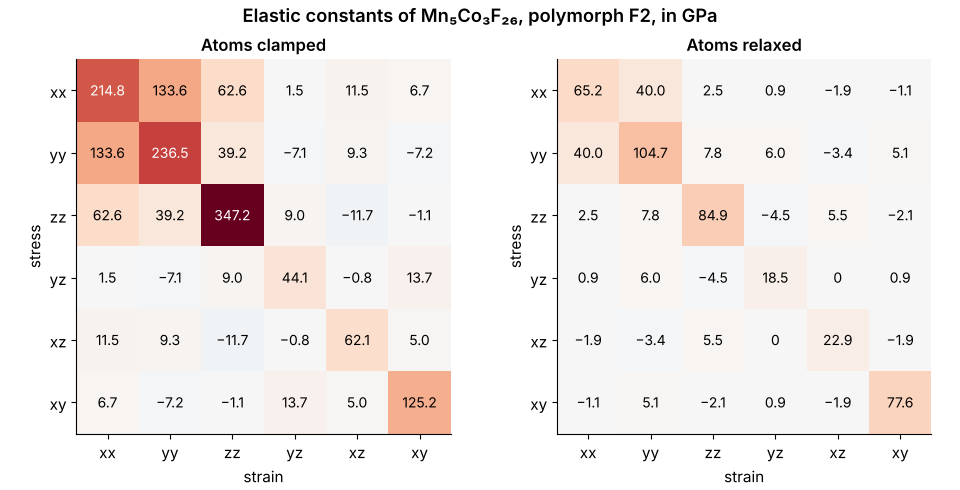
The elastic constants of polymorph F2 in GPa, with the atoms carried along by the strain (left) and after they relax (right). The atoms' own relaxation lowers the six diagonal constants by 38 to 76%.

The error bar of a constant is taken as the root of the summed squares of the fit's scatter, the change with the mesh and the change with the size of the strain, which is √(2.23² + 13.58² + 4.18²) = 14.39 GPa. A constant with an index of 1, 2 or 3 also has the noise in the pressure, which makes √(14.39² + 0.37²) = 14.39 GPa. It covers those alone, as far as the runs here test them. It leaves out the cutoff, the Fourier grids, the limit on forces, the stress left in the unstrained cell, the functional's error and the effect of temperature.

A crystal is mechanically stable if every strain costs energy, which needs all six eigenvalues to be positive in Kelvin's form, where each shear's row and column is multiplied by √2. They are 33.2, 41.9, 44.1, 86.2, 130.6 and 156.8 GPa. Its mechanical stability is undecided. The tensor's least eigenvalue is 33.2 GPa, for a strain in the proportions ε₁ = 0.29, ε₂ = −0.27, ε₃ = 0.13, ε₄ = 1, ε₅ = −0.17, and 249 of 1,000 tensors drawn at random, with the error bars as standard deviations, are stable, where 84% would count as stable. No moduli are given. This tests uniform strains only. The atoms relax within each strained cell's own size and symmetry, so an unstable vibration need not show.

A strain moves atoms by up to 0.06 Å, and one pair of cells lies 0.61 meV per atom below what a linear response would give, so the softer constants may depend on the strain's size.

The constants are rough, since the different strains disagree by up to 5.4 GPa.

In 3 of the 15 cells the relaxation stopped above the limit on forces, at up to 14 meV/Å.

For 3 of the 6 strains the energies don't confirm the stiffness from the stresses, and differ from it by up to 87 GPa.

In 7 of the 14 strained cells the relaxation ended up to 1.4 meV per atom above one of its own earlier points, so the electrons probably moved between states. The constants may mix those states, and are unreliable.

### How far to trust it

These are the constants of a perfect crystal at 0 K without vibrations. Warming usually softens a crystal, and pores soften a polycrystal much more. No error bar here covers the functional's own error. The cell has no centre of inversion, so a strain may polarise it. These constants are at zero electric field, and the sound speeds leave out the stiffening that such a polarisation would bring.

## Ideal strength of Mn5Co3F26, polymorph F2

The ideal strength is the highest stress that a perfect crystal bears before it gives way. A real one fails at its flaws far sooner, but the ideal strength sets the limit, and shows which bonds go first and whether shear or tension is the easier way to fail.

The values are for this polymorph's structure F2-14.

The settings and the unstrained structure are those of the elastic constants: VASP with plane waves up to 600 eV and r²SCAN+rVV10 with a Hubbard U of 3.3 eV on Co's d shell (fitted to HSE06's moment) and 2.7 eV on Mn's d shell (fitted to half of HSE06's gap), in a cell of 34 atoms with a 4×4×2 k-mesh. There is no spin–orbit coupling. The spins are parallel, since no other order had been established for this structure in a cell of this size. A load is applied in steps, each to the last one's relaxed cell. One strain is imposed, and the other five and the atoms relax until those stresses match the unstrained cell's, to forces under 10 meV/Å, or 20 after eight points. A relaxation starts from a guess in the open learned potential PET-OMat, where that stays near the start. That guess could break a bond too soon, so where the stress falls by over 3% straight after its highest, the step is done again without it. A load ends once its stress has fallen by about 2% from its highest, or after twelve steps, or at a step that doesn't settle. So only the first peak is found, which may be a slip or a change of structure rather than a fracture. The first pull is across the most widely spaced planes. The shear slides the most widely spaced planes along their shortest repeat, in one sense only. The cell keeps whatever symmetry the load leaves it, so a weaker way of failing that breaks that symmetry, or needs a larger cell, would be missed. The numbers of k-points and of points in the Fourier grids stay as they were, so along a stretch the k-mesh gets finer and the grids coarser.

For each point the listings have VASP's last cycle, its energy in eV and its stress, and then the largest force. The stress is in kbar, in the order xx, yy, zz, xy, yz, zx, and is positive in compression. In the tables it is multiplied by −0.1 and resolved on the load. It is the true stress, and the strain is the engineering one. Normal stresses first have the finite basis's offset taken off, which is 1.159 GPa, with tension positive, times the unstrained volume over the cell's own. The unstrained cell keeps a stress of -0.092 -0.096 -0.093 0.009 -0.003 -0.007 GPa, with tension positive and in the order xx, yy, zz, yz, xz, xy. Indices are the conventional cell's, and Cartesian directions refer to the frame that has x along a and y along b. The unstrained cell's last point was:

```
DAV:  17    -0.271094255613E+03   -0.82568E-06   -0.89213E-08  9825   0.683E-03
   1 F= -.27109426E+03 E0= -.27109426E+03  d E =-.103171E-20  mag=    26.0000
  in kB     -10.66798   -10.63496   -10.66451     0.07163    -0.08929     0.02789
```

The last point's cell, and its atoms' positions in Å and forces in eV/Å, follow. The atoms are in the order 26 F, 5 Mn and 3 Co.

(This output is printed above, under “Elastic constants of Mn5Co3F26, polymorph F2”.)

Gaps are followed on the k-mesh alone, whose points are in the calculated cell's reciprocal vectors, so the true one may be smaller.

The levels, in eV, are:

```
on the mesh  k = 0.0000 0.5000 0.0000  spin 2  highest filled 0.4384  lowest empty 2.3167
on the mesh  k = 0.5000 0.5000 0.5000  spin 1  highest filled -0.1366  lowest empty 1.6863
```

The gap is 1.6863 − 0.4384 = 1.2479 eV.

### The pull across (0 0 1)

In Cartesian axes the pull is along (0.00, 0.00, 1.00). Each step adds a strain of 4% to the last cell. Step 2, where the stress falls, started without a guess.

Step 1:

```
point 1
DAV:  54    -0.270835450987E+03    0.10115E-05   -0.59639E-07 10875   0.143E-02
   1 F= -.27083545E+03 E0= -.27083545E+03  d E =-.550406E-12  mag=    25.9998
  in kB      -0.88925    -2.06820   -28.65130    -1.17410     1.13519     0.48041
  largest force 230.0 meV/Å
point 2
DAV:  39    -0.270860610360E+03   -0.44319E-06   -0.13739E-05 18975   0.495E-02
   1 F= -.27086061E+03 E0= -.27086061E+03  d E =-.180475E-46  mag=    26.0000
  in kB     -17.44668   -15.85411   -30.84476     0.18772    -0.70395    -0.31252
  largest force 122.1 meV/Å
point 3
DAV:  19    -0.270874484862E+03    0.16613E-05   -0.15449E-06 11865   0.197E-02
   1 F= -.27087448E+03 E0= -.27087448E+03  d E =-.121094E-48  mag=    26.0000
  in kB     -13.50143   -13.51380   -25.97125     0.09075    -0.29676    -0.43509
  largest force 55.8 meV/Å
point 4
DAV:  45    -0.270877975038E+03   -0.44026E-06   -0.70766E-06 16185   0.507E-02
   1 F= -.27087798E+03 E0= -.27087798E+03  d E =-.567243E-63  mag=    26.0000
  in kB      -8.47869    -8.27781   -25.53982     0.14939    -0.06259     0.27904
  largest force 45.4 meV/Å
point 5
DAV:  15    -0.270880279051E+03   -0.64351E-06   -0.64612E-06 18015   0.196E-02
   1 F= -.27088028E+03 E0= -.27088028E+03  d E =-.318195E-60  mag=    26.0000
  in kB      -9.97639    -9.97994   -26.42873     0.27776     0.00256     0.00772
  largest force 14.2 meV/Å
point 6
DAV:  19    -0.270880902748E+03   -0.31505E-06   -0.11448E-05 21015   0.525E-02
   1 F= -.27088090E+03 E0= -.27088090E+03  d E =-.855343E-59  mag=    26.0000
  in kB     -10.50253   -10.42302   -26.91378    -0.05771    -0.11586    -0.03149
  largest force 14.1 meV/Å
point 7
DAV:  27    -0.270873991476E+03   -0.80682E-06   -0.26278E-06 12480   0.340E-02
   1 F= -.27087399E+03 E0= -.27087399E+03  d E =-.203410E-60  mag=    26.0000
  in kB     -11.47477   -11.24907   -30.00422    -0.48524    -0.40344    -0.23566
  largest force 46.8 meV/Å
point 8
DAV:  26    -0.270880817015E+03   -0.12166E-05   -0.10985E-05 17775   0.221E-02
   1 F= -.27088082E+03 E0= -.27088082E+03  d E =-.185315E-58  mag=    26.0000
  in kB     -10.18573   -10.20271   -27.19343    -0.00249    -0.17713    -0.04393
  largest force 8.8 meV/Å
```

The last point's cell, positions and forces are:

```
  volume of cell :      412.35
      direct lattice vectors                 reciprocal lattice vectors
    -4.957114763  0.006206664  0.015986395    -0.201631756 -0.000695645  0.030811301
     0.005008781 -5.234311126 -0.085400223    -0.000222460 -0.191132574  0.005225342
     2.426863152  0.431626119 15.891342577     0.000201642 -0.001026448  0.062924431

 POSITION                                       TOTAL-FORCE (eV/Angst)
 -----------------------------------------------------------------------------------
      1.25520     -2.09695     12.33907        -0.000066      0.000223      0.001388
     -4.18670     -4.42794      2.78085        -0.000738      0.000793     -0.001345
     -1.06823     -1.42938     11.50607        -0.001102      0.001655     -0.003125
     -1.84456     -5.06601      3.66902        -0.003357      0.001808     -0.003124
     -1.23339     -4.88916      8.84245        -0.001218     -0.000253      0.002876
     -2.07541     -3.60867      1.56775        -0.001260     -0.000659     -0.001662
     -0.83034     -2.84569     13.63111        -0.001650      0.004125      0.001955
     -3.58945     -4.29304      7.94734         0.000374     -0.002501      0.000674
     -0.83053     -3.38092      6.61640         0.002108      0.000674      0.001586
      1.40539     -1.95552     15.18733         0.000748     -0.002017      0.000259
     -4.33692     -4.50351      0.06468         0.001171      0.001672     -0.005959
      0.29042     -3.14807     10.14274        -0.000418     -0.002337     -0.000645
     -1.82901     -2.17171      8.85990         0.000813      0.001400      0.004908
     -3.65064     -1.74766      0.13641         0.000771     -0.003771      0.003901
     -3.54026     -1.92748      2.84377        -0.001330     -0.002112     -0.003206
      0.32625     -0.75626      5.01747        -0.001970     -0.002051     -0.003748
      0.53891     -4.55191     12.32095         0.001137     -0.001201      0.004839
     -3.35318     -0.51092     10.12206         0.000858     -0.000048     -0.000836
     -3.29095     -3.36859      4.93612        -0.000133     -0.001860     -0.004114
     -0.75905     -0.99950      1.49975        -0.001973      0.003926      0.002740
     -2.18172     -0.24261     13.90956         0.004984     -0.003262     -0.004229
      0.75168     -1.60112      7.96044         0.002009      0.000106      0.003538
     -2.11206     -0.73125      6.77248        -0.000290     -0.000848      0.003850
     -1.78992     -3.90187     11.49284         0.000159      0.000710      0.000547
     -1.17944     -2.55511      3.72960        -0.004797      0.000131     -0.002155
      0.71807     -4.72721     15.12936         0.003085      0.001943     -0.007162
     -0.26926     -2.99400     11.90481         0.000242      0.001488      0.002303
     -2.69796     -3.48793      3.32585         0.002424      0.000285     -0.001060
     -2.70503     -0.62538      8.38214         0.001303      0.000033      0.002378
     -0.18237     -0.86726      3.38321        -0.000776      0.000361     -0.003874
      2.22764     -0.40223     15.61668        -0.000495     -0.000221     -0.002018
     -0.24733     -3.01964     15.57325         0.002703     -0.003017     -0.001806
     -2.74680     -0.37664     11.97616         0.001643      0.004942      0.005042
     -0.27957     -3.25345      8.23056        -0.004960     -0.000117      0.007284
 -----------------------------------------------------------------------------------
    total drift:                               -0.004214      0.009194      0.019032
```

The levels, in eV, are:

```
on the mesh  k = 0.5000 0.5000 0.0000  spin 2  highest filled 0.2314  lowest empty 1.9400
on the mesh  k = 0.5000 0.5000 0.5000  spin 1  highest filled -0.4870  lowest empty 1.3300
```

The gap is 1.3300 − 0.2314 = 1.0986 eV.

Step 2:

```
point 1
DAV:  83    -0.270262763712E+03    0.15702E-05   -0.44347E-06 14592   0.269E-02
   1 F= -.27026276E+03 E0= -.27026276E+03  d E =-.708456E-15  mag=    26.0002
  in kB     -28.86985   -19.90285  -133.11918     0.77586    -3.35431     4.91076
  largest force 1566.1 meV/Å
point 2
DAV:  38    -0.270729675588E+03   -0.43547E-07   -0.25606E-06 11376   0.358E-02
   1 F= -.27072968E+03 E0= -.27072968E+03  d E =-.200683E-35  mag=    26.0000
  in kB      -7.27603    -7.50350   -47.23106     0.46808     0.30725    -0.79370
  largest force 764.9 meV/Å
point 3
DAV:  18    -0.270851634091E+03   -0.30870E-06   -0.95312E-06 18280   0.560E-02
   1 F= -.27085163E+03 E0= -.27085163E+03  d E =-.287276E-30  mag=    26.0000
  in kB      -9.42870    -8.77244   -30.06322     0.03243    -0.02585     0.38715
  largest force 450.0 meV/Å
point 4
DAV:  35    -0.270846428081E+03    0.31050E-06   -0.45021E-06 14304   0.135E-02
   1 F= -.27084643E+03 E0= -.27084643E+03  d E =-.309234E-13  mag=    26.0000
  in kB      -9.12043   -10.38098   -20.21219    -0.15400    -0.34085    -0.39490
  largest force 396.4 meV/Å
point 5
DAV:  24    -0.270862187941E+03   -0.89044E-06   -0.37498E-06 13400   0.195E-02
   1 F= -.27086219E+03 E0= -.27086219E+03  d E =-.591121E-25  mag=    26.0000
  in kB      -9.70970    -9.75413   -22.39579     0.01190     0.05429    -0.27338
  largest force 193.5 meV/Å
point 6
DAV:  74    -0.270823911204E+03   -0.96675E-05   -0.62524E-05 15360   0.120E-01
   1 F= -.27082391E+03 E0= -.27082391E+03  d E =-.402210E-60  mag=    26.0000
  in kB      -9.22279   -10.70240   -22.29926     0.29036    -0.34336    -2.40714
  largest force 209.6 meV/Å
point 7
DAV:  66    -0.270862830290E+03    0.19177E-05   -0.36575E-05 18555   0.394E-02
   1 F= -.27086283E+03 E0= -.27086283E+03  d E =-.988018E-16  mag=    25.9982
  in kB      -8.33923    -9.88878   -21.66650     0.00637    -0.82255    -1.70724
  largest force 202.1 meV/Å
point 8
DAV:  44    -0.270879163586E+03    0.23130E-07   -0.59810E-06 13935   0.517E-02
   1 F= -.27087916E+03 E0= -.27087916E+03  d E =-.170466E-97  mag=    26.0000
  in kB     -11.27789   -10.85045   -24.09149     0.38862    -0.16807     0.45055
  largest force 70.9 meV/Å
point 9
DAV:  17    -0.270884314549E+03   -0.12289E-05   -0.40100E-06 13485   0.404E-02
   1 F= -.27088431E+03 E0= -.27088431E+03  d E =-.248919E-99  mag=    26.0000
  in kB     -10.26381    -9.80593   -24.47273     0.12641     0.28421     0.51708
  largest force 44.3 meV/Å
point 10
DAV:  20    -0.270885006855E+03   -0.49483E-06   -0.24757E-06 12840   0.205E-02
   1 F= -.27088501E+03 E0= -.27088501E+03  d E =-.100189E-11  mag=    26.0000
  in kB      -9.69752    -9.71211   -24.91548     0.08192    -0.01762     0.01531
  largest force 25.6 meV/Å
point 11
DAV:  10    -0.270885268693E+03   -0.50487E-06   -0.47181E-06 15345   0.240E-02
   1 F= -.27088527E+03 E0= -.27088527E+03  d E =-.668684E-11  mag=    26.0000
  in kB      -9.76557    -9.81673   -25.07024     0.05425    -0.10976     0.07638
  largest force 7.6 meV/Å
```

The last point's cell, positions and forces are:

```
  volume of cell :      428.35
      direct lattice vectors                 reciprocal lattice vectors
    -4.950003510 -0.000255413  0.007142198    -0.201976729 -0.000448604  0.030014236
    -0.002057460 -5.235890851 -0.092103033     0.000017284 -0.191079984  0.005145383
     2.455647365  0.445383496 16.531602410     0.000087357 -0.001064376  0.060505903

 POSITION                                       TOTAL-FORCE (eV/Angst)
 -----------------------------------------------------------------------------------
      1.26398     -2.08498     12.91476         0.000670      0.000171     -0.000572
     -4.19460     -4.45106      2.68605        -0.000110     -0.001275     -0.001207
     -1.05442     -1.40573     12.07691         0.000452      0.001158     -0.001365
     -1.85982     -5.09396      3.58413         0.000155     -0.000797      0.000729
     -1.21606     -4.85082      9.38571         0.001825     -0.003044     -0.000665
     -2.07602     -3.63655      1.47886         0.001099      0.000011     -0.001898
     -0.81318     -2.86175     14.17838        -0.000009      0.000912      0.003018
     -3.56674     -4.26309      8.46418         0.001588      0.000814     -0.000031
     -0.82118     -3.33455      7.16828         0.001705     -0.002986     -0.004718
      1.43504     -1.96100     15.73882         0.000679      0.003779     -0.000653
     -4.33749     -4.53069     -0.02823         0.001671     -0.000564      0.001794
      0.32154     -3.10774     10.69342        -0.001349     -0.000392      0.002527
     -1.79838     -2.13143      9.41861        -0.001173     -0.004042      0.000075
     -3.64414     -1.77420      0.05195        -0.002038     -0.002090      0.002837
     -3.54310     -1.95101      2.74957        -0.000747     -0.001878     -0.000892
      0.30999     -0.77865      4.93181        -0.000543     -0.000923     -0.002997
      0.57392     -4.54687     12.85750        -0.001086      0.000968      0.000848
     -3.34051     -0.47803     10.65134        -0.000319     -0.000340      0.003939
     -3.29818     -3.39282      4.84493        -0.002552     -0.002142     -0.001855
     -0.76763     -1.01834      1.41307        -0.001935      0.000059     -0.001453
     -2.13018     -0.24700     14.46507         0.004379     -0.000013     -0.000416
      0.78284     -1.56865      8.49361        -0.005531     -0.000263      0.002400
     -2.06785     -0.69871      7.31842         0.000315     -0.000803      0.000718
     -1.75269     -3.88509     12.01278        -0.000068      0.001495      0.001840
     -1.18881     -2.58153      3.64636        -0.000557     -0.000899      0.000054
      0.74442     -4.73471     15.66590         0.002902      0.003518     -0.002972
     -0.24596     -2.98144     12.45422         0.000705      0.000593     -0.002271
     -2.70656     -3.51339      3.23561         0.000497     -0.001137      0.000546
     -2.67507     -0.59061      8.92259         0.001869      0.000978     -0.002431
     -0.19215     -0.88803      3.29679        -0.001395     -0.002125     -0.001870
      2.25875     -0.40837     16.17255        -0.002336      0.001356      0.000184
     -0.21736     -3.03178     16.12561         0.001490      0.003579     -0.000828
     -2.71760     -0.36735     12.52137         0.000360      0.005536      0.005122
     -0.25749     -3.21646      8.77738        -0.000612      0.000782      0.002461
 -----------------------------------------------------------------------------------
    total drift:                                0.011596     -0.010736      0.076480
```

The levels, in eV, are:

```
on the mesh  k = 0.0000 0.5000 0.0000  spin 2  highest filled -0.3339  lowest empty 1.5935
on the mesh  k = 0.0000 0.0000 0.5000  spin 1  highest filled -1.0486  lowest empty 1.0056
```

The gap is 1.0056 − (-0.3339) = 1.3395 eV.

The table follows the longest of each kind of bond that the unstrained crystal has, which are the contacts within 1.2 times an atom's nearest distance and under 1 Å longer than the sum of the covalent radii, or else under 1.1 times that sum, counting only a cation's distances to anions. Together, the steps are:

| strain (%) | stress (GPa) | energy (meV/atom) | volume (Å³/atom) | space group | gap on the mesh (eV) | cell's moment (μB) | largest atom's moment (μB) | longest Co–F (Å) | longest Mn–F (Å) |
| --- | --- | --- | --- | --- | --- | --- | --- | --- | --- |
| 0.00 | -0.093 | 0.00 | 11.691 | P1 | 1.248 | 26.00 | 3.15 | 2.026 | 2.000 |
| 4.00 | 1.602 | 6.28 | 12.128 | P1 | 1.099 | 26.00 | 3.15 | 2.036 | 2.001 |
| 8.16 | 1.431 | 6.15 | 12.599 | P1 | 1.339 | 26.00 | 3.15 | 2.043 | 1.998 |

In the relaxed steps the other five stresses stay within 0.008 GPa of the unstrained cell's. The first step's rise in stress over its strain is 42.4 GPa. The work of a step is the mean of stress times volume at its two ends, times its logarithmic strain, summed over the components. Up to step 1 that comes to 2.3 meV per atom, against a rise in energy of 6.3.

The highest stress is 1.60 GPa, at step 1, so the peak lies at a strain between 0.0 and 8.2%. If the curve bends downwards, no step rises by more than the one before it, so the peak is at most 2 × 1.602 − (-0.093) = 3.30 GPa. The strength is then 1.60 to 3.30 GPa. At step 2 the bond that has stretched most in proportion, which need not be the longest, is Co–F, from 2.02 Å at rest to 2.04.

### The shear on (0 0 −1) along [−1 0 0]

In Cartesian axes the plane's normal is (0.00, 0.00, -1.00), and the side that it faces slides along (-1.00, 0.00, 0.00). Each step adds a strain of 5.3% to the last cell. Step 3, where the stress falls, started without a guess.

Step 1:

```
point 1
DAV:  61    -0.271011178632E+03    0.47054E-06   -0.17036E-06 14130   0.251E-02
   1 F= -.27101118E+03 E0= -.27101118E+03  d E =-.356751E-37  mag=    26.0000
  in kB     -10.53883   -10.08936   -10.80217     0.05417     0.21290   -11.88080
  largest force 44.1 meV/Å
point 2
DAV:  53    -0.271009055422E+03   -0.15762E-05   -0.62941E-06 13320   0.166E-02
   1 F= -.27100906E+03 E0= -.27100906E+03  d E =-.187176E-37  mag=    26.0000
  in kB     -11.20863   -10.85690   -11.45585    -0.55155    -0.29891   -12.34914
  largest force 55.6 meV/Å
point 3
DAV:  19    -0.271014988101E+03   -0.21516E-06   -0.25135E-06 13860   0.245E-02
   1 F= -.27101499E+03 E0= -.27101499E+03  d E =-.676831E-34  mag=    26.0000
  in kB     -10.57865   -10.67272   -10.41374     0.13547    -0.07142   -12.11880
  largest force 13.9 meV/Å
point 4
DAV:  19    -0.271014941555E+03   -0.59425E-06   -0.35771E-06 13320   0.112E-02
   1 F= -.27101494E+03 E0= -.27101494E+03  d E =-.131924E-33  mag=    26.0000
  in kB     -10.73920   -10.63556   -10.64011     0.04109    -0.10221   -12.06022
  largest force 10.7 meV/Å
point 5
DAV:  22    -0.271015320378E+03    0.33611E-06   -0.54194E-06 13230   0.106E-02
   1 F= -.27101532E+03 E0= -.27101532E+03  d E =-.123483E-32  mag=    26.0000
  in kB     -10.64525   -10.57307   -10.58159     0.03987    -0.13080   -12.08671
  largest force 2.7 meV/Å
```

The last point's cell, positions and forces are:

```
  volume of cell :      397.29
      direct lattice vectors                 reciprocal lattice vectors
    -4.962387990 -0.002726658  0.003136219    -0.201488554  0.000202497  0.043419737
    -0.004101246 -5.250858066  0.005456734     0.000105882 -0.190443107  0.001962800
     3.285359040  0.158948092 15.244911552     0.000041413  0.000068125  0.065586023

 POSITION                                       TOTAL-FORCE (eV/Angst)
 -----------------------------------------------------------------------------------
      1.86989     -2.34374     11.84270        -0.000577     -0.000227     -0.001180
     -4.02574     -4.38686      2.86678         0.000099     -0.000400      0.000170
     -0.45925     -1.68923     11.00232        -0.000581      0.000447     -0.000461
     -1.66687     -4.97264      3.78058         0.000394     -0.000399      0.000056
     -0.78201      0.04291      8.42957        -0.000735      0.001418      0.000784
     -1.95086     -3.58416      1.62297        -0.000537     -0.000419      0.000861
     -0.16189     -3.06467     13.16170         0.000827      0.000425     -0.000732
     -3.15861     -4.66464      7.50358        -0.000765     -0.000445     -0.000061
     -0.49870     -3.70258      6.23435        -0.000256     -0.000063      0.000180
      2.25542     -2.15331     14.61843        -0.000010     -0.000233      0.000690
     -4.34631     -4.45213      0.20374         0.000035     -0.000321     -0.000229
      0.86376     -3.45226      9.66820        -0.000129      0.000074     -0.000849
     -1.34627     -2.47149      8.44632         0.001087      0.000862     -0.000161
     -3.65222     -1.67326      0.18381        -0.000186     -0.000286      0.000594
     -3.40378     -1.88850      2.83735         0.000278     -0.000242      0.000384
      0.60838     -0.68648      4.99898        -0.000966     -0.000078      0.001108
      1.17950     -4.80174     11.88255        -0.000182     -0.000054     -0.000616
     -2.87280     -0.79811      9.63636        -0.001195      0.000167     -0.001010
     -3.12236     -3.25879      4.99028        -0.000566     -0.000152      0.000507
     -0.71249     -0.92569      1.57373        -0.000120      0.000336      0.001169
     -1.36374     -0.44486     13.31377        -0.000180     -0.001019     -0.000214
      1.22892     -1.94861      7.52061         0.000829     -0.001519     -0.001096
     -1.65953     -1.10224      6.29778         0.002662      0.000623      0.000032
     -1.16019     -4.16276     11.04136         0.000090      0.000543      0.000248
     -1.02934     -2.46260      3.75055         0.000166     -0.000019      0.000648
      1.56696     -4.94628     14.63602        -0.000233     -0.000074      0.000126
      0.35379     -3.25012     11.43069        -0.000011      0.000095      0.000826
     -2.54063     -3.42052      3.38120         0.000282     -0.000367      0.000089
     -2.24337     -0.95618      7.90546        -0.000876      0.000046      0.001042
     -0.01372     -0.78827      3.40390         0.001276      0.000058     -0.001693
      3.08640     -0.59792     15.03615        -0.000714      0.000424     -0.000952
      0.60239     -3.22848     15.03663        -0.000757      0.000550     -0.000818
     -2.12055     -0.62849     11.44592         0.001181      0.000391      0.000669
      0.18058     -3.58678      7.79875         0.000367     -0.000140     -0.000107
 -----------------------------------------------------------------------------------
    total drift:                               -0.007098     -0.017286     -0.002830
```

The levels, in eV, are:

```
on the mesh  k = 0.5000 0.0000 0.0000  spin 2  highest filled 0.4616  lowest empty 2.2951
on the mesh  k = 0.5000 0.5000 0.5000  spin 1  highest filled -0.1409  lowest empty 1.6658
```

The gap is 1.6658 − 0.4616 = 1.2042 eV.

Step 2:

```
point 1
DAV: 173    -0.270740465076E+03   -0.68964E-06   -0.54519E-05 20010   0.404E-02
   1 F= -.27074047E+03 E0= -.27074047E+03  d E =-.976904E-24  mag=    25.9990
  in kB     -10.98803    -8.50820   -10.19584    -0.06065     0.21056   -23.37956
  largest force 62.5 meV/Å
point 2
DAV:  47    -0.270780560216E+03    0.42114E-06   -0.88352E-07 11580   0.250E-02
   1 F= -.27078056E+03 E0= -.27078056E+03  d E =-.411543E-80  mag=    26.0015
  in kB     -10.67338    -9.06362   -11.03723    -0.04691     0.52162   -23.09385
  largest force 61.7 meV/Å
point 3
DAV:  60    -0.270738039289E+03   -0.24075E-05   -0.50300E-06 11085   0.294E-02
   1 F= -.27073804E+03 E0= -.27073804E+03  d E =-.295572E-38  mag=    26.0024
  in kB     -11.11073   -10.99182    -9.74535    -0.23166    -0.27026   -24.16717
  largest force 80.7 meV/Å
point 4
DAV:  70    -0.270740419786E+03   -0.75025E-06   -0.14912E-06 14220   0.958E-03
   1 F= -.27074042E+03 E0= -.27074042E+03  d E =-.107049E-19  mag=    26.0000
  in kB     -10.55239   -10.48224    -9.88866     0.22366     0.02620   -24.00615
  largest force 43.8 meV/Å
point 5
DAV:  60    -0.270791762343E+03   -0.13576E-05   -0.84267E-06 19770   0.193E-02
   1 F= -.27079176E+03 E0= -.27079176E+03  d E =-.316785E-62  mag=    25.9998
  in kB     -10.35370   -10.62942   -11.14643     0.26375    -0.25696   -23.46127
  largest force 34.7 meV/Å
point 6
DAV:  41    -0.270794452468E+03   -0.75841E-06   -0.49837E-06 16230   0.493E-02
   1 F= -.27079445E+03 E0= -.27079445E+03  d E =-.126479E-59  mag=    26.0000
  in kB     -10.79498   -10.56547   -10.76316     0.08872    -0.17995   -22.50956
  largest force 16.6 meV/Å
point 7
DAV:  19    -0.270795054795E+03    0.28049E-06   -0.10472E-06 10695   0.108E-02
   1 F= -.27079505E+03 E0= -.27079505E+03  d E =-.652425E-55  mag=    26.0000
  in kB     -10.66401   -10.33021   -10.49641    -0.01540    -0.06896   -22.55395
  largest force 6.7 meV/Å
```

The last point's cell, positions and forces are:

```
  volume of cell :      398.23
      direct lattice vectors                 reciprocal lattice vectors
    -4.937554853 -0.005387635  0.003110945    -0.202495806  0.000470499  0.054126131
    -0.006609392 -5.285414266  0.021217210     0.000207314 -0.189194624  0.001385809
     4.078233699  0.116218633 15.256411690     0.000041003  0.000263018  0.065533248

 POSITION                                       TOTAL-FORCE (eV/Angst)
 -----------------------------------------------------------------------------------
      2.47883     -2.39906     11.83959         0.002571     -0.001503     -0.002006
     -3.85853     -4.40686      2.84217         0.001159      0.001507      0.001338
      0.13154     -1.75844     11.03115        -0.002782     -0.005526     -0.001921
     -1.49410     -4.96398      3.78923        -0.000993      0.000526     -0.002135
     -0.32777     -0.01061      8.47372         0.000085      0.001691      0.001107
     -1.81990     -3.60213      1.59122        -0.001064      0.000697     -0.005031
      0.50738     -3.10527     13.21033         0.000522     -0.000303      0.001142
     -2.71301     -4.78028      7.53169        -0.001024      0.000164      0.000433
     -0.14027     -3.78392      6.32425         0.000483      0.000096      0.000091
      3.02594     -2.18180     14.61777         0.001671     -0.002058      0.001434
     -4.31971     -4.48547      0.20020        -0.000022      0.001980     -0.001114
      1.39595     -3.54046      9.69257         0.001409      0.000639      0.004259
     -0.87647     -2.52785      8.52487         0.001130     -0.001134      0.000119
     -3.63279     -1.66996      0.14186         0.002772      0.001026      0.001127
     -3.25409     -1.90530      2.77999         0.002056     -0.002192     -0.000084
      0.83638     -0.66898      4.92992        -0.001034      0.000244      0.001624
      1.79348     -4.85525     11.93021         0.003403      0.003560      0.001808
      2.55513     -0.84008      9.68826        -0.001170      0.000633     -0.002312
     -2.94611     -3.23876      4.96374         0.003600     -0.000283      0.000822
     -0.65488     -0.91814      1.57215         0.000161     -0.000041     -0.000680
     -0.61924     -0.47383     13.29640        -0.001071     -0.002036      0.003247
      1.66775     -2.02782      7.57473         0.000889     -0.001059     -0.002925
     -1.21548     -1.19815      6.34813         0.001894      0.000859     -0.002460
     -0.56431     -4.22892     11.11601        -0.002127     -0.000207      0.000732
     -0.87219     -2.45548      3.72364         0.000066     -0.000565     -0.000826
      2.34240     -5.01185     14.67403        -0.001612     -0.001107     -0.000746
      0.95562     -3.31152     11.46872         0.000341      0.000414     -0.002624
     -2.37805     -3.42458      3.35295        -0.003947      0.001830      0.004257
     -1.78504     -1.02550      7.95707         0.000701     -0.002051      0.005155
      0.13766     -0.77462      3.36740        -0.000742     -0.001788     -0.000628
      3.87066     -0.63092     15.02997        -0.000629      0.001215     -0.002952
      1.40025     -3.28094     15.05136        -0.005768     -0.001981      0.002410
     -1.50638     -0.67242     11.46338         0.001946      0.006272     -0.001328
      0.62350     -3.67040      7.85025        -0.002873      0.000479     -0.001332
 -----------------------------------------------------------------------------------
    total drift:                               -0.008478     -0.010787     -0.002997
```

The levels, in eV, are:

```
on the mesh  k = 0.5000 0.5000 0.0000  spin 2  highest filled 0.3662  lowest empty 2.2751
on the mesh  k = 0.5000 0.5000 0.5000  spin 1  highest filled -0.1670  lowest empty 1.6241
```

The gap is 1.6241 − 0.3662 = 1.2579 eV.

Step 3:

```
point 1
DAV:  73    -0.269986533178E+03    0.17148E-05   -0.43234E-05 13824   0.213E-01
   1 F= -.26998653E+03 E0= -.26998653E+03  d E =-.558814E-91  mag=    26.0003
  in kB     -20.00004   -16.79158    -4.05523    -1.93084     0.93560   -51.69302
  largest force 891.6 meV/Å
point 2
DAV:  71    -0.269986503720E+03   -0.91770E-05   -0.29147E-05 13080   0.160E-01
   1 F= -.26998650E+03 E0= -.26998650E+03  d E =-.281857E-90  mag=    26.0001
  in kB     -20.03850   -16.94677    -4.34629    -1.92951     0.91345   -51.69370
  largest force 896.0 meV/Å
point 3
DAV:  55    -0.269986586170E+03   -0.95156E-06   -0.29606E-06 13920   0.151E-02
   1 F= -.26998659E+03 E0= -.26998659E+03  d E =-.258366E-54  mag=    26.0001
  in kB     -20.26380   -17.15472    -4.55400    -1.95737     0.89182   -51.72852
  largest force 898.7 meV/Å
point 4
DAV:  28    -0.270116754138E+03    0.25723E-06   -0.75905E-07 10560   0.119E-02
   1 F= -.27011675E+03 E0= -.27011675E+03  d E =-.385924E-43  mag=    26.0000
  in kB     -11.85787    -9.70778    -6.64299     0.80375    -0.63552   -32.16527
  largest force 316.1 meV/Å
point 5
DAV:  28    -0.270143843951E+03   -0.16194E-05   -0.47980E-06 13530   0.228E-02
   1 F= -.27014384E+03 E0= -.27014384E+03  d E =-.276656E-40  mag=    26.0000
  in kB      -9.78986    -9.80111    -8.25945    -0.04380    -0.26379   -30.09806
  largest force 112.9 meV/Å
point 6
DAV:  32    -0.270179297378E+03    0.10638E-05   -0.61447E-06 15075   0.578E-02
   1 F= -.27017930E+03 E0= -.27017930E+03  d E =-.590630E-38  mag=    26.0000
  in kB     -10.07722   -10.82977   -10.43594    -0.44787    -0.51778   -27.29548
  largest force 281.6 meV/Å
point 7
DAV:  19    -0.270212707474E+03    0.70489E-06   -0.70375E-07 11925   0.150E-02
   1 F= -.27021271E+03 E0= -.27021271E+03  d E =-.563634E-31  mag=    26.0000
  in kB     -10.51078   -11.83481   -11.41490    -0.52747    -0.64462   -25.41621
  largest force 339.8 meV/Å
point 8
DAV:  27    -0.270251618986E+03   -0.14094E-05   -0.71091E-06 13830   0.576E-02
   1 F= -.27025162E+03 E0= -.27025162E+03  d E =-.303867E-24  mag=    26.0000
  in kB     -11.36069   -12.39262   -11.80859    -0.19072    -0.55276   -23.15994
  largest force 302.0 meV/Å
point 9
DAV:  26    -0.270295714919E+03   -0.82222E-06   -0.78173E-06 16380   0.553E-02
   1 F= -.27029571E+03 E0= -.27029571E+03  d E =-.524331E-18  mag=    26.0000
  in kB     -11.58559   -12.16910   -11.04866     0.39140    -0.37102   -19.59298
  largest force 298.7 meV/Å
point 10
DAV:  27    -0.270344541610E+03   -0.15934E-07   -0.10852E-05 18270   0.505E-02
   1 F= -.27034454E+03 E0= -.27034454E+03  d E =-.831599E-31  mag=    26.0000
  in kB     -11.56025   -11.38900   -10.44543     0.67025    -0.30964   -14.96177
  largest force 146.1 meV/Å
point 11
DAV:  26    -0.270390862117E+03   -0.16619E-05   -0.63365E-06 18210   0.320E-02
   1 F= -.27039086E+03 E0= -.27039086E+03  d E =-.367171E-27  mag=    26.0000
  in kB     -10.83771   -10.12389   -10.61940     0.24106    -0.17211   -10.12799
  largest force 128.3 meV/Å
point 12
DAV:  28    -0.270429262235E+03   -0.10003E-05   -0.19513E-06 13560   0.197E-02
   1 F= -.27042926E+03 E0= -.27042926E+03  d E =-.144065E-18  mag=    26.0000
  in kB     -10.07044    -9.94467   -10.51588     0.64427    -0.31761    -6.37463
  largest force 80.1 meV/Å
point 13
DAV:  29    -0.270458679042E+03   -0.53187E-06   -0.57466E-06 16815   0.301E-02
   1 F= -.27045868E+03 E0= -.27045868E+03  d E =-.102415E-12  mag=    26.0000
  in kB      -9.72656    -8.74196   -10.64617    -0.31161    -0.16436    -1.40556
  largest force 268.4 meV/Å
point 14
DAV:  27    -0.270473175420E+03   -0.56170E-08   -0.17040E-06 14100   0.229E-02
   1 F= -.27047318E+03 E0= -.27047318E+03  d E =-.391519E-12  mag=    26.0000
  in kB     -10.34597    -9.93411   -12.19354    -0.03653    -0.44028     0.17765
  largest force 144.7 meV/Å
point 15
DAV:  87    -0.270755913665E+03   -0.12369E-05   -0.87601E-06 18705   0.511E-02
   1 F= -.27075591E+03 E0= -.27075591E+03  d E =-.126276E-90  mag=    25.9997
  in kB      -8.67883    -5.08395   -13.01790     0.23675     0.58451    -4.95007
  largest force 268.8 meV/Å
point 16
DAV:  40    -0.270794972173E+03    0.14631E-06   -0.52945E-07 12030   0.145E-02
   1 F= -.27079497E+03 E0= -.27079497E+03  d E =-.736531E-83  mag=    26.0000
  in kB     -10.75834   -10.62181   -10.22410     0.22238    -0.63568    -1.67765
  largest force 96.6 meV/Å
point 17
DAV:  22    -0.270800063693E+03    0.81348E-06   -0.50431E-06 16335   0.131E-02
   1 F= -.27080006E+03 E0= -.27080006E+03  d E =-.147424E-96  mag=    26.0000
  in kB      -9.78735   -10.44263    -9.35897    -0.20764    -0.42038    -0.03781
  largest force 69.1 meV/Å
point 18
DAV:  75    -0.270806811644E+03    0.52212E-06   -0.76148E-06 17025   0.623E-02
   1 F= -.27080681E+03 E0= -.27080681E+03  d E =-.104599E-10  mag=    26.0000
  in kB      -9.49835   -10.43170    -9.19674    -0.16485    -0.13016     0.68482
  largest force 44.4 meV/Å
point 19
DAV:  40    -0.270814626765E+03   -0.98081E-06   -0.11524E-05 18030   0.492E-02
   1 F= -.27081463E+03 E0= -.27081463E+03  d E =-.113048-101  mag=    26.0000
  in kB      -9.48268    -9.63195   -10.45701     0.22052    -0.14222     0.91124
  largest force 55.3 meV/Å
point 20
DAV:  35    -0.270815853088E+03   -0.14027E-05   -0.38715E-07 10845   0.134E-02
   1 F= -.27081585E+03 E0= -.27081585E+03  d E =-.710636E-99  mag=    26.0000
  in kB      -9.76194    -9.75599    -9.89210     0.18867    -0.02762     1.20366
  largest force 41.8 meV/Å
point 21
DAV:  17    -0.270817204010E+03   -0.21626E-06   -0.12642E-06 12150   0.135E-02
   1 F= -.27081720E+03 E0= -.27081720E+03  d E =-.460917E-96  mag=    26.0000
  in kB     -10.01935   -10.02207    -9.80145    -0.02185    -0.13340     1.12544
  largest force 14.0 meV/Å
```

The last point's cell, positions and forces are:

```
  volume of cell :      423.14
      direct lattice vectors                 reciprocal lattice vectors
    -4.933680935 -0.002140326  0.003266751    -0.202649351  0.002630233  0.060730323
    -0.001984901 -5.256265052  0.221025712     0.000078910 -0.190485855 -0.005628247
     4.888774789 -0.480593136 16.334033284     0.000039461  0.002577054  0.061285880

 POSITION                                       TOTAL-FORCE (eV/Angst)
 -----------------------------------------------------------------------------------
      3.40806     -2.96952     12.89669        -0.001914      0.000954     -0.001242
      0.37429     -4.04164      2.93857         0.001700      0.000360     -0.001815
      1.09703     -2.36146     11.98555         0.000723      0.001390      0.004084
     -2.23149     -4.63816      3.85703         0.002163     -0.000410     -0.004279
      0.96648     -0.75308      9.35596        -0.002510     -0.001124     -0.000367
     -2.43722     -3.29846      1.68339         0.004744     -0.003102      0.009417
      1.31120     -3.64769     14.18753        -0.005027      0.002651     -0.005410
     -1.37543     -5.47601      8.62235        -0.000492     -0.000447     -0.002196
      1.37606     -4.63418      7.26940         0.001023     -0.001035      0.000109
      3.50970     -2.64534     15.67372         0.003352     -0.003228      0.001705
     -4.66596     -4.27816      0.25979        -0.000009      0.003447      0.000088
      2.50349     -4.16694     10.75908        -0.001346      0.001327     -0.001341
      0.37699     -3.28173      9.43427         0.000222      0.000123      0.000836
     -3.99038     -1.50040      0.16922         0.006489      0.000391     -0.003410
     -3.90573     -1.53884      2.85487         0.000813      0.000644     -0.000668
     -0.08251     -0.22880      4.95609        -0.001694      0.001274     -0.003918
      2.72430     -5.42801     13.01517        -0.000616      0.000350      0.001266
     -1.17013     -1.55073     10.56520        -0.005561     -0.001137     -0.004886
      1.28569     -2.85504      5.02094         0.001431      0.001596     -0.000011
     -1.14500     -0.66920      1.46291         0.003609     -0.001544      0.002907
     -0.00240     -1.00904     14.32740         0.003686      0.001248      0.004338
     -1.98405     -2.76754      8.48729        -0.000870      0.000422     -0.000803
      0.11659     -1.96809      7.26468        -0.001693     -0.001249     -0.005339
      0.40797     -4.84049     12.10615         0.001085      0.000104      0.002946
     -1.55171     -2.11710      3.76929         0.002654     -0.000383      0.000659
      2.83443     -5.44454     15.77770        -0.003354      0.000967      0.002173
      1.90607     -3.89903     12.48992         0.003186     -0.003012     -0.001908
     -3.06991     -3.07347      3.42408         0.000273     -0.001440     -0.003757
     -0.49196     -1.76490      8.85519        -0.002429      0.002113      0.003462
     -0.56726     -0.43520      3.32822        -0.003104     -0.000919     -0.003416
      4.33997     -1.07557     16.03239         0.000456      0.000580     -0.001107
      1.87232     -3.71030     16.13465         0.005031      0.002300      0.006361
     -0.55695     -1.27251     12.40733        -0.004340     -0.000988     -0.005920
      1.91862     -4.40461      8.87060        -0.007681     -0.002223      0.011444
 -----------------------------------------------------------------------------------
    total drift:                                0.016984      0.002306      0.025169
```

The levels, in eV, are:

```
on the mesh  k = 0.2500 0.0000 0.5000  spin 2  highest filled -0.1340  lowest empty 1.7353
on the mesh  k = 0.0000 0.0000 0.0000  spin 1  highest filled -0.9219  lowest empty 1.1472
```

The gap is 1.1472 − (-0.1340) = 1.2812 eV.

The table follows the longest of each kind of bond that the unstrained crystal has, which are the contacts within 1.2 times an atom's nearest distance and under 1 Å longer than the sum of the covalent radii, or else under 1.1 times that sum, counting only a cation's distances to anions. Together, the steps are:

| strain (%) | stress (GPa) | energy (meV/atom) | volume (Å³/atom) | space group | gap on the mesh (eV) | cell's moment (μB) | largest atom's moment (μB) | longest Co–F (Å) | longest Mn–F (Å) |
| --- | --- | --- | --- | --- | --- | --- | --- | --- | --- |
| 0.00 | -0.003 | 0.00 | 11.691 | P1 | 1.248 | 26.00 | 3.15 | 2.026 | 2.000 |
| 5.33 | 1.209 | 2.32 | 11.685 | P1 | 1.204 | 26.00 | 3.15 | 2.031 | 2.000 |
| 10.60 | 2.255 | 8.80 | 11.713 | P1 | 1.258 | 26.00 | 3.15 | 2.054 | 2.001 |
| 15.91 | -0.113 | 8.15 | 12.445 | P1 | 1.281 | 26.00 | 3.15 | 2.027 | 1.998 |

In the relaxed steps the other five stresses stay within 0.028 GPa of the unstrained cell's. The first step's rise in stress over its strain is 22.7 GPa. The work of a step is the mean of stress times volume at its two ends, times its logarithmic strain, summed over the components. Up to step 2 that comes to 9.0 meV per atom, against a rise in energy of 8.8.

The highest stress is 2.26 GPa, at step 2, so the peak lies at a strain between 5.3 and 15.9%. If the curve bends downwards, no step rises by more than the one before it, so the peak is at most 2 × 2.255 − 1.209 = 3.30 GPa. The strength is then 2.26 to 3.30 GPa. At step 3 the bond that has stretched most in proportion, which need not be the longest, is Mn–F, from 1.99 Å at rest to 2.00.

### All the loads

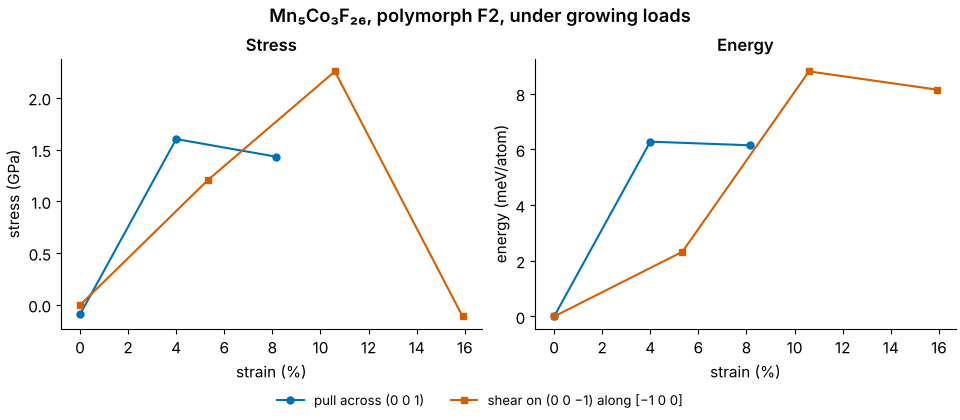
The stress (left) and the energy (right) of polymorph F2 along each load, with the other strains and the atoms relaxed at every step. A curve's peak, which lies near its highest point, is its ideal strength.

This structure's mechanical stability is undecided, so a strain that broke its symmetry might meet no resistance. In the pull across (0 0 1), step 1 raises the energy by 6.3 meV per atom, though the stress does only 2.3 of work, so the atoms or electrons may be in a higher state from there on, and that strength is doubtful. These strengths are for a perfect crystal at 0 K, with its symmetry kept, and along these loads alone. The weakest direction may be another, and vibrations and flaws would lower them all. Their ranges come from the steps' size alone, and leave out the k-mesh and the functional's error.

## Vibrations at the zone centre, in DFT: polymorph F2 of Mn5Co3F26

The state of this polymorph that was run is F2-14.

### The relaxed cell

A calculation with spin can converge on a state that isn't the lowest. With a U, here 5.87 eV on Co and 5.44 eV on Mn, several fillings of a partly filled shell can each be self-consistent too. So a single point in r²SCAN+rVV10+U came before the relaxation, on a coarse k-mesh and with scf.lower_state_search set to standard. At that setting our DFT code can try other magnetic orders of the same cell and keep a lower one. It doesn't always try any, and no setting proves that a state is the lowest.

That run ended at an energy of -55943.9075 eV, with a net moment of 26.00 μB in its cell. The magnetic atoms kept the relative signs that they started with. The relaxed cell has a net moment of 26.00 μB, with parallel moments on 1 F, 5 Mn and 3 Co. The table has each atom that was given a starting moment or ended either run with at least 0.3 μB. These moments needn't add up to the cell's.

| Atom | Start (μB) | After the single point (μB) | Relaxed (μB) |
|---|---:|---:|---:|
| F1 | 0.02 | -0.01 | -0.01 |
| F2 | 0.02 | -0.02 | -0.02 |
| F3 | 0.02 | -0.01 | -0.01 |
| F4 | 0.02 | -0.01 | -0.01 |
| F5 | 0.02 | 0.02 | 0.02 |
| F6 | 0.02 | 0.01 | 0.01 |
| F7 | 0.02 | -0.02 | -0.02 |
| F8 | 0.02 | 0.03 | 0.02 |
| F9 | 0.02 | 0.31 | 0.31 |
| F10 | 0.02 | -0.01 | -0.01 |
| F11 | 0.02 | -0.01 | -0.01 |
| F12 | 0.02 | 0.02 | 0.02 |
| F13 | 0.02 | 0.02 | 0.02 |
| F14 | 0.02 | -0.01 | -0.01 |
| F15 | 0.02 | -0.01 | -0.02 |
| F16 | 0.02 | -0.05 | -0.07 |
| F17 | 0.02 | -0.01 | -0.01 |
| F18 | 0.02 | 0.01 | 0.01 |
| F19 | 0.02 | -0.01 | -0.02 |
| F20 | 0.02 | -0.02 | -0.03 |
| F21 | 0.02 | -0.02 | -0.03 |
| F22 | 0.02 | 0.02 | 0.02 |
| F23 | 0.02 | 0.00 | -0.01 |
| F24 | 0.02 | -0.01 | -0.01 |
| F25 | 0.02 | -0.01 | -0.01 |
| F26 | 0.02 | -0.01 | -0.01 |
| Mn1 | 2.83 | 2.77 | 2.76 |
| Mn2 | 2.83 | 2.65 | 2.65 |
| Mn3 | 2.83 | 2.59 | 2.63 |
| Mn4 | 3.54 | 3.17 | 3.24 |
| Mn5 | 2.83 | 2.76 | 2.75 |
| Co1 | 2.84 | 2.60 | 2.64 |
| Co2 | 2.84 | 2.60 | 2.63 |
| Co3 | 2.84 | 3.01 | 3.02 |

Frequencies are curvatures of the energy at its minimum, and a low one moves a lot with a small error in the structure. So the cell and the atoms were relaxed again with the settings that give the forces: r²SCAN+rVV10 with a Hubbard U of 5.87 eV on Co and 5.44 eV on Mn in our DFT code, with projector-augmented waves up to 500 eV and a mesh of 6×6×2 k-points through Γ. All the runs here are without spin–orbit coupling. Our DFT code's steps follow, between which the energy can also shift slightly as the basis follows the cell. The aim was forces under 0.004 eV/Å and stresses under 0.01 GPa.

| Step | Energy above the lowest (meV/atom) | Largest force component (eV/Å) | Pressure (GPa) |
| --- | --- | --- | --- |
| 1 | 5.131 | 0.7111 | 2.987 |
| 2 | 1.943 | 0.3366 | 1.474 |
| 3 | 0.384 | 0.0305 | 0.008 |
| 4 | 0.270 | 0.0231 | -0.069 |
| 5 | 0.179 | 0.0118 | -0.043 |
| 6 | 0.156 | 0.0032 | -0.002 |
| 7 | 0.158 | 0.0024 | 0.004 |
| 8 | 0.004 | 0.0024 | -0.006 |
| 9 | 0.000 | 0.0012 | 0.001 |
| 10 | 0.003 | 0.0012 | 0.001 |

The volume went from 11.656 to 11.781 Å³ per atom. The total energy at rest is -1645.4142 eV per atom, which compares only with runs of the same build and settings and the same U. The space group is P1 and the point group 1. The gap on this mesh is 1.80 eV. The primitive cell that it returned, averaged over that symmetry, has these vectors, as rows in Å. They fix the Cartesian axes x, y and z of every tensor below:

```
 4.9545   0.0003   0.0020
 0.0015   5.2697  -0.0004
 2.4824   0.1728  15.3429
```

| Atom | Fractional coordinates in the primitive cell | Moment (μB) |
| --- | --- | --- |
| F1 | 0.86624 0.52607 0.77941 | -0.01 |
| F2 | 0.06496 0.16556 0.18614 | -0.02 |
| F3 | 0.43084 0.65736 0.72108 | -0.01 |
| F4 | 0.50254 0.04523 0.24791 | -0.01 |
| F5 | 0.47601 0.99330 0.55389 | 0.02 |
| F6 | 0.53831 0.31870 0.10855 | 0.01 |
| F7 | 0.39912 0.38359 0.86025 | -0.02 |
| F8 | 0.03254 0.10114 0.49154 | 0.02 |
| F9 | 0.61804 0.28077 0.40795 | 0.31 |
| F10 | 0.82026 0.55549 0.95900 | -0.01 |
| F11 | 0.11642 0.15044 0.01307 | -0.01 |
| F12 | 0.75482 0.32733 0.63484 | 0.02 |
| F13 | 0.36159 0.51349 0.55291 | 0.02 |
| F14 | 0.25906 0.67914 0.01538 | -0.01 |
| F15 | 0.19522 0.64084 0.18738 | -0.02 |
| F16 | 0.91461 0.86701 0.32919 | -0.07 |
| F17 | 0.72397 0.05831 0.77796 | -0.01 |
| F18 | 0.00189 0.82918 0.62956 | 0.01 |
| F19 | 0.16268 0.37009 0.32609 | -0.02 |
| F20 | 0.79004 0.82028 0.10171 | -0.03 |
| F21 | 0.14587 0.88295 0.87562 | -0.03 |
| F22 | 0.91489 0.61501 0.49075 | 0.02 |
| F23 | 0.38283 0.78285 0.41383 | -0.01 |
| F24 | 0.28613 0.18622 0.71950 | -0.01 |
| F25 | 0.63696 0.52408 0.24893 | -0.01 |
| F26 | 0.67888 0.02354 0.95683 | -0.01 |
| Mn1 | 0.57644 0.35676 0.74872 | 2.76 |
| Mn2 | 0.34595 0.34506 0.22207 | 2.65 |
| Mn3 | 0.20034 0.80478 0.51791 | 2.63 |
| Mn4 | 0.85330 0.84665 0.22346 | 3.24 |
| Mn5 | 0.96919 0.85226 0.98675 | 2.75 |
| Co1 | 0.46939 0.35117 0.98622 | 2.64 |
| Co2 | 0.07678 0.85605 0.75023 | 2.63 |
| Co3 | 0.69289 0.30309 0.51136 | 3.02 |

The spins are collinear and parallel, with 26.0 μB in the cell: parallel moments on 1 F, 5 Mn and 3 Co; the magnetic calculations found this polymorph's lowest order in another arrangement of its atoms, so it isn't used here.

The U is the same as in the magnetic calculations, where it is calculated by linear response. A U belongs to its program's projectors, so this one is our DFT code's alone.

### Displaced cells and force constants

Each atom that symmetry doesn't relate to an earlier one was moved by 0.015 Å, in as many directions as its site's symmetry needs, and in both senses unless symmetry turns one into the other. That takes 204 cells, where there would be 204 without symmetry. Our DFT code returned these energies in eV (at zero smearing) and forces along x, y and z in eV/Å, with the shifts in Å:

```
at rest; energy -55944.081282
F1 0.00015 -0.00010 0.00009
F2 -0.00022 -0.00005 -0.00016
F3 -0.00012 0.00007 0.00005
F4 -0.00013 0.00021 0.00010
F5 0.00006 -0.00005 0.00014
F6 0.00010 0.00000 0.00006
F7 0.00004 -0.00002 -0.00088
F8 0.00039 -0.00043 -0.00016
F9 -0.00005 0.00005 -0.00025
F10 -0.00011 -0.00003 -0.00009
F11 0.00010 0.00007 -0.00019
F12 0.00002 -0.00002 -0.00056
F13 -0.00010 -0.00006 0.00020
F14 0.00018 -0.00004 -0.00002
F15 0.00003 0.00006 -0.00017
F16 -0.00009 0.00000 -0.00036
F17 -0.00002 0.00011 -0.00007
F18 -0.00007 0.00002 0.00026
F19 0.00000 -0.00006 -0.00015
F20 -0.00003 0.00000 -0.00008
F21 -0.00008 -0.00005 0.00060
F22 0.00022 0.00041 -0.00010
F23 0.00004 0.00002 0.00024
F24 -0.00023 -0.00005 -0.00009
F25 -0.00007 -0.00001 0.00015
F26 -0.00025 -0.00003 -0.00015
Mn1 -0.00016 0.00003 0.00124
Mn2 0.00054 -0.00001 0.00035
Mn3 -0.00048 0.00015 -0.00072
Mn4 0.00009 -0.00010 0.00048
Mn5 0.00033 0.00010 -0.00031
Co1 -0.00008 0.00000 0.00050
Co2 0.00015 -0.00007 -0.00054
Co3 -0.00017 -0.00012 0.00055

F1 moved by 0.01500 0.00000 0.00001; energy -55944.079800
F1 -0.19592 -0.09525 -0.03506
F2 -0.00015 -0.00001 0.00002
F3 0.02717 -0.00312 0.00349
F4 -0.00012 0.00021 0.00028
F5 0.00053 0.00058 0.00075
F6 -0.00001 0.00002 0.00056
F7 0.01483 0.00581 -0.00767
F8 0.00010 0.00010 -0.00007
F9 0.00000 0.00005 0.00057
F10 -0.00105 0.00012 0.00217
F11 0.00082 0.00103 0.00004
F12 -0.00058 0.00042 0.00223
F13 0.00042 -0.00066 0.00046
F14 0.00077 -0.00070 0.00001
F15 0.00007 -0.00001 0.00001
F16 -0.00002 0.00004 0.00003
F17 -0.00417 0.00491 -0.00025
F18 -0.00048 0.00283 -0.00554
F19 -0.00010 -0.00003 0.00031
F20 -0.00015 0.00003 0.00169
F21 0.00304 0.00398 0.00603
F22 -0.00006 -0.00003 0.00016
F23 0.00028 -0.00004 0.00000
F24 0.01415 0.00650 0.00039
F25 -0.00004 -0.00003 0.00035
F26 -0.00094 0.00063 -0.00012
Mn1 0.13314 0.06561 0.03465
Mn2 0.00055 -0.00001 -0.00084
Mn3 -0.00205 0.00013 0.00071
Mn4 -0.00016 -0.00019 -0.00090
Mn5 0.00050 -0.00112 -0.00510
Co1 0.00085 0.00013 0.00246
Co2 0.00915 0.00809 0.00073
Co3 -0.00036 0.00000 -0.00259

F1 moved by -0.01500 0.00000 -0.00001; energy -55944.079740
F1 0.20737 0.10188 0.03935
F2 -0.00029 -0.00010 -0.00033
F3 -0.02782 0.00366 -0.00382
F4 -0.00015 0.00021 -0.00008
F5 -0.00043 -0.00072 -0.00052
F6 0.00027 0.00001 -0.00050
F7 -0.01522 -0.00611 0.00653
F8 0.00066 -0.00092 -0.00025
F9 -0.00033 0.00001 -0.00098
F10 0.00085 -0.00022 -0.00249
F11 -0.00069 -0.00093 -0.00036
F12 0.00087 -0.00037 -0.00346
F13 -0.00066 0.00060 -0.00010
F14 -0.00048 0.00057 -0.00012
F15 0.00000 0.00014 -0.00034
F16 -0.00016 -0.00005 -0.00078
F17 0.00453 -0.00490 0.00025
F18 0.00020 -0.00284 0.00629
F19 0.00010 -0.00008 -0.00063
F20 0.00009 -0.00003 -0.00181
F21 -0.00311 -0.00403 -0.00484
F22 0.00050 0.00081 -0.00035
F23 -0.00021 0.00008 0.00048
F24 -0.01540 -0.00755 -0.00080
F25 -0.00009 0.00002 -0.00004
F26 0.00053 -0.00064 -0.00010
Mn1 -0.14433 -0.07288 -0.03607
Mn2 0.00051 0.00000 0.00161
Mn3 0.00120 0.00012 -0.00220
Mn4 0.00034 -0.00001 0.00185
Mn5 0.00022 0.00140 0.00453
Co1 -0.00110 -0.00013 -0.00149
Co2 -0.00801 -0.00679 -0.00216
Co3 0.00025 -0.00020 0.00369

F1 moved by 0.00000 0.01500 0.00000; energy -55944.080210
F1 -0.09765 -0.14314 -0.00441
F2 -0.00017 -0.00001 -0.00005
F3 -0.00512 -0.00429 -0.00465
F4 -0.00013 0.00024 0.00021
F5 0.00071 0.00085 0.00067
F6 0.00003 0.00001 0.00025
F7 0.00489 -0.00096 -0.00403
F8 0.00001 0.00025 -0.00010
F9 0.00003 0.00005 0.00053
F10 -0.00039 -0.00133 0.00139
F11 0.00062 0.00087 -0.00006
F12 0.00308 0.00060 0.00550
F13 0.00051 -0.00101 0.00046
F14 0.00064 -0.00065 0.00000
F15 0.00006 0.00000 -0.00005
F16 -0.00003 0.00004 -0.00011
F17 0.00471 0.02982 0.00083
F18 0.00118 0.00355 -0.01036
F19 -0.00006 -0.00005 0.00014
F20 -0.00022 -0.00001 0.00150
F21 0.00295 0.00338 0.00703
F22 -0.00016 -0.00018 0.00010
F23 0.00049 -0.00010 -0.00047
F24 0.00661 0.00513 0.00427
F25 -0.00006 -0.00006 0.00028
F26 -0.00087 0.00095 -0.00023
Mn1 0.05642 0.06945 0.01824
Mn2 0.00053 0.00001 -0.00035
Mn3 -0.00261 0.00062 0.00192
Mn4 -0.00013 -0.00018 -0.00046
Mn5 0.00095 -0.00074 -0.00458
Co1 0.00027 0.00041 0.00257
Co2 0.02344 0.03653 -0.01273
Co3 -0.00053 -0.00006 -0.00330

F1 moved by 0.00000 -0.01500 0.00000; energy -55944.080220
F1 0.09946 0.14133 0.00706
F2 -0.00028 -0.00010 -0.00026
F3 0.00483 0.00454 0.00475
F4 -0.00013 0.00018 -0.00001
F5 -0.00060 -0.00097 -0.00043
F6 0.00021 0.00001 -0.00015
F7 -0.00481 0.00105 0.00244
F8 0.00074 -0.00106 -0.00022
F9 -0.00035 0.00001 -0.00094
F10 0.00019 0.00122 -0.00165
F11 -0.00045 -0.00076 -0.00029
F12 -0.00295 -0.00058 -0.00681
F13 -0.00074 0.00092 -0.00009
F14 -0.00031 0.00051 -0.00009
F15 0.00000 0.00013 -0.00028
F16 -0.00015 -0.00004 -0.00064
F17 -0.00524 -0.03041 -0.00104
F18 -0.00143 -0.00351 0.01087
F19 0.00005 -0.00006 -0.00044
F20 0.00016 0.00001 -0.00162
F21 -0.00296 -0.00345 -0.00579
F22 0.00059 0.00095 -0.00029
F23 -0.00040 0.00014 0.00093
F24 -0.00749 -0.00567 -0.00452
F25 -0.00007 0.00004 0.00003
F26 0.00043 -0.00097 0.00000
Mn1 -0.06012 -0.07104 -0.01682
Mn2 0.00054 -0.00002 0.00108
Mn3 0.00170 -0.00036 -0.00337
Mn4 0.00031 -0.00001 0.00141
Mn5 -0.00027 0.00101 0.00395
Co1 -0.00047 -0.00041 -0.00157
Co2 -0.02042 -0.03248 0.01037
Co3 0.00041 -0.00014 0.00436

F1 moved by 0.00240 0.00017 0.01481; energy -55944.080623
F1 -0.06872 -0.02231 -0.07776
F2 -0.00007 0.00001 0.00042
F3 0.00922 -0.00030 -0.00119
F4 -0.00002 0.00006 0.00066
F5 0.00029 0.00020 0.00061
F6 -0.00023 0.00003 0.00257
F7 -0.01005 -0.00592 -0.00392
F8 0.00049 -0.00062 0.00045
F9 0.00014 0.00012 0.00127
F10 0.00136 0.00255 0.00973
F11 0.00089 0.00108 0.00042
F12 0.00897 0.00663 0.00767
F13 -0.00006 -0.00024 0.00056
F14 0.00054 -0.00033 0.00037
F15 0.00009 -0.00011 0.00040
F16 0.00003 0.00008 0.00083
F17 -0.00195 0.00056 -0.00458
F18 -0.00197 -0.00381 0.00677
F19 -0.00036 0.00005 0.00138
F20 0.00010 0.00022 0.00284
F21 0.00240 0.00283 0.00185
F22 0.00039 0.00047 0.00045
F23 -0.00032 0.00016 0.00175
F24 0.00262 0.00535 -0.00616
F25 0.00008 0.00007 0.00074
F26 -0.00032 0.00018 0.00032
Mn1 0.06414 0.03465 0.06084
Mn2 0.00071 -0.00008 -0.00385
Mn3 0.00020 -0.00027 -0.00515
Mn4 -0.00028 -0.00025 -0.00339
Mn5 -0.00185 -0.00351 -0.00533
Co1 0.00139 0.00108 -0.00243
Co2 -0.00738 -0.01851 0.01466
Co3 -0.00048 -0.00014 -0.00382

F1 moved by -0.00240 -0.00017 -0.01481; energy -55944.080623
F1 0.07116 0.02365 0.07711
F2 -0.00038 -0.00011 -0.00073
F3 -0.00966 0.00055 0.00130
F4 -0.00024 0.00037 -0.00046
F5 -0.00019 -0.00035 -0.00037
F6 0.00048 -0.00001 -0.00248
F7 0.01003 0.00587 0.00226
F8 0.00027 -0.00020 -0.00077
F9 -0.00048 -0.00006 -0.00167
F10 -0.00147 -0.00253 -0.00952
F11 -0.00073 -0.00096 -0.00076
F12 -0.00920 -0.00701 -0.00942
F13 -0.00018 0.00017 -0.00018
F14 -0.00024 0.00020 -0.00048
F15 -0.00003 0.00024 -0.00074
F16 -0.00021 -0.00008 -0.00158
F17 0.00201 -0.00033 0.00448
F18 0.00181 0.00401 -0.00629
F19 0.00035 -0.00016 -0.00168
F20 -0.00015 -0.00020 -0.00297
F21 -0.00243 -0.00288 -0.00071
F22 0.00006 0.00031 -0.00063
F23 0.00039 -0.00012 -0.00126
F24 -0.00324 -0.00563 0.00609
F25 -0.00021 -0.00008 -0.00043
F26 -0.00009 -0.00019 -0.00054
Mn1 -0.06607 -0.03571 -0.05801
Mn2 0.00036 0.00006 0.00458
Mn3 -0.00108 0.00054 0.00365
Mn4 0.00045 0.00005 0.00434
Mn5 0.00245 0.00367 0.00475
Co1 -0.00155 -0.00106 0.00343
Co2 0.00763 0.01809 -0.01533
Co3 0.00038 -0.00007 0.00490

F2 moved by 0.01500 0.00000 0.00001; energy -55944.079990
F1 0.00022 -0.00004 0.00023
F2 -0.17349 -0.09219 -0.04075
F3 -0.00014 0.00008 0.00020
F4 0.03500 -0.00941 0.00334
F5 0.00008 -0.00008 0.00027
F6 0.01599 0.00647 -0.00798
F7 -0.00006 -0.00001 -0.00042
F8 0.00038 -0.00068 -0.00010
F9 -0.00003 -0.00020 0.00043
F10 0.00040 0.00062 0.00003
F11 -0.00125 0.00016 0.00214
F12 0.00000 0.00004 0.00017
F13 -0.00011 -0.00004 0.00035
F14 -0.00027 0.00034 -0.00001
F15 -0.00949 0.01031 0.00071
F16 -0.00135 0.00199 -0.00285
F17 0.00002 0.00004 0.00007
F18 -0.00013 0.00005 0.00084
F19 -0.00067 0.00060 0.00139
F20 0.00415 0.00639 0.00475
F21 -0.00016 0.00000 0.00140
F22 0.00026 0.00065 0.00001
F23 -0.00017 0.00018 0.00051
F24 -0.00022 -0.00007 0.00007
F25 0.01303 0.00695 0.00144
F26 0.00011 -0.00042 -0.00013
Mn1 -0.00005 0.00002 0.00023
Mn2 0.10947 0.05969 0.03714
Mn3 -0.00026 0.00002 -0.00137
Mn4 0.00783 0.00982 0.00187
Mn5 0.00038 -0.00110 -0.00487
Co1 0.00079 -0.00004 0.00287
Co2 0.00003 -0.00012 -0.00131
Co3 -0.00030 0.00001 -0.00070

F2 moved by -0.01500 0.00000 -0.00001; energy -55944.080041
F1 0.00008 -0.00015 -0.00005
F2 0.16421 0.08651 0.03658
F3 -0.00010 0.00007 -0.00009
F4 -0.03479 0.00945 -0.00275
F5 0.00005 -0.00001 0.00001
F6 -0.01538 -0.00621 0.00763
F7 0.00013 -0.00003 -0.00131
F8 0.00039 -0.00019 -0.00022
F9 -0.00010 0.00029 -0.00090
F10 -0.00060 -0.00067 -0.00022
F11 0.00151 0.00002 -0.00236
F12 0.00004 -0.00007 -0.00126
F13 -0.00010 -0.00008 0.00006
F14 0.00064 -0.00042 -0.00002
F15 0.00907 -0.00991 -0.00116
F16 0.00137 -0.00179 0.00219
F17 -0.00006 0.00017 -0.00021
F18 -0.00002 -0.00002 -0.00029
F19 0.00038 -0.00083 -0.00169
F20 -0.00424 -0.00653 -0.00507
F21 0.00000 -0.00008 -0.00020
F22 0.00018 0.00017 -0.00021
F23 0.00025 -0.00014 -0.00003
F24 -0.00024 -0.00003 -0.00024
F25 -0.01246 -0.00626 -0.00098
F26 -0.00060 0.00037 -0.00016
Mn1 -0.00026 0.00004 0.00220
Mn2 -0.09964 -0.05345 -0.03273
Mn3 -0.00070 0.00027 -0.00011
Mn4 -0.00859 -0.01150 -0.00074
Mn5 0.00018 0.00122 0.00421
Co1 -0.00088 0.00007 -0.00186
Co2 0.00026 -0.00002 0.00020
Co3 -0.00001 -0.00025 0.00174

F2 moved by 0.00000 0.01500 0.00000; energy -55944.080251
F1 0.00019 -0.00005 0.00014
F2 -0.09026 -0.13716 -0.00693
F3 -0.00015 0.00011 0.00012
F4 0.00608 -0.01242 -0.00421
F5 0.00001 -0.00016 0.00020
F6 0.00616 0.00024 -0.00455
F7 -0.00001 -0.00001 -0.00078
F8 0.00042 -0.00076 -0.00021
F9 0.00010 -0.00026 0.00046
F10 0.00017 0.00045 -0.00002
F11 -0.00027 -0.00189 0.00111
F12 0.00003 0.00001 -0.00020
F13 -0.00017 0.00005 0.00028
F14 -0.00013 0.00064 0.00006
F15 -0.00664 0.04165 0.00329
F16 0.00168 0.00485 -0.00611
F17 0.00001 0.00005 0.00000
F18 -0.00008 0.00002 0.00043
F19 0.00557 0.00136 0.00614
F20 0.00477 0.00549 0.00604
F21 -0.00020 -0.00007 0.00122
F22 0.00028 0.00076 -0.00011
F23 -0.00011 0.00022 0.00013
F24 -0.00025 -0.00009 -0.00002
F25 0.00595 0.00295 0.00309
F26 0.00002 -0.00045 -0.00012
Mn1 -0.00010 0.00004 0.00086
Mn2 0.04210 0.05895 0.01941
Mn3 -0.00028 0.00003 -0.00053
Mn4 0.02442 0.03574 -0.01589
Mn5 0.00080 -0.00030 -0.00500
Co1 0.00020 0.00012 0.00306
Co2 0.00008 -0.00011 -0.00090
Co3 -0.00041 0.00003 -0.00047

F2 moved by 0.00000 -0.01500 0.00000; energy -55944.080246
F1 0.00010 -0.00014 0.00004
F2 0.08844 0.13833 0.00362
F3 -0.00009 0.00004 -0.00001
F4 -0.00645 0.01279 0.00438
F5 0.00012 0.00007 0.00008
F6 -0.00597 -0.00041 0.00457
F7 0.00008 -0.00002 -0.00095
F8 0.00035 -0.00011 -0.00011
F9 -0.00021 0.00036 -0.00096
F10 -0.00038 -0.00052 -0.00016
F11 0.00050 0.00209 -0.00135
F12 0.00001 -0.00004 -0.00090
F13 -0.00003 -0.00017 0.00013
F14 0.00050 -0.00073 -0.00010
F15 0.00726 -0.04093 -0.00364
F16 -0.00173 -0.00474 0.00569
F17 -0.00006 0.00016 -0.00013
F18 -0.00007 0.00001 0.00012
F19 -0.00562 -0.00158 -0.00626
F20 -0.00498 -0.00559 -0.00646
F21 0.00005 -0.00001 -0.00002
F22 0.00016 0.00006 -0.00009
F23 0.00019 -0.00018 0.00035
F24 -0.00020 -0.00001 -0.00016
F25 -0.00554 -0.00250 -0.00270
F26 -0.00052 0.00041 -0.00018
Mn1 -0.00020 0.00002 0.00158
Mn2 -0.03758 -0.05673 -0.01735
Mn3 -0.00069 0.00026 -0.00095
Mn4 -0.02721 -0.04018 0.01823
Mn5 -0.00020 0.00040 0.00441
Co1 -0.00033 -0.00009 -0.00211
Co2 0.00021 -0.00004 -0.00021
Co3 0.00008 -0.00027 0.00154

F2 moved by 0.00240 0.00017 0.01481; energy -55944.080467
F1 0.00033 0.00002 0.00065
F2 -0.06741 -0.02180 -0.09873
F3 -0.00008 -0.00005 0.00059
F4 0.00744 0.00059 -0.00054
F5 0.00020 0.00001 0.00065
F6 -0.00680 -0.00517 -0.00471
F7 -0.00029 0.00002 0.00129
F8 0.00046 -0.00057 0.00028
F9 0.00027 0.00006 0.00105
F10 0.00065 0.00084 0.00033
F11 0.00178 0.00275 0.01316
F12 -0.00012 0.00020 0.00219
F13 -0.00004 -0.00017 0.00071
F14 0.00008 0.00016 0.00009
F15 -0.00033 -0.00111 -0.00540
F16 -0.00448 -0.00913 0.00469
F17 0.00006 -0.00005 0.00048
F18 -0.00030 0.00017 0.00246
F19 0.01306 0.01125 0.01100
F20 0.00394 0.00523 -0.00170
F21 -0.00002 0.00022 0.00209
F22 0.00035 0.00050 0.00039
F23 -0.00030 0.00021 0.00153
F24 -0.00009 0.00001 0.00047
F25 0.00629 0.00655 -0.00475
F26 0.00000 -0.00011 0.00008
Mn1 0.00026 -0.00005 -0.00284
Mn2 0.05593 0.03341 0.06242
Mn3 -0.00020 0.00004 -0.00424
Mn4 -0.00884 -0.02049 0.02785
Mn5 -0.00254 -0.00424 -0.00334
Co1 0.00155 0.00118 -0.00172
Co2 -0.00016 -0.00022 -0.00319
Co3 -0.00064 -0.00025 -0.00319

F2 moved by -0.00240 -0.00017 -0.01481; energy -55944.080472
F1 -0.00004 -0.00021 -0.00048
F2 0.06465 0.02021 0.09894
F3 -0.00016 0.00020 -0.00049
F4 -0.00730 -0.00041 0.00072
F5 -0.00008 -0.00010 -0.00038
F6 0.00705 0.00517 0.00482
F7 0.00037 -0.00006 -0.00307
F8 0.00031 -0.00029 -0.00061
F9 -0.00040 0.00003 -0.00155
F10 -0.00088 -0.00094 -0.00051
F11 -0.00164 -0.00269 -0.01419
F12 0.00016 -0.00024 -0.00333
F13 -0.00017 0.00006 -0.00032
F14 0.00030 -0.00026 -0.00012
F15 0.00013 0.00141 0.00508
F16 0.00422 0.00889 -0.00517
F17 -0.00010 0.00026 -0.00062
F18 0.00017 -0.00014 -0.00196
F19 -0.01268 -0.01083 -0.01055
F20 -0.00410 -0.00535 0.00154
F21 -0.00014 -0.00032 -0.00091
F22 0.00008 0.00031 -0.00060
F23 0.00039 -0.00016 -0.00107
F24 -0.00037 -0.00011 -0.00065
F25 -0.00628 -0.00649 0.00500
F26 -0.00050 0.00006 -0.00036
Mn1 -0.00057 0.00011 0.00535
Mn2 -0.05294 -0.03211 -0.06190
Mn3 -0.00076 0.00025 0.00283
Mn4 0.00897 0.02034 -0.02744
Mn5 0.00324 0.00451 0.00269
Co1 -0.00173 -0.00119 0.00270
Co2 0.00046 0.00008 0.00214
Co3 0.00034 0.00002 0.00430

F3 moved by 0.01500 0.00000 0.00001; energy -55944.080283
F1 0.02801 -0.00528 0.00553
F2 -0.00025 -0.00009 -0.00011
F3 -0.13281 0.09711 -0.00937
F4 -0.00010 0.00015 0.00013
F5 -0.00049 -0.00082 0.00054
F6 0.00011 0.00002 0.00055
F7 -0.00279 0.00114 -0.00109
F8 0.00093 -0.00118 -0.00015
F9 -0.00032 0.00005 -0.00039
F10 0.00045 0.00066 0.00028
F11 -0.00024 -0.00047 -0.00015
F12 0.00341 -0.00855 -0.00664
F13 -0.00055 0.00092 0.00291
F14 -0.00024 0.00035 0.00009
F15 0.00001 0.00009 -0.00013
F16 -0.00011 -0.00001 -0.00033
F17 0.00241 -0.00724 0.00309
F18 0.00764 -0.00233 0.00622
F19 -0.00005 -0.00004 -0.00002
F20 0.00026 0.00010 -0.00106
F21 0.00107 -0.00164 -0.00601
F22 0.00069 0.00099 -0.00019
F23 -0.00013 -0.00001 0.00077
F24 -0.00450 0.00410 -0.00124
F25 -0.00003 0.00006 0.00017
F26 0.00053 -0.00055 0.00059
Mn1 0.06161 -0.05574 0.01593
Mn2 0.00061 -0.00004 -0.00004
Mn3 -0.00086 0.00078 -0.00429
Mn4 0.00023 -0.00005 0.00046
Mn5 -0.00149 -0.00042 0.00114
Co1 -0.00010 -0.00005 -0.00119
Co2 0.03539 -0.02212 -0.00986
Co3 0.00172 0.00013 0.00381

F3 moved by -0.01500 0.00000 -0.00001; energy -55944.080275
F1 -0.02705 0.00470 -0.00486
F2 -0.00021 -0.00002 -0.00020
F3 0.13464 -0.09638 0.00741
F4 -0.00016 0.00028 0.00008
F5 0.00062 0.00070 -0.00026
F6 0.00011 -0.00001 -0.00041
F7 0.00276 -0.00102 -0.00064
F8 -0.00016 0.00033 -0.00018
F9 0.00011 0.00003 -0.00007
F10 -0.00066 -0.00073 -0.00045
F11 0.00045 0.00060 -0.00021
F12 -0.00332 0.00833 0.00522
F13 0.00037 -0.00103 -0.00248
F14 0.00060 -0.00046 -0.00015
F15 0.00005 0.00004 -0.00021
F16 -0.00006 0.00001 -0.00040
F17 -0.00219 0.00697 -0.00310
F18 -0.00790 0.00247 -0.00584
F19 0.00004 -0.00007 -0.00027
F20 -0.00032 -0.00009 0.00093
F21 -0.00117 0.00155 0.00714
F22 -0.00026 -0.00019 -0.00001
F23 0.00021 0.00005 -0.00031
F24 0.00392 -0.00428 0.00099
F25 -0.00010 -0.00007 0.00014
F26 -0.00102 0.00052 -0.00087
Mn1 -0.06098 0.05327 -0.01278
Mn2 0.00048 0.00002 0.00074
Mn3 -0.00012 -0.00047 0.00285
Mn4 -0.00005 -0.00015 0.00048
Mn5 0.00214 0.00061 -0.00173
Co1 -0.00007 0.00007 0.00217
Co2 -0.03881 0.02478 0.00997
Co3 -0.00192 -0.00037 -0.00272

F3 moved by 0.00000 0.01500 0.00000; energy -55944.079689
F1 -0.00317 -0.00427 0.00017
F2 -0.00022 -0.00002 -0.00028
F3 0.09346 -0.21045 0.03663
F4 -0.00018 0.00031 0.00000
F5 0.00019 0.00174 -0.00176
F6 0.00018 -0.00001 -0.00090
F7 -0.00139 0.00284 -0.00714
F8 -0.00022 0.00047 -0.00018
F9 -0.00002 0.00011 -0.00007
F10 -0.00068 -0.00089 -0.00053
F11 0.00059 0.00079 -0.00035
F12 -0.00485 0.00663 0.00650
F13 0.00072 -0.00130 0.00121
F14 0.00065 -0.00064 -0.00031
F15 0.00005 0.00006 -0.00028
F16 -0.00007 0.00001 -0.00056
F17 -0.00693 0.01889 0.00000
F18 -0.00326 0.00139 -0.00473
F19 0.00009 -0.00009 -0.00047
F20 -0.00032 -0.00009 0.00080
F21 -0.00242 0.00141 0.00742
F22 -0.00043 -0.00062 -0.00008
F23 0.00025 -0.00011 -0.00063
F24 0.00390 0.02803 -0.00116
F25 -0.00012 -0.00010 0.00007
F26 -0.00119 0.00079 -0.00101
Mn1 -0.06359 0.14777 -0.03539
Mn2 0.00043 0.00004 0.00134
Mn3 0.00059 0.00120 0.00462
Mn4 -0.00003 -0.00014 0.00093
Mn5 0.00192 0.00054 -0.00165
Co1 0.00010 0.00028 0.00335
Co2 -0.01234 0.00642 -0.00273
Co3 -0.00171 -0.00101 -0.00286

F3 moved by 0.00000 -0.01500 0.00000; energy -55944.079622
F1 0.00362 0.00466 -0.00015
F2 -0.00022 -0.00009 -0.00002
F3 -0.10008 0.22359 -0.04100
F4 -0.00008 0.00011 0.00021
F5 -0.00009 -0.00189 0.00198
F6 0.00009 0.00004 0.00100
F7 0.00132 -0.00275 0.00569
F8 0.00100 -0.00131 -0.00014
F9 -0.00031 -0.00004 -0.00032
F10 0.00053 0.00082 0.00030
F11 -0.00045 -0.00067 0.00004
F12 0.00511 -0.00675 -0.00807
F13 -0.00094 0.00124 -0.00073
F14 -0.00035 0.00049 0.00020
F15 0.00001 0.00007 -0.00005
F16 -0.00010 -0.00001 -0.00017
F17 0.00775 -0.01963 0.00018
F18 0.00303 -0.00142 0.00535
F19 -0.00010 -0.00002 0.00019
F20 0.00026 0.00010 -0.00088
F21 0.00234 -0.00156 -0.00635
F22 0.00087 0.00140 -0.00010
F23 -0.00017 0.00015 0.00114
F24 -0.00476 -0.02877 0.00102
F25 -0.00001 0.00009 0.00025
F26 0.00078 -0.00080 0.00081
Mn1 0.07069 -0.16086 0.04175
Mn2 0.00063 -0.00005 -0.00065
Mn3 -0.00153 -0.00085 -0.00619
Mn4 0.00021 -0.00006 -0.00005
Mn5 -0.00129 -0.00032 0.00106
Co1 -0.00030 -0.00027 -0.00241
Co2 0.01086 -0.00540 0.00213
Co3 0.00165 0.00075 0.00396

F3 moved by 0.00240 0.00017 0.01481; energy -55944.080717
F1 0.00820 -0.00555 -0.00090
F2 -0.00008 0.00001 0.00037
F3 -0.02901 0.05202 -0.07206
F4 -0.00004 0.00008 0.00061
F5 0.00019 -0.00137 0.00159
F6 -0.00012 0.00008 0.00242
F7 0.00479 -0.01441 0.00986
F8 0.00098 -0.00119 0.00025
F9 -0.00017 0.00019 0.00097
F10 -0.00003 0.00006 0.00033
F11 0.00004 0.00016 0.00049
F12 -0.00576 0.00861 -0.00391
F13 0.00191 0.00163 0.00795
F14 0.00031 -0.00018 0.00053
F15 0.00009 -0.00011 0.00036
F16 0.00004 0.00008 0.00073
F17 0.00339 -0.00090 -0.00640
F18 0.00264 -0.00228 0.00107
F19 -0.00034 0.00004 0.00126
F20 -0.00007 -0.00002 0.00292
F21 -0.00289 0.00162 0.00623
F22 0.00062 0.00082 0.00022
F23 -0.00004 -0.00006 0.00152
F24 -0.00097 0.00211 -0.00435
F25 0.00006 0.00007 0.00068
F26 0.00011 -0.00019 0.00053
Mn1 0.02919 -0.04733 0.05547
Mn2 0.00072 -0.00007 -0.00347
Mn3 -0.00323 0.00251 -0.00548
Mn4 -0.00029 -0.00025 -0.00309
Mn5 0.00091 0.00066 -0.00525
Co1 -0.00061 -0.00006 -0.00298
Co2 -0.01241 0.00444 0.01283
Co3 0.00186 -0.00119 -0.00135

F3 moved by -0.00240 -0.00017 -0.01481; energy -55944.080713
F1 -0.00769 0.00540 0.00097
F2 -0.00037 -0.00011 -0.00068
F3 0.02811 -0.05061 0.07306
F4 -0.00023 0.00035 -0.00041
F5 -0.00008 0.00128 -0.00139
F6 0.00038 -0.00005 -0.00234
F7 -0.00469 0.01378 -0.01095
F8 -0.00024 0.00040 -0.00057
F9 -0.00018 -0.00014 -0.00137
F10 -0.00013 -0.00011 -0.00055
F11 0.00010 -0.00006 -0.00082
F12 0.00595 -0.00873 0.00273
F13 -0.00225 -0.00181 -0.00792
F14 -0.00002 0.00004 -0.00064
F15 -0.00003 0.00023 -0.00070
F16 -0.00022 -0.00008 -0.00149
F17 -0.00343 0.00104 0.00623
F18 -0.00292 0.00239 -0.00052
F19 0.00034 -0.00015 -0.00157
F20 0.00002 0.00004 -0.00307
F21 0.00270 -0.00167 -0.00500
F22 -0.00019 -0.00006 -0.00040
F23 0.00012 0.00010 -0.00105
F24 0.00053 -0.00218 0.00425
F25 -0.00019 -0.00008 -0.00037
F26 -0.00052 0.00018 -0.00076
Mn1 -0.02937 0.04701 -0.05377
Mn2 0.00034 0.00005 0.00423
Mn3 0.00237 -0.00229 0.00404
Mn4 0.00047 0.00005 0.00405
Mn5 -0.00027 -0.00045 0.00467
Co1 0.00042 0.00007 0.00396
Co2 0.01315 -0.00484 -0.01428
Co3 -0.00200 0.00101 0.00236

F4 moved by 0.01500 0.00000 0.00001; energy -55944.080276
F1 0.00016 -0.00010 0.00019
F2 0.03441 0.00645 0.00131
F3 -0.00009 0.00002 0.00014
F4 -0.13435 0.09294 -0.00420
F5 0.00005 -0.00006 0.00024
F6 -0.00249 0.00036 0.00149
F7 0.00000 0.00001 -0.00034
F8 0.00052 -0.00024 -0.00016
F9 0.00031 0.00065 0.00105
F10 -0.00028 -0.00030 -0.00002
F11 0.00038 0.00033 -0.00003
F12 -0.00001 0.00004 0.00004
F13 -0.00016 -0.00005 0.00027
F14 0.00079 -0.00037 0.00073
F15 -0.00005 -0.00517 0.00532
F16 0.00971 -0.00342 0.00196
F17 -0.00002 0.00009 0.00003
F18 -0.00013 0.00006 0.00068
F19 0.00503 -0.00989 -0.00204
F20 0.00154 -0.00212 -0.00593
F21 0.00007 -0.00003 0.00042
F22 0.00035 0.00025 -0.00005
F23 -0.00022 0.00013 0.00023
F24 -0.00018 -0.00001 0.00000
F25 -0.01146 -0.00626 -0.00127
F26 -0.00037 0.00015 0.00000
Mn1 -0.00005 0.00000 0.00040
Mn2 0.05650 -0.04253 0.00673
Mn3 -0.00042 0.00010 -0.00119
Mn4 0.04230 -0.03064 -0.00478
Mn5 -0.00118 0.00014 0.00092
Co1 -0.00020 -0.00015 -0.00111
Co2 0.00013 -0.00009 -0.00095
Co3 -0.00059 -0.00030 -0.00012

F4 moved by -0.01500 0.00000 -0.00001; energy -55944.080288
F1 0.00013 -0.00010 -0.00002
F2 -0.03537 -0.00606 -0.00220
F3 -0.00014 0.00013 -0.00004
F4 0.13234 -0.09338 0.00620
F5 0.00008 -0.00003 0.00004
F6 0.00281 -0.00053 -0.00132
F7 0.00008 -0.00004 -0.00142
F8 0.00026 -0.00063 -0.00016
F9 -0.00043 -0.00056 -0.00156
F10 0.00006 0.00023 -0.00015
F11 -0.00018 -0.00020 -0.00035
F12 0.00005 -0.00007 -0.00117
F13 -0.00005 -0.00007 0.00014
F14 -0.00041 0.00029 -0.00075
F15 -0.00025 0.00580 -0.00573
F16 -0.00966 0.00330 -0.00235
F17 -0.00002 0.00012 -0.00017
F18 -0.00001 -0.00003 -0.00016
F19 -0.00513 0.01003 0.00202
F20 -0.00167 0.00213 0.00571
F21 -0.00022 -0.00006 0.00076
F22 0.00009 0.00057 -0.00014
F23 0.00032 -0.00008 0.00021
F24 -0.00027 -0.00009 -0.00019
F25 0.01137 0.00617 0.00164
F26 -0.00013 -0.00021 -0.00030
Mn1 -0.00026 0.00006 0.00209
Mn2 -0.05695 0.04553 -0.00677
Mn3 -0.00057 0.00019 -0.00024
Mn4 -0.03815 0.02739 0.00471
Mn5 0.00183 0.00008 -0.00155
Co1 0.00003 0.00015 0.00209
Co2 0.00017 -0.00006 -0.00012
Co3 0.00027 0.00006 0.00121

F4 moved by 0.00000 0.01500 0.00000; energy -55944.079792
F1 0.00015 -0.00007 -0.00007
F2 -0.00975 -0.01294 0.00204
F3 -0.00018 0.00018 -0.00008
F4 0.09623 -0.20096 0.03698
F5 -0.00020 -0.00036 0.00005
F6 -0.00153 0.00367 -0.00991
F7 0.00010 -0.00005 -0.00162
F8 0.00066 -0.00112 -0.00010
F9 0.00036 0.00021 0.00118
F10 0.00023 0.00043 -0.00027
F11 -0.00029 -0.00044 -0.00043
F12 0.00009 -0.00006 -0.00104
F13 -0.00031 0.00027 0.00010
F14 -0.00064 0.00057 -0.00087
F15 -0.00553 0.01665 -0.00466
F16 -0.00384 0.00119 -0.00204
F17 0.00000 0.00008 -0.00022
F18 0.00021 -0.00012 -0.00092
F19 -0.00603 0.00700 0.00239
F20 -0.00342 0.00197 0.00797
F21 -0.00027 -0.00009 0.00094
F22 0.00045 0.00099 -0.00008
F23 0.00085 0.00051 -0.00274
F24 -0.00032 -0.00013 -0.00022
F25 0.01183 0.03840 -0.00016
F26 -0.00005 -0.00038 -0.00037
Mn1 -0.00024 0.00005 0.00231
Mn2 -0.06683 0.13692 -0.02825
Mn3 -0.00152 0.00052 0.00149
Mn4 -0.01261 0.00653 -0.00287
Mn5 0.00197 0.00027 -0.00229
Co1 0.00028 0.00031 0.00347
Co2 0.00022 -0.00004 0.00015
Co3 -0.00007 0.00006 0.00010

F4 moved by 0.00000 -0.01500 0.00000; energy -55944.079845
F1 0.00015 -0.00013 0.00024
F2 0.00907 0.01227 -0.00230
F3 -0.00005 -0.00003 0.00018
F4 -0.09014 0.18948 -0.03298
F5 0.00032 0.00027 0.00023
F6 0.00180 -0.00381 0.00981
F7 -0.00003 0.00001 -0.00016
F8 0.00011 0.00025 -0.00023
F9 -0.00048 -0.00013 -0.00171
F10 -0.00044 -0.00049 0.00009
F11 0.00049 0.00057 0.00006
F12 -0.00005 0.00003 -0.00011
F13 0.00011 -0.00039 0.00030
F14 0.00100 -0.00064 0.00083
F15 0.00484 -0.01565 0.00404
F16 0.00369 -0.00102 0.00157
F17 -0.00005 0.00013 0.00008
F18 -0.00035 0.00015 0.00143
F19 0.00577 -0.00702 -0.00238
F20 0.00334 -0.00191 -0.00819
F21 0.00011 0.00000 0.00024
F22 -0.00002 -0.00018 -0.00012
F23 -0.00076 -0.00046 0.00320
F24 -0.00013 0.00004 0.00004
F25 -0.01154 -0.03792 0.00044
F26 -0.00045 0.00032 0.00007
Mn1 -0.00007 0.00001 0.00021
Mn2 0.06070 -0.12480 0.02578
Mn3 0.00052 -0.00024 -0.00289
Mn4 0.01440 -0.00793 0.00316
Mn5 -0.00130 -0.00008 0.00166
Co1 -0.00043 -0.00030 -0.00244
Co2 0.00008 -0.00010 -0.00120
Co3 -0.00023 -0.00029 0.00103

F4 moved by 0.00240 0.00017 0.01481; energy -55944.080740
F1 0.00033 0.00001 0.00063
F2 0.00809 -0.00345 -0.00091
F3 -0.00009 -0.00003 0.00057
F4 -0.02513 0.04692 -0.06979
F5 0.00019 -0.00005 0.00063
F6 0.00451 -0.01330 0.01138
F7 -0.00023 0.00006 0.00113
F8 0.00035 -0.00033 -0.00001
F9 0.00143 0.00140 0.00324
F10 -0.00016 0.00000 0.00049
F11 0.00017 0.00017 0.00019
F12 -0.00009 0.00023 0.00221
F13 -0.00012 -0.00017 0.00070
F14 0.00049 -0.00022 0.00054
F15 0.00300 -0.00190 -0.00462
F16 0.00609 -0.00442 -0.00122
F17 0.00006 -0.00005 0.00047
F18 -0.00042 0.00023 0.00264
F19 -0.00630 0.00891 -0.00266
F20 -0.00429 0.00296 0.00461
F21 -0.00028 -0.00014 0.00243
F22 0.00027 0.00041 0.00001
F23 -0.00084 -0.00116 0.00420
F24 -0.00010 0.00000 0.00044
F25 -0.00240 -0.00015 -0.00343
F26 -0.00011 -0.00009 0.00035
Mn1 0.00026 -0.00003 -0.00264
Mn2 0.02987 -0.04450 0.04774
Mn3 0.00078 -0.00017 -0.00423
Mn4 -0.01375 0.00902 0.01788
Mn5 0.00046 0.00057 -0.00419
Co1 -0.00068 -0.00005 -0.00301
Co2 -0.00017 -0.00023 -0.00315
Co3 -0.00117 -0.00045 -0.00266

F4 moved by -0.00240 -0.00017 -0.01481; energy -55944.080741
F1 -0.00003 -0.00021 -0.00046
F2 -0.00884 0.00332 0.00063
F3 -0.00015 0.00018 -0.00047
F4 0.02560 -0.04745 0.06929
F5 -0.00006 -0.00005 -0.00035
F6 -0.00437 0.01385 -0.01183
F7 0.00030 -0.00009 -0.00289
F8 0.00043 -0.00054 -0.00032
F9 -0.00148 -0.00125 -0.00363
F10 -0.00005 -0.00007 -0.00067
F11 0.00003 -0.00003 -0.00055
F12 0.00014 -0.00026 -0.00332
F13 -0.00009 0.00005 -0.00030
F14 -0.00012 0.00014 -0.00057
F15 -0.00297 0.00211 0.00430
F16 -0.00607 0.00433 0.00057
F17 -0.00010 0.00027 -0.00061
F18 0.00028 -0.00020 -0.00211
F19 0.00618 -0.00899 0.00244
F20 0.00434 -0.00305 -0.00493
F21 0.00012 0.00005 -0.00124
F22 0.00017 0.00041 -0.00022
F23 0.00091 0.00113 -0.00363
F24 -0.00035 -0.00009 -0.00063
F25 0.00233 0.00010 0.00371
F26 -0.00039 0.00003 -0.00064
Mn1 -0.00057 0.00009 0.00512
Mn2 -0.02882 0.04467 -0.04642
Mn3 -0.00173 0.00045 0.00281
Mn4 0.01335 -0.00886 -0.01652
Mn5 0.00021 -0.00039 0.00355
Co1 0.00053 0.00006 0.00402
Co2 0.00047 0.00008 0.00207
Co3 0.00084 0.00020 0.00376

F5 moved by 0.01500 0.00000 0.00001; energy -55944.080067
F1 0.00061 0.00055 0.00024
F2 -0.00021 -0.00011 -0.00002
F3 -0.00068 0.00024 0.00025
F4 -0.00015 -0.00004 0.00024
F5 -0.16081 -0.08902 -0.02911
F6 0.00004 0.00001 0.00074
F7 -0.00023 0.00001 0.00040
F8 0.02987 -0.00534 0.00235
F9 -0.00129 0.00495 -0.00747
F10 -0.00006 0.00004 0.00008
F11 0.00008 0.00006 -0.00001
F12 0.00631 0.00965 0.00929
F13 -0.00630 0.00549 -0.00004
F14 0.00020 -0.00002 0.00016
F15 0.00003 0.00007 -0.00001
F16 -0.00020 -0.00020 0.00024
F17 0.00056 -0.00045 0.00007
F18 0.01479 0.00593 -0.00754
F19 -0.00014 0.00011 0.00014
F20 -0.00003 0.00002 0.00082
F21 -0.00017 -0.00008 0.00106
F22 0.01995 0.01939 0.00178
F23 -0.00079 0.00098 0.00255
F24 -0.00147 -0.00069 -0.00060
F25 -0.00007 0.00027 0.00019
F26 -0.00017 -0.00009 0.00003
Mn1 0.00118 -0.00103 -0.00414
Mn2 0.00080 -0.00006 -0.00039
Mn3 0.09010 0.05082 0.02910
Mn4 0.00001 -0.00010 -0.00080
Mn5 0.00045 0.00011 -0.00146
Co1 -0.00024 0.00006 -0.00044
Co2 0.00091 0.00025 0.00214
Co3 0.00713 -0.00174 0.00013

F5 moved by -0.01500 0.00000 -0.00001; energy -55944.080027
F1 -0.00033 -0.00076 -0.00007
F2 -0.00024 0.00000 -0.00030
F3 0.00043 -0.00006 -0.00017
F4 -0.00012 0.00047 -0.00003
F5 0.16854 0.09392 0.03322
F6 0.00017 -0.00001 -0.00062
F7 0.00029 -0.00005 -0.00215
F8 -0.02942 0.00475 -0.00308
F9 0.00103 -0.00495 0.00707
F10 -0.00015 -0.00012 -0.00027
F11 0.00012 0.00008 -0.00036
F12 -0.00620 -0.00948 -0.01018
F13 0.00643 -0.00573 0.00055
F14 0.00017 -0.00007 -0.00021
F15 0.00003 0.00006 -0.00033
F16 0.00003 0.00020 -0.00097
F17 -0.00061 0.00067 -0.00020
F18 -0.01531 -0.00616 0.00847
F19 0.00014 -0.00022 -0.00045
F20 -0.00002 -0.00001 -0.00099
F21 0.00001 -0.00001 0.00011
F22 -0.02007 -0.01917 -0.00212
F23 0.00115 -0.00082 -0.00208
F24 0.00101 0.00054 0.00033
F25 -0.00006 -0.00029 0.00011
F26 -0.00033 0.00005 -0.00032
Mn1 -0.00136 0.00112 0.00662
Mn2 0.00028 0.00004 0.00112
Mn3 -0.09908 -0.05663 -0.03388
Mn4 0.00016 -0.00010 0.00178
Mn5 0.00022 0.00009 0.00086
Co1 0.00007 -0.00005 0.00145
Co2 -0.00068 -0.00043 -0.00322
Co3 -0.00631 0.00311 0.00028

F5 moved by 0.00000 0.01500 0.00000; energy -55944.080175
F1 0.00080 0.00081 0.00025
F2 -0.00026 -0.00017 -0.00009
F3 -0.00088 0.00192 -0.00120
F4 -0.00015 -0.00010 0.00011
F5 -0.09084 -0.14774 -0.00092
F6 0.00008 -0.00001 0.00035
F7 -0.00021 0.00015 0.00035
F8 0.00009 -0.00841 -0.00400
F9 0.00180 0.00734 -0.01463
F10 -0.00006 0.00004 0.00001
F11 0.00006 0.00003 -0.00009
F12 0.00732 0.00866 0.01094
F13 0.00001 0.03384 0.00103
F14 0.00017 0.00000 0.00009
F15 -0.00001 0.00014 -0.00009
F16 -0.00007 -0.00027 0.00023
F17 0.00030 -0.00032 -0.00006
F18 0.00628 0.00034 -0.00529
F19 -0.00007 0.00016 -0.00018
F20 0.00000 0.00002 0.00048
F21 -0.00012 -0.00010 0.00076
F22 0.02044 0.01676 0.00277
F23 0.00493 0.00207 0.00737
F24 -0.00070 0.00025 0.00318
F25 -0.00008 0.00037 0.00006
F26 -0.00019 -0.00009 -0.00007
Mn1 0.00092 -0.00281 -0.00378
Mn2 0.00085 -0.00008 0.00040
Mn3 0.03501 0.05760 0.01549
Mn4 -0.00005 -0.00008 -0.00053
Mn5 0.00041 0.00010 -0.00088
Co1 -0.00020 0.00004 -0.00007
Co2 0.00044 0.00102 0.00252
Co3 0.01397 0.02852 -0.01453

F5 moved by 0.00000 -0.01500 0.00000; energy -55944.080185
F1 -0.00050 -0.00101 -0.00007
F2 -0.00019 0.00006 -0.00023
F3 0.00064 -0.00174 0.00131
F4 -0.00012 0.00053 0.00010
F5 0.09212 0.14604 0.00461
F6 0.00013 0.00000 -0.00024
F7 0.00027 -0.00018 -0.00209
F8 0.00072 0.00759 0.00372
F9 -0.00190 -0.00723 0.01385
F10 -0.00015 -0.00011 -0.00019
F11 0.00014 0.00011 -0.00028
F12 -0.00705 -0.00852 -0.01176
F13 -0.00069 -0.03457 -0.00068
F14 0.00020 -0.00009 -0.00012
F15 0.00007 -0.00001 -0.00025
F16 -0.00010 0.00027 -0.00095
F17 -0.00035 0.00052 -0.00008
F18 -0.00643 -0.00017 0.00590
F19 0.00007 -0.00027 -0.00013
F20 -0.00005 -0.00001 -0.00065
F21 -0.00003 0.00001 0.00042
F22 -0.02019 -0.01602 -0.00306
F23 -0.00481 -0.00193 -0.00705
F24 0.00022 -0.00040 -0.00337
F25 -0.00005 -0.00038 0.00024
F26 -0.00031 0.00004 -0.00023
Mn1 -0.00116 0.00288 0.00622
Mn2 0.00024 0.00007 0.00033
Mn3 -0.03967 -0.05977 -0.01833
Mn4 0.00022 -0.00012 0.00150
Mn5 0.00026 0.00010 0.00028
Co1 0.00004 -0.00004 0.00107
Co2 -0.00017 -0.00119 -0.00354
Co3 -0.01144 -0.02443 0.01373

F5 moved by 0.00240 0.00017 0.01481; energy -55944.080498
F1 0.00086 0.00056 0.00049
F2 -0.00009 0.00000 0.00036
F3 0.00019 -0.00174 0.00152
F4 -0.00004 0.00008 0.00060
F5 -0.05683 -0.01831 -0.09660
F6 -0.00012 0.00005 0.00245
F7 0.00015 0.00004 0.00077
F8 0.00842 -0.00143 -0.00080
F9 -0.00239 -0.00756 0.00813
F10 -0.00005 0.00010 0.00049
F11 0.00016 0.00022 0.00040
F12 0.00490 0.00632 -0.00071
F13 -0.00210 0.00008 -0.00455
F14 0.00037 -0.00013 0.00058
F15 0.00008 -0.00009 0.00036
F16 0.00012 0.00005 0.00074
F17 0.00050 -0.00035 0.00027
F18 -0.00622 -0.00518 -0.00516
F19 -0.00034 0.00010 0.00126
F20 -0.00010 0.00000 0.00300
F21 -0.00037 -0.00015 0.00275
F22 0.00487 0.00571 -0.00527
F23 0.01240 0.01063 0.00990
F24 -0.00031 0.00366 0.00711
F25 0.00007 0.00007 0.00066
F26 -0.00009 -0.00012 0.00044
Mn1 -0.00377 -0.00119 -0.00185
Mn2 0.00075 -0.00006 -0.00352
Mn3 0.04942 0.03208 0.06223
Mn4 -0.00034 -0.00027 -0.00316
Mn5 0.00076 0.00015 -0.00460
Co1 -0.00042 0.00014 -0.00236
Co2 0.00194 0.00103 -0.00340
Co3 -0.01242 -0.02449 0.02744

F5 moved by -0.00240 -0.00017 -0.01481; energy -55944.080493
F1 -0.00056 -0.00075 -0.00032
F2 -0.00036 -0.00010 -0.00068
F3 -0.00042 0.00184 -0.00138
F4 -0.00023 0.00035 -0.00039
F5 0.05916 0.01964 0.09661
F6 0.00033 -0.00005 -0.00231
F7 -0.00008 -0.00007 -0.00252
F8 -0.00789 0.00068 0.00050
F9 0.00237 0.00789 -0.00884
F10 -0.00017 -0.00017 -0.00066
F11 0.00004 -0.00009 -0.00076
F12 -0.00474 -0.00621 -0.00043
F13 0.00203 -0.00022 0.00497
F14 0.00000 0.00005 -0.00061
F15 -0.00002 0.00022 -0.00069
F16 -0.00029 -0.00005 -0.00146
F17 -0.00054 0.00056 -0.00041
F18 0.00605 0.00522 0.00570
F19 0.00033 -0.00022 -0.00155
F20 0.00005 0.00001 -0.00313
F21 0.00021 0.00006 -0.00154
F22 -0.00469 -0.00507 0.00511
F23 -0.01267 -0.01112 -0.01015
F24 -0.00019 -0.00360 -0.00702
F25 -0.00020 -0.00009 -0.00035
F26 -0.00041 0.00007 -0.00073
Mn1 0.00339 0.00124 0.00436
Mn2 0.00034 0.00005 0.00420
Mn3 -0.05217 -0.03317 -0.06346
Mn4 0.00051 0.00006 0.00409
Mn5 -0.00009 0.00005 0.00395
Co1 0.00025 -0.00013 0.00333
Co2 -0.00163 -0.00116 0.00232
Co3 0.01226 0.02431 -0.02578

F6 moved by 0.01500 0.00000 0.00001; energy -55944.080629
F1 -0.00002 -0.00017 -0.00028
F2 0.01523 0.00585 -0.00953
F3 -0.00009 0.00009 -0.00020
F4 -0.00281 -0.00144 0.00501
F5 -0.00001 -0.00009 -0.00010
F6 -0.08718 0.00947 0.02658
F7 -0.00190 0.00014 -0.00132
F8 0.00032 -0.00016 -0.00047
F9 -0.00022 0.00003 -0.00057
F10 0.00133 0.00326 -0.00417
F11 0.00690 0.00302 0.00142
F12 0.00007 -0.00009 -0.00157
F13 -0.00017 0.00001 -0.00004
F14 0.00416 -0.00399 0.00205
F15 0.00586 -0.00751 -0.00694
F16 0.00049 0.00012 0.00001
F17 -0.00011 0.00024 -0.00033
F18 -0.00004 -0.00002 -0.00061
F19 -0.00395 -0.00021 -0.00248
F20 0.00278 -0.00001 0.00018
F21 0.00025 0.00005 -0.00022
F22 0.00019 0.00020 -0.00042
F23 0.00004 -0.00011 -0.00008
F24 -0.00026 -0.00012 -0.00034
F25 -0.00017 0.00489 0.01124
F26 -0.00039 -0.00116 -0.00183
Mn1 -0.00020 0.00014 0.00294
Mn2 0.05148 -0.00625 -0.05459
Mn3 -0.00030 0.00018 0.00065
Mn4 -0.00607 -0.00119 -0.00499
Mn5 -0.00539 -0.00148 0.00288
Co1 0.02000 -0.00352 0.03531
Co2 0.00026 -0.00004 0.00067
Co3 -0.00010 -0.00010 0.00211

F6 moved by -0.01500 0.00000 -0.00001; energy -55944.080626
F1 0.00025 0.00002 0.00040
F2 -0.01614 -0.00628 0.00970
F3 -0.00010 0.00000 0.00030
F4 0.00250 0.00188 -0.00490
F5 0.00012 -0.00004 0.00034
F6 0.08731 -0.00964 -0.02774
F7 0.00193 -0.00020 -0.00045
F8 0.00043 -0.00064 0.00016
F9 -0.00014 0.00002 0.00018
F10 -0.00153 -0.00331 0.00390
F11 -0.00679 -0.00299 -0.00187
F12 0.00000 0.00006 0.00045
F13 -0.00006 -0.00009 0.00041
F14 -0.00387 0.00389 -0.00220
F15 -0.00587 0.00787 0.00678
F16 -0.00067 -0.00013 -0.00074
F17 0.00002 0.00002 0.00019
F18 -0.00016 0.00008 0.00115
F19 0.00396 0.00011 0.00232
F20 -0.00283 0.00002 -0.00035
F21 -0.00035 -0.00016 0.00139
F22 0.00025 0.00055 0.00024
F23 0.00004 0.00015 0.00056
F24 -0.00013 -0.00003 0.00021
F25 0.00002 -0.00481 -0.01086
F26 -0.00007 0.00116 0.00162
Mn1 -0.00009 -0.00009 -0.00050
Mn2 -0.05011 0.00631 0.05657
Mn3 -0.00061 0.00009 -0.00208
Mn4 0.00628 0.00105 0.00588
Mn5 0.00605 0.00174 -0.00343
Co1 -0.01971 0.00358 -0.03481
Co2 0.00005 -0.00009 -0.00175
Co3 -0.00001 -0.00009 -0.00109

F6 moved by 0.00000 0.01500 0.00000; energy -55944.080899
F1 0.00015 -0.00009 0.00010
F2 0.00610 0.00031 -0.00642
F3 -0.00011 0.00005 0.00011
F4 0.00034 0.00391 -0.01359
F5 0.00007 -0.00006 0.00018
F6 0.00935 -0.05101 -0.00635
F7 0.00023 -0.00036 -0.00126
F8 0.00041 -0.00051 -0.00006
F9 -0.00014 -0.00003 -0.00007
F10 0.00234 0.00232 -0.00316
F11 0.00272 0.00169 0.00172
F12 0.00003 -0.00001 -0.00035
F13 -0.00010 -0.00006 0.00024
F14 -0.00482 0.00431 -0.00255
F15 -0.01104 0.00871 0.00986
F16 -0.00027 0.00054 -0.00033
F17 0.00003 0.00002 0.00008
F18 -0.00008 0.00003 0.00045
F19 -0.00019 -0.00498 0.00043
F20 -0.00040 0.00928 -0.00031
F21 -0.00017 0.00024 0.00067
F22 0.00025 0.00043 -0.00005
F23 0.00003 0.00005 0.00024
F24 -0.00023 -0.00008 -0.00003
F25 0.00131 0.00120 0.00998
F26 -0.00324 0.00378 0.00403
Mn1 -0.00020 0.00017 0.00087
Mn2 -0.00406 0.03168 0.01260
Mn3 -0.00054 0.00018 -0.00096
Mn4 0.00263 -0.00734 0.00170
Mn5 0.00317 -0.00738 -0.00062
Co1 -0.00359 0.00325 -0.00646
Co2 0.00015 -0.00015 -0.00085
Co3 -0.00010 -0.00011 0.00010

F6 moved by 0.00000 -0.01500 0.00000; energy -55944.080897
F1 0.00014 -0.00010 0.00006
F2 -0.00659 -0.00033 0.00612
F3 -0.00013 0.00010 -0.00002
F4 -0.00056 -0.00357 0.01414
F5 0.00006 -0.00004 0.00008
F6 -0.00976 0.05133 0.00625
F7 -0.00016 0.00032 -0.00053
F8 0.00035 -0.00034 -0.00027
F9 -0.00001 0.00011 -0.00042
F10 -0.00256 -0.00243 0.00294
F11 -0.00250 -0.00151 -0.00210
F12 0.00002 -0.00003 -0.00081
F13 -0.00011 -0.00006 0.00015
F14 0.00511 -0.00439 0.00242
F15 0.01073 -0.00834 -0.00991
F16 0.00010 -0.00054 -0.00037
F17 -0.00007 0.00019 -0.00023
F18 -0.00006 0.00000 0.00004
F19 0.00017 0.00485 -0.00069
F20 0.00058 -0.00929 0.00015
F21 0.00002 -0.00033 0.00049
F22 0.00018 0.00036 -0.00016
F23 0.00006 -0.00001 0.00022
F24 -0.00022 -0.00003 -0.00015
F25 -0.00139 -0.00126 -0.00952
F26 0.00277 -0.00383 -0.00440
Mn1 -0.00011 -0.00012 0.00164
Mn2 0.00562 -0.03200 -0.01295
Mn3 -0.00041 0.00011 -0.00044
Mn4 -0.00248 0.00713 -0.00087
Mn5 -0.00252 0.00759 0.00008
Co1 0.00374 -0.00343 0.00818
Co2 0.00015 0.00001 -0.00019
Co3 -0.00018 -0.00012 0.00102

F6 moved by 0.00240 0.00017 0.01481; energy -55944.079296
F1 0.00065 0.00011 0.00247
F2 -0.00534 -0.00360 -0.00543
F3 0.00035 -0.00085 0.00233
F4 0.00087 -0.00998 0.01241
F5 0.00072 0.00023 0.00237
F6 0.01711 -0.00623 -0.27145
F7 -0.00098 -0.00023 0.00722
F8 0.00078 -0.00144 0.00221
F9 0.00065 0.00004 0.00532
F10 -0.00831 -0.00863 0.00614
F11 0.00715 0.00529 0.00000
F12 -0.00078 0.00099 0.01205
F13 0.00028 -0.00062 0.00245
F14 0.00608 -0.00753 -0.00101
F15 -0.00510 0.00662 -0.00510
F16 -0.00099 0.00025 -0.00137
F17 0.00013 -0.00028 0.00225
F18 -0.00104 0.00064 0.00962
F19 -0.00636 0.00117 0.00864
F20 -0.00099 0.00009 -0.02229
F21 -0.00050 -0.00016 0.00370
F22 0.00071 0.00115 0.00242
F23 -0.00114 0.00065 0.00538
F24 0.00071 0.00053 0.00223
F25 0.00514 0.01008 0.01389
F26 -0.00571 0.00962 0.00667
Mn1 0.00162 -0.00041 -0.01664
Mn2 -0.03121 0.00840 0.14401
Mn3 0.00004 -0.00025 -0.01559
Mn4 0.00085 0.00000 0.02140
Mn5 0.00248 -0.00168 0.01389
Co1 0.02448 -0.00286 0.07678
Co2 -0.00077 -0.00059 -0.01108
Co3 -0.00159 -0.00054 -0.01594

F6 moved by -0.00240 -0.00017 -0.01481; energy -55944.079306
F1 -0.00037 -0.00026 -0.00231
F2 0.00493 0.00346 0.00474
F3 -0.00058 0.00099 -0.00222
F4 -0.00106 0.00994 -0.01184
F5 -0.00060 -0.00035 -0.00211
F6 -0.00913 0.00438 0.26796
F7 0.00099 0.00017 -0.00861
F8 -0.00002 0.00062 -0.00252
F9 -0.00094 0.00002 -0.00573
F10 0.00822 0.00858 -0.00650
F11 -0.00702 -0.00505 -0.00019
F12 0.00086 -0.00103 -0.01318
F13 -0.00049 0.00052 -0.00206
F14 -0.00575 0.00733 0.00091
F15 0.00521 -0.00646 0.00442
F16 0.00082 -0.00024 0.00059
F17 -0.00019 0.00050 -0.00238
F18 0.00086 -0.00059 -0.00906
F19 0.00580 -0.00117 -0.00801
F20 0.00077 -0.00009 0.02229
F21 0.00039 0.00006 -0.00255
F22 -0.00028 -0.00037 -0.00260
F23 0.00122 -0.00061 -0.00491
F24 -0.00115 -0.00068 -0.00236
F25 -0.00495 -0.00963 -0.01307
F26 0.00537 -0.00971 -0.00695
Mn1 -0.00187 0.00046 0.01889
Mn2 0.02778 -0.00736 -0.13192
Mn3 -0.00097 0.00052 0.01412
Mn4 -0.00070 -0.00027 -0.02010
Mn5 -0.00182 0.00188 -0.01486
Co1 -0.02782 0.00368 -0.08480
Co2 0.00107 0.00044 0.00997
Co3 0.00143 0.00033 0.01692

F7 moved by 0.01500 0.00000 0.00001; energy -55944.080625
F1 0.01542 0.00495 -0.01288
F2 -0.00032 -0.00010 -0.00048
F3 -0.00288 -0.00128 0.00536
F4 -0.00017 0.00027 -0.00016
F5 -0.00020 -0.00030 0.00028
F6 -0.00178 0.00022 -0.00063
F7 -0.08758 0.00997 0.04653
F8 0.00068 -0.00075 -0.00043
F9 -0.00038 -0.00003 -0.00098
F10 0.00520 0.00241 0.00135
F11 0.00129 0.00258 -0.00344
F12 -0.00422 -0.00041 -0.00495
F13 -0.00033 0.00016 0.00023
F14 0.00019 -0.00104 -0.00129
F15 -0.00001 0.00016 -0.00043
F16 -0.00015 -0.00004 -0.00091
F17 0.00464 -0.00681 -0.00810
F18 0.00021 0.00012 0.00002
F19 0.00012 -0.00009 -0.00074
F20 0.00016 0.00008 -0.00154
F21 0.00244 0.00010 -0.00040
F22 0.00047 0.00077 -0.00040
F23 0.00016 -0.00002 -0.00020
F24 -0.00099 0.00373 0.01162
F25 -0.00014 -0.00006 -0.00013
F26 0.00305 -0.00320 0.00187
Mn1 0.05662 -0.00683 -0.06072
Mn2 0.00052 0.00010 0.00220
Mn3 -0.00096 0.00013 -0.00019
Mn4 0.00026 -0.00007 0.00222
Mn5 -0.00442 -0.00132 0.00317
Co1 0.01615 -0.00269 0.02559
Co2 -0.00393 -0.00082 -0.00436
Co3 0.00088 0.00013 0.00290

F7 moved by -0.01500 0.00000 -0.00001; energy -55944.080624
F1 -0.01463 -0.00476 0.01246
F2 -0.00013 0.00000 0.00018
F3 0.00269 0.00143 -0.00517
F4 -0.00010 0.00016 0.00037
F5 0.00031 0.00017 -0.00005
F6 0.00203 -0.00019 0.00073
F7 0.08782 -0.00985 -0.04686
F8 0.00007 -0.00004 0.00011
F9 0.00003 0.00008 0.00059
F10 -0.00533 -0.00241 -0.00145
F11 -0.00112 -0.00249 0.00315
F12 0.00429 0.00036 0.00367
F13 0.00010 -0.00024 0.00014
F14 0.00014 0.00088 0.00118
F15 0.00007 -0.00004 0.00010
F16 -0.00003 0.00004 0.00016
F17 -0.00466 0.00680 0.00779
F18 -0.00040 -0.00007 0.00048
F19 -0.00012 -0.00002 0.00043
F20 -0.00021 -0.00007 0.00142
F21 -0.00254 -0.00022 0.00163
F22 -0.00004 -0.00001 0.00022
F23 -0.00008 0.00006 0.00067
F24 0.00055 -0.00400 -0.01184
F25 0.00001 0.00004 0.00044
F26 -0.00348 0.00317 -0.00205
Mn1 -0.05744 0.00681 0.06199
Mn2 0.00055 -0.00012 -0.00144
Mn3 0.00005 0.00014 -0.00120
Mn4 -0.00008 -0.00013 -0.00127
Mn5 0.00508 0.00151 -0.00385
Co1 -0.01665 0.00267 -0.02416
Co2 0.00421 0.00064 0.00331
Co3 -0.00099 -0.00032 -0.00188

F7 moved by 0.00000 0.01500 0.00000; energy -55944.080878
F1 0.00615 -0.00114 -0.00685
F2 -0.00021 -0.00005 -0.00012
F3 0.00094 0.00292 -0.01460
F4 -0.00011 0.00019 0.00018
F5 0.00009 0.00012 0.00019
F6 0.00028 -0.00033 -0.00016
F7 0.01020 -0.05390 -0.01325
F8 0.00035 -0.00036 -0.00013
F9 0.00002 0.00006 -0.00004
F10 0.00216 0.00136 0.00156
F11 0.00182 0.00167 -0.00234
F12 -0.00012 -0.00425 0.00078
F13 -0.00008 -0.00021 0.00008
F14 -0.00209 0.00282 0.00309
F15 0.00005 0.00001 -0.00002
F16 -0.00007 0.00002 -0.00021
F17 -0.00995 0.00773 0.01179
F18 -0.00019 0.00032 0.00034
F19 -0.00003 -0.00005 0.00001
F20 -0.00009 0.00017 0.00020
F21 -0.00042 0.00834 0.00038
F22 0.00012 0.00024 0.00005
F23 0.00001 0.00003 0.00036
F24 0.00047 0.00054 0.00896
F25 -0.00006 -0.00002 0.00022
F26 -0.00429 0.00343 -0.00234
Mn1 -0.00597 0.03742 0.01779
Mn2 0.00049 0.00007 -0.00013
Mn3 -0.00031 0.00007 -0.00075
Mn4 0.00008 -0.00018 -0.00004
Mn5 0.00248 -0.00522 -0.00066
Co1 -0.00304 0.00335 -0.00485
Co2 0.00177 -0.00495 0.00069
Co3 -0.00046 -0.00022 -0.00025

F7 moved by 0.00000 -0.01500 0.00000; energy -55944.080880
F1 -0.00579 0.00088 0.00701
F2 -0.00023 -0.00006 -0.00019
F3 -0.00124 -0.00267 0.01436
F4 -0.00016 0.00024 0.00003
F5 0.00004 -0.00021 0.00008
F6 -0.00007 0.00034 0.00032
F7 -0.00957 0.05357 0.01129
F8 0.00042 -0.00049 -0.00019
F9 -0.00014 0.00003 -0.00043
F10 -0.00238 -0.00146 -0.00172
F11 -0.00162 -0.00152 0.00199
F12 0.00019 0.00423 -0.00191
F13 -0.00012 0.00009 0.00032
F14 0.00244 -0.00290 -0.00306
F15 0.00001 0.00012 -0.00031
F16 -0.00010 -0.00001 -0.00050
F17 0.01031 -0.00781 -0.01226
F18 0.00005 -0.00029 0.00016
F19 0.00003 -0.00006 -0.00030
F20 0.00004 -0.00017 -0.00031
F21 0.00005 -0.00843 0.00088
F22 0.00031 0.00057 -0.00025
F23 0.00007 0.00001 0.00012
F24 -0.00100 -0.00061 -0.00928
F25 -0.00007 0.00000 0.00009
F26 0.00386 -0.00351 0.00212
Mn1 0.00514 -0.03698 -0.01401
Mn2 0.00060 -0.00008 0.00079
Mn3 -0.00064 0.00021 -0.00069
Mn4 0.00009 -0.00002 0.00096
Mn5 -0.00181 0.00541 -0.00004
Co1 0.00264 -0.00321 0.00533
Co2 -0.00147 0.00482 -0.00170
Co3 0.00013 -0.00002 0.00128

F7 moved by 0.00240 0.00017 0.01481; energy -55944.079333
F1 -0.00429 -0.00238 -0.00369
F2 0.00020 0.00003 0.00189
F3 -0.00085 -0.00615 0.01105
F4 0.00039 -0.00048 0.00197
F5 0.00125 0.00109 0.00156
F6 -0.00060 -0.00031 0.00767
F7 0.02849 -0.01021 -0.26552
F8 -0.00029 0.00058 0.00195
F9 0.00101 0.00034 0.00515
F10 0.00637 0.00520 0.00135
F11 -0.00691 -0.00718 0.00644
F12 -0.00261 0.00178 0.01500
F13 0.00088 -0.00125 0.00163
F14 -0.00428 0.00764 0.00645
F15 0.00015 -0.00044 0.00185
F16 0.00025 0.00028 0.00357
F17 -0.00465 0.00504 -0.00312
F18 -0.00091 0.00029 0.00275
F19 -0.00136 0.00030 0.00544
F20 0.00030 0.00010 0.00591
F21 -0.00038 0.00031 -0.01333
F22 -0.00021 -0.00069 0.00211
F23 -0.00076 0.00033 0.00426
F24 0.00196 0.00655 0.01175
F25 0.00057 0.00040 0.00207
F26 0.00580 -0.00708 0.00045
Mn1 -0.03310 0.00982 0.16729
Mn2 0.00098 -0.00029 -0.01455
Mn3 0.00005 0.00000 -0.00974
Mn4 -0.00049 -0.00042 -0.01168
Mn5 0.00168 -0.00148 0.00484
Co1 0.01560 -0.00084 0.05015
Co2 -0.00045 0.00024 0.01343
Co3 -0.00379 -0.00108 -0.01637

F7 moved by -0.00240 -0.00017 -0.01481; energy -55944.079314
F1 0.00474 0.00247 0.00433
F2 -0.00065 -0.00013 -0.00224
F3 0.00044 0.00694 -0.01136
F4 -0.00066 0.00093 -0.00180
F5 -0.00117 -0.00123 -0.00135
F6 0.00086 0.00033 -0.00807
F7 -0.03627 0.01216 0.27408
F8 0.00106 -0.00143 -0.00233
F9 -0.00125 -0.00027 -0.00571
F10 -0.00655 -0.00540 -0.00163
F11 0.00707 0.00736 -0.00662
F12 0.00308 -0.00198 -0.01772
F13 -0.00112 0.00118 -0.00129
F14 0.00461 -0.00778 -0.00648
F15 -0.00008 0.00057 -0.00222
F16 -0.00043 -0.00029 -0.00436
F17 0.00471 -0.00514 0.00349
F18 0.00075 -0.00024 -0.00222
F19 0.00138 -0.00042 -0.00583
F20 -0.00038 -0.00010 -0.00609
F21 0.00039 -0.00041 0.01447
F22 0.00064 0.00150 -0.00236
F23 0.00086 -0.00029 -0.00389
F24 -0.00283 -0.00723 -0.01236
F25 -0.00072 -0.00042 -0.00180
F26 -0.00627 0.00713 -0.00067
Mn1 0.03838 -0.01120 -0.18003
Mn2 0.00002 0.00029 0.01564
Mn3 -0.00096 0.00027 0.00852
Mn4 0.00067 0.00023 0.01281
Mn5 -0.00108 0.00167 -0.00529
Co1 -0.01372 0.00038 -0.04270
Co2 0.00075 -0.00033 -0.01493
Co3 0.00370 0.00089 0.01797

F8 moved by 0.01500 0.00000 0.00001; energy -55944.080189
F1 -0.00011 -0.00047 0.00025
F2 -0.00023 -0.00002 -0.00008
F3 0.00043 -0.00053 0.00059
F4 0.00000 0.00049 0.00004
F5 0.02994 -0.00057 0.00385
F6 0.00005 0.00003 0.00048
F7 0.00034 -0.00005 -0.00160
F8 -0.14557 0.10006 -0.00747
F9 0.01508 -0.00591 0.00770
F10 -0.00012 -0.00005 0.00000
F11 0.00015 0.00015 -0.00010
F12 0.00247 -0.00356 -0.01177
F13 0.01273 -0.01995 0.00324
F14 0.00025 -0.00010 0.00006
F15 -0.00001 0.00003 -0.00012
F16 0.00037 0.00044 0.00035
F17 -0.00031 0.00052 0.00010
F18 -0.00297 -0.00014 0.00299
F19 -0.00026 0.00002 0.00002
F20 -0.00002 -0.00001 0.00056
F21 -0.00011 -0.00005 0.00112
F22 -0.00771 -0.00124 -0.00125
F23 0.00623 -0.01007 -0.00335
F24 0.00046 0.00030 0.00045
F25 0.00003 -0.00026 0.00024
F26 -0.00026 -0.00001 -0.00005
Mn1 -0.00235 0.00025 0.00317
Mn2 0.00057 -0.00010 -0.00034
Mn3 0.05461 -0.03921 0.00580
Mn4 -0.00037 -0.00013 0.00018
Mn5 0.00044 0.00012 -0.00113
Co1 -0.00007 0.00000 0.00019
Co2 -0.00007 -0.00027 -0.00280
Co3 0.03642 -0.01971 -0.00138

F8 moved by -0.01500 0.00000 -0.00001; energy -55944.080163
F1 0.00042 0.00027 -0.00008
F2 -0.00022 -0.00009 -0.00024
F3 -0.00067 0.00068 -0.00049
F4 -0.00027 -0.00006 0.00017
F5 -0.02934 0.00009 -0.00309
F6 0.00016 -0.00003 -0.00035
F7 -0.00027 0.00002 -0.00014
F8 0.14939 -0.10122 0.00538
F9 -0.01553 0.00625 -0.00852
F10 -0.00009 -0.00002 -0.00018
F11 0.00005 -0.00001 -0.00027
F12 -0.00237 0.00355 0.01073
F13 -0.01292 0.01967 -0.00272
F14 0.00012 0.00002 -0.00009
F15 0.00007 0.00010 -0.00022
F16 -0.00052 -0.00044 -0.00107
F17 0.00027 -0.00031 -0.00023
F18 0.00271 0.00037 -0.00255
F19 0.00024 -0.00015 -0.00029
F20 -0.00003 0.00002 -0.00070
F21 -0.00005 -0.00004 0.00008
F22 0.00815 0.00207 0.00095
F23 -0.00602 0.00983 0.00357
F24 -0.00092 -0.00040 -0.00063
F25 -0.00017 0.00025 0.00006
F26 -0.00024 -0.00005 -0.00024
Mn1 0.00205 -0.00020 -0.00069
Mn2 0.00054 0.00009 0.00103
Mn3 -0.05377 0.03635 -0.00648
Mn4 0.00054 -0.00007 0.00077
Mn5 0.00023 0.00008 0.00049
Co1 -0.00010 0.00000 0.00079
Co2 0.00037 0.00013 0.00172
Co3 -0.04181 0.02328 0.00350

F8 moved by 0.00000 0.01500 0.00000; energy -55944.079878
F1 0.00064 0.00056 -0.00023
F2 -0.00048 -0.00038 -0.00026
F3 -0.00089 0.00097 -0.00065
F4 0.00006 -0.00047 0.00019
F5 -0.00490 -0.00786 -0.00007
F6 0.00034 -0.00010 -0.00100
F7 -0.00032 0.00005 0.00020
F8 0.09859 -0.18527 0.03321
F9 -0.00989 0.00256 -0.00530
F10 -0.00006 0.00003 -0.00019
F11 0.00001 -0.00007 -0.00029
F12 -0.00447 0.00343 0.01247
F13 -0.01850 0.02363 -0.00081
F14 0.00007 0.00007 -0.00012
F15 -0.00013 0.00036 -0.00028
F16 0.00006 -0.00005 0.00081
F17 0.00040 -0.00048 -0.00032
F18 -0.00209 0.00472 -0.01148
F19 0.00075 0.00047 -0.00317
F20 0.00005 0.00003 -0.00022
F21 -0.00005 -0.00005 0.00004
F22 0.00658 0.03379 -0.00052
F23 -0.00653 0.00696 0.00382
F24 -0.00092 -0.00052 -0.00059
F25 0.00013 0.00058 0.00010
F26 -0.00020 -0.00010 -0.00026
Mn1 0.00185 -0.00063 -0.00147
Mn2 -0.00030 0.00042 0.00260
Mn3 -0.05367 0.10570 -0.02299
Mn4 0.00023 0.00005 -0.00010
Mn5 0.00033 0.00011 0.00046
Co1 -0.00008 -0.00001 0.00095
Co2 0.00064 0.00062 0.00287
Co3 -0.00725 0.01089 -0.00744

F8 moved by 0.00000 -0.01500 0.00000; energy -55944.079843
F1 -0.00034 -0.00076 0.00040
F2 0.00002 0.00027 -0.00005
F3 0.00066 -0.00081 0.00075
F4 -0.00033 0.00090 0.00002
F5 0.00518 0.00814 0.00024
F6 -0.00013 0.00010 0.00114
F7 0.00039 -0.00009 -0.00193
F8 -0.10269 0.19391 -0.03696
F9 0.00962 -0.00260 0.00473
F10 -0.00015 -0.00010 0.00002
F11 0.00019 0.00021 -0.00007
F12 0.00453 -0.00353 -0.01352
F13 0.01881 -0.02441 0.00148
F14 0.00031 -0.00015 0.00009
F15 0.00019 -0.00023 -0.00005
F16 -0.00021 0.00006 -0.00152
F17 -0.00044 0.00069 0.00018
F18 0.00191 -0.00457 0.01223
F19 -0.00076 -0.00060 0.00287
F20 -0.00011 -0.00002 0.00010
F21 -0.00011 -0.00004 0.00117
F22 -0.00649 -0.03326 0.00034
F23 0.00685 -0.00701 -0.00362
F24 0.00046 0.00042 0.00040
F25 -0.00026 -0.00059 0.00020
F26 -0.00029 0.00004 -0.00003
Mn1 -0.00216 0.00069 0.00395
Mn2 0.00141 -0.00043 -0.00193
Mn3 0.05952 -0.11596 0.02439
Mn4 -0.00008 -0.00025 0.00102
Mn5 0.00035 0.00009 -0.00113
Co1 -0.00009 0.00002 0.00002
Co2 -0.00035 -0.00078 -0.00397
Co3 0.00461 -0.00936 0.00897

F8 moved by 0.00240 0.00017 0.01481; energy -55944.080724
F1 0.00021 -0.00010 0.00071
F2 -0.00017 -0.00010 0.00029
F3 -0.00002 -0.00004 0.00054
F4 -0.00011 0.00031 0.00025
F5 0.00755 -0.00401 -0.00037
F6 -0.00021 0.00011 0.00253
F7 -0.00019 0.00001 0.00120
F8 -0.02879 0.04867 -0.07110
F9 0.00635 -0.00307 0.00033
F10 -0.00004 0.00011 0.00047
F11 0.00014 0.00019 0.00037
F12 -0.00457 0.00409 0.00728
F13 0.00488 -0.00415 -0.00505
F14 0.00034 -0.00011 0.00054
F15 -0.00002 -0.00005 0.00032
F16 0.00103 0.00069 0.00207
F17 0.00005 -0.00007 0.00042
F18 0.00501 -0.01487 0.01298
F19 -0.00093 -0.00116 0.00363
F20 -0.00007 -0.00001 0.00311
F21 -0.00035 -0.00009 0.00252
F22 -0.00117 0.00106 -0.00389
F23 -0.00598 0.00826 -0.00274
F24 -0.00002 0.00001 0.00033
F25 -0.00006 -0.00002 0.00027
F26 -0.00009 -0.00012 0.00041
Mn1 0.00025 0.00037 -0.00318
Mn2 0.00173 -0.00030 -0.00331
Mn3 0.02693 -0.03914 0.04675
Mn4 -0.00073 -0.00011 -0.00249
Mn5 0.00078 0.00013 -0.00435
Co1 -0.00044 0.00015 -0.00227
Co2 -0.00050 -0.00039 -0.00391
Co3 -0.01078 0.00376 0.01532

F8 moved by -0.00240 -0.00017 -0.01481; energy -55944.080725
F1 0.00008 -0.00011 -0.00054
F2 -0.00028 0.00000 -0.00060
F3 -0.00021 0.00018 -0.00044
F4 -0.00016 0.00011 -0.00004
F5 -0.00716 0.00390 0.00062
F6 0.00042 -0.00011 -0.00241
F7 0.00026 -0.00004 -0.00296
F8 0.02869 -0.04842 0.07120
F9 -0.00659 0.00323 -0.00086
F10 -0.00017 -0.00018 -0.00064
F11 0.00006 -0.00006 -0.00074
F12 0.00448 -0.00399 -0.00825
F13 -0.00501 0.00389 0.00545
F14 0.00002 0.00002 -0.00058
F15 0.00008 0.00018 -0.00066
F16 -0.00124 -0.00073 -0.00287
F17 -0.00009 0.00028 -0.00056
F18 -0.00507 0.01431 -0.01181
F19 0.00094 0.00111 -0.00403
F20 0.00001 0.00002 -0.00328
F21 0.00019 0.00000 -0.00133
F22 0.00157 -0.00019 0.00371
F23 0.00617 -0.00826 0.00314
F24 -0.00044 -0.00011 -0.00052
F25 -0.00007 0.00000 0.00004
F26 -0.00041 0.00007 -0.00071
Mn1 -0.00057 -0.00030 0.00569
Mn2 -0.00065 0.00029 0.00400
Mn3 -0.02781 0.03916 -0.04878
Mn4 0.00091 -0.00010 0.00343
Mn5 -0.00012 0.00007 0.00374
Co1 0.00027 -0.00015 0.00327
Co2 0.00079 0.00024 0.00282
Co3 0.01107 -0.00433 -0.01452

F9 moved by 0.01500 0.00000 0.00001; energy -55944.080684
F1 0.00032 0.00010 0.00037
F2 -0.00018 0.00010 0.00019
F3 -0.00029 0.00022 0.00008
F4 0.00024 0.00063 0.00151
F5 -0.00106 0.00185 -0.00215
F6 0.00007 -0.00003 0.00084
F7 -0.00018 0.00004 0.00037
F8 0.01578 -0.01032 0.00413
F9 -0.07944 -0.00972 -0.13994
F10 -0.00007 0.00004 0.00016
F11 0.00012 0.00012 0.00008
F12 -0.00052 0.00029 0.00260
F13 0.00114 -0.00568 -0.00528
F14 0.00025 -0.00007 0.00025
F15 0.00015 -0.00014 0.00013
F16 0.00025 -0.00156 -0.00186
F17 0.00008 -0.00010 0.00020
F18 0.00052 -0.00014 -0.00009
F19 0.00729 -0.00060 0.00105
F20 -0.00014 -0.00001 0.00095
F21 -0.00019 -0.00007 0.00140
F22 0.00819 0.01078 0.00330
F23 0.00323 0.00008 -0.00370
F24 -0.00034 -0.00016 -0.00001
F25 -0.00017 -0.00066 0.00140
F26 -0.00016 -0.00008 0.00010
Mn1 0.00100 -0.00023 -0.00127
Mn2 0.00007 0.00052 -0.00277
Mn3 -0.01100 0.00336 0.00479
Mn4 0.00087 -0.00040 -0.00054
Mn5 0.00044 0.00010 -0.00205
Co1 -0.00025 0.00007 -0.00080
Co2 -0.00003 -0.00009 -0.00125
Co3 0.05398 0.01178 0.13779

F9 moved by -0.01500 0.00000 -0.00001; energy -55944.080681
F1 -0.00004 -0.00029 -0.00021
F2 -0.00027 -0.00021 -0.00050
F3 0.00005 -0.00006 0.00002
F4 -0.00051 -0.00021 -0.00131
F5 0.00128 -0.00184 0.00232
F6 0.00013 0.00003 -0.00072
F7 0.00026 -0.00008 -0.00211
F8 -0.01485 0.00925 -0.00424
F9 0.08039 0.00952 0.13663
F10 -0.00015 -0.00011 -0.00034
F11 0.00008 0.00001 -0.00045
F12 0.00062 -0.00031 -0.00362
F13 -0.00123 0.00551 0.00569
F14 0.00009 -0.00001 -0.00029
F15 -0.00009 0.00027 -0.00046
F16 -0.00041 0.00153 0.00116
F17 -0.00012 0.00031 -0.00034
F18 -0.00063 0.00017 0.00061
F19 -0.00735 0.00056 -0.00160
F20 0.00008 0.00002 -0.00109
F21 0.00002 -0.00003 -0.00021
F22 -0.00771 -0.00985 -0.00344
F23 -0.00314 -0.00005 0.00418
F24 -0.00010 0.00006 -0.00016
F25 0.00005 0.00064 -0.00106
F26 -0.00032 0.00002 -0.00038
Mn1 -0.00129 0.00028 0.00371
Mn2 0.00101 -0.00052 0.00347
Mn3 0.00994 -0.00298 -0.00629
Mn4 -0.00071 0.00020 0.00143
Mn5 0.00023 0.00010 0.00142
Co1 0.00009 -0.00007 0.00179
Co2 0.00032 -0.00006 0.00019
Co3 -0.05574 -0.01179 -0.13382

F9 moved by 0.00000 0.01500 0.00000; energy -55944.081058
F1 0.00016 -0.00008 0.00017
F2 -0.00046 -0.00036 -0.00010
F3 -0.00010 0.00014 0.00022
F4 0.00047 0.00038 0.00134
F5 0.00505 0.00725 -0.00846
F6 0.00011 -0.00006 0.00006
F7 -0.00002 -0.00001 -0.00055
F8 -0.00574 0.00221 -0.00236
F9 -0.00912 -0.02976 -0.02844
F10 -0.00009 0.00000 -0.00001
F11 0.00010 0.00006 -0.00012
F12 -0.00006 -0.00021 -0.00014
F13 -0.00588 0.00486 0.00734
F14 0.00018 -0.00004 0.00005
F15 -0.00002 0.00012 -0.00007
F16 -0.00177 0.00376 0.00263
F17 0.00001 0.00005 0.00000
F18 0.00005 0.00074 0.00055
F19 0.00001 -0.00058 -0.00128
F20 0.00002 0.00002 0.00062
F21 -0.00013 -0.00005 0.00087
F22 0.01131 0.00979 0.00347
F23 0.00012 0.00884 -0.00027
F24 -0.00024 -0.00019 -0.00012
F25 -0.00057 0.00085 -0.00254
F26 -0.00021 -0.00006 -0.00007
Mn1 0.00003 0.00024 0.00056
Mn2 0.00067 0.00113 0.00040
Mn3 -0.00492 -0.01247 -0.00021
Mn4 -0.00045 -0.00085 -0.00089
Mn5 0.00044 0.00011 -0.00094
Co1 -0.00011 0.00002 0.00019
Co2 0.00008 -0.00023 -0.00079
Co3 0.01110 0.00436 0.02885

F9 moved by 0.00000 -0.01500 0.00000; energy -55944.081052
F1 0.00012 -0.00012 -0.00001
F2 0.00002 0.00026 -0.00022
F3 -0.00014 -0.00001 -0.00011
F4 -0.00075 0.00005 -0.00115
F5 -0.00490 -0.00731 0.00891
F6 0.00009 0.00006 0.00005
F7 0.00010 -0.00003 -0.00121
F8 0.00646 -0.00297 0.00206
F9 0.01012 0.03079 0.03072
F10 -0.00013 -0.00007 -0.00016
F11 0.00011 0.00006 -0.00026
F12 0.00012 0.00018 -0.00097
F13 0.00567 -0.00502 -0.00686
F14 0.00017 -0.00005 -0.00010
F15 0.00009 0.00000 -0.00027
F16 0.00168 -0.00389 -0.00348
F17 -0.00005 0.00018 -0.00015
F18 -0.00018 -0.00070 0.00000
F19 -0.00001 0.00045 0.00100
F20 -0.00007 -0.00001 -0.00079
F21 -0.00004 -0.00004 0.00031
F22 -0.01077 -0.00896 -0.00358
F23 -0.00027 -0.00883 0.00084
F24 -0.00020 0.00009 -0.00005
F25 0.00042 -0.00087 0.00280
F26 -0.00027 0.00000 -0.00022
Mn1 -0.00034 -0.00018 0.00192
Mn2 0.00042 -0.00115 0.00030
Mn3 0.00401 0.01272 -0.00134
Mn4 0.00065 0.00064 0.00187
Mn5 0.00022 0.00009 0.00033
Co1 -0.00005 -0.00001 0.00082
Co2 0.00022 0.00008 -0.00029
Co3 -0.01251 -0.00544 -0.03073

F9 moved by 0.00240 0.00017 0.01481; energy -55944.078025
F1 0.00094 0.00067 0.00147
F2 0.00043 0.00067 0.00109
F3 -0.00034 0.00024 0.00126
F4 0.00119 0.00168 0.00350
F5 -0.00735 -0.01391 0.00952
F6 -0.00029 0.00015 0.00583
F7 -0.00078 0.00020 0.00493
F8 0.01087 -0.00695 -0.00027
F9 -0.15667 -0.03273 -0.42004
F10 0.00004 0.00030 0.00127
F11 0.00023 0.00042 0.00121
F12 -0.00088 0.00086 0.00933
F13 -0.01090 0.01184 0.00812
F14 0.00061 -0.00023 0.00139
F15 0.00040 -0.00071 0.00105
F16 -0.00161 0.00319 0.00103
F17 0.00050 -0.00079 0.00129
F18 0.00020 0.00014 -0.00052
F19 0.00094 -0.00113 0.00480
F20 -0.00036 -0.00009 0.00628
F21 -0.00069 -0.00017 0.00519
F22 0.00853 0.00920 -0.00038
F23 0.00402 -0.00026 -0.00996
F24 -0.00033 -0.00030 0.00116
F25 0.00134 -0.00349 0.00671
F26 0.00014 -0.00025 0.00121
Mn1 0.00214 -0.00051 -0.01064
Mn2 -0.00170 0.00002 -0.01070
Mn3 0.00005 0.00020 0.01823
Mn4 0.00017 -0.00068 -0.00646
Mn5 0.00112 0.00009 -0.00990
Co1 -0.00100 0.00039 -0.00645
Co2 -0.00010 -0.00028 -0.00547
Co3 0.14915 0.03222 0.38490

F9 moved by -0.00240 -0.00017 -0.01481; energy -55944.078207
F1 -0.00062 -0.00085 -0.00128
F2 -0.00087 -0.00077 -0.00138
F3 0.00008 -0.00005 -0.00117
F4 -0.00151 -0.00131 -0.00339
F5 0.00726 0.01346 -0.00917
F6 0.00048 -0.00015 -0.00560
F7 0.00083 -0.00023 -0.00653
F8 -0.00990 0.00600 -0.00027
F9 0.14212 0.02953 0.38659
F10 -0.00026 -0.00038 -0.00143
F11 -0.00003 -0.00026 -0.00154
F12 0.00102 -0.00085 -0.00985
F13 0.01037 -0.01169 -0.00767
F14 -0.00023 0.00014 -0.00140
F15 -0.00033 0.00082 -0.00136
F16 0.00148 -0.00323 -0.00169
F17 -0.00052 0.00096 -0.00140
F18 -0.00032 -0.00011 0.00095
F19 -0.00105 0.00105 -0.00502
F20 0.00030 0.00009 -0.00631
F21 0.00052 0.00008 -0.00393
F22 -0.00801 -0.00822 0.00000
F23 -0.00378 0.00028 0.01022
F24 -0.00015 0.00019 -0.00134
F25 -0.00150 0.00362 -0.00662
F26 -0.00064 0.00019 -0.00148
Mn1 -0.00235 0.00054 0.01287
Mn2 0.00280 -0.00005 0.01118
Mn3 -0.00114 0.00002 -0.01916
Mn4 -0.00002 0.00048 0.00725
Mn5 -0.00044 0.00011 0.00911
Co1 0.00081 -0.00038 0.00732
Co2 0.00040 0.00013 0.00438
Co3 -0.13483 -0.02916 -0.35091

F10 moved by 0.01500 0.00000 0.00001; energy -55944.080261
F1 -0.00080 -0.00037 0.00170
F2 0.00027 0.00022 0.00054
F3 0.00045 -0.00055 0.00002
F4 -0.00030 0.00055 0.00007
F5 0.00010 -0.00002 0.00017
F6 0.00155 0.00245 -0.00857
F7 0.00528 0.00220 0.00471
F8 0.00036 -0.00036 -0.00009
F9 -0.00012 0.00005 -0.00006
F10 -0.13578 -0.10189 -0.00609
F11 0.00239 0.00761 0.00304
F12 -0.00012 0.00008 0.00042
F13 -0.00008 -0.00009 0.00024
F14 0.02905 0.00505 0.00492
F15 0.00043 -0.00042 0.00014
F16 -0.00001 0.00003 -0.00021
F17 -0.00039 0.00058 -0.00006
F18 -0.00014 -0.00002 0.00025
F19 0.00038 -0.00016 -0.00074
F20 -0.00198 -0.00064 0.00077
F21 0.00460 0.01007 -0.00455
F22 0.00021 0.00033 -0.00003
F23 0.00003 0.00002 0.00038
F24 0.00036 0.00062 -0.00002
F25 -0.00023 -0.00023 0.00024
F26 -0.00460 -0.00501 -0.00135
Mn1 -0.00026 -0.00081 -0.00206
Mn2 -0.00146 0.00046 0.00228
Mn3 -0.00046 0.00015 -0.00104
Mn4 -0.00012 -0.00017 -0.00134
Mn5 0.06433 0.05716 0.01239
Co1 0.03610 0.02300 -0.00777
Co2 0.00117 0.00026 0.00169
Co3 -0.00020 -0.00015 -0.00004

F10 moved by -0.01500 0.00000 -0.00001; energy -55944.080254
F1 0.00110 0.00021 -0.00149
F2 -0.00072 -0.00032 -0.00085
F3 -0.00067 0.00069 0.00007
F4 0.00003 -0.00012 0.00014
F5 0.00002 -0.00009 0.00009
F6 -0.00123 -0.00245 0.00862
F7 -0.00532 -0.00232 -0.00658
F8 0.00041 -0.00048 -0.00023
F9 -0.00009 0.00003 -0.00040
F10 0.13750 0.10104 0.00377
F11 -0.00192 -0.00698 -0.00326
F12 0.00018 -0.00011 -0.00156
F13 -0.00014 -0.00001 0.00015
F14 -0.02803 -0.00476 -0.00447
F15 -0.00037 0.00054 -0.00047
F16 -0.00017 -0.00003 -0.00052
F17 0.00034 -0.00036 -0.00008
F18 -0.00002 0.00006 0.00028
F19 -0.00038 0.00005 0.00044
F20 0.00185 0.00052 -0.00085
F21 -0.00469 -0.00993 0.00541
F22 0.00023 0.00047 -0.00017
F23 0.00006 0.00002 0.00009
F24 -0.00078 -0.00073 -0.00014
F25 0.00010 0.00021 0.00007
F26 0.00402 0.00504 0.00101
Mn1 -0.00010 0.00084 0.00454
Mn2 0.00252 -0.00046 -0.00152
Mn3 -0.00048 0.00013 -0.00039
Mn4 0.00029 -0.00005 0.00227
Mn5 -0.06265 -0.05428 -0.01225
Co1 -0.04004 -0.02588 0.00990
Co2 -0.00084 -0.00037 -0.00274
Co3 -0.00004 -0.00008 0.00111

F10 moved by 0.00000 0.01500 0.00000; energy -55944.079609
F1 0.00030 -0.00133 0.00267
F2 0.00042 0.00043 0.00065
F3 0.00061 -0.00081 0.00003
F4 -0.00040 0.00067 0.00018
F5 0.00013 0.00001 0.00025
F6 0.00342 0.00239 -0.00924
F7 0.00241 0.00142 0.00410
F8 0.00036 -0.00034 -0.00001
F9 -0.00011 0.00006 0.00014
F10 -0.10488 -0.22523 -0.03682
F11 0.00753 0.02008 0.00015
F12 -0.00010 0.00014 0.00101
F13 -0.00006 -0.00012 0.00031
F14 0.00338 -0.00494 -0.00033
F15 0.00044 -0.00054 0.00011
F16 0.00008 0.00003 0.00011
F17 -0.00053 0.00108 -0.00013
F18 -0.00020 -0.00004 0.00043
F19 0.00040 -0.00016 -0.00080
F20 0.00145 0.00215 0.00660
F21 0.00678 0.00752 -0.00513
F22 0.00022 0.00030 0.00006
F23 -0.00001 0.00002 0.00058
F24 0.00062 0.00099 0.00004
F25 -0.00028 -0.00033 0.00034
F26 -0.00513 0.03030 0.00066
Mn1 -0.00110 -0.00142 -0.00364
Mn2 -0.00131 0.00037 0.00246
Mn3 -0.00046 0.00015 -0.00155
Mn4 -0.00051 0.00008 -0.00270
Mn5 0.07361 0.16069 0.03540
Co1 0.01223 0.00592 0.00284
Co2 0.00094 0.00065 0.00182
Co3 -0.00026 -0.00018 -0.00063

F10 moved by 0.00000 -0.01500 0.00000; energy -55944.079675
F1 -0.00003 0.00122 -0.00245
F2 -0.00086 -0.00053 -0.00095
F3 -0.00080 0.00090 0.00007
F4 0.00013 -0.00024 0.00002
F5 -0.00002 -0.00014 0.00000
F6 -0.00318 -0.00230 0.00927
F7 -0.00236 -0.00141 -0.00578
F8 0.00039 -0.00046 -0.00030
F9 -0.00023 -0.00001 -0.00052
F10 0.09822 0.21216 0.03219
F11 -0.00644 -0.01891 -0.00016
F12 0.00018 -0.00017 -0.00211
F13 -0.00017 0.00004 0.00006
F14 -0.00290 0.00426 0.00011
F15 -0.00037 0.00066 -0.00044
F16 -0.00025 -0.00003 -0.00084
F17 0.00044 -0.00081 -0.00002
F18 -0.00001 0.00009 0.00013
F19 -0.00041 0.00005 0.00051
F20 -0.00156 -0.00226 -0.00647
F21 -0.00664 -0.00755 0.00583
F22 0.00022 0.00046 -0.00024
F23 0.00009 0.00002 -0.00009
F24 -0.00100 -0.00112 -0.00017
F25 0.00015 0.00031 -0.00003
F26 0.00427 -0.02964 -0.00088
Mn1 0.00076 0.00139 0.00597
Mn2 0.00234 -0.00038 -0.00167
Mn3 -0.00045 0.00012 0.00009
Mn4 0.00066 -0.00029 0.00357
Mn5 -0.06548 -0.14757 -0.03212
Co1 -0.01427 -0.00712 -0.00138
Co2 -0.00058 -0.00073 -0.00286
Co3 0.00014 -0.00003 0.00162

F10 moved by 0.00240 0.00017 0.01481; energy -55944.080727
F1 0.00223 0.00134 0.00937
F2 -0.00002 0.00006 0.00036
F3 0.00035 -0.00046 0.00043
F4 -0.00010 0.00010 0.00068
F5 0.00023 0.00004 0.00068
F6 -0.00366 -0.00265 0.00561
F7 0.00223 0.00195 0.00132
F8 0.00046 -0.00050 0.00040
F9 0.00008 0.00011 0.00113
F10 -0.02836 -0.05334 -0.06947
F11 0.00341 0.00139 -0.00650
F12 0.00013 0.00028 0.00227
F13 -0.00001 -0.00022 0.00074
F14 0.00866 0.00507 -0.00127
F15 0.00010 -0.00003 0.00011
F16 0.00004 -0.00002 0.00094
F17 -0.00010 0.00027 0.00019
F18 -0.00039 0.00006 0.00247
F19 -0.00032 0.00009 0.00127
F20 0.00407 0.01122 0.00954
F21 -0.00717 -0.01033 -0.00189
F22 0.00034 0.00041 0.00050
F23 -0.00027 0.00012 0.00164
F24 0.00073 0.00094 0.00044
F25 0.00004 0.00008 0.00067
F26 -0.00106 -0.00162 -0.00469
Mn1 -0.00313 -0.00229 -0.00394
Mn2 0.00088 -0.00057 -0.00379
Mn3 -0.00028 0.00008 -0.00459
Mn4 -0.00035 0.00025 -0.00378
Mn5 0.03310 0.05156 0.05209
Co1 -0.01244 -0.00443 0.01332
Co2 0.00107 0.00130 -0.00285
Co3 -0.00050 -0.00027 -0.00340

F10 moved by -0.00240 -0.00017 -0.01481; energy -55944.080728
F1 -0.00205 -0.00155 -0.00968
F2 -0.00042 -0.00016 -0.00067
F3 -0.00055 0.00057 -0.00033
F4 -0.00017 0.00034 -0.00048
F5 -0.00012 -0.00017 -0.00044
F6 0.00380 0.00259 -0.00548
F7 -0.00227 -0.00206 -0.00305
F8 0.00029 -0.00030 -0.00072
F9 -0.00043 -0.00005 -0.00153
F10 0.02725 0.05197 0.07017
F11 -0.00322 -0.00110 0.00615
F12 -0.00005 -0.00031 -0.00340
F13 -0.00022 0.00013 -0.00037
F14 -0.00810 -0.00521 0.00109
F15 -0.00003 0.00015 -0.00044
F16 -0.00021 0.00001 -0.00168
F17 0.00001 -0.00001 -0.00033
F18 0.00018 -0.00001 -0.00194
F19 0.00032 -0.00021 -0.00158
F20 -0.00405 -0.01075 -0.00908
F21 0.00718 0.01028 0.00299
F22 0.00009 0.00035 -0.00068
F23 0.00035 -0.00008 -0.00117
F24 -0.00115 -0.00110 -0.00057
F25 -0.00018 -0.00011 -0.00036
F26 0.00062 0.00151 0.00452
Mn1 0.00291 0.00238 0.00635
Mn2 0.00017 0.00055 0.00459
Mn3 -0.00063 0.00019 0.00317
Mn4 0.00050 -0.00044 0.00468
Mn5 -0.03221 -0.05074 -0.05334
Co1 0.01275 0.00471 -0.01266
Co2 -0.00077 -0.00145 0.00177
Co3 0.00039 0.00007 0.00443

F11 moved by 0.01500 0.00000 0.00001; energy -55944.080251
F1 0.00090 0.00044 0.00077
F2 -0.00162 -0.00044 0.00175
F3 -0.00046 0.00059 0.00007
F4 0.00014 -0.00018 0.00013
F5 0.00004 -0.00008 0.00020
F6 0.00704 0.00265 0.00613
F7 0.00118 0.00171 -0.00812
F8 0.00044 -0.00053 -0.00013
F9 -0.00003 0.00004 -0.00013
F10 0.00190 0.00666 0.00274
F11 -0.13788 -0.10184 -0.00668
F12 0.00033 -0.00016 -0.00146
F13 -0.00013 -0.00003 0.00026
F14 -0.00400 -0.00456 -0.00121
F15 -0.00016 0.00031 -0.00013
F16 -0.00021 -0.00005 -0.00045
F17 0.00054 -0.00058 0.00027
F18 -0.00008 0.00005 0.00087
F19 -0.00023 0.00001 0.00049
F20 0.00326 0.00792 -0.00585
F21 -0.00289 -0.00102 -0.00004
F22 0.00026 0.00050 -0.00007
F23 -0.00002 0.00004 0.00039
F24 -0.00064 -0.00048 0.00005
F25 0.00036 0.00057 0.00024
F26 0.02766 0.00502 0.00456
Mn1 -0.00195 0.00063 0.00291
Mn2 0.00051 -0.00070 -0.00295
Mn3 -0.00040 0.00011 -0.00124
Mn4 0.00164 0.00044 0.00320
Mn5 0.06318 0.05674 0.01464
Co1 0.04125 0.02633 -0.00949
Co2 0.00017 -0.00001 -0.00217
Co3 -0.00010 -0.00011 0.00040

F11 moved by -0.01500 0.00000 -0.00001; energy -55944.080259
F1 -0.00062 -0.00062 -0.00061
F2 0.00114 0.00032 -0.00217
F3 0.00023 -0.00045 0.00003
F4 -0.00041 0.00060 0.00007
F5 0.00008 -0.00002 0.00006
F6 -0.00671 -0.00255 -0.00589
F7 -0.00117 -0.00174 0.00642
F8 0.00033 -0.00031 -0.00020
F9 -0.00018 0.00003 -0.00033
F10 -0.00241 -0.00726 -0.00306
F11 0.13594 0.10264 0.00842
F12 -0.00027 0.00013 0.00032
F13 -0.00008 -0.00007 0.00013
F14 0.00449 0.00437 0.00124
F15 0.00022 -0.00019 -0.00020
F16 0.00004 0.00005 -0.00029
F17 -0.00059 0.00081 -0.00042
F18 -0.00007 -0.00002 -0.00036
F19 0.00022 -0.00012 -0.00079
F20 -0.00334 -0.00809 0.00600
F21 0.00285 0.00110 0.00118
F22 0.00017 0.00030 -0.00013
F23 0.00010 0.00000 0.00007
F24 0.00020 0.00036 -0.00021
F25 -0.00050 -0.00059 0.00007
F26 -0.02884 -0.00547 -0.00535
Mn1 0.00165 -0.00058 -0.00047
Mn2 0.00062 0.00072 0.00367
Mn3 -0.00055 0.00017 -0.00018
Mn4 -0.00152 -0.00068 -0.00228
Mn5 -0.06350 -0.05920 -0.01592
Co1 -0.03753 -0.02339 0.00934
Co2 0.00013 -0.00012 0.00112
Co3 -0.00014 -0.00011 0.00067

F11 moved by 0.00000 0.01500 0.00000; energy -55944.079654
F1 0.00110 0.00074 0.00092
F2 -0.00017 -0.00206 0.00252
F3 -0.00063 0.00078 0.00023
F4 0.00013 -0.00028 0.00016
F5 0.00005 -0.00011 0.00028
F6 0.00310 0.00160 0.00473
F7 0.00258 0.00154 -0.00860
F8 0.00045 -0.00054 -0.00005
F9 -0.00010 0.00003 0.00013
F10 0.00674 0.01894 -0.00042
F11 -0.09890 -0.21500 -0.03855
F12 0.00035 -0.00015 -0.00133
F13 -0.00014 -0.00003 0.00034
F14 -0.00386 0.02832 0.00088
F15 -0.00014 0.00068 -0.00024
F16 -0.00026 -0.00009 -0.00022
F17 0.00058 -0.00074 0.00033
F18 -0.00017 0.00010 0.00140
F19 -0.00027 0.00007 0.00085
F20 0.00476 0.00600 -0.00718
F21 0.00143 0.00311 0.00686
F22 0.00030 0.00051 0.00003
F23 -0.00009 0.00007 0.00062
F24 -0.00072 -0.00067 0.00021
F25 0.00052 0.00084 0.00028
F26 0.00299 -0.00423 -0.00027
Mn1 -0.00172 0.00059 0.00287
Mn2 -0.00031 -0.00122 -0.00421
Mn3 -0.00031 0.00008 -0.00189
Mn4 0.00177 0.00095 0.00338
Mn5 0.06706 0.15314 0.03668
Co1 0.01389 0.00697 0.00285
Co2 0.00001 0.00019 -0.00343
Co3 -0.00004 -0.00011 -0.00018

F11 moved by 0.00000 -0.01500 0.00000; energy -55944.079584
F1 -0.00088 -0.00090 -0.00081
F2 -0.00031 0.00191 -0.00299
F3 0.00044 -0.00069 -0.00014
F4 -0.00040 0.00073 0.00004
F5 0.00006 -0.00003 -0.00004
F6 -0.00287 -0.00165 -0.00470
F7 -0.00254 -0.00164 0.00695
F8 0.00030 -0.00026 -0.00028
F9 -0.00025 0.00002 -0.00055
F10 -0.00786 -0.02005 -0.00011
F11 0.10576 0.22864 0.04271
F12 -0.00026 0.00012 0.00016
F13 -0.00009 -0.00006 0.00003
F14 0.00459 -0.02904 -0.00098
F15 0.00020 -0.00056 -0.00008
F16 0.00009 0.00010 -0.00053
F17 -0.00068 0.00101 -0.00047
F18 -0.00004 -0.00005 -0.00089
F19 0.00027 -0.00019 -0.00118
F20 -0.00498 -0.00603 0.00750
F21 -0.00144 -0.00308 -0.00599
F22 0.00014 0.00026 -0.00022
F23 0.00017 -0.00003 -0.00016
F24 0.00032 0.00053 -0.00034
F25 -0.00068 -0.00089 0.00003
F26 -0.00361 0.00477 0.00015
Mn1 0.00145 -0.00053 -0.00047
Mn2 0.00142 0.00130 0.00507
Mn3 -0.00060 0.00019 0.00051
Mn4 -0.00167 -0.00124 -0.00249
Mn5 -0.07410 -0.16645 -0.04115
Co1 -0.01222 -0.00577 -0.00231
Co2 0.00031 -0.00032 0.00241
Co3 -0.00007 -0.00009 0.00126

F11 moved by 0.00240 0.00017 0.01481; energy -55944.080672
F1 0.00045 0.00013 0.00074
F2 0.00181 0.00111 0.01382
F3 -0.00013 -0.00005 0.00071
F4 0.00007 -0.00009 0.00045
F5 0.00023 0.00002 0.00068
F6 0.00292 0.00239 0.00084
F7 -0.00297 -0.00185 0.00495
F8 0.00046 -0.00052 0.00039
F9 0.00009 0.00010 0.00117
F10 0.00345 0.00140 -0.00646
F11 -0.02993 -0.05815 -0.07694
F12 -0.00009 0.00025 0.00235
F13 -0.00002 -0.00020 0.00074
F14 -0.00071 -0.00175 -0.00450
F15 0.00017 0.00003 -0.00017
F16 -0.00023 -0.00012 0.00076
F17 0.00003 0.00002 0.00037
F18 -0.00038 0.00018 0.00264
F19 -0.00005 0.00023 0.00141
F20 -0.00662 -0.00873 -0.00308
F21 0.00471 0.01434 0.01142
F22 0.00035 0.00044 0.00048
F23 -0.00030 0.00013 0.00165
F24 -0.00005 0.00002 0.00053
F25 0.00083 0.00091 0.00061
F26 0.00790 0.00526 -0.00121
Mn1 0.00043 -0.00058 -0.00377
Mn2 -0.00297 -0.00254 -0.00346
Mn3 -0.00023 0.00006 -0.00457
Mn4 0.00216 0.00186 -0.00179
Mn5 0.03148 0.05009 0.05355
Co1 -0.01198 -0.00409 0.01328
Co2 -0.00036 -0.00002 -0.00407
Co3 -0.00052 -0.00026 -0.00342

F11 moved by -0.00240 -0.00017 -0.01481; energy -55944.080681
F1 -0.00022 -0.00028 -0.00061
F2 -0.00220 -0.00116 -0.01347
F3 -0.00006 0.00014 -0.00061
F4 -0.00033 0.00052 -0.00024
F5 -0.00011 -0.00015 -0.00044
F6 -0.00260 -0.00230 -0.00077
F7 0.00310 0.00187 -0.00674
F8 0.00029 -0.00028 -0.00071
F9 -0.00042 -0.00004 -0.00156
F10 -0.00366 -0.00163 0.00625
F11 0.03096 0.05959 0.07549
F12 0.00016 -0.00028 -0.00346
F13 -0.00021 0.00011 -0.00037
F14 0.00103 0.00169 0.00435
F15 -0.00010 0.00009 -0.00017
F16 0.00005 0.00012 -0.00150
F17 -0.00012 0.00023 -0.00051
F18 0.00018 -0.00013 -0.00210
F19 0.00005 -0.00033 -0.00170
F20 0.00645 0.00867 0.00301
F21 -0.00489 -0.01506 -0.01092
F22 0.00009 0.00032 -0.00066
F23 0.00038 -0.00009 -0.00117
F24 -0.00035 -0.00016 -0.00065
F25 -0.00094 -0.00091 -0.00030
F26 -0.00858 -0.00528 0.00105
Mn1 -0.00070 0.00064 0.00616
Mn2 0.00397 0.00249 0.00424
Mn3 -0.00068 0.00021 0.00313
Mn4 -0.00196 -0.00204 0.00274
Mn5 -0.03097 -0.05033 -0.05344
Co1 0.01133 0.00382 -0.01192
Co2 0.00068 -0.00012 0.00303
Co3 0.00039 0.00006 0.00443

F12 moved by 0.01500 0.00000 0.00001; energy -55944.080611
F1 -0.00056 0.00297 0.00942
F2 -0.00024 -0.00004 -0.00030
F3 0.00321 -0.00482 -0.00629
F4 -0.00016 0.00028 -0.00001
F5 0.00631 0.00709 0.00388
F6 0.00014 0.00000 -0.00077
F7 -0.00422 -0.00016 -0.00299
F8 0.00278 -0.00493 -0.00511
F9 -0.00064 -0.00005 -0.00112
F10 -0.00027 -0.00018 0.00004
F11 0.00041 0.00037 -0.00036
F12 -0.08948 0.00355 0.03174
F13 0.01255 -0.00811 0.00562
F14 0.00042 -0.00039 -0.00024
F15 0.00004 0.00008 -0.00031
F16 -0.00014 -0.00002 -0.00073
F17 -0.00223 -0.00125 0.00456
F18 0.00294 -0.00021 -0.00091
F19 0.00017 -0.00009 -0.00054
F20 -0.00002 0.00001 -0.00068
F21 0.00012 0.00002 0.00074
F22 0.00082 0.00294 -0.00323
F23 0.00058 -0.00014 -0.00029
F24 0.01236 0.00396 -0.01142
F25 -0.00011 -0.00007 0.00004
F26 -0.00040 0.00019 -0.00006
Mn1 0.05088 -0.00526 -0.05105
Mn2 0.00039 0.00003 0.00139
Mn3 -0.00831 0.00289 0.00235
Mn4 0.00020 -0.00007 0.00142
Mn5 -0.00011 0.00004 -0.00025
Co1 0.00035 -0.00012 0.00145
Co2 -0.00349 -0.00065 -0.00398
Co3 0.01570 0.00212 0.02793

F12 moved by -0.01500 0.00000 -0.00001; energy -55944.080611
F1 0.00089 -0.00307 -0.00917
F2 -0.00020 -0.00006 -0.00002
F3 -0.00349 0.00517 0.00651
F4 -0.00010 0.00014 0.00022
F5 -0.00621 -0.00728 -0.00370
F6 0.00007 0.00000 0.00089
F7 0.00429 0.00014 0.00139
F8 -0.00205 0.00406 0.00473
F9 0.00050 0.00014 0.00061
F10 0.00005 0.00010 -0.00021
F11 -0.00020 -0.00023 0.00000
F12 0.08934 -0.00368 -0.03377
F13 -0.01299 0.00821 -0.00548
F14 -0.00004 0.00030 0.00021
F15 0.00002 0.00004 -0.00003
F16 -0.00003 0.00002 0.00000
F17 0.00217 0.00143 -0.00477
F18 -0.00308 0.00024 0.00140
F19 -0.00017 -0.00002 0.00024
F20 -0.00003 0.00000 0.00054
F21 -0.00028 -0.00011 0.00048
F22 -0.00046 -0.00216 0.00304
F23 -0.00049 0.00018 0.00074
F24 -0.01327 -0.00433 0.01172
F25 -0.00002 0.00006 0.00027
F26 -0.00011 -0.00025 -0.00024
Mn1 -0.05064 0.00540 0.05446
Mn2 0.00070 -0.00005 -0.00070
Mn3 0.00735 -0.00265 -0.00374
Mn4 -0.00003 -0.00013 -0.00047
Mn5 0.00078 0.00016 -0.00041
Co1 -0.00051 0.00012 -0.00046
Co2 0.00380 0.00053 0.00288
Co3 -0.01556 -0.00240 -0.02719

F12 moved by 0.00000 0.01500 0.00000; energy -55944.080849
F1 0.00057 0.00049 0.00698
F2 -0.00017 -0.00003 0.00005
F3 -0.00873 0.00689 0.01027
F4 -0.00008 0.00017 0.00034
F5 0.00953 0.00848 0.00477
F6 0.00003 0.00001 0.00109
F7 -0.00037 -0.00426 0.00118
F8 -0.00315 0.00305 0.00443
F9 0.00023 -0.00013 0.00055
F10 -0.00001 0.00012 0.00020
F11 -0.00004 -0.00007 0.00010
F12 0.00337 -0.05763 -0.01680
F13 -0.00581 0.00269 -0.00372
F14 0.00016 0.00006 0.00020
F15 0.00006 -0.00001 0.00004
F16 -0.00005 0.00008 0.00004
F17 0.00087 0.00188 -0.01172
F18 0.00000 0.00907 -0.00136
F19 -0.00012 -0.00005 0.00042
F20 -0.00005 0.00000 0.00099
F21 -0.00025 0.00009 0.00104
F22 0.00325 0.00461 -0.00632
F23 0.00021 0.00046 0.00041
F24 0.00471 -0.00094 -0.00630
F25 -0.00001 0.00000 0.00037
F26 -0.00018 -0.00013 -0.00016
Mn1 -0.00284 0.03153 0.01249
Mn2 0.00059 0.00000 -0.00126
Mn3 -0.00378 -0.00792 0.00033
Mn4 -0.00003 -0.00017 -0.00089
Mn5 0.00060 0.00000 -0.00148
Co1 -0.00039 0.00015 -0.00083
Co2 0.00162 -0.00400 0.00119
Co3 0.00026 0.00550 0.00332

F12 moved by 0.00000 -0.01500 0.00000; energy -55944.080849
F1 -0.00021 -0.00069 -0.00669
F2 -0.00028 -0.00007 -0.00037
F3 0.00817 -0.00649 -0.00988
F4 -0.00019 0.00026 -0.00014
F5 -0.00960 -0.00870 -0.00464
F6 0.00018 -0.00001 -0.00098
F7 0.00041 0.00421 -0.00285
F8 0.00395 -0.00391 -0.00482
F9 -0.00037 0.00022 -0.00109
F10 -0.00020 -0.00020 -0.00037
F11 0.00024 0.00021 -0.00048
F12 -0.00383 0.05771 0.01592
F13 0.00560 -0.00287 0.00410
F14 0.00021 -0.00015 -0.00024
F15 0.00001 0.00013 -0.00038
F16 -0.00012 -0.00008 -0.00078
F17 -0.00085 -0.00174 0.01182
F18 0.00008 -0.00905 0.00185
F19 0.00012 -0.00007 -0.00073
F20 0.00000 0.00000 -0.00116
F21 0.00009 -0.00018 0.00017
F22 -0.00282 -0.00381 0.00601
F23 -0.00012 -0.00043 0.00004
F24 -0.00522 0.00089 0.00610
F25 -0.00012 -0.00002 -0.00006
F26 -0.00033 0.00008 -0.00013
Mn1 0.00302 -0.03169 -0.01112
Mn2 0.00050 -0.00001 0.00198
Mn3 0.00283 0.00826 -0.00169
Mn4 0.00020 -0.00003 0.00187
Mn5 0.00006 0.00020 0.00085
Co1 0.00023 -0.00015 0.00184
Co2 -0.00132 0.00383 -0.00232
Co3 -0.00033 -0.00564 -0.00165

F12 moved by 0.00240 0.00017 0.01481; energy -55944.079475
F1 0.00296 0.00669 0.00983
F2 0.00048 0.00029 0.00247
F3 -0.00557 0.00667 -0.00355
F4 0.00046 -0.00024 0.00277
F5 0.01075 0.01234 -0.00100
F6 -0.00091 0.00023 0.01273
F7 -0.00509 0.00128 0.01646
F8 -0.01026 0.01161 0.00842
F9 0.00283 0.00042 0.00865
F10 0.00083 0.00147 0.00261
F11 -0.00073 -0.00060 0.00286
F12 0.02178 -0.01667 -0.24783
F13 0.01386 -0.01014 0.00042
F14 0.00003 0.00086 0.00312
F15 0.00030 -0.00079 0.00244
F16 0.00054 0.00057 0.00481
F17 0.00045 -0.00692 0.01033
F18 0.00111 -0.00114 -0.02273
F19 -0.00157 0.00026 0.00715
F20 -0.00023 0.00001 0.01347
F21 -0.00137 -0.00022 0.00618
F22 -0.00788 -0.01433 0.01035
F23 0.00061 0.00021 0.00036
F24 -0.00615 -0.00342 -0.00400
F25 0.00070 0.00002 0.00301
F26 0.00127 -0.00134 0.00236
Mn1 -0.02558 0.00832 0.14472
Mn2 0.00121 -0.00030 -0.01973
Mn3 -0.00127 0.00170 0.01649
Mn4 -0.00154 -0.00084 -0.01647
Mn5 0.00231 -0.00010 -0.01708
Co1 -0.00328 0.00122 -0.01599
Co2 0.00037 0.00062 0.01517
Co3 0.00857 0.00226 0.04117

F12 moved by -0.00240 -0.00017 -0.01481; energy -55944.079516
F1 -0.00235 -0.00644 -0.00929
F2 -0.00093 -0.00041 -0.00278
F3 0.00525 -0.00632 0.00326
F4 -0.00072 0.00065 -0.00255
F5 -0.01068 -0.01255 0.00133
F6 0.00111 -0.00022 -0.01260
F7 0.00479 -0.00124 -0.01697
F8 0.01126 -0.01268 -0.00895
F9 -0.00317 -0.00035 -0.00926
F10 -0.00106 -0.00155 -0.00276
F11 0.00094 0.00075 -0.00319
F12 -0.01467 0.01587 0.24064
F13 -0.01425 0.01008 0.00005
F14 0.00034 -0.00099 -0.00315
F15 -0.00025 0.00093 -0.00277
F16 -0.00070 -0.00057 -0.00548
F17 -0.00036 0.00663 -0.01012
F18 -0.00141 0.00119 0.02326
F19 0.00154 -0.00037 -0.00737
F20 0.00017 0.00000 -0.01351
F21 0.00122 0.00012 -0.00500
F22 0.00845 0.01543 -0.01079
F23 -0.00052 -0.00017 0.00013
F24 0.00559 0.00311 0.00341
F25 -0.00082 -0.00002 -0.00269
F26 -0.00174 0.00133 -0.00260
Mn1 0.02087 -0.00691 -0.12924
Mn2 -0.00012 0.00028 0.02034
Mn3 0.00033 -0.00137 -0.01823
Mn4 0.00170 0.00064 0.01731
Mn5 -0.00166 0.00029 0.01634
Co1 0.00301 -0.00118 0.01674
Co2 -0.00008 -0.00079 -0.01590
Co3 -0.01106 -0.00316 -0.04766

F13 moved by 0.01500 0.00000 0.00001; energy -55944.080298
F1 0.00067 0.00054 0.00004
F2 -0.00023 -0.00012 -0.00009
F3 -0.00060 0.00092 0.00219
F4 -0.00019 0.00000 0.00010
F5 -0.00631 0.00027 -0.00088
F6 0.00005 0.00001 0.00046
F7 -0.00019 0.00000 0.00019
F8 0.01320 -0.01903 0.00294
F9 0.00106 -0.00572 -0.01119
F10 -0.00007 0.00002 0.00001
F11 0.00007 0.00004 -0.00009
F12 0.01295 -0.00584 0.01189
F13 -0.13129 0.09015 -0.00035
F14 0.00018 -0.00001 0.00009
F15 0.00001 0.00009 -0.00008
F16 -0.00004 -0.00024 0.00001
F17 0.00051 -0.00068 0.00005
F18 0.00632 -0.01016 -0.00652
F19 -0.00019 0.00008 0.00007
F20 -0.00001 0.00001 0.00045
F21 -0.00015 -0.00006 0.00084
F22 0.03014 0.00038 0.00379
F23 -0.00338 0.00073 0.00072
F24 -0.00089 -0.00067 0.00009
F25 -0.00013 0.00027 0.00010
F26 -0.00019 -0.00008 -0.00005
Mn1 0.00049 0.00025 -0.00398
Mn2 0.00096 -0.00011 0.00005
Mn3 0.05177 -0.03545 0.01042
Mn4 -0.00001 -0.00004 -0.00027
Mn5 0.00041 0.00011 -0.00093
Co1 -0.00021 0.00004 -0.00009
Co2 0.00132 0.00043 0.00264
Co3 0.02395 -0.01611 -0.01267

F13 moved by -0.01500 0.00000 -0.00001; energy -55944.080310
F1 -0.00038 -0.00072 0.00012
F2 -0.00022 0.00002 -0.00023
F3 0.00032 -0.00076 -0.00214
F4 -0.00008 0.00043 0.00010
F5 0.00642 -0.00044 0.00125
F6 0.00015 -0.00001 -0.00033
F7 0.00025 -0.00003 -0.00193
F8 -0.01245 0.01831 -0.00333
F9 -0.00133 0.00577 0.01062
F10 -0.00014 -0.00009 -0.00019
F11 0.00013 0.00009 -0.00028
F12 -0.01257 0.00558 -0.01258
F13 0.12948 -0.09066 0.00335
F14 0.00019 -0.00008 -0.00013
F15 0.00005 0.00003 -0.00026
F16 -0.00013 0.00024 -0.00074
F17 -0.00056 0.00090 -0.00018
F18 -0.00656 0.01046 0.00725
F19 0.00019 -0.00019 -0.00037
F20 -0.00004 0.00000 -0.00062
F21 -0.00001 -0.00003 0.00034
F22 -0.03013 0.00080 -0.00446
F23 0.00359 -0.00088 -0.00021
F24 0.00043 0.00057 -0.00029
F25 0.00000 -0.00028 0.00020
F26 -0.00031 0.00003 -0.00024
Mn1 -0.00070 -0.00024 0.00642
Mn2 0.00013 0.00009 0.00066
Mn3 -0.05432 0.03869 -0.01285
Mn4 0.00018 -0.00016 0.00124
Mn5 0.00025 0.00009 0.00032
Co1 0.00004 -0.00004 0.00108
Co2 -0.00106 -0.00055 -0.00370
Co3 -0.02083 0.01308 0.01209

F13 moved by 0.00000 0.01500 0.00000; energy -55944.079876
F1 -0.00047 -0.00106 0.00000
F2 -0.00021 0.00005 -0.00028
F3 0.00084 -0.00121 0.00162
F4 -0.00013 0.00054 -0.00002
F5 0.00584 0.03439 -0.00101
F6 0.00015 0.00000 -0.00052
F7 0.00024 -0.00016 -0.00216
F8 -0.01972 0.02390 -0.00138
F9 -0.00565 0.00504 0.01244
F10 -0.00016 -0.00013 -0.00026
F11 0.00013 0.00009 -0.00035
F12 -0.00809 0.00282 -0.00947
F13 0.09259 -0.18890 0.03291
F14 0.00018 -0.00008 -0.00020
F15 0.00006 0.00002 -0.00032
F16 -0.00012 0.00026 -0.00099
F17 -0.00050 0.00084 -0.00014
F18 -0.00766 0.00762 0.00842
F19 0.00012 -0.00019 -0.00033
F20 -0.00003 -0.00001 -0.00101
F21 0.00002 0.00001 0.00012
F22 -0.00431 -0.00772 -0.00003
F23 -0.00205 0.00406 -0.00647
F24 -0.00029 0.00150 -0.00195
F25 -0.00005 -0.00037 0.00013
F26 -0.00033 0.00005 -0.00030
Mn1 0.00020 0.00158 0.00761
Mn2 0.00028 0.00003 0.00082
Mn3 -0.05271 0.10979 -0.03747
Mn4 0.00019 -0.00013 0.00189
Mn5 0.00020 0.00010 0.00081
Co1 0.00007 -0.00006 0.00141
Co2 -0.00086 -0.00085 -0.00360
Co3 0.00223 0.00819 0.00008

F13 moved by 0.00000 -0.01500 0.00000; energy -55944.079922
F1 0.00077 0.00086 0.00017
F2 -0.00024 -0.00016 -0.00004
F3 -0.00110 0.00135 -0.00161
F4 -0.00014 -0.00011 0.00022
F5 -0.00540 -0.03402 0.00127
F6 0.00006 0.00000 0.00063
F7 -0.00017 0.00013 0.00039
F8 0.01990 -0.02416 0.00090
F9 0.00555 -0.00486 -0.01310
F10 -0.00006 0.00005 0.00008
F11 0.00007 0.00005 -0.00002
F12 0.00821 -0.00274 0.00842
F13 -0.08823 0.17998 -0.02793
F14 0.00020 -0.00001 0.00016
F15 0.00000 0.00011 -0.00002
F16 -0.00005 -0.00026 0.00025
F17 0.00044 -0.00061 0.00001
F18 0.00728 -0.00750 -0.00759
F19 -0.00012 0.00008 0.00003
F20 -0.00002 0.00002 0.00083
F21 -0.00017 -0.00010 0.00105
F22 0.00463 0.00814 -0.00006
F23 0.00221 -0.00417 0.00675
F24 -0.00017 -0.00159 0.00179
F25 -0.00008 0.00035 0.00017
F26 -0.00018 -0.00010 0.00000
Mn1 -0.00045 -0.00162 -0.00504
Mn2 0.00082 -0.00005 -0.00009
Mn3 0.04560 -0.09977 0.03229
Mn4 -0.00002 -0.00007 -0.00089
Mn5 0.00046 0.00010 -0.00140
Co1 -0.00024 0.00006 -0.00039
Co2 0.00111 0.00075 0.00251
Co3 -0.00049 -0.01011 0.00023

F13 moved by 0.00240 0.00017 0.01481; energy -55944.080583
F1 0.00051 0.00026 0.00040
F2 -0.00008 0.00001 0.00035
F3 0.00255 0.00120 0.00807
F4 -0.00008 0.00009 0.00059
F5 -0.00116 0.00122 -0.00477
F6 -0.00012 0.00005 0.00241
F7 0.00004 -0.00013 0.00075
F8 0.00510 -0.00421 -0.00536
F9 -0.00524 0.00615 0.00676
F10 -0.00004 0.00010 0.00047
F11 0.00015 0.00022 0.00038
F12 0.00754 -0.00482 0.00063
F13 -0.02142 0.04149 -0.09163
F14 0.00037 -0.00012 0.00056
F15 0.00009 -0.00011 0.00034
F16 0.00010 0.00011 0.00065
F17 0.00061 -0.00072 0.00035
F18 -0.00537 0.00717 -0.00518
F19 -0.00038 0.00002 0.00128
F20 -0.00010 0.00000 0.00285
F21 -0.00040 -0.00010 0.00267
F22 0.00676 -0.00343 -0.00057
F23 0.00615 -0.01506 0.00972
F24 0.00017 -0.00150 0.00177
F25 0.00002 0.00005 0.00061
F26 -0.00010 -0.00012 0.00040
Mn1 -0.00316 0.00289 -0.00356
Mn2 0.00084 -0.00007 -0.00354
Mn3 0.02584 -0.04129 0.05798
Mn4 -0.00028 -0.00024 -0.00290
Mn5 0.00074 0.00013 -0.00442
Co1 -0.00042 0.00014 -0.00228
Co2 0.00157 -0.00109 -0.00196
Co3 -0.02081 0.01170 0.02613

F13 moved by -0.00240 -0.00017 -0.01481; energy -55944.080581
F1 -0.00020 -0.00046 -0.00023
F2 -0.00037 -0.00012 -0.00066
F3 -0.00266 -0.00096 -0.00762
F4 -0.00019 0.00034 -0.00038
F5 0.00133 -0.00136 0.00503
F6 0.00033 -0.00005 -0.00227
F7 0.00003 0.00010 -0.00250
F8 -0.00445 0.00350 0.00508
F9 0.00531 -0.00619 -0.00742
F10 -0.00017 -0.00017 -0.00065
F11 0.00005 -0.00008 -0.00074
F12 -0.00730 0.00467 -0.00176
F13 0.02182 -0.04322 0.09136
F14 0.00001 0.00003 -0.00059
F15 -0.00003 0.00024 -0.00068
F16 -0.00027 -0.00011 -0.00137
F17 -0.00065 0.00091 -0.00048
F18 0.00513 -0.00709 0.00573
F19 0.00037 -0.00013 -0.00157
F20 0.00005 0.00001 -0.00298
F21 0.00024 0.00001 -0.00146
F22 -0.00658 0.00423 0.00038
F23 -0.00614 0.01571 -0.00990
F24 -0.00063 0.00135 -0.00190
F25 -0.00015 -0.00007 -0.00030
F26 -0.00040 0.00007 -0.00070
Mn1 0.00280 -0.00278 0.00606
Mn2 0.00025 0.00005 0.00421
Mn3 -0.02737 0.04261 -0.05896
Mn4 0.00045 0.00004 0.00384
Mn5 -0.00007 0.00007 0.00377
Co1 0.00025 -0.00014 0.00325
Co2 -0.00125 0.00093 0.00089
Co3 0.02044 -0.01192 -0.02450

F14 moved by 0.01500 0.00000 0.00001; energy -55944.079764
F1 0.00074 0.00040 0.00034
F2 -0.00069 -0.00037 -0.00020
F3 -0.00052 0.00055 0.00027
F4 0.00046 -0.00060 0.00033
F5 0.00007 -0.00008 0.00030
F6 0.00414 -0.00503 0.00547
F7 0.00002 -0.00224 -0.00527
F8 0.00044 -0.00052 -0.00001
F9 -0.00010 0.00003 0.00021
F10 0.02820 0.00287 0.00352
F11 -0.00391 -0.00401 -0.00025
F12 0.00027 -0.00004 -0.00077
F13 -0.00012 -0.00005 0.00036
F14 -0.20066 0.09988 -0.04037
F15 -0.00166 -0.00002 0.00234
F16 -0.00027 0.00003 -0.00012
F17 0.00053 -0.00065 0.00077
F18 -0.00018 0.00013 0.00142
F19 -0.00030 -0.00008 0.00087
F20 0.01113 -0.00501 -0.00768
F21 -0.00070 -0.00103 0.00291
F22 0.00029 0.00048 0.00007
F23 -0.00010 0.00007 0.00070
F24 -0.00067 -0.00064 0.00010
F25 0.00021 0.00030 0.00023
F26 0.01402 -0.00639 0.00000
Mn1 -0.00144 0.00071 0.00209
Mn2 0.00065 0.00122 -0.00416
Mn3 -0.00031 0.00008 -0.00205
Mn4 0.00190 -0.00017 0.00279
Mn5 0.14010 -0.07074 0.03762
Co1 0.00833 -0.00847 0.00137
Co2 0.00019 -0.00050 -0.00278
Co3 -0.00010 -0.00011 -0.00047

F14 moved by -0.01500 0.00000 -0.00001; energy -55944.079702
F1 -0.00052 -0.00056 -0.00023
F2 0.00025 0.00027 -0.00012
F3 0.00033 -0.00045 -0.00019
F4 -0.00075 0.00106 -0.00012
F5 0.00004 -0.00004 -0.00006
F6 -0.00387 0.00498 -0.00537
F7 -0.00005 0.00223 0.00372
F8 0.00031 -0.00029 -0.00031
F9 -0.00023 0.00002 -0.00063
F10 -0.02883 -0.00339 -0.00418
F11 0.00452 0.00441 0.00008
F12 -0.00020 0.00001 -0.00037
F13 -0.00011 -0.00004 0.00001
F14 0.21246 -0.10718 0.04448
F15 0.00168 0.00018 -0.00284
F16 0.00010 -0.00003 -0.00062
F17 -0.00063 0.00092 -0.00092
F18 -0.00002 -0.00008 -0.00090
F19 0.00029 -0.00003 -0.00119
F20 -0.01148 0.00521 0.00812
F21 0.00087 0.00081 -0.00185
F22 0.00014 0.00028 -0.00026
F23 0.00018 -0.00003 -0.00023
F24 0.00027 0.00051 -0.00024
F25 -0.00035 -0.00032 0.00008
F26 -0.01532 0.00730 -0.00050
Mn1 0.00120 -0.00068 0.00030
Mn2 0.00048 -0.00132 0.00498
Mn3 -0.00060 0.00019 0.00066
Mn4 -0.00184 -0.00001 -0.00192
Mn5 -0.15078 0.07874 -0.04202
Co1 -0.00766 0.00704 -0.00070
Co2 0.00012 0.00037 0.00177
Co3 -0.00004 -0.00009 0.00154

F14 moved by 0.00000 0.01500 0.00000; energy -55944.080207
F1 -0.00051 -0.00066 -0.00009
F2 0.00016 0.00063 -0.00001
F3 0.00030 -0.00051 -0.00011
F4 -0.00046 0.00082 -0.00003
F5 0.00008 -0.00002 0.00002
F6 -0.00369 0.00434 -0.00687
F7 -0.00101 0.00284 0.00707
F8 0.00031 -0.00029 -0.00022
F9 -0.00019 0.00003 -0.00039
F10 0.00477 -0.00467 0.00439
F11 -0.00460 0.02908 -0.00155
F12 -0.00030 0.00009 0.00041
F13 -0.00008 -0.00007 0.00010
F14 0.10450 -0.14308 0.01348
F15 0.00038 -0.00174 -0.00223
F16 0.00005 0.00000 -0.00043
F17 -0.00072 0.00116 -0.00099
F18 -0.00001 -0.00006 -0.00054
F19 0.00032 -0.00007 -0.00099
F20 -0.00379 -0.00058 0.00410
F21 -0.00412 0.00053 -0.00590
F22 0.00015 0.00027 -0.00016
F23 0.00013 -0.00001 -0.00001
F24 0.00035 0.00062 -0.00022
F25 -0.00024 -0.00030 0.00010
F26 -0.00747 0.00544 -0.00428
Mn1 0.00156 -0.00091 -0.00069
Mn2 -0.00006 -0.00092 0.00445
Mn3 -0.00056 0.00018 0.00006
Mn4 -0.00084 0.00025 -0.00203
Mn5 -0.06406 0.07472 -0.02158
Co1 -0.02039 0.03249 0.01209
Co2 0.00019 0.00055 0.00219
Co3 -0.00014 -0.00012 0.00082

F14 moved by 0.00000 -0.01500 0.00000; energy -55944.080201
F1 0.00076 0.00050 0.00022
F2 -0.00060 -0.00074 -0.00029
F3 -0.00052 0.00062 0.00022
F4 0.00019 -0.00038 0.00024
F5 0.00004 -0.00011 0.00022
F6 0.00409 -0.00438 0.00702
F7 0.00099 -0.00289 -0.00881
F8 0.00044 -0.00051 -0.00010
F9 -0.00014 0.00002 -0.00002
F10 -0.00504 0.00445 -0.00457
F11 0.00434 -0.02820 0.00114
F12 0.00038 -0.00013 -0.00156
F13 -0.00014 -0.00001 0.00027
F14 -0.10235 0.14457 -0.01105
F15 -0.00033 0.00192 0.00178
F16 -0.00022 0.00000 -0.00032
F17 0.00065 -0.00091 0.00084
F18 -0.00016 0.00011 0.00104
F19 -0.00033 -0.00003 0.00069
F20 0.00377 0.00047 -0.00406
F21 0.00406 -0.00073 0.00686
F22 0.00028 0.00049 -0.00003
F23 -0.00004 0.00005 0.00047
F24 -0.00076 -0.00076 0.00007
F25 0.00012 0.00029 0.00021
F26 0.00652 -0.00500 0.00392
Mn1 -0.00186 0.00098 0.00313
Mn2 0.00115 0.00083 -0.00371
Mn3 -0.00036 0.00009 -0.00146
Mn4 0.00097 -0.00042 0.00298
Mn5 0.06105 -0.07276 0.01998
Co1 0.02291 -0.03667 -0.01234
Co2 0.00013 -0.00068 -0.00323
Co3 0.00001 -0.00008 0.00023

F14 moved by 0.00240 0.00017 0.01481; energy -55944.080571
F1 0.00027 0.00004 0.00052
F2 -0.00029 -0.00002 -0.00006
F3 -0.00004 -0.00012 0.00065
F4 0.00070 -0.00077 0.00058
F5 0.00024 0.00003 0.00071
F6 0.00287 -0.00324 -0.00046
F7 -0.00121 0.00265 0.00510
F8 0.00046 -0.00052 0.00042
F9 0.00011 0.00010 0.00122
F10 0.00902 0.00012 -0.00137
F11 -0.00176 0.00064 -0.00442
F12 -0.00014 0.00020 0.00258
F13 -0.00001 -0.00021 0.00077
F14 -0.07248 0.02625 -0.08470
F15 0.00112 -0.00279 0.01472
F16 -0.00028 0.00013 0.00091
F17 0.00013 -0.00012 0.00057
F18 -0.00041 0.00020 0.00275
F19 -0.00012 -0.00032 0.00132
F20 -0.00930 0.00470 -0.00312
F21 0.01165 -0.00960 0.01192
F22 0.00035 0.00043 0.00051
F23 -0.00032 0.00013 0.00174
F24 -0.00012 -0.00003 0.00061
F25 0.00005 -0.00007 0.00049
F26 0.00269 -0.00530 -0.00640
Mn1 0.00078 0.00027 -0.00389
Mn2 -0.00216 0.00390 -0.00298
Mn3 -0.00022 0.00005 -0.00479
Mn4 0.00275 -0.00117 -0.00246
Mn5 0.06410 -0.03320 0.05921
Co1 -0.00770 0.01834 0.01516
Co2 -0.00016 -0.00042 -0.00407
Co3 -0.00055 -0.00027 -0.00361

F14 moved by -0.00240 -0.00017 -0.01481; energy -55944.080576
F1 -0.00004 -0.00020 -0.00040
F2 -0.00015 -0.00008 -0.00025
F3 -0.00016 0.00023 -0.00055
F4 -0.00095 0.00118 -0.00038
F5 -0.00013 -0.00016 -0.00046
F6 -0.00253 0.00320 0.00048
F7 0.00125 -0.00281 -0.00688
F8 0.00029 -0.00029 -0.00073
F9 -0.00045 -0.00005 -0.00162
F10 -0.00942 -0.00032 0.00117
F11 0.00205 -0.00050 0.00414
F12 0.00021 -0.00023 -0.00369
F13 -0.00022 0.00013 -0.00039
F14 0.07476 -0.02785 0.08356
F15 -0.00101 0.00282 -0.01429
F16 0.00010 -0.00013 -0.00164
F17 -0.00022 0.00038 -0.00071
F18 0.00022 -0.00015 -0.00221
F19 0.00012 0.00020 -0.00162
F20 0.00917 -0.00469 0.00307
F21 -0.01217 0.00997 -0.01152
F22 0.00009 0.00033 -0.00070
F23 0.00040 -0.00009 -0.00126
F24 -0.00027 -0.00010 -0.00074
F25 -0.00018 0.00005 -0.00019
F26 -0.00329 0.00542 0.00624
Mn1 -0.00106 -0.00023 0.00627
Mn2 0.00316 -0.00385 0.00379
Mn3 -0.00069 0.00022 0.00335
Mn4 -0.00255 0.00097 0.00341
Mn5 -0.06471 0.03432 -0.05925
Co1 0.00747 -0.01804 -0.01371
Co2 0.00047 0.00029 0.00303
Co3 0.00043 0.00007 0.00461

F15 moved by 0.01500 0.00000 0.00001; energy -55944.080353
F1 0.00018 -0.00006 0.00014
F2 -0.00952 -0.00692 0.00109
F3 -0.00014 0.00009 0.00011
F4 0.00014 -0.00520 0.00320
F5 0.00006 -0.00009 0.00019
F6 0.00600 -0.01101 -0.00610
F7 0.00000 0.00001 -0.00075
F8 0.00035 -0.00059 -0.00020
F9 0.00004 -0.00001 0.00012
F10 0.00029 0.00037 -0.00008
F11 -0.00008 -0.00010 -0.00002
F12 0.00003 0.00001 -0.00028
F13 -0.00012 -0.00003 0.00027
F14 -0.00145 0.00029 0.00140
F15 -0.12370 0.08821 -0.00445
F16 0.00070 -0.00254 -0.00424
F17 0.00000 0.00007 -0.00001
F18 -0.00012 0.00004 0.00053
F19 -0.00333 0.00117 -0.00118
F20 0.00886 -0.00390 0.00569
F21 -0.00015 -0.00006 0.00108
F22 0.00015 0.00064 -0.00017
F23 -0.00023 0.00010 0.00049
F24 -0.00023 -0.00008 -0.00002
F25 0.03636 0.00537 0.00529
F26 0.00004 -0.00048 -0.00011
Mn1 -0.00011 0.00003 0.00088
Mn2 0.05235 -0.04011 0.01264
Mn3 -0.00004 0.00005 -0.00093
Mn4 0.03266 -0.02565 -0.01259
Mn5 0.00023 0.00063 -0.00416
Co1 0.00100 -0.00006 0.00305
Co2 0.00008 -0.00010 -0.00088
Co3 -0.00030 -0.00010 -0.00001

F15 moved by -0.01500 0.00000 -0.00001; energy -55944.080345
F1 0.00011 -0.00013 0.00003
F2 0.00903 0.00697 -0.00160
F3 -0.00010 0.00005 -0.00001
F4 -0.00006 0.00516 -0.00293
F5 0.00007 0.00000 0.00009
F6 -0.00573 0.01076 0.00598
F7 0.00007 -0.00004 -0.00099
F8 0.00043 -0.00028 -0.00012
F9 -0.00017 0.00010 -0.00060
F10 -0.00051 -0.00045 -0.00009
F11 0.00029 0.00025 -0.00034
F12 0.00001 -0.00004 -0.00083
F13 -0.00008 -0.00009 0.00014
F14 0.00187 -0.00042 -0.00130
F15 0.12516 -0.08743 0.00198
F16 -0.00062 0.00249 0.00367
F17 -0.00005 0.00014 -0.00012
F18 -0.00003 -0.00001 0.00001
F19 0.00319 -0.00107 0.00086
F20 -0.00912 0.00406 -0.00614
F21 0.00000 -0.00004 0.00010
F22 0.00028 0.00017 -0.00003
F23 0.00032 -0.00007 -0.00001
F24 -0.00022 -0.00002 -0.00015
F25 -0.03605 -0.00580 -0.00453
F26 -0.00053 0.00042 -0.00019
Mn1 -0.00020 0.00002 0.00157
Mn2 -0.04981 0.03741 -0.01097
Mn3 -0.00093 0.00024 -0.00053
Mn4 -0.03604 0.02820 0.01467
Mn5 0.00032 -0.00038 0.00358
Co1 -0.00113 0.00003 -0.00207
Co2 0.00021 -0.00005 -0.00021
Co3 -0.00001 -0.00014 0.00107

F15 moved by 0.00000 0.01500 0.00000; energy -55944.079925
F1 0.00007 -0.00016 -0.00007
F2 0.00968 0.04097 -0.00354
F3 -0.00009 0.00007 -0.00012
F4 -0.00524 0.01594 -0.00114
F5 0.00007 0.00003 -0.00002
F6 -0.00747 0.00847 0.00766
F7 0.00013 -0.00007 -0.00138
F8 0.00036 -0.00014 -0.00027
F9 -0.00026 0.00011 -0.00099
F10 -0.00058 -0.00064 -0.00010
F11 0.00035 0.00070 -0.00025
F12 0.00004 -0.00009 -0.00142
F13 -0.00007 -0.00011 0.00003
F14 0.00010 -0.00191 -0.00275
F15 0.08517 -0.17931 0.03536
F16 -0.00424 0.00281 0.00592
F17 -0.00007 0.00019 -0.00024
F18 -0.00001 -0.00003 -0.00035
F19 -0.00233 0.00422 -0.00559
F20 -0.00483 0.00169 -0.00460
F21 -0.00001 0.00002 -0.00035
F22 0.00019 0.00008 -0.00018
F23 0.00027 -0.00009 -0.00006
F24 -0.00024 -0.00002 -0.00027
F25 -0.00975 -0.01091 -0.00023
F26 -0.00073 0.00075 -0.00023
Mn1 -0.00029 0.00003 0.00239
Mn2 -0.04802 0.11058 -0.03618
Mn3 -0.00077 0.00021 -0.00010
Mn4 -0.01219 0.00738 0.00414
Mn5 0.00136 -0.00104 0.00474
Co1 -0.00098 0.00040 -0.00226
Co2 0.00028 -0.00001 0.00034
Co3 0.00007 -0.00012 0.00207

F15 moved by 0.00000 -0.01500 0.00000; energy -55944.079870
F1 0.00023 -0.00003 0.00025
F2 -0.01054 -0.04160 0.00321
F3 -0.00014 0.00008 0.00023
F4 0.00574 -0.01636 0.00151
F5 0.00006 -0.00013 0.00030
F6 0.00792 -0.00857 -0.00788
F7 -0.00007 0.00004 -0.00034
F8 0.00042 -0.00073 -0.00004
F9 0.00013 -0.00002 0.00052
F10 0.00037 0.00057 -0.00007
F11 -0.00015 -0.00056 -0.00012
F12 0.00000 0.00005 0.00033
F13 -0.00013 -0.00001 0.00038
F14 0.00032 0.00176 0.00287
F15 -0.09050 0.19005 -0.04038
F16 0.00419 -0.00289 -0.00641
F17 0.00003 0.00002 0.00011
F18 -0.00013 0.00006 0.00090
F19 0.00224 -0.00416 0.00549
F20 0.00475 -0.00179 0.00436
F21 -0.00015 -0.00012 0.00156
F22 0.00024 0.00074 -0.00002
F23 -0.00019 0.00013 0.00054
F24 -0.00022 -0.00008 0.00010
F25 0.00987 0.01149 0.00041
F26 0.00025 -0.00082 -0.00006
Mn1 -0.00002 0.00003 0.00003
Mn2 0.05539 -0.12137 0.04099
Mn3 -0.00020 0.00008 -0.00138
Mn4 0.01056 -0.00648 -0.00274
Mn5 -0.00078 0.00133 -0.00543
Co1 0.00086 -0.00046 0.00325
Co2 0.00002 -0.00013 -0.00145
Co3 -0.00038 -0.00012 -0.00104

F15 moved by 0.00240 0.00017 0.01481; energy -55944.080581
F1 0.00032 0.00002 0.00063
F2 -0.00073 0.00268 -0.00538
F3 -0.00008 -0.00004 0.00058
F4 0.00529 -0.00476 -0.00473
F5 0.00022 0.00003 0.00064
F6 -0.00576 0.00808 -0.00460
F7 -0.00024 0.00013 0.00120
F8 0.00043 -0.00057 0.00031
F9 0.00026 0.00014 0.00095
F10 0.00025 0.00031 0.00015
F11 0.00011 -0.00004 -0.00017
F12 -0.00012 0.00019 0.00209
F13 -0.00002 -0.00020 0.00071
F14 0.00245 -0.00195 0.01397
F15 -0.02235 0.05014 -0.09137
F16 -0.00786 0.00631 0.00428
F17 0.00006 -0.00006 0.00048
F18 -0.00032 0.00017 0.00246
F19 0.00552 -0.01627 0.01043
F20 0.00537 -0.00371 -0.00060
F21 0.00008 -0.00022 0.00220
F22 0.00031 0.00049 0.00033
F23 -0.00039 0.00011 0.00154
F24 -0.00010 0.00000 0.00045
F25 0.00579 -0.00576 -0.00031
F26 0.00060 -0.00096 0.00025
Mn1 0.00025 -0.00003 -0.00271
Mn2 0.02787 -0.04487 0.05721
Mn3 -0.00012 0.00008 -0.00431
Mn4 -0.01379 0.00977 0.02457
Mn5 -0.00371 0.00282 -0.00385
Co1 0.00116 -0.00153 -0.00117
Co2 -0.00016 -0.00022 -0.00317
Co3 -0.00061 -0.00027 -0.00296

F15 moved by -0.00240 -0.00017 -0.01481; energy -55944.080581
F1 -0.00003 -0.00022 -0.00046
F2 0.00016 -0.00285 0.00513
F3 -0.00015 0.00019 -0.00048
F4 -0.00553 0.00511 0.00490
F5 -0.00009 -0.00012 -0.00037
F6 0.00607 -0.00815 0.00470
F7 0.00031 -0.00017 -0.00297
F8 0.00035 -0.00030 -0.00064
F9 -0.00036 -0.00005 -0.00146
F10 -0.00046 -0.00038 -0.00032
F11 0.00009 0.00018 -0.00020
F12 0.00016 -0.00023 -0.00323
F13 -0.00019 0.00009 -0.00030
F14 -0.00214 0.00194 -0.01463
F15 0.02172 -0.04845 0.09205
F16 0.00753 -0.00613 -0.00479
F17 -0.00011 0.00027 -0.00062
F18 0.00017 -0.00014 -0.00195
F19 -0.00547 0.01554 -0.01008
F20 -0.00558 0.00380 0.00043
F21 -0.00025 0.00013 -0.00102
F22 0.00013 0.00033 -0.00054
F23 0.00048 -0.00007 -0.00108
F24 -0.00036 -0.00010 -0.00064
F25 -0.00555 0.00586 0.00059
F26 -0.00112 0.00092 -0.00054
Mn1 -0.00057 0.00008 0.00522
Mn2 -0.02636 0.04385 -0.05700
Mn3 -0.00085 0.00022 0.00290
Mn4 0.01415 -0.01015 -0.02415
Mn5 0.00444 -0.00266 0.00320
Co1 -0.00134 0.00155 0.00216
Co2 0.00046 0.00008 0.00211
Co3 0.00029 0.00003 0.00407

F16 moved by 0.01500 0.00000 0.00001; energy -55944.080736
F1 0.00021 -0.00004 0.00019
F2 -0.00160 0.00167 -0.00432
F3 -0.00014 0.00009 0.00018
F4 0.00942 -0.00342 0.00462
F5 -0.00005 -0.00003 0.00036
F6 0.00068 -0.00019 -0.00094
F7 -0.00002 0.00000 -0.00054
F8 0.00083 -0.00029 0.00092
F9 0.00028 -0.00167 -0.00185
F10 -0.00003 0.00012 0.00002
F11 -0.00002 -0.00010 -0.00030
F12 -0.00004 0.00002 0.00005
F13 -0.00006 -0.00010 0.00038
F14 0.00001 0.00009 -0.00018
F15 0.00072 -0.00421 -0.00804
F16 -0.07272 -0.00643 -0.10756
F17 0.00003 0.00003 0.00004
F18 0.00002 -0.00004 0.00024
F19 0.00277 -0.00032 -0.00293
F20 -0.00415 -0.00017 0.00420
F21 -0.00021 -0.00010 0.00125
F22 0.00039 -0.00007 0.00100
F23 0.00609 -0.00010 -0.00055
F24 -0.00023 -0.00008 0.00005
F25 0.00473 0.00472 0.00424
F26 -0.00014 -0.00016 -0.00010
Mn1 -0.00008 0.00002 0.00041
Mn2 -0.00733 0.00132 0.00636
Mn3 -0.00096 0.00067 -0.00211
Mn4 0.05969 0.00870 0.10764
Mn5 0.00120 0.00049 -0.00221
Co1 -0.00014 0.00003 0.00071
Co2 0.00009 -0.00011 -0.00114
Co3 0.00075 -0.00033 -0.00012

F16 moved by -0.01500 0.00000 -0.00001; energy -55944.080742
F1 0.00008 -0.00016 -0.00003
F2 0.00112 -0.00175 0.00408
F3 -0.00009 0.00006 -0.00009
F4 -0.00994 0.00412 -0.00465
F5 0.00018 -0.00006 -0.00009
F6 -0.00048 0.00019 0.00107
F7 0.00010 -0.00003 -0.00125
F8 -0.00006 -0.00057 -0.00124
F9 -0.00038 0.00178 0.00134
F10 -0.00020 -0.00021 -0.00020
F11 0.00023 0.00025 -0.00007
F12 0.00008 -0.00006 -0.00123
F13 -0.00014 -0.00002 0.00002
F14 0.00037 -0.00018 0.00015
F15 -0.00061 0.00422 0.00766
F16 0.07184 0.00664 0.10899
F17 -0.00007 0.00018 -0.00019
F18 -0.00017 0.00007 0.00027
F19 -0.00281 0.00021 0.00269
F20 0.00412 0.00017 -0.00463
F21 0.00007 0.00002 -0.00014
F22 0.00002 0.00088 -0.00122
F23 -0.00606 0.00010 0.00116
F24 -0.00023 -0.00002 -0.00024
F25 -0.00490 -0.00490 -0.00401
F26 -0.00037 0.00011 -0.00021
Mn1 -0.00024 0.00004 0.00214
Mn2 0.00851 -0.00140 -0.00575
Mn3 -0.00005 -0.00038 0.00078
Mn4 -0.05849 -0.00904 -0.10852
Mn5 -0.00058 -0.00031 0.00166
Co1 -0.00002 -0.00002 0.00030
Co2 0.00022 -0.00003 0.00011
Co3 -0.00106 0.00009 0.00130

F16 moved by 0.00000 0.01500 0.00000; energy -55944.080994
F1 0.00019 -0.00006 0.00016
F2 0.00171 0.00479 -0.00976
F3 -0.00013 0.00009 0.00013
F4 -0.00351 0.00128 -0.00380
F5 -0.00014 -0.00032 0.00022
F6 0.00023 0.00054 0.00027
F7 -0.00001 0.00000 -0.00058
F8 0.00083 -0.00049 0.00049
F9 -0.00164 0.00392 0.00327
F10 -0.00008 -0.00001 -0.00011
F11 0.00005 -0.00003 -0.00030
F12 0.00000 0.00006 0.00002
F13 -0.00034 0.00021 0.00035
F14 0.00022 -0.00004 0.00012
F15 -0.00247 0.00294 0.00645
F16 -0.00704 -0.03849 -0.02695
F17 0.00001 0.00006 0.00001
F18 -0.00004 -0.00001 0.00022
F19 -0.00031 0.00882 -0.00025
F20 -0.00019 -0.00363 0.00130
F21 -0.00017 0.00005 0.00095
F22 -0.00002 0.00092 -0.00155
F23 0.00053 -0.00042 -0.00085
F24 -0.00023 -0.00006 -0.00001
F25 0.00659 0.00506 0.00549
F26 -0.00021 -0.00011 0.00001
Mn1 -0.00006 0.00001 0.00059
Mn2 -0.00239 -0.00997 0.00125
Mn3 -0.00044 0.00068 -0.00056
Mn4 0.00910 0.02581 0.02612
Mn5 0.00078 -0.00048 -0.00111
Co1 -0.00016 -0.00010 0.00030
Co2 0.00012 -0.00009 -0.00088
Co3 -0.00080 -0.00093 -0.00106

F16 moved by 0.00000 -0.01500 0.00000; energy -55944.080997
F1 0.00010 -0.00014 0.00001
F2 -0.00208 -0.00480 0.00922
F3 -0.00010 0.00007 -0.00003
F4 0.00320 -0.00093 0.00399
F5 0.00026 0.00022 0.00006
F6 -0.00002 -0.00054 -0.00017
F7 0.00008 -0.00003 -0.00117
F8 -0.00005 -0.00038 -0.00081
F9 0.00146 -0.00372 -0.00365
F10 -0.00014 -0.00007 -0.00007
F11 0.00015 0.00017 -0.00007
F12 0.00004 -0.00009 -0.00114
F13 0.00013 -0.00032 0.00005
F14 0.00016 -0.00005 -0.00014
F15 0.00257 -0.00276 -0.00690
F16 0.00602 0.03788 0.02406
F17 -0.00005 0.00015 -0.00015
F18 -0.00010 0.00004 0.00030
F19 0.00053 -0.00895 -0.00009
F20 0.00013 0.00365 -0.00150
F21 0.00002 -0.00014 0.00023
F22 0.00046 -0.00010 0.00136
F23 -0.00043 0.00047 0.00129
F24 -0.00023 -0.00003 -0.00017
F25 -0.00696 -0.00524 -0.00532
F26 -0.00030 0.00005 -0.00030
Mn1 -0.00025 0.00005 0.00189
Mn2 0.00346 0.00998 -0.00049
Mn3 -0.00052 -0.00038 -0.00087
Mn4 -0.00805 -0.02545 -0.02253
Mn5 -0.00013 0.00068 0.00044
Co1 0.00000 0.00010 0.00070
Co2 0.00018 -0.00006 -0.00020
Co3 0.00045 0.00069 0.00214

F16 moved by 0.00240 0.00017 0.01481; energy -55944.078471
F1 0.00055 0.00016 0.00120
F2 -0.00270 -0.00527 0.00450
F3 -0.00009 -0.00011 0.00114
F4 0.00329 -0.00205 -0.00023
F5 0.00063 0.00052 0.00114
F6 0.00054 0.00000 -0.00104
F7 -0.00048 0.00013 0.00310
F8 0.00117 0.00074 0.00235
F9 -0.00151 0.00282 0.00107
F10 0.00005 0.00043 0.00117
F11 0.00002 0.00021 0.00092
F12 -0.00034 0.00038 0.00456
F13 0.00026 -0.00066 0.00116
F14 0.00043 -0.00009 0.00118
F15 -0.00354 0.00530 0.00380
F16 -0.11218 -0.02520 -0.35494
F17 0.00017 -0.00026 0.00104
F18 -0.00048 0.00038 0.00500
F19 0.00287 -0.00023 -0.00792
F20 0.00132 0.00041 0.01398
F21 -0.00047 -0.00012 0.00395
F22 0.00128 -0.00195 0.00440
F23 -0.00043 -0.00074 0.00435
F24 0.00001 0.00001 0.00104
F25 0.00310 0.00310 -0.00029
F26 0.00007 -0.00052 0.00109
Mn1 0.00059 -0.00007 -0.00657
Mn2 0.00122 0.00024 0.01437
Mn3 -0.00171 0.00002 -0.00920
Mn4 0.10460 0.02273 0.33051
Mn5 0.00281 0.00076 -0.01201
Co1 -0.00044 0.00008 -0.00341
Co2 -0.00050 -0.00039 -0.00601
Co3 -0.00012 -0.00074 -0.00540

F16 moved by -0.00240 -0.00017 -0.01481; energy -55944.078301
F1 -0.00028 -0.00038 -0.00111
F2 0.00266 0.00571 -0.00475
F3 -0.00015 0.00028 -0.00112
F4 -0.00397 0.00268 0.00081
F5 -0.00053 -0.00064 -0.00093
F6 -0.00039 0.00000 0.00136
F7 0.00059 -0.00017 -0.00512
F8 -0.00038 -0.00161 -0.00269
F9 0.00139 -0.00274 -0.00165
F10 -0.00030 -0.00057 -0.00142
F11 0.00023 -0.00002 -0.00132
F12 0.00041 -0.00044 -0.00605
F13 -0.00049 0.00058 -0.00082
F14 -0.00001 -0.00004 -0.00125
F15 0.00410 -0.00557 -0.00404
F16 0.12488 0.02817 0.38885
F17 -0.00023 0.00050 -0.00126
F18 0.00036 -0.00037 -0.00478
F19 -0.00317 0.00017 0.00815
F20 -0.00167 -0.00049 -0.01623
F21 0.00039 0.00005 -0.00315
F22 -0.00084 0.00275 -0.00457
F23 0.00058 0.00078 -0.00410
F24 -0.00048 -0.00011 -0.00130
F25 -0.00340 -0.00349 0.00095
F26 -0.00062 0.00052 -0.00146
Mn1 -0.00095 0.00013 0.00960
Mn2 0.00006 -0.00015 -0.01480
Mn3 0.00080 0.00027 0.00840
Mn4 -0.11705 -0.02585 -0.36330
Mn5 -0.00247 -0.00065 0.01225
Co1 0.00029 -0.00007 0.00456
Co2 0.00086 0.00027 0.00533
Co3 -0.00021 0.00052 0.00691

F17 moved by 0.01500 0.00000 0.00001; energy -55944.080285
F1 -0.00420 0.00491 -0.00126
F2 -0.00019 -0.00002 -0.00008
F3 0.00205 -0.00702 0.00312
F4 -0.00014 0.00024 0.00018
F5 0.00065 0.00028 0.00057
F6 0.00004 0.00005 0.00022
F7 0.00466 -0.01002 -0.00610
F8 0.00010 -0.00002 -0.00005
F9 0.00004 0.00007 0.00025
F10 -0.00047 -0.00053 -0.00010
F11 0.00066 0.00070 -0.00019
F12 -0.00214 0.00077 0.00017
F13 0.00043 -0.00053 0.00076
F14 0.00075 -0.00073 0.00006
F15 0.00005 0.00001 -0.00009
F16 -0.00003 0.00003 -0.00016
F17 -0.13327 0.09734 -0.00477
F18 0.00134 -0.00290 -0.00848
F19 -0.00005 -0.00005 0.00007
F20 -0.00017 -0.00004 0.00110
F21 0.00538 -0.00235 0.00629
F22 -0.00009 -0.00001 -0.00003
F23 0.00044 -0.00001 -0.00036
F24 0.02696 -0.00438 0.00425
F25 -0.00006 -0.00004 0.00025
F26 -0.00126 0.00031 0.00146
Mn1 0.06170 -0.05246 0.01400
Mn2 0.00055 0.00000 -0.00019
Mn3 -0.00264 0.00037 0.00106
Mn4 -0.00009 -0.00015 -0.00023
Mn5 0.00032 0.00090 -0.00369
Co1 0.00096 -0.00028 0.00274
Co2 0.03797 -0.02415 -0.00909
Co3 -0.00026 -0.00028 -0.00170

F17 moved by -0.01500 0.00000 -0.00001; energy -55944.080295
F1 0.00458 -0.00504 0.00150
F2 -0.00026 -0.00009 -0.00023
F3 -0.00254 0.00763 -0.00314
F4 -0.00013 0.00018 0.00002
F5 -0.00053 -0.00039 -0.00031
F6 0.00017 -0.00004 -0.00010
F7 -0.00464 0.01022 0.00464
F8 0.00067 -0.00083 -0.00027
F9 -0.00026 0.00000 -0.00070
F10 0.00026 0.00045 -0.00009
F11 -0.00046 -0.00057 -0.00016
F12 0.00228 -0.00095 -0.00134
F13 -0.00065 0.00043 -0.00038
F14 -0.00041 0.00063 -0.00012
F15 0.00001 0.00012 -0.00025
F16 -0.00014 -0.00003 -0.00057
F17 0.13134 -0.09789 0.00673
F18 -0.00158 0.00294 0.00907
F19 0.00004 -0.00006 -0.00036
F20 0.00011 0.00005 -0.00123
F21 -0.00544 0.00216 -0.00498
F22 0.00053 0.00080 -0.00016
F23 -0.00035 0.00005 0.00083
F24 -0.02802 0.00466 -0.00492
F25 -0.00007 0.00003 0.00006
F26 0.00075 -0.00033 -0.00180
Mn1 -0.06302 0.05512 -0.01230
Mn2 0.00053 -0.00002 0.00089
Mn3 0.00172 -0.00009 -0.00253
Mn4 0.00026 -0.00004 0.00117
Mn5 0.00039 -0.00072 0.00305
Co1 -0.00116 0.00031 -0.00176
Co2 -0.03402 0.02124 0.00690
Co3 0.00003 0.00006 0.00278

F17 moved by 0.00000 0.01500 0.00000; energy -55944.079642
F1 0.00527 0.03042 -0.00060
F2 -0.00029 -0.00011 -0.00031
F3 -0.00766 0.01980 -0.00013
F4 -0.00015 0.00019 -0.00006
F5 -0.00050 -0.00047 -0.00023
F6 0.00024 -0.00007 -0.00039
F7 -0.00692 0.00778 0.00552
F8 0.00079 -0.00099 -0.00040
F9 -0.00037 -0.00004 -0.00107
F10 0.00039 0.00091 -0.00006
F11 -0.00062 -0.00082 -0.00014
F12 -0.00128 0.00172 -0.00731
F13 -0.00090 0.00067 -0.00053
F14 -0.00065 0.00097 -0.00019
F15 0.00000 0.00015 -0.00033
F16 -0.00016 -0.00005 -0.00075
F17 0.10078 -0.22101 0.03843
F18 -0.00354 0.00301 0.00979
F19 0.00009 -0.00007 -0.00060
F20 0.00007 0.00006 -0.00185
F21 -0.00240 0.00127 -0.00429
F22 0.00070 0.00104 -0.00035
F23 -0.00036 0.00007 0.00089
F24 -0.00336 -0.00499 0.00045
F25 -0.00009 0.00004 -0.00003
F26 -0.00036 -0.00135 -0.00264
Mn1 -0.07092 0.15719 -0.03673
Mn2 0.00051 -0.00002 0.00149
Mn3 0.00143 -0.00051 -0.00260
Mn4 0.00035 -0.00001 0.00177
Mn5 0.00125 -0.00124 0.00463
Co1 -0.00094 0.00068 -0.00191
Co2 -0.01090 0.00515 -0.00383
Co3 0.00048 0.00061 0.00429

F17 moved by 0.00000 -0.01500 0.00000; energy -55944.079702
F1 -0.00457 -0.02990 0.00073
F2 -0.00016 0.00000 -0.00001
F3 0.00657 -0.01872 -0.00008
F4 -0.00012 0.00024 0.00026
F5 0.00061 0.00034 0.00047
F6 0.00003 0.00009 0.00043
F7 0.00669 -0.00774 -0.00679
F8 -0.00003 0.00017 0.00008
F9 0.00005 0.00010 0.00065
F10 -0.00054 -0.00097 -0.00016
F11 0.00076 0.00093 -0.00017
F12 0.00142 -0.00191 0.00595
F13 0.00066 -0.00075 0.00089
F14 0.00093 -0.00109 0.00007
F15 0.00007 -0.00002 0.00000
F16 -0.00001 0.00005 0.00000
F17 -0.09452 0.20853 -0.03404
F18 0.00332 -0.00290 -0.00918
F19 -0.00009 -0.00004 0.00028
F20 -0.00014 -0.00005 0.00171
F21 0.00231 -0.00132 0.00538
F22 -0.00026 -0.00026 0.00016
F23 0.00044 -0.00003 -0.00042
F24 0.00276 0.00431 -0.00047
F25 -0.00004 -0.00005 0.00033
F26 -0.00009 0.00139 0.00231
Mn1 0.06334 -0.14448 0.03513
Mn2 0.00055 0.00000 -0.00072
Mn3 -0.00231 0.00076 0.00115
Mn4 -0.00017 -0.00019 -0.00080
Mn5 -0.00054 0.00137 -0.00515
Co1 0.00071 -0.00060 0.00288
Co2 0.01299 -0.00646 0.00230
Co3 -0.00060 -0.00079 -0.00318

F17 moved by 0.00240 0.00017 0.01481; energy -55944.080717
F1 -0.00074 0.00192 -0.00469
F2 -0.00008 0.00001 0.00039
F3 0.00324 -0.00095 -0.00624
F4 -0.00003 0.00007 0.00064
F5 0.00026 -0.00003 0.00049
F6 -0.00014 0.00018 0.00242
F7 -0.00722 0.01035 -0.00377
F8 0.00050 -0.00059 0.00033
F9 0.00010 0.00010 0.00118
F10 -0.00011 -0.00015 0.00015
F11 0.00049 0.00054 0.00021
F12 0.00426 -0.01125 0.00875
F13 0.00006 -0.00016 0.00066
F14 0.00108 -0.00108 0.00047
F15 0.00009 -0.00012 0.00039
F16 0.00003 0.00008 0.00079
F17 -0.02534 0.04846 -0.07282
F18 -0.00385 0.00297 0.00609
F19 -0.00034 0.00004 0.00131
F20 0.00016 -0.00007 0.00291
F21 0.00231 -0.00205 0.00270
F22 0.00029 0.00037 0.00059
F23 -0.00029 0.00008 0.00173
F24 0.00767 -0.00515 -0.00108
F25 0.00007 0.00006 0.00072
F26 0.00205 -0.00143 0.00998
Mn1 0.03067 -0.04770 0.05546
Mn2 0.00070 -0.00007 -0.00365
Mn3 -0.00003 0.00038 -0.00496
Mn4 -0.00028 -0.00025 -0.00328
Mn5 -0.00281 0.00249 -0.00541
Co1 0.00088 -0.00139 -0.00179
Co2 -0.01294 0.00483 0.01318
Co3 -0.00069 -0.00050 -0.00386

F17 moved by -0.00240 -0.00017 -0.01481; energy -55944.080723
F1 0.00104 -0.00215 0.00479
F2 -0.00037 -0.00012 -0.00069
F3 -0.00349 0.00117 0.00639
F4 -0.00024 0.00036 -0.00044
F5 -0.00015 -0.00011 -0.00024
F6 0.00040 -0.00015 -0.00234
F7 0.00712 -0.01033 0.00211
F8 0.00026 -0.00022 -0.00064
F9 -0.00044 -0.00005 -0.00157
F10 -0.00005 0.00008 -0.00038
F11 -0.00034 -0.00042 -0.00053
F12 -0.00425 0.01169 -0.01047
F13 -0.00029 0.00008 -0.00028
F14 -0.00077 0.00091 -0.00058
F15 -0.00003 0.00024 -0.00072
F16 -0.00021 -0.00008 -0.00153
F17 0.02612 -0.04939 0.07174
F18 0.00373 -0.00302 -0.00562
F19 0.00034 -0.00015 -0.00161
F20 -0.00021 0.00008 -0.00303
F21 -0.00231 0.00189 -0.00153
F22 0.00016 0.00041 -0.00077
F23 0.00037 -0.00004 -0.00124
F24 -0.00836 0.00499 0.00100
F25 -0.00020 -0.00008 -0.00040
F26 -0.00240 0.00137 -0.00979
Mn1 -0.03115 0.04829 -0.05242
Mn2 0.00036 0.00005 0.00439
Mn3 -0.00087 -0.00013 0.00350
Mn4 0.00046 0.00005 0.00421
Mn5 0.00341 -0.00224 0.00481
Co1 -0.00104 0.00139 0.00281
Co2 0.01281 -0.00471 -0.01391
Co3 0.00059 0.00032 0.00492

F18 moved by 0.01500 0.00000 0.00001; energy -55944.080581
F1 -0.00020 0.00119 -0.00182
F2 -0.00028 -0.00006 -0.00038
F3 0.00765 -0.00319 0.00172
F4 -0.00019 0.00049 -0.00024
F5 0.01532 0.00645 -0.00883
F6 0.00019 0.00000 -0.00094
F7 0.00032 -0.00015 -0.00174
F8 -0.00245 -0.00242 0.00549
F9 0.00041 0.00014 -0.00004
F10 -0.00013 -0.00012 -0.00039
F11 0.00006 -0.00001 -0.00044
F12 0.00304 -0.00005 0.00025
F13 0.00638 -0.00763 -0.00617
F14 0.00005 0.00000 -0.00036
F15 -0.00001 0.00012 -0.00041
F16 0.00000 0.00003 -0.00082
F17 0.00147 -0.00325 -0.00410
F18 -0.09340 0.00162 0.03044
F19 0.00000 -0.00019 -0.00050
F20 -0.00001 0.00001 -0.00126
F21 -0.00208 -0.00021 -0.00007
F22 -0.00004 0.00533 0.01086
F23 -0.00398 -0.00024 -0.00224
F24 0.00370 0.00378 0.00210
F25 -0.00011 -0.00020 -0.00017
F26 -0.00033 0.00008 -0.00046
Mn1 -0.00581 0.00154 0.00415
Mn2 0.00070 0.00001 0.00188
Mn3 0.05417 -0.00558 -0.06639
Mn4 0.00001 -0.00010 0.00222
Mn5 0.00025 -0.00002 0.00161
Co1 0.00004 -0.00002 0.00184
Co2 0.02163 0.00387 0.04018
Co3 -0.00638 -0.00122 -0.00497

F18 moved by -0.01500 0.00000 -0.00001; energy -55944.080583
F1 0.00049 -0.00131 0.00192
F2 -0.00017 -0.00005 0.00007
F3 -0.00781 0.00319 -0.00147
F4 -0.00007 -0.00007 0.00045
F5 -0.01478 -0.00626 0.00863
F6 0.00006 0.00003 0.00102
F7 -0.00029 0.00008 0.00002
F8 0.00324 0.00160 -0.00569
F9 -0.00077 -0.00009 -0.00037
F10 -0.00002 0.00008 0.00018
F11 0.00008 0.00011 0.00011
F12 -0.00296 0.00003 -0.00132
F13 -0.00650 0.00731 0.00636
F14 0.00022 -0.00013 0.00025
F15 0.00008 0.00000 0.00007
F16 -0.00019 -0.00003 0.00006
F17 -0.00152 0.00352 0.00401
F18 0.09329 -0.00144 -0.02848
F19 0.00000 0.00008 0.00018
F20 -0.00004 0.00000 0.00112
F21 0.00199 0.00008 0.00128
F22 0.00050 -0.00465 -0.01109
F23 0.00404 0.00027 0.00256
F24 -0.00411 -0.00389 -0.00219
F25 -0.00003 0.00018 0.00048
F26 -0.00007 -0.00010 0.00025
Mn1 0.00552 -0.00144 -0.00179
Mn2 0.00036 -0.00003 -0.00112
Mn3 -0.05535 0.00572 0.06336
Mn4 0.00017 -0.00009 -0.00126
Mn5 0.00041 0.00023 -0.00222
Co1 -0.00021 0.00003 -0.00083
Co2 -0.02181 -0.00392 -0.04061
Co3 0.00624 0.00097 0.00603

F18 moved by 0.00000 0.01500 0.00000; energy -55944.080904
F1 0.00302 0.00344 -0.00430
F2 -0.00019 -0.00005 -0.00001
F3 -0.00253 0.00147 -0.00191
F4 -0.00009 0.00008 0.00032
F5 0.00614 0.00017 -0.00613
F6 0.00005 0.00001 0.00071
F7 0.00013 0.00028 -0.00062
F8 0.00011 0.00425 -0.01512
F9 -0.00025 0.00076 -0.00010
F10 -0.00016 -0.00011 -0.00004
F11 0.00014 0.00014 -0.00003
F12 -0.00032 0.00905 -0.00180
F13 -0.01026 0.00741 0.00888
F14 0.00029 -0.00013 0.00014
F15 0.00005 0.00002 -0.00001
F16 -0.00014 -0.00002 0.00003
F17 -0.00294 0.00309 0.00339
F18 0.00182 -0.05042 -0.01917
F19 -0.00007 0.00000 0.00012
F20 -0.00008 -0.00001 0.00096
F21 -0.00034 -0.00039 0.00171
F22 0.00227 0.00317 0.01049
F23 -0.00047 -0.00492 0.00149
F24 0.00533 0.00477 0.00251
F25 -0.00001 0.00006 0.00031
F26 -0.00022 -0.00003 0.00005
Mn1 -0.00305 -0.00728 0.00215
Mn2 0.00051 0.00003 -0.00064
Mn3 -0.00439 0.03072 0.01170
Mn4 0.00002 -0.00016 -0.00072
Mn5 0.00056 0.00029 -0.00159
Co1 -0.00018 -0.00003 -0.00015
Co2 0.00279 0.00182 0.00512
Co3 0.00246 -0.00747 0.00222

F18 moved by 0.00000 -0.01500 0.00000; energy -55944.080903
F1 -0.00274 -0.00363 0.00457
F2 -0.00026 -0.00006 -0.00031
F3 0.00228 -0.00127 0.00202
F4 -0.00018 0.00034 -0.00010
F5 -0.00596 -0.00034 0.00638
F6 0.00016 -0.00001 -0.00056
F7 -0.00006 -0.00032 -0.00110
F8 0.00061 -0.00505 0.01446
F9 0.00010 -0.00067 -0.00041
F10 -0.00006 0.00004 -0.00013
F11 0.00006 -0.00001 -0.00033
F12 0.00013 -0.00907 0.00068
F13 0.01037 -0.00771 -0.00873
F14 0.00008 0.00004 -0.00018
F15 0.00001 0.00011 -0.00032
F16 -0.00003 0.00002 -0.00074
F17 0.00289 -0.00289 -0.00347
F18 -0.00118 0.05047 0.01988
F19 0.00007 -0.00011 -0.00042
F20 0.00003 0.00002 -0.00109
F21 0.00019 0.00029 -0.00049
F22 -0.00191 -0.00234 -0.01091
F23 0.00057 0.00498 -0.00107
F24 -0.00568 -0.00482 -0.00261
F25 -0.00011 -0.00007 0.00000
F26 -0.00027 -0.00002 -0.00033
Mn1 0.00275 0.00730 0.00026
Mn2 0.00058 -0.00004 0.00131
Mn3 0.00289 -0.03021 -0.01195
Mn4 0.00016 -0.00004 0.00163
Mn5 0.00011 -0.00009 0.00093
Co1 0.00001 0.00004 0.00111
Co2 -0.00285 -0.00213 -0.00701
Co3 -0.00273 0.00727 -0.00102

F18 moved by 0.00240 0.00017 0.01481; energy -55944.079167
F1 -0.00574 -0.01035 0.00736
F2 0.00032 0.00010 0.00193
F3 0.00711 -0.00536 0.00012
F4 0.00027 -0.00091 0.00237
F5 -0.00539 -0.00455 -0.00525
F6 -0.00074 0.00021 0.00937
F7 -0.00017 0.00005 0.00152
F8 0.00261 -0.01212 0.01244
F9 -0.00044 0.00032 -0.00082
F10 -0.00011 0.00009 0.00204
F11 0.00068 0.00118 0.00205
F12 -0.00053 -0.00151 -0.02333
F13 -0.00603 0.00674 -0.00500
F14 0.00129 -0.00084 0.00220
F15 0.00028 -0.00055 0.00197
F16 -0.00009 -0.00003 0.00446
F17 -0.00858 0.00901 0.00653
F18 0.00992 -0.01952 -0.28718
F19 -0.00114 0.00055 0.00491
F20 -0.00055 -0.00006 0.01320
F21 -0.00099 0.00021 0.00697
F22 0.00621 0.01233 0.01356
F23 -0.00588 0.00119 0.00815
F24 0.00586 0.00739 -0.00107
F25 0.00041 0.00078 0.00242
F26 0.00005 0.00000 0.00210
Mn1 0.00162 0.00205 0.01638
Mn2 0.00093 -0.00025 -0.01434
Mn3 -0.03402 0.00840 0.14211
Mn4 -0.00114 -0.00055 -0.01485
Mn5 0.00198 0.00043 -0.01722
Co1 -0.00096 0.00042 -0.00967
Co2 0.03258 0.00524 0.09360
Co3 0.00037 -0.00009 0.02097

F18 moved by -0.00240 -0.00017 -0.01481; energy -55944.079149
F1 0.00593 0.01010 -0.00715
F2 -0.00077 -0.00021 -0.00225
F3 -0.00729 0.00558 -0.00014
F4 -0.00054 0.00134 -0.00217
F5 0.00548 0.00447 0.00587
F6 0.00098 -0.00019 -0.00930
F7 0.00019 -0.00010 -0.00328
F8 -0.00194 0.01184 -0.01318
F9 0.00011 -0.00027 0.00049
F10 -0.00008 -0.00018 -0.00227
F11 -0.00050 -0.00105 -0.00240
F12 0.00076 0.00147 0.02209
F13 0.00576 -0.00687 0.00572
F14 -0.00097 0.00070 -0.00230
F15 -0.00022 0.00068 -0.00231
F16 -0.00008 0.00003 -0.00519
F17 0.00841 -0.00870 -0.00654
F18 -0.01878 0.01975 0.29118
F19 0.00113 -0.00066 -0.00520
F20 0.00048 0.00007 -0.01330
F21 0.00089 -0.00033 -0.00616
F22 -0.00611 -0.01210 -0.01430
F23 0.00652 -0.00125 -0.00864
F24 -0.00631 -0.00759 0.00091
F25 -0.00053 -0.00080 -0.00212
F26 -0.00051 0.00001 -0.00236
Mn1 -0.00193 -0.00202 -0.01357
Mn2 0.00015 0.00024 0.01511
Mn3 0.03819 -0.00920 -0.15521
Mn4 0.00130 0.00035 0.01583
Mn5 -0.00134 -0.00023 0.01679
Co1 0.00080 -0.00041 0.01073
Co2 -0.02872 -0.00442 -0.08510
Co3 -0.00046 -0.00004 -0.02033

F19 moved by 0.01500 0.00000 0.00001; energy -55944.080592
F1 0.00005 -0.00016 -0.00026
F2 -0.00079 0.00547 0.01289
F3 -0.00016 0.00017 -0.00029
F4 0.00502 -0.00586 -0.00705
F5 -0.00008 -0.00012 -0.00018
F6 -0.00383 -0.00019 -0.00564
F7 0.00016 -0.00005 -0.00229
F8 0.00014 0.00032 -0.00108
F9 0.00729 0.00002 -0.00033
F10 0.00027 0.00036 -0.00048
F11 -0.00013 -0.00020 -0.00020
F12 0.00019 -0.00014 -0.00217
F13 -0.00029 0.00006 -0.00015
F14 -0.00010 0.00029 -0.00009
F15 -0.00324 -0.00218 0.00603
F16 0.00271 -0.00041 0.00227
F17 -0.00007 0.00020 -0.00041
F18 -0.00007 -0.00005 -0.00089
F19 -0.09210 0.00943 0.11396
F20 0.00056 0.00016 0.00101
F21 0.00001 -0.00002 -0.00023
F22 0.00022 -0.00023 -0.00131
F23 0.00017 0.00094 0.00117
F24 -0.00033 -0.00010 -0.00044
F25 0.01354 0.00418 -0.01006
F26 0.00001 -0.00048 -0.00059
Mn1 -0.00041 0.00008 0.00382
Mn2 0.07639 -0.01075 -0.10900
Mn3 0.00083 0.00040 0.00103
Mn4 -0.00639 -0.00070 -0.00706
Mn5 -0.00002 0.00013 0.00029
Co1 0.00086 -0.00029 0.00307
Co2 0.00030 0.00001 0.00105
Co3 -0.00074 -0.00029 0.00358

F19 moved by -0.01500 0.00000 -0.00001; energy -55944.080593
F1 0.00025 -0.00004 0.00043
F2 0.00027 -0.00573 -0.01323
F3 -0.00008 -0.00002 0.00039
F4 -0.00514 0.00594 0.00711
F5 0.00021 0.00003 0.00045
F6 0.00409 0.00016 0.00537
F7 -0.00009 0.00001 0.00052
F8 0.00065 -0.00118 0.00074
F9 -0.00736 0.00001 0.00002
F10 -0.00049 -0.00044 0.00030
F11 0.00033 0.00033 -0.00018
F12 -0.00015 0.00010 0.00103
F13 0.00008 -0.00018 0.00055
F14 0.00047 -0.00037 0.00005
F15 0.00327 0.00239 -0.00622
F16 -0.00286 0.00043 -0.00296
F17 0.00002 0.00001 0.00027
F18 -0.00007 0.00008 0.00140
F19 0.09181 -0.00915 -0.11073
F20 -0.00061 -0.00015 -0.00119
F21 -0.00017 -0.00007 0.00141
F22 0.00022 0.00105 0.00112
F23 -0.00008 -0.00089 -0.00071
F24 -0.00012 0.00000 0.00025
F25 -0.01312 -0.00382 0.00992
F26 -0.00051 0.00043 0.00029
Mn1 0.00009 -0.00002 -0.00130
Mn2 -0.07568 0.01048 0.10674
Mn3 -0.00182 -0.00011 -0.00241
Mn4 0.00649 0.00044 0.00799
Mn5 0.00068 0.00008 -0.00088
Co1 -0.00101 0.00029 -0.00203
Co2 0.00000 -0.00015 -0.00211
Co3 0.00043 0.00005 -0.00245

F19 moved by 0.00000 0.01500 0.00000; energy -55944.080898
F1 0.00017 -0.00010 0.00019
F2 0.00043 0.00143 0.01079
F3 -0.00010 0.00004 0.00015
F4 -0.00989 0.00708 0.01056
F5 0.00023 0.00017 0.00028
F6 -0.00004 -0.00491 0.00130
F7 0.00000 -0.00001 -0.00050
F8 0.00047 0.00010 -0.00132
F9 -0.00064 -0.00047 -0.00126
F10 -0.00022 -0.00015 0.00008
F11 0.00017 0.00020 0.00009
F12 -0.00002 -0.00001 -0.00022
F13 0.00003 -0.00020 0.00026
F14 0.00016 -0.00007 -0.00028
F15 0.00111 0.00432 -0.01671
F16 -0.00046 0.00890 -0.00063
F17 -0.00002 0.00009 0.00003
F18 -0.00021 0.00007 0.00091
F19 0.00961 -0.05121 -0.02723
F20 -0.00021 0.00036 -0.00006
F21 -0.00012 -0.00004 0.00087
F22 -0.00006 0.00058 0.00053
F23 0.00093 0.00251 0.00287
F24 -0.00019 -0.00002 0.00001
F25 0.00581 -0.00008 -0.00618
F26 -0.00029 0.00006 -0.00008
Mn1 -0.00011 0.00002 0.00057
Mn2 -0.00958 0.03911 0.02659
Mn3 0.00019 -0.00052 -0.00215
Mn4 0.00257 -0.00746 0.00201
Mn5 0.00052 -0.00018 -0.00060
Co1 -0.00030 0.00016 -0.00018
Co2 0.00008 -0.00011 -0.00105
Co3 -0.00005 0.00032 0.00033

F19 moved by 0.00000 -0.01500 0.00000; energy -55944.080902
F1 0.00013 -0.00010 -0.00001
F2 -0.00099 -0.00151 -0.01132
F3 -0.00013 0.00011 -0.00004
F4 0.01004 -0.00695 -0.01065
F5 -0.00010 -0.00026 0.00001
F6 0.00029 0.00492 -0.00123
F7 0.00007 -0.00002 -0.00124
F8 0.00030 -0.00097 0.00102
F9 0.00052 0.00057 0.00075
F10 0.00000 0.00007 -0.00025
F11 0.00003 -0.00006 -0.00046
F12 0.00006 -0.00003 -0.00087
F13 -0.00023 0.00008 0.00015
F14 0.00021 -0.00002 0.00024
F15 -0.00114 -0.00406 0.01596
F16 0.00007 -0.00887 -0.00011
F17 -0.00003 0.00012 -0.00016
F18 0.00006 -0.00004 -0.00036
F19 -0.00892 0.05057 0.02558
F20 0.00015 -0.00036 -0.00013
F21 -0.00004 -0.00005 0.00033
F22 0.00049 0.00025 -0.00072
F23 -0.00081 -0.00239 -0.00231
F24 -0.00026 -0.00007 -0.00019
F25 -0.00582 0.00002 0.00648
F26 -0.00022 -0.00011 -0.00021
Mn1 -0.00020 0.00004 0.00187
Mn2 0.00977 -0.03855 -0.02367
Mn3 -0.00114 0.00081 0.00068
Mn4 -0.00238 0.00726 -0.00096
Mn5 0.00015 0.00038 -0.00003
Co1 0.00012 -0.00015 0.00113
Co2 0.00022 -0.00004 -0.00005
Co3 -0.00027 -0.00055 0.00073

F19 moved by 0.00240 0.00017 0.01481; energy -55944.079102
F1 0.00059 0.00018 0.00146
F2 0.00093 0.00666 0.01229
F3 -0.00001 -0.00023 0.00138
F4 -0.00137 0.00152 -0.00294
F5 0.00033 -0.00008 0.00143
F6 -0.00262 0.00041 0.00703
F7 -0.00053 0.00013 0.00457
F8 0.00049 -0.00331 0.00355
F9 0.00245 -0.00109 0.00437
F10 -0.00062 -0.00060 0.00136
F11 0.00069 0.00101 0.00124
F12 -0.00033 0.00053 0.00641
F13 0.00008 -0.00022 0.00152
F14 0.00114 -0.00082 0.00126
F15 -0.00164 -0.00536 0.01096
F16 -0.00233 -0.00004 -0.00742
F17 0.00019 -0.00030 0.00129
F18 -0.00041 0.00027 0.00513
F19 0.09101 -0.02409 -0.30516
F20 -0.00067 -0.00001 -0.00053
F21 -0.00047 -0.00012 0.00441
F22 0.00007 0.00228 0.00245
F23 0.00093 0.00271 0.00269
F24 0.00012 0.00010 0.00127
F25 -0.00036 -0.00026 -0.00350
F26 -0.00049 0.00063 0.00134
Mn1 0.00089 -0.00016 -0.00888
Mn2 -0.08376 0.02104 0.27630
Mn3 -0.00109 0.00026 -0.00815
Mn4 -0.00074 -0.00083 0.01427
Mn5 0.00047 -0.00034 -0.00640
Co1 -0.00209 0.00079 -0.00836
Co2 -0.00053 -0.00042 -0.00691
Co3 -0.00035 -0.00022 -0.00976

F19 moved by -0.00240 -0.00017 -0.01481; energy -55944.079000
F1 -0.00031 -0.00038 -0.00133
F2 -0.00195 -0.00740 -0.01304
F3 -0.00023 0.00039 -0.00132
F4 0.00123 -0.00144 0.00360
F5 -0.00021 -0.00001 -0.00119
F6 0.00336 -0.00053 -0.00861
F7 0.00062 -0.00017 -0.00645
F8 0.00026 0.00241 -0.00381
F9 -0.00251 0.00116 -0.00495
F10 0.00042 0.00055 -0.00158
F11 -0.00050 -0.00090 -0.00165
F12 0.00039 -0.00058 -0.00773
F13 -0.00030 0.00011 -0.00116
F14 -0.00079 0.00074 -0.00133
F15 0.00140 0.00621 -0.01160
F16 0.00232 0.00005 0.00692
F17 -0.00023 0.00052 -0.00146
F18 0.00027 -0.00024 -0.00474
F19 -0.10217 0.02638 0.32832
F20 0.00064 0.00002 0.00048
F21 0.00032 0.00003 -0.00332
F22 0.00033 -0.00145 -0.00264
F23 -0.00082 -0.00263 -0.00227
F24 -0.00059 -0.00021 -0.00149
F25 0.00052 0.00056 0.00430
F26 -0.00001 -0.00070 -0.00168
Mn1 -0.00123 0.00022 0.01164
Mn2 0.09571 -0.02346 -0.29767
Mn3 0.00014 0.00005 0.00695
Mn4 0.00077 0.00071 -0.01402
Mn5 0.00020 0.00057 0.00590
Co1 0.00205 -0.00083 0.00972
Co2 0.00085 0.00029 0.00601
Co3 0.00004 -0.00002 0.01114

F20 moved by 0.01500 0.00000 0.00001; energy -55944.080592
F1 0.00003 -0.00029 0.00024
F2 0.00398 0.00487 0.00322
F3 0.00017 -0.00021 -0.00004
F4 0.00148 -0.00315 -0.00445
F5 0.00006 -0.00002 0.00006
F6 0.00291 -0.00049 -0.00127
F7 0.00022 -0.00009 -0.00058
F8 0.00039 -0.00036 -0.00020
F9 -0.00016 0.00009 -0.00056
F10 -0.00201 0.00145 0.00434
F11 0.00342 0.00504 -0.00745
F12 0.00003 -0.00004 -0.00076
F13 -0.00009 -0.00006 0.00012
F14 0.01169 -0.00396 -0.01139
F15 0.00910 -0.00482 0.00408
F16 -0.00419 -0.00016 0.00185
F17 -0.00016 0.00021 0.00014
F18 -0.00006 -0.00004 -0.00026
F19 0.00058 -0.00023 -0.00089
F20 -0.09191 -0.01075 0.01832
F21 -0.00455 -0.00023 -0.00038
F22 0.00022 0.00030 -0.00011
F23 0.00007 -0.00001 -0.00006
F24 0.00000 0.00027 -0.00021
F25 0.00012 0.00187 -0.00254
F26 -0.00053 -0.00320 0.00922
Mn1 -0.00053 0.00010 0.00085
Mn2 -0.00593 0.00199 0.00397
Mn3 -0.00069 0.00017 -0.00014
Mn4 0.02996 0.00475 0.03533
Mn5 0.04969 0.00633 -0.04876
Co1 -0.00371 0.00077 -0.00264
Co2 0.00045 0.00000 -0.00015
Co3 -0.00006 -0.00013 0.00108

F20 moved by -0.01500 0.00000 -0.00001; energy -55944.080589
F1 0.00027 0.00010 -0.00007
F2 -0.00440 -0.00488 -0.00346
F3 -0.00041 0.00037 0.00014
F4 -0.00174 0.00361 0.00472
F5 0.00007 -0.00007 0.00022
F6 -0.00270 0.00049 0.00143
F7 -0.00014 0.00005 -0.00121
F8 0.00038 -0.00052 -0.00012
F9 0.00005 0.00000 0.00006
F10 0.00181 -0.00155 -0.00446
F11 -0.00318 -0.00471 0.00695
F12 0.00002 0.00001 -0.00037
F13 -0.00011 -0.00005 0.00028
F14 -0.01091 0.00361 0.01092
F15 -0.00887 0.00477 -0.00421
F16 0.00407 0.00016 -0.00254
F17 0.00012 0.00000 -0.00028
F18 -0.00009 0.00007 0.00079
F19 -0.00059 0.00012 0.00062
F20 0.09245 0.01062 -0.01788
F21 0.00442 0.00015 0.00143
F22 0.00021 0.00052 -0.00010
F23 0.00002 0.00005 0.00053
F24 -0.00046 -0.00037 0.00003
F25 -0.00021 -0.00188 0.00285
F26 0.00001 0.00323 -0.00960
Mn1 0.00022 -0.00005 0.00167
Mn2 0.00700 -0.00196 -0.00335
Mn3 -0.00027 0.00011 -0.00129
Mn4 -0.03046 -0.00490 -0.03368
Mn5 -0.04968 -0.00607 0.04718
Co1 0.00353 -0.00074 0.00367
Co2 -0.00015 -0.00015 -0.00092
Co3 -0.00027 -0.00012 0.00001

F20 moved by 0.00000 0.01500 0.00000; energy -55944.080864
F1 0.00018 -0.00011 0.00029
F2 0.00631 0.00554 0.00415
F3 -0.00003 -0.00002 0.00001
F4 -0.00227 0.00214 0.00349
F5 0.00007 -0.00003 0.00013
F6 -0.00002 0.00929 0.00008
F7 0.00011 0.00015 -0.00081
F8 0.00037 -0.00041 -0.00017
F9 -0.00007 0.00006 -0.00034
F10 -0.00072 0.00212 0.01098
F11 0.00827 0.00620 -0.01049
F12 0.00002 -0.00002 -0.00056
F13 -0.00009 -0.00007 0.00020
F14 -0.00489 -0.00054 0.00558
F15 -0.00393 0.00182 -0.00334
F16 -0.00023 -0.00363 0.00016
F17 -0.00006 0.00016 -0.00015
F18 -0.00007 0.00000 0.00020
F19 0.00015 0.00030 -0.00018
F20 -0.01037 -0.05562 0.00411
F21 -0.00026 -0.00395 0.00040
F22 0.00022 0.00036 -0.00005
F23 0.00006 0.00001 0.00022
F24 -0.00019 0.00001 -0.00007
F25 0.00235 0.00363 -0.00496
F26 -0.00071 0.00011 -0.00700
Mn1 -0.00026 -0.00007 0.00104
Mn2 -0.00211 -0.00685 0.00063
Mn3 -0.00054 0.00011 -0.00071
Mn4 0.00439 0.01380 0.00909
Mn5 0.00563 0.02963 -0.01191
Co1 -0.00139 -0.00405 -0.00018
Co2 0.00021 0.00001 -0.00051
Co3 -0.00013 -0.00010 0.00063

F20 moved by 0.00000 -0.01500 0.00000; energy -55944.080862
F1 0.00012 -0.00009 -0.00013
F2 -0.00661 -0.00553 -0.00436
F3 -0.00021 0.00018 0.00009
F4 0.00198 -0.00173 -0.00324
F5 0.00005 -0.00006 0.00015
F6 0.00001 -0.00928 0.00010
F7 -0.00004 -0.00019 -0.00098
F8 0.00040 -0.00046 -0.00015
F9 -0.00004 0.00003 -0.00016
F10 0.00045 -0.00229 -0.01141
F11 -0.00776 -0.00583 0.00987
F12 0.00002 -0.00002 -0.00057
F13 -0.00011 -0.00005 0.00021
F14 0.00532 0.00050 -0.00560
F15 0.00402 -0.00166 0.00302
F16 0.00011 0.00365 -0.00088
F17 0.00002 0.00005 0.00000
F18 -0.00007 0.00003 0.00033
F19 -0.00016 -0.00042 -0.00009
F20 0.01105 0.05606 -0.00424
F21 0.00016 0.00387 0.00068
F22 0.00021 0.00046 -0.00016
F23 0.00002 0.00003 0.00025
F24 -0.00027 -0.00012 -0.00011
F25 -0.00250 -0.00368 0.00538
F26 0.00014 -0.00017 0.00662
Mn1 -0.00005 0.00013 0.00147
Mn2 0.00319 0.00683 -0.00001
Mn3 -0.00042 0.00018 -0.00073
Mn4 -0.00465 -0.01434 -0.00882
Mn5 -0.00552 -0.02982 0.01229
Co1 0.00122 0.00404 0.00121
Co2 0.00009 -0.00015 -0.00057
Co3 -0.00020 -0.00014 0.00046

F20 moved by 0.00240 0.00017 0.01481; energy -55944.079381
F1 0.00184 0.00143 0.00268
F2 0.00536 0.00697 -0.00210
F3 -0.00106 0.00085 0.00317
F4 -0.00571 0.00774 0.00505
F5 0.00095 0.00050 0.00303
F6 0.00091 -0.00020 -0.02252
F7 -0.00140 0.00022 0.00540
F8 0.00100 -0.00055 0.00293
F9 0.00083 0.00073 0.00585
F10 0.00033 0.00647 0.00969
F11 -0.00511 -0.00627 -0.00330
F12 -0.00057 0.00104 0.01296
F13 0.00042 -0.00096 0.00302
F14 -0.00580 0.00329 -0.00343
F15 0.00730 -0.00510 -0.00100
F16 0.00378 0.00136 0.01488
F17 0.00111 -0.00162 0.00275
F18 -0.00127 0.00103 0.01363
F19 0.00118 -0.00004 -0.00097
F20 -0.00074 0.00082 -0.25638
F21 -0.00534 -0.00122 0.01674
F22 0.00106 0.00006 0.00325
F23 -0.00147 0.00032 0.00771
F24 -0.00054 -0.00116 0.00319
F25 -0.00465 -0.00824 0.00621
F26 0.00255 -0.00647 0.00986
Mn1 0.00205 0.00014 -0.01642
Mn2 -0.00084 0.00088 0.01747
Mn3 0.00009 -0.00015 -0.02200
Mn4 0.02433 0.00498 0.07822
Mn5 -0.01596 -0.00377 0.12051
Co1 0.00007 -0.00057 0.01544
Co2 -0.00287 -0.00142 -0.01726
Co3 -0.00184 -0.00109 -0.01830

F20 moved by -0.00240 -0.00017 -0.01481; energy -55944.079374
F1 -0.00156 -0.00161 -0.00255
F2 -0.00582 -0.00704 0.00168
F3 0.00081 -0.00069 -0.00309
F4 0.00532 -0.00718 -0.00479
F5 -0.00083 -0.00061 -0.00276
F6 -0.00052 0.00021 0.02254
F7 0.00145 -0.00027 -0.00714
F8 -0.00023 -0.00028 -0.00325
F9 -0.00104 -0.00066 -0.00634
F10 -0.00064 -0.00702 -0.01025
F11 0.00535 0.00658 0.00332
F12 0.00063 -0.00108 -0.01413
F13 -0.00063 0.00085 -0.00263
F14 0.00623 -0.00355 0.00372
F15 -0.00716 0.00524 0.00055
F16 -0.00361 -0.00128 -0.01463
F17 -0.00115 0.00184 -0.00292
F18 0.00112 -0.00098 -0.01307
F19 -0.00118 -0.00007 0.00063
F20 -0.00704 -0.00272 0.25944
F21 0.00551 0.00119 -0.01673
F22 -0.00063 0.00073 -0.00345
F23 0.00157 -0.00028 -0.00729
F24 0.00008 0.00104 -0.00339
F25 0.00444 0.00805 -0.00581
F26 -0.00331 0.00684 -0.01052
Mn1 -0.00234 -0.00010 0.01896
Mn2 0.00191 -0.00094 -0.01637
Mn3 -0.00105 0.00043 0.02059
Mn4 -0.02114 -0.00436 -0.06817
Mn5 0.02079 0.00502 -0.13327
Co1 -0.00022 0.00055 -0.01472
Co2 0.00327 0.00130 0.01639
Co3 0.00161 0.00087 0.01940

F21 moved by 0.01500 0.00000 0.00001; energy -55944.080622
F1 0.00321 0.00291 0.00196
F2 -0.00030 -0.00018 -0.00008
F3 0.00105 -0.00229 -0.00296
F4 0.00001 0.00002 -0.00012
F5 -0.00004 -0.00011 -0.00016
F6 0.00042 -0.00008 -0.00043
F7 0.00251 -0.00027 -0.00169
F8 0.00034 -0.00037 -0.00042
F9 -0.00029 -0.00002 -0.00079
F10 0.00453 0.00655 -0.00812
F11 -0.00281 0.00151 0.00510
F12 0.00025 -0.00019 -0.00191
F13 -0.00019 0.00005 -0.00014
F14 -0.00062 -0.00422 0.01223
F15 -0.00004 0.00013 0.00002
F16 -0.00023 -0.00010 -0.00078
F17 0.00532 -0.00224 0.00139
F18 -0.00213 -0.00024 -0.00034
F19 0.00009 -0.00010 -0.00056
F20 -0.00450 -0.00021 -0.00476
F21 -0.08806 -0.00964 0.04653
F22 0.00016 0.00036 -0.00041
F23 0.00014 -0.00001 -0.00035
F24 -0.00010 0.00095 -0.00126
F25 0.00004 0.00018 -0.00012
F26 0.01378 -0.00456 -0.01224
Mn1 -0.00470 0.00141 0.00449
Mn2 0.00011 0.00013 0.00108
Mn3 -0.00048 0.00005 0.00114
Mn4 0.00122 0.00032 0.00264
Mn5 0.05833 0.00656 -0.06372
Co1 -0.00405 0.00075 -0.00317
Co2 0.01690 0.00292 0.02560
Co3 0.00012 0.00002 0.00230

F21 moved by -0.01500 0.00000 -0.00001; energy -55944.080624
F1 -0.00296 -0.00307 -0.00187
F2 -0.00015 0.00007 -0.00023
F3 -0.00127 0.00237 0.00302
F4 -0.00028 0.00040 0.00033
F5 0.00015 -0.00002 0.00040
F6 -0.00018 0.00011 0.00055
F7 -0.00248 0.00021 -0.00010
F8 0.00041 -0.00044 0.00011
F9 -0.00006 0.00008 0.00040
F10 -0.00476 -0.00688 0.00807
F11 0.00295 -0.00136 -0.00553
F12 -0.00017 0.00016 0.00079
F13 -0.00004 -0.00013 0.00051
F14 0.00095 0.00395 -0.01226
F15 0.00011 -0.00001 -0.00035
F16 0.00005 0.00010 0.00004
F17 -0.00543 0.00256 -0.00164
F18 0.00191 0.00030 0.00087
F19 -0.00010 -0.00001 0.00026
F20 0.00446 0.00021 0.00479
F21 0.08768 0.00969 -0.04678
F22 0.00028 0.00040 0.00023
F23 -0.00006 0.00005 0.00083
F24 -0.00033 -0.00111 0.00114
F25 -0.00017 -0.00020 0.00043
F26 -0.01473 0.00489 0.01254
Mn1 0.00440 -0.00137 -0.00201
Mn2 0.00096 -0.00015 -0.00036
Mn3 -0.00042 0.00021 -0.00259
Mn4 -0.00104 -0.00052 -0.00172
Mn5 -0.05712 -0.00641 0.06431
Co1 0.00391 -0.00077 0.00416
Co2 -0.01625 -0.00308 -0.02711
Co3 -0.00023 -0.00021 -0.00129

F21 moved by 0.00000 0.01500 0.00000; energy -55944.080880
F1 0.00410 0.00331 0.00225
F2 -0.00018 -0.00008 0.00011
F3 -0.00171 0.00156 0.00194
F4 -0.00011 0.00017 0.00000
F5 0.00003 -0.00010 0.00003
F6 0.00021 0.00028 -0.00007
F7 0.00030 0.00837 -0.00066
F8 0.00038 -0.00044 -0.00021
F9 -0.00007 0.00004 -0.00038
F10 0.00970 0.00736 -0.01207
F11 -0.00094 0.00322 0.01503
F12 0.00009 0.00011 -0.00076
F13 -0.00012 0.00000 0.00015
F14 -0.00069 0.00060 -0.00971
F15 0.00002 0.00013 -0.00034
F16 -0.00015 0.00010 -0.00044
F17 -0.00228 0.00140 -0.00172
F18 -0.00024 -0.00032 0.00056
F19 0.00002 -0.00005 -0.00023
F20 -0.00023 -0.00390 -0.00122
F21 -0.01007 -0.05353 0.01155
F22 0.00020 0.00041 -0.00017
F23 0.00005 0.00002 0.00012
F24 0.00192 0.00264 -0.00308
F25 -0.00001 0.00006 0.00015
F26 -0.00607 -0.00092 0.00670
Mn1 -0.00221 -0.00497 0.00153
Mn2 0.00040 -0.00019 0.00043
Mn3 -0.00040 0.00017 -0.00038
Mn4 0.00049 -0.00038 0.00098
Mn5 0.00603 0.03707 -0.01604
Co1 -0.00162 -0.00475 -0.00053
Co2 0.00332 0.00277 0.00548
Co3 -0.00016 -0.00015 0.00099

F21 moved by 0.00000 -0.01500 0.00000; energy -55944.080884
F1 -0.00387 -0.00353 -0.00214
F2 -0.00027 -0.00003 -0.00042
F3 0.00147 -0.00140 -0.00186
F4 -0.00015 0.00026 0.00020
F5 0.00009 0.00000 0.00024
F6 0.00000 -0.00029 0.00020
F7 -0.00002 -0.00840 -0.00116
F8 0.00039 -0.00042 -0.00012
F9 -0.00006 0.00004 -0.00012
F10 -0.01032 -0.00772 0.01222
F11 0.00121 -0.00297 -0.01503
F12 -0.00004 -0.00015 -0.00039
F13 -0.00009 -0.00011 0.00025
F14 0.00114 -0.00066 0.00982
F15 0.00004 0.00000 0.00001
F16 -0.00003 -0.00010 -0.00029
F17 0.00224 -0.00121 0.00156
F18 0.00009 0.00036 -0.00008
F19 -0.00003 -0.00006 -0.00007
F20 0.00014 0.00392 0.00107
F21 0.00929 0.05311 -0.01011
F22 0.00023 0.00040 -0.00004
F23 0.00003 0.00002 0.00034
F24 -0.00235 -0.00272 0.00285
F25 -0.00011 -0.00007 0.00016
F26 0.00550 0.00081 -0.00698
Mn1 0.00190 0.00502 0.00102
Mn2 0.00069 0.00017 0.00028
Mn3 -0.00056 0.00012 -0.00102
Mn4 -0.00029 0.00019 0.00002
Mn5 -0.00482 -0.03649 0.01400
Co1 0.00145 0.00477 0.00147
Co2 -0.00277 -0.00276 -0.00602
Co3 -0.00014 -0.00009 0.00014

F21 moved by 0.00240 0.00017 0.01481; energy -55944.079230
F1 0.00601 0.00679 0.00070
F2 0.00057 0.00055 0.00125
F3 -0.00648 0.00660 0.00607
F4 -0.00028 0.00053 0.00196
F5 0.00052 0.00011 0.00218
F6 -0.00065 0.00008 0.00326
F7 -0.00064 -0.00021 -0.01480
F8 0.00090 -0.00098 0.00167
F9 0.00070 0.00031 0.00415
F10 -0.00426 -0.00451 -0.00340
F11 -0.00085 0.00708 0.01226
F12 0.00020 0.00039 0.00482
F13 0.00013 -0.00050 0.00220
F14 0.00264 -0.00732 0.01346
F15 0.00051 -0.00088 0.00143
F16 0.00060 0.00035 0.00312
F17 0.00640 -0.00514 0.00149
F18 -0.00107 0.00108 0.00716
F19 -0.00081 0.00021 0.00385
F20 -0.00187 -0.00026 0.01691
F21 0.03607 0.00947 -0.28537
F22 0.00085 0.00074 0.00185
F23 -0.00112 0.00035 0.00552
F24 -0.00428 -0.00727 0.00627
F25 -0.00011 -0.00051 0.00216
F26 -0.00432 0.00202 -0.00396
Mn1 0.00101 0.00181 0.00590
Mn2 0.00087 0.00013 -0.00926
Mn3 -0.00008 -0.00009 -0.01492
Mn4 -0.00391 -0.00139 -0.01399
Mn5 -0.04079 -0.00976 0.18699
Co1 -0.00073 -0.00030 0.01401
Co2 0.01532 0.00112 0.04681
Co3 -0.00103 -0.00059 -0.01178

F21 moved by -0.00240 -0.00017 -0.01481; energy -55944.079262
F1 -0.00572 -0.00686 -0.00062
F2 -0.00098 -0.00063 -0.00150
F3 0.00621 -0.00634 -0.00614
F4 0.00001 -0.00010 -0.00169
F5 -0.00040 -0.00023 -0.00188
F6 0.00086 -0.00006 -0.00309
F7 0.00056 0.00016 0.01292
F8 -0.00012 0.00012 -0.00193
F9 -0.00093 -0.00024 -0.00447
F10 0.00389 0.00403 0.00265
F11 0.00128 -0.00617 -0.01218
F12 -0.00011 -0.00042 -0.00590
F13 -0.00036 0.00040 -0.00176
F14 -0.00175 0.00655 -0.01305
F15 -0.00043 0.00097 -0.00170
F16 -0.00073 -0.00033 -0.00363
F17 -0.00643 0.00521 -0.00156
F18 0.00089 -0.00098 -0.00598
F19 0.00078 -0.00031 -0.00400
F20 0.00137 0.00017 -0.01526
F21 -0.02810 -0.00762 0.27548
F22 -0.00040 0.00007 -0.00198
F23 0.00116 -0.00030 -0.00491
F24 0.00383 0.00707 -0.00647
F25 -0.00001 0.00048 -0.00178
F26 0.00358 -0.00172 0.00316
Mn1 -0.00124 -0.00176 -0.00348
Mn2 0.00019 -0.00013 0.00965
Mn3 -0.00074 0.00035 0.01297
Mn4 0.00391 0.00113 0.01424
Mn5 0.03565 0.00858 -0.17166
Co1 0.00057 0.00035 -0.01251
Co2 -0.01710 -0.00180 -0.05454
Co3 0.00080 0.00036 0.01254

F22 moved by 0.01500 0.00000 0.00001; energy -55944.079900
F1 -0.00013 -0.00048 0.00031
F2 -0.00018 0.00001 -0.00002
F3 0.00036 -0.00058 0.00040
F4 -0.00001 0.00045 0.00013
F5 0.02035 0.02054 0.00163
F6 0.00007 0.00003 0.00059
F7 0.00029 -0.00011 -0.00134
F8 -0.00773 0.00620 -0.00039
F9 0.00787 0.01093 0.00660
F10 -0.00012 -0.00004 0.00004
F11 0.00015 0.00015 -0.00006
F12 0.00071 0.00305 -0.00902
F13 0.03018 -0.00467 0.00234
F14 0.00026 -0.00011 0.00011
F15 -0.00004 0.00004 -0.00007
F16 0.00011 -0.00025 0.00070
F17 -0.00033 0.00059 0.00004
F18 -0.00045 0.00206 0.00652
F19 -0.00002 -0.00033 -0.00026
F20 -0.00002 0.00001 0.00079
F21 -0.00014 -0.00006 0.00125
F22 -0.18582 -0.10959 -0.03410
F23 0.01385 0.00647 -0.00417
F24 0.00040 0.00060 0.00056
F25 0.00021 -0.00020 0.00032
F26 -0.00024 -0.00002 -0.00001
Mn1 -0.00194 0.00043 0.00284
Mn2 0.00033 -0.00011 -0.00062
Mn3 0.10961 0.06079 0.02375
Mn4 -0.00047 -0.00028 -0.00032
Mn5 0.00047 0.00013 -0.00143
Co1 -0.00009 0.00001 -0.00002
Co2 -0.00016 -0.00002 -0.00327
Co3 0.01268 0.00435 0.00615

F22 moved by -0.01500 0.00000 -0.00001; energy -55944.079935
F1 0.00042 0.00028 -0.00013
F2 -0.00026 -0.00011 -0.00029
F3 -0.00059 0.00072 -0.00029
F4 -0.00027 -0.00002 0.00007
F5 -0.01968 -0.02009 -0.00112
F6 0.00013 -0.00003 -0.00043
F7 -0.00022 0.00008 -0.00040
F8 0.00813 -0.00688 -0.00003
F9 -0.00805 -0.01105 -0.00734
F10 -0.00010 -0.00003 -0.00021
F11 0.00005 -0.00001 -0.00031
F12 -0.00057 -0.00302 0.00779
F13 -0.03010 0.00428 -0.00152
F14 0.00011 0.00002 -0.00014
F15 0.00009 0.00009 -0.00027
F16 -0.00025 0.00024 -0.00139
F17 0.00029 -0.00038 -0.00017
F18 0.00007 -0.00213 -0.00600
F19 -0.00001 0.00022 0.00000
F20 -0.00003 0.00000 -0.00092
F21 -0.00002 -0.00003 -0.00004
F22 0.17804 0.10539 0.03073
F23 -0.01337 -0.00617 0.00426
F24 -0.00085 -0.00070 -0.00073
F25 -0.00034 0.00018 -0.00002
F26 -0.00026 -0.00004 -0.00028
Mn1 0.00161 -0.00036 -0.00033
Mn2 0.00080 0.00008 0.00129
Mn3 -0.10144 -0.05358 -0.02248
Mn4 0.00062 0.00008 0.00127
Mn5 0.00021 0.00007 0.00077
Co1 -0.00007 -0.00001 0.00099
Co2 0.00045 -0.00013 0.00215
Co3 -0.01457 -0.00695 -0.00450

F22 moved by 0.00000 0.01500 0.00000; energy -55944.080127
F1 -0.00026 -0.00066 0.00025
F2 0.00002 0.00030 -0.00010
F3 0.00049 -0.00093 0.00041
F4 -0.00030 0.00080 0.00012
F5 0.01944 0.01639 0.00237
F6 -0.00007 0.00004 0.00086
F7 0.00042 -0.00019 -0.00202
F8 -0.00106 0.03333 0.00039
F9 0.01006 0.00928 0.00671
F10 -0.00016 -0.00012 -0.00005
F11 0.00018 0.00019 -0.00014
F12 0.00258 0.00420 -0.01598
F13 -0.00032 -0.00801 -0.00358
F14 0.00029 -0.00015 0.00002
F15 0.00027 -0.00027 -0.00012
F16 -0.00055 0.00050 -0.00267
F17 -0.00044 0.00076 -0.00004
F18 0.00490 0.00272 0.01187
F19 -0.00065 0.00011 0.00183
F20 -0.00014 -0.00004 -0.00038
F21 -0.00010 -0.00004 0.00094
F22 -0.10757 -0.15391 -0.01107
F23 0.00549 0.00029 -0.00245
F24 0.00060 0.00084 0.00041
F25 -0.00020 -0.00063 0.00035
F26 -0.00031 0.00005 -0.00009
Mn1 -0.00248 0.00124 0.00496
Mn2 0.00083 -0.00006 -0.00150
Mn3 0.04724 0.06033 0.01136
Mn4 0.00029 0.00020 0.00113
Mn5 0.00028 0.00008 -0.00063
Co1 -0.00006 0.00000 0.00033
Co2 -0.00024 -0.00011 -0.00400
Co3 0.02150 0.03348 0.00049

F22 moved by 0.00000 -0.01500 0.00000; energy -55944.080103
F1 0.00056 0.00047 -0.00008
F2 -0.00047 -0.00041 -0.00022
F3 -0.00073 0.00109 -0.00031
F4 0.00003 -0.00037 0.00008
F5 -0.01911 -0.01638 -0.00194
F6 0.00027 -0.00005 -0.00072
F7 -0.00035 0.00015 0.00030
F8 0.00226 -0.03373 -0.00067
F9 -0.01055 -0.00941 -0.00741
F10 -0.00005 0.00005 -0.00012
F11 0.00002 -0.00006 -0.00023
F12 -0.00254 -0.00421 0.01510
F13 0.00008 0.00786 0.00395
F14 0.00008 0.00006 -0.00005
F15 -0.00021 0.00040 -0.00021
F16 0.00039 -0.00052 0.00196
F17 0.00040 -0.00055 -0.00010
F18 -0.00506 -0.00279 -0.01120
F19 0.00063 -0.00022 -0.00214
F20 0.00008 0.00005 0.00024
F21 -0.00007 -0.00005 0.00027
F22 0.10744 0.15714 0.00863
F23 -0.00539 -0.00040 0.00278
F24 -0.00105 -0.00094 -0.00059
F25 0.00007 0.00062 -0.00005
F26 -0.00019 -0.00011 -0.00020
Mn1 0.00219 -0.00120 -0.00249
Mn2 0.00027 0.00004 0.00219
Mn3 -0.04409 -0.05730 -0.01168
Mn4 -0.00013 -0.00040 -0.00021
Mn5 0.00039 0.00012 -0.00002
Co1 -0.00011 0.00001 0.00065
Co2 0.00054 -0.00003 0.00293
Co3 -0.02560 -0.03893 0.00155

F22 moved by 0.00240 0.00017 0.01481; energy -55944.080633
F1 0.00035 0.00003 0.00061
F2 -0.00011 -0.00005 0.00034
F3 -0.00012 -0.00004 0.00043
F4 -0.00007 0.00028 0.00022
F5 0.00550 0.00631 -0.00516
F6 -0.00023 0.00006 0.00271
F7 -0.00022 0.00012 0.00131
F8 -0.00204 0.00058 -0.00381
F9 0.00460 0.00536 0.00016
F10 -0.00005 0.00011 0.00051
F11 0.00014 0.00020 0.00040
F12 -0.00299 -0.00567 0.00916
F13 0.00889 -0.00090 -0.00067
F14 0.00035 -0.00012 0.00058
F15 -0.00005 -0.00002 0.00029
F16 0.00102 -0.00143 0.00403
F17 -0.00001 -0.00006 0.00061
F18 0.01095 0.01121 0.01383
F19 -0.00120 0.00051 0.00256
F20 -0.00003 0.00006 0.00339
F21 -0.00040 -0.00011 0.00267
F22 -0.06283 -0.02904 -0.07706
F23 -0.00743 -0.00559 -0.00274
F24 -0.00005 0.00012 0.00044
F25 0.00012 0.00012 0.00028
F26 -0.00008 -0.00013 0.00045
Mn1 0.00065 -0.00075 -0.00370
Mn2 0.00147 -0.00006 -0.00308
Mn3 0.05245 0.03258 0.04965
Mn4 -0.00109 -0.00073 -0.00284
Mn5 0.00082 0.00017 -0.00464
Co1 -0.00046 0.00016 -0.00244
Co2 -0.00027 -0.00004 -0.00402
Co3 -0.00762 -0.01323 0.01549

F22 moved by -0.00240 -0.00017 -0.01481; energy -55944.080635
F1 -0.00006 -0.00023 -0.00045
F2 -0.00034 -0.00005 -0.00065
F3 -0.00011 0.00019 -0.00034
F4 -0.00020 0.00015 -0.00001
F5 -0.00518 -0.00628 0.00541
F6 0.00044 -0.00006 -0.00260
F7 0.00030 -0.00015 -0.00307
F8 0.00270 -0.00141 0.00348
F9 -0.00480 -0.00536 -0.00070
F10 -0.00017 -0.00018 -0.00069
F11 0.00006 -0.00007 -0.00077
F12 0.00295 0.00543 -0.01009
F13 -0.00886 0.00068 0.00105
F14 0.00002 0.00003 -0.00062
F15 0.00011 0.00015 -0.00063
F16 -0.00122 0.00152 -0.00491
F17 -0.00004 0.00027 -0.00075
F18 -0.01073 -0.01065 -0.01256
F19 0.00122 -0.00065 -0.00292
F20 -0.00002 -0.00005 -0.00357
F21 0.00024 0.00002 -0.00149
F22 0.06149 0.02816 0.07721
F23 0.00756 0.00560 0.00313
F24 -0.00040 -0.00021 -0.00063
F25 -0.00025 -0.00014 0.00004
F26 -0.00042 0.00007 -0.00075
Mn1 -0.00097 0.00078 0.00623
Mn2 -0.00038 0.00004 0.00376
Mn3 -0.05245 -0.03147 -0.05160
Mn4 0.00127 0.00055 0.00377
Mn5 -0.00016 0.00003 0.00403
Co1 0.00030 -0.00015 0.00344
Co2 0.00056 -0.00009 0.00292
Co3 0.00756 0.01354 -0.01473

F23 moved by 0.01500 0.00000 0.00001; energy -55944.080600
F1 0.00039 0.00035 -0.00032
F2 -0.00043 -0.00020 -0.00047
F3 -0.00029 0.00029 -0.00001
F4 -0.00041 0.00101 -0.00074
F5 -0.00088 0.00490 0.01295
F6 0.00010 -0.00002 -0.00112
F7 0.00015 -0.00005 -0.00171
F8 0.00643 -0.00695 -0.00716
F9 0.00311 0.00023 0.00316
F10 -0.00012 -0.00008 -0.00040
F11 0.00004 -0.00006 -0.00052
F12 0.00055 0.00015 -0.00006
F13 -0.00358 -0.00223 0.00694
F14 0.00005 0.00004 -0.00036
F15 -0.00025 0.00030 -0.00056
F16 0.00601 0.00050 -0.00193
F17 0.00037 -0.00030 -0.00045
F18 -0.00412 -0.00048 -0.00514
F19 0.00012 0.00081 0.00071
F20 0.00000 0.00003 -0.00160
F21 0.00002 -0.00004 -0.00057
F22 0.01356 0.00564 -0.00975
F23 -0.09097 0.00729 0.11364
F24 -0.00048 -0.00028 0.00003
F25 -0.00005 -0.00062 -0.00090
F26 -0.00031 0.00000 -0.00046
Mn1 -0.00072 -0.00008 0.00164
Mn2 0.00188 0.00019 0.00219
Mn3 0.07556 -0.00937 -0.10877
Mn4 0.00019 -0.00034 0.00321
Mn5 0.00014 0.00009 0.00204
Co1 0.00008 -0.00007 0.00203
Co2 0.00109 0.00023 0.00167
Co3 -0.00727 -0.00087 -0.00724

F23 moved by -0.01500 0.00000 -0.00001; energy -55944.080598
F1 -0.00009 -0.00055 0.00049
F2 -0.00002 0.00009 0.00016
F3 0.00005 -0.00014 0.00011
F4 0.00013 -0.00059 0.00096
F5 0.00107 -0.00485 -0.01266
F6 0.00010 0.00001 0.00127
F7 -0.00008 0.00001 -0.00003
F8 -0.00583 0.00643 0.00699
F9 -0.00325 -0.00015 -0.00370
F10 -0.00009 0.00001 0.00023
F11 0.00016 0.00019 0.00015
F12 -0.00052 -0.00018 -0.00103
F13 0.00340 0.00203 -0.00668
F14 0.00032 -0.00012 0.00033
F15 0.00031 -0.00017 0.00023
F16 -0.00614 -0.00046 0.00106
F17 -0.00042 0.00051 0.00032
F18 0.00391 0.00055 0.00609
F19 -0.00013 -0.00093 -0.00100
F20 -0.00005 -0.00002 0.00147
F21 -0.00019 -0.00005 0.00178
F22 -0.01366 -0.00523 0.00997
F23 0.09125 -0.00758 -0.11675
F24 0.00002 0.00018 -0.00020
F25 -0.00008 0.00059 0.00120
F26 -0.00019 -0.00006 0.00018
Mn1 0.00041 0.00013 0.00079
Mn2 -0.00076 -0.00020 -0.00154
Mn3 -0.07609 0.00988 0.11030
Mn4 -0.00005 0.00014 -0.00233
Mn5 0.00052 0.00011 -0.00271
Co1 -0.00025 0.00007 -0.00107
Co2 -0.00081 -0.00038 -0.00280
Co3 0.00703 0.00069 0.00837

F23 moved by 0.00000 0.01500 0.00000; energy -55944.080907
F1 0.00009 -0.00022 0.00024
F2 -0.00007 0.00014 0.00000
F3 -0.00015 -0.00005 -0.00003
F4 -0.00003 0.00070 -0.00109
F5 0.00101 0.00195 0.01110
F6 -0.00002 0.00003 0.00071
F7 0.00000 0.00000 -0.00057
F8 -0.00976 0.00668 0.00987
F9 0.00013 0.00889 -0.00061
F10 -0.00011 -0.00003 0.00001
F11 0.00012 0.00011 -0.00008
F12 -0.00013 0.00043 -0.00033
F13 0.00075 0.00400 -0.01536
F14 0.00023 -0.00007 0.00009
F15 0.00011 -0.00004 -0.00009
F16 -0.00018 -0.00045 -0.00111
F17 -0.00004 0.00014 -0.00001
F18 -0.00034 -0.00494 0.00161
F19 0.00089 0.00236 0.00234
F20 -0.00005 -0.00001 0.00022
F21 -0.00011 -0.00005 0.00092
F22 0.00648 0.00078 -0.00679
F23 0.00708 -0.04987 -0.02271
F24 -0.00020 0.00014 0.00002
F25 -0.00026 0.00016 0.00066
F26 -0.00024 -0.00003 -0.00005
Mn1 0.00005 -0.00007 0.00096
Mn2 0.00116 -0.00064 -0.00103
Mn3 -0.00893 0.03776 0.02134
Mn4 0.00008 0.00016 0.00011
Mn5 0.00036 0.00009 -0.00095
Co1 -0.00016 0.00003 -0.00002
Co2 -0.00005 -0.00009 -0.00123
Co3 0.00228 -0.00800 0.00182

F23 moved by 0.00000 -0.01500 0.00000; energy -55944.080904
F1 0.00021 0.00003 -0.00007
F2 -0.00038 -0.00025 -0.00032
F3 -0.00009 0.00020 0.00013
F4 -0.00024 -0.00027 0.00128
F5 -0.00078 -0.00206 -0.01060
F6 0.00023 -0.00003 -0.00061
F7 0.00008 -0.00003 -0.00120
F8 0.01015 -0.00730 -0.00993
F9 -0.00001 -0.00878 0.00015
F10 -0.00010 -0.00004 -0.00019
F11 0.00007 0.00002 -0.00029
F12 0.00018 -0.00046 -0.00076
F13 -0.00088 -0.00422 0.01616
F14 0.00014 -0.00001 -0.00013
F15 -0.00006 0.00017 -0.00025
F16 0.00002 0.00044 0.00039
F17 0.00001 0.00006 -0.00014
F18 0.00016 0.00496 -0.00105
F19 -0.00094 -0.00254 -0.00273
F20 0.00000 0.00001 -0.00040
F21 -0.00005 -0.00004 0.00025
F22 -0.00617 0.00009 0.00661
F23 -0.00774 0.05038 0.02466
F24 -0.00026 -0.00024 -0.00020
F25 0.00013 -0.00019 -0.00037
F26 -0.00026 -0.00003 -0.00025
Mn1 -0.00036 0.00013 0.00152
Mn2 -0.00008 0.00062 0.00176
Mn3 0.00890 -0.03801 -0.02509
Mn4 0.00009 -0.00037 0.00088
Mn5 0.00030 0.00011 0.00036
Co1 -0.00001 -0.00003 0.00104
Co2 0.00037 -0.00005 0.00019
Co3 -0.00264 0.00773 -0.00084

F23 moved by 0.00240 0.00017 0.01481; energy -55944.078970
F1 -0.00004 -0.00073 0.00160
F2 0.00001 -0.00018 0.00107
F3 0.00039 -0.00077 0.00127
F4 -0.00016 -0.00256 0.00387
F5 0.00248 0.00820 0.01208
F6 -0.00022 0.00001 0.00514
F7 -0.00038 0.00010 0.00318
F8 -0.00223 0.00241 -0.00383
F9 -0.00351 -0.00038 -0.00930
F10 0.00003 0.00029 0.00126
F11 0.00025 0.00044 0.00116
F12 -0.00041 0.00020 -0.00032
F13 -0.00003 -0.00724 0.01107
F14 0.00063 -0.00027 0.00138
F15 0.00024 -0.00020 0.00106
F16 0.00002 -0.00098 0.00382
F17 -0.00055 0.00070 0.00146
F18 -0.00337 0.00123 0.00900
F19 0.00093 0.00265 0.00234
F20 -0.00032 -0.00001 0.00733
F21 -0.00066 -0.00015 0.00578
F22 -0.00183 -0.00145 -0.00423
F23 0.10521 -0.02390 -0.33300
F24 0.00064 0.00073 0.00111
F25 -0.00018 0.00166 0.00232
F26 0.00013 -0.00025 0.00122
Mn1 0.00027 0.00022 -0.00475
Mn2 -0.00002 0.00018 -0.00740
Mn3 -0.09680 0.02122 0.30240
Mn4 0.00072 -0.00026 -0.00928
Mn5 0.00135 0.00026 -0.01046
Co1 -0.00081 0.00031 -0.00604
Co2 -0.00206 -0.00091 -0.00949
Co3 0.00026 -0.00055 0.01714

F23 moved by -0.00240 -0.00017 -0.01481; energy -55944.079072
F1 0.00034 0.00051 -0.00138
F2 -0.00045 0.00008 -0.00135
F3 -0.00062 0.00090 -0.00114
F4 -0.00009 0.00302 -0.00373
F5 -0.00178 -0.00764 -0.01140
F6 0.00042 -0.00001 -0.00488
F7 0.00044 -0.00013 -0.00483
F8 0.00286 -0.00294 0.00306
F9 0.00323 0.00045 0.00852
F10 -0.00025 -0.00035 -0.00140
F11 -0.00004 -0.00030 -0.00150
F12 0.00044 -0.00023 -0.00088
F13 0.00016 0.00640 -0.01037
F14 -0.00024 0.00018 -0.00137
F15 -0.00017 0.00032 -0.00136
F16 -0.00022 0.00098 -0.00443
F17 0.00049 -0.00047 -0.00155
F18 0.00265 -0.00103 -0.00674
F19 -0.00097 -0.00280 -0.00259
F20 0.00026 0.00001 -0.00727
F21 0.00049 0.00006 -0.00448
F22 0.00199 0.00196 0.00353
F23 -0.09384 0.02178 0.30964
F24 -0.00107 -0.00080 -0.00126
F25 0.00008 -0.00168 -0.00202
F26 -0.00062 0.00019 -0.00148
Mn1 -0.00058 -0.00015 0.00711
Mn2 0.00109 -0.00020 0.00787
Mn3 0.08485 -0.01878 -0.28142
Mn4 -0.00058 0.00006 0.00991
Mn5 -0.00066 -0.00006 0.00957
Co1 0.00062 -0.00029 0.00685
Co2 0.00222 0.00072 0.00805
Co3 -0.00044 0.00024 -0.01530

F24 moved by 0.01500 0.00000 0.00001; energy -55944.079724
F1 0.01532 0.00743 0.00070
F2 -0.00021 -0.00008 -0.00001
F3 -0.00450 0.00450 -0.00017
F4 -0.00009 0.00012 0.00023
F5 -0.00120 -0.00051 0.00032
F6 0.00007 0.00001 0.00101
F7 -0.00089 0.00067 0.00175
F8 0.00108 -0.00112 -0.00005
F9 -0.00028 0.00001 -0.00028
F10 0.00049 0.00078 0.00075
F11 -0.00035 -0.00046 0.00007
F12 0.01303 0.00503 -0.00898
F13 -0.00079 -0.00010 0.00071
F14 -0.00032 0.00049 0.00009
F15 0.00002 0.00005 -0.00003
F16 -0.00009 0.00000 -0.00012
F17 0.02763 -0.00314 0.00385
F18 0.00378 0.00553 0.00576
F19 -0.00011 -0.00002 0.00023
F20 0.00021 0.00005 -0.00042
F21 0.00011 0.00208 -0.00369
F22 0.00086 0.00124 -0.00003
F23 -0.00021 0.00005 0.00116
F24 -0.20943 -0.10353 -0.04100
F25 -0.00001 0.00007 0.00028
F26 0.00044 -0.00050 0.00021
Mn1 0.14711 0.07590 0.04121
Mn2 0.00064 -0.00005 -0.00076
Mn3 -0.00026 -0.00072 -0.00538
Mn4 0.00015 -0.00009 -0.00024
Mn5 -0.00107 -0.00056 0.00053
Co1 -0.00011 0.00042 -0.00182
Co2 0.00751 0.00597 0.00082
Co3 0.00145 0.00049 0.00327

F24 moved by -0.01500 0.00000 -0.00001; energy -55944.079787
F1 -0.01423 -0.00668 -0.00028
F2 -0.00023 -0.00003 -0.00029
F3 0.00385 -0.00413 0.00013
F4 -0.00018 0.00031 -0.00002
F5 0.00130 0.00041 0.00003
F6 0.00019 0.00002 -0.00091
F7 0.00066 -0.00082 -0.00339
F8 -0.00031 0.00030 -0.00028
F9 -0.00007 0.00005 -0.00011
F10 -0.00064 -0.00083 -0.00095
F11 0.00049 0.00057 -0.00039
F12 -0.01261 -0.00488 0.00727
F13 0.00056 -0.00001 -0.00031
F14 0.00061 -0.00063 -0.00020
F15 0.00004 0.00007 -0.00030
F16 -0.00009 0.00000 -0.00062
F17 -0.02727 0.00297 -0.00357
F18 -0.00401 -0.00556 -0.00524
F19 0.00010 -0.00009 -0.00053
F20 -0.00026 -0.00004 0.00031
F21 -0.00015 -0.00215 0.00468
F22 -0.00040 -0.00045 -0.00016
F23 0.00030 -0.00001 -0.00066
F24 0.19774 0.09638 0.03672
F25 -0.00012 -0.00008 0.00004
F26 -0.00084 0.00048 -0.00041
Mn1 -0.13626 -0.06826 -0.03502
Mn2 0.00042 0.00003 0.00146
Mn3 -0.00075 0.00095 0.00389
Mn4 0.00003 -0.00011 0.00115
Mn5 0.00168 0.00075 -0.00110
Co1 -0.00007 -0.00040 0.00276
Co2 -0.00803 -0.00751 -0.00156
Co3 -0.00146 -0.00064 -0.00217

F24 moved by 0.00000 0.01500 0.00000; energy -55944.080211
F1 0.00738 0.00553 0.00449
F2 -0.00025 -0.00010 -0.00009
F3 0.00429 0.02878 0.00127
F4 -0.00009 0.00013 0.00015
F5 -0.00056 0.00028 0.00389
F6 0.00007 -0.00001 0.00068
F7 0.00386 0.00051 0.00558
F8 0.00073 -0.00087 -0.00015
F9 -0.00027 -0.00011 -0.00042
F10 0.00058 0.00102 0.00081
F11 -0.00033 -0.00054 -0.00001
F12 0.00417 -0.00099 -0.00462
F13 -0.00073 0.00150 -0.00118
F14 -0.00041 0.00062 0.00008
F15 0.00000 0.00009 -0.00011
F16 -0.00012 -0.00001 -0.00030
F17 -0.00449 -0.00455 -0.00445
F18 0.00362 0.00479 0.00717
F19 -0.00006 -0.00003 0.00002
F20 0.00029 0.00007 -0.00120
F21 0.00104 0.00263 -0.00689
F22 0.00087 0.00127 -0.00004
F23 -0.00019 0.00021 0.00104
F24 -0.10102 -0.14249 -0.01244
F25 -0.00002 0.00007 0.00019
F26 0.00044 -0.00061 0.00006
Mn1 0.06182 0.07262 0.02100
Mn2 0.00061 -0.00004 -0.00020
Mn3 -0.00024 -0.00248 -0.00444
Mn4 0.00025 -0.00006 0.00038
Mn5 -0.00140 -0.00076 0.00148
Co1 -0.00017 0.00058 -0.00223
Co2 0.01964 0.03150 -0.01272
Co3 0.00067 0.00145 0.00316

F24 moved by 0.00000 -0.01500 0.00000; energy -55944.080205
F1 -0.00665 -0.00527 -0.00423
F2 -0.00021 -0.00001 -0.00022
F3 -0.00407 -0.02793 -0.00111
F4 -0.00017 0.00030 0.00006
F5 0.00068 -0.00037 -0.00366
F6 0.00017 0.00003 -0.00056
F7 -0.00387 -0.00064 -0.00712
F8 0.00003 0.00006 -0.00016
F9 -0.00006 0.00017 0.00003
F10 -0.00077 -0.00109 -0.00101
F11 0.00050 0.00066 -0.00033
F12 -0.00413 0.00083 0.00332
F13 0.00051 -0.00160 0.00154
F14 0.00073 -0.00076 -0.00017
F15 0.00005 0.00004 -0.00022
F16 -0.00006 0.00001 -0.00044
F17 0.00451 0.00465 0.00429
F18 -0.00396 -0.00481 -0.00668
F19 0.00005 -0.00008 -0.00031
F20 -0.00035 -0.00006 0.00110
F21 -0.00110 -0.00275 0.00806
F22 -0.00043 -0.00050 -0.00015
F23 0.00027 -0.00017 -0.00057
F24 0.09887 0.14401 0.00989
F25 -0.00010 -0.00008 0.00012
F26 -0.00088 0.00060 -0.00030
Mn1 -0.05857 -0.07087 -0.01755
Mn2 0.00047 0.00002 0.00089
Mn3 -0.00070 0.00273 0.00299
Mn4 -0.00008 -0.00014 0.00055
Mn5 0.00206 0.00098 -0.00208
Co1 -0.00001 -0.00057 0.00320
Co2 -0.02198 -0.03575 0.01292
Co3 -0.00077 -0.00163 -0.00215

F24 moved by 0.00240 0.00017 0.01481; energy -55944.080607
F1 0.00326 0.00552 -0.00611
F2 -0.00007 0.00001 0.00040
F3 -0.00187 -0.00001 -0.00409
F4 -0.00003 0.00007 0.00064
F5 -0.00060 0.00302 0.00715
F6 -0.00016 0.00007 0.00255
F7 0.01171 0.00933 0.01007
F8 0.00103 -0.00102 0.00021
F9 -0.00012 -0.00001 0.00101
F10 0.00009 0.00022 0.00054
F11 0.00013 0.00023 0.00044
F12 -0.00924 -0.00536 -0.00376
F13 -0.00005 -0.00184 0.00205
F14 0.00023 -0.00010 0.00062
F15 0.00009 -0.00011 0.00039
F16 0.00005 0.00008 0.00081
F17 0.00891 -0.00001 -0.00133
F18 0.00265 0.00348 -0.00009
F19 -0.00036 0.00005 0.00135
F20 -0.00010 0.00003 0.00315
F21 -0.00121 -0.00268 0.00644
F22 0.00096 0.00103 0.00034
F23 0.00010 0.00013 0.00157
F24 -0.07324 -0.02941 -0.07887
F25 0.00007 0.00007 0.00071
F26 -0.00005 -0.00013 0.00035
Mn1 0.06559 0.03549 0.06170
Mn2 0.00073 -0.00007 -0.00370
Mn3 -0.00399 -0.00090 -0.00426
Mn4 -0.00033 -0.00025 -0.00331
Mn5 0.00120 -0.00018 -0.00533
Co1 -0.00040 0.00034 -0.00306
Co2 -0.00707 -0.01811 0.01418
Co3 0.00209 0.00105 -0.00278

F24 moved by -0.00240 -0.00017 -0.01481; energy -55944.080608
F1 -0.00282 -0.00555 0.00618
F2 -0.00037 -0.00012 -0.00071
F3 0.00153 0.00015 0.00414
F4 -0.00023 0.00036 -0.00044
F5 0.00076 -0.00330 -0.00718
F6 0.00040 -0.00005 -0.00247
F7 -0.01129 -0.00893 -0.01107
F8 -0.00028 0.00022 -0.00052
F9 -0.00023 0.00006 -0.00141
F10 -0.00024 -0.00027 -0.00075
F11 0.00002 -0.00012 -0.00077
F12 0.00939 0.00533 0.00257
F13 -0.00018 0.00182 -0.00174
F14 0.00006 -0.00002 -0.00073
F15 -0.00003 0.00024 -0.00073
F16 -0.00023 -0.00008 -0.00156
F17 -0.00876 0.00014 0.00116
F18 -0.00293 -0.00350 0.00069
F19 0.00036 -0.00016 -0.00165
F20 0.00005 -0.00002 -0.00330
F21 0.00110 0.00247 -0.00522
F22 -0.00054 -0.00027 -0.00052
F23 -0.00003 -0.00010 -0.00109
F24 0.07055 0.02775 0.07942
F25 -0.00020 -0.00008 -0.00041
F26 -0.00036 0.00011 -0.00057
Mn1 -0.06437 -0.03441 -0.05978
Mn2 0.00034 0.00005 0.00445
Mn3 0.00316 0.00117 0.00279
Mn4 0.00051 0.00006 0.00428
Mn5 -0.00056 0.00037 0.00476
Co1 0.00022 -0.00032 0.00402
Co2 0.00742 0.01825 -0.01571
Co3 -0.00223 -0.00126 0.00381

F25 moved by 0.01500 0.00000 0.00001; energy -55944.079939
F1 0.00017 -0.00009 0.00022
F2 0.01215 0.00530 0.00396
F3 -0.00009 0.00002 0.00017
F4 -0.01128 0.01176 -0.00054
F5 0.00006 -0.00006 0.00028
F6 0.00013 0.00140 0.00516
F7 -0.00003 -0.00001 -0.00022
F8 0.00049 -0.00024 -0.00017
F9 -0.00019 -0.00044 0.00118
F10 -0.00027 -0.00026 0.00005
F11 0.00053 0.00067 0.00063
F12 -0.00003 0.00004 0.00020
F13 -0.00016 -0.00005 0.00030
F14 0.00046 -0.00022 0.00004
F15 0.03606 -0.00959 -0.00038
F16 0.00479 0.00685 0.00224
F17 -0.00002 0.00009 0.00006
F18 -0.00011 0.00007 0.00073
F19 0.01313 0.00564 -0.00262
F20 0.00009 0.00238 -0.00472
F21 0.00003 0.00001 0.00052
F22 0.00049 0.00027 0.00005
F23 0.00007 -0.00018 0.00008
F24 -0.00017 -0.00001 0.00003
F25 -0.17728 -0.09405 -0.03291
F26 -0.00050 0.00035 -0.00001
Mn1 -0.00003 -0.00001 0.00017
Mn2 0.11598 0.05954 0.02412
Mn3 -0.00060 0.00004 -0.00145
Mn4 0.00761 0.01154 0.00509
Mn5 -0.00078 -0.00103 0.00087
Co1 -0.00018 0.00055 -0.00156
Co2 0.00012 -0.00009 -0.00108
Co3 -0.00062 -0.00015 -0.00052

F25 moved by -0.01500 0.00000 -0.00001; energy -55944.079889
F1 0.00012 -0.00011 -0.00006
F2 -0.01333 -0.00619 -0.00452
F3 -0.00015 0.00013 -0.00008
F4 0.01155 -0.01162 0.00082
F5 0.00007 -0.00003 0.00000
F6 0.00032 -0.00130 -0.00506
F7 0.00011 -0.00002 -0.00156
F8 0.00029 -0.00063 -0.00015
F9 0.00004 0.00055 -0.00175
F10 0.00006 0.00019 -0.00023
F11 -0.00033 -0.00054 -0.00101
F12 0.00007 -0.00007 -0.00135
F13 -0.00004 -0.00007 0.00010
F14 -0.00009 0.00014 -0.00009
F15 -0.03635 0.01005 -0.00038
F16 -0.00485 -0.00670 -0.00265
F17 -0.00003 0.00013 -0.00021
F18 -0.00003 -0.00004 -0.00023
F19 -0.01353 -0.00599 0.00273
F20 -0.00024 -0.00246 0.00459
F21 -0.00019 -0.00010 0.00066
F22 -0.00005 0.00055 -0.00025
F23 0.00004 0.00022 0.00035
F24 -0.00028 -0.00009 -0.00022
F25 0.18753 0.10061 0.03666
F26 0.00000 -0.00041 -0.00029
Mn1 -0.00029 0.00007 0.00236
Mn2 -0.12539 -0.06684 -0.02650
Mn3 -0.00041 0.00026 0.00004
Mn4 -0.00662 -0.01022 -0.00455
Mn5 0.00146 0.00122 -0.00149
Co1 0.00002 -0.00055 0.00260
Co2 0.00019 -0.00005 0.00003
Co3 0.00033 -0.00009 0.00164

F25 moved by 0.00000 0.01500 0.00000; energy -55944.080212
F1 0.00012 -0.00015 0.00017
F2 0.00612 0.00243 0.00530
F3 -0.00006 -0.00002 0.00012
F4 -0.00659 0.03811 0.00052
F5 0.00034 0.00033 0.00017
F6 0.00496 0.00128 0.00916
F7 -0.00001 -0.00003 -0.00046
F8 0.00013 0.00015 -0.00014
F9 -0.00071 0.00091 -0.00376
F10 -0.00033 -0.00037 0.00004
F11 0.00068 0.00095 0.00064
F12 -0.00004 -0.00001 -0.00054
F13 0.00018 -0.00042 0.00022
F14 0.00049 -0.00034 -0.00013
F15 0.00569 -0.01109 -0.00688
F16 0.00481 0.00518 0.00230
F17 -0.00006 0.00015 0.00001
F18 -0.00026 0.00008 0.00109
F19 0.00399 -0.00003 -0.00112
F20 0.00185 0.00365 -0.00875
F21 0.00011 0.00003 0.00005
F22 0.00002 -0.00022 0.00007
F23 -0.00056 0.00019 0.00203
F24 -0.00015 0.00003 -0.00003
F25 -0.09655 -0.14280 -0.00426
F26 -0.00060 0.00049 -0.00003
Mn1 -0.00015 0.00002 0.00073
Mn2 0.04802 0.05929 0.01252
Mn3 -0.00012 0.00007 -0.00257
Mn4 0.02961 0.04258 -0.00716
Mn5 -0.00101 -0.00112 0.00228
Co1 -0.00023 0.00073 -0.00213
Co2 0.00012 -0.00009 -0.00088
Co3 0.00017 0.00003 0.00136

F25 moved by 0.00000 -0.01500 0.00000; energy -55944.080219
F1 0.00017 -0.00005 0.00000
F2 -0.00708 -0.00302 -0.00572
F3 -0.00018 0.00017 -0.00002
F4 0.00585 -0.03822 -0.00038
F5 -0.00021 -0.00042 0.00011
F6 -0.00471 -0.00118 -0.00920
F7 0.00008 -0.00001 -0.00131
F8 0.00064 -0.00102 -0.00018
F9 0.00059 -0.00080 0.00326
F10 0.00011 0.00030 -0.00021
F11 -0.00048 -0.00081 -0.00100
F12 0.00008 -0.00002 -0.00060
F13 -0.00038 0.00030 0.00018
F14 -0.00012 0.00025 0.00010
F15 -0.00551 0.01132 0.00645
F16 -0.00481 -0.00512 -0.00272
F17 0.00001 0.00006 -0.00015
F18 0.00012 -0.00005 -0.00056
F19 -0.00401 0.00007 0.00100
F20 -0.00191 -0.00366 0.00845
F21 -0.00027 -0.00011 0.00113
F22 0.00041 0.00103 -0.00027
F23 0.00065 -0.00016 -0.00155
F24 -0.00030 -0.00012 -0.00016
F25 0.09810 0.14145 0.00683
F26 0.00010 -0.00055 -0.00026
Mn1 -0.00017 0.00004 0.00176
Mn2 -0.05090 -0.06171 -0.01285
Mn3 -0.00086 0.00023 0.00113
Mn4 -0.02647 -0.03841 0.00691
Mn5 0.00166 0.00131 -0.00290
Co1 0.00007 -0.00074 0.00313
Co2 0.00018 -0.00006 -0.00020
Co3 -0.00047 -0.00028 -0.00023

F25 moved by 0.00240 0.00017 0.01481; energy -55944.080631
F1 0.00034 0.00002 0.00066
F2 0.00299 0.00372 -0.00452
F3 -0.00009 -0.00003 0.00060
F4 -0.00337 0.00216 -0.00332
F5 0.00011 -0.00014 0.00066
F6 0.01086 0.00961 0.01224
F7 -0.00026 0.00005 0.00121
F8 0.00049 -0.00044 -0.00006
F9 0.00115 -0.00273 0.00656
F10 -0.00005 0.00010 0.00043
F11 0.00026 0.00031 0.00040
F12 -0.00010 0.00020 0.00243
F13 -0.00016 -0.00008 0.00068
F14 0.00030 -0.00013 0.00032
F15 0.01058 -0.00187 -0.00145
F16 0.00488 0.00655 -0.00125
F17 0.00007 -0.00007 0.00050
F18 -0.00040 0.00018 0.00267
F19 -0.00770 -0.00536 -0.00278
F20 -0.00262 -0.00460 0.00548
F21 -0.00034 -0.00004 0.00259
F22 0.00043 0.00058 0.00001
F23 -0.00101 0.00051 0.00259
F24 -0.00010 -0.00001 0.00047
F25 -0.06367 -0.02178 -0.07764
F26 -0.00021 -0.00001 0.00045
Mn1 0.00030 -0.00004 -0.00287
Mn2 0.05884 0.03387 0.05136
Mn3 0.00053 0.00015 -0.00380
Mn4 -0.01075 -0.02003 0.01944
Mn5 0.00091 -0.00050 -0.00448
Co1 -0.00052 0.00040 -0.00300
Co2 -0.00019 -0.00023 -0.00327
Co3 -0.00150 -0.00032 -0.00335

F25 moved by -0.00240 -0.00017 -0.01481; energy -55944.080628
F1 -0.00005 -0.00022 -0.00049
F2 -0.00361 -0.00389 0.00421
F3 -0.00014 0.00018 -0.00050
F4 0.00328 -0.00183 0.00355
F5 0.00002 0.00004 -0.00038
F6 -0.01102 -0.01009 -0.01281
F7 0.00033 -0.00008 -0.00297
F8 0.00028 -0.00042 -0.00027
F9 -0.00123 0.00268 -0.00683
F10 -0.00016 -0.00017 -0.00060
F11 -0.00006 -0.00017 -0.00077
F12 0.00014 -0.00024 -0.00355
F13 -0.00005 -0.00004 -0.00028
F14 0.00007 0.00004 -0.00035
F15 -0.01080 0.00215 0.00116
F16 -0.00491 -0.00639 0.00060
F17 -0.00011 0.00028 -0.00064
F18 0.00026 -0.00014 -0.00214
F19 0.00766 0.00528 0.00258
F20 0.00262 0.00475 -0.00584
F21 0.00018 -0.00005 -0.00140
F22 0.00000 0.00024 -0.00023
F23 0.00108 -0.00045 -0.00208
F24 -0.00035 -0.00009 -0.00065
F25 0.06524 0.02339 0.07721
F26 -0.00029 -0.00005 -0.00075
Mn1 -0.00061 0.00010 0.00535
Mn2 -0.05880 -0.03474 -0.05012
Mn3 -0.00148 0.00015 0.00238
Mn4 0.01076 0.01934 -0.01795
Mn5 -0.00025 0.00072 0.00384
Co1 0.00036 -0.00041 0.00401
Co2 0.00049 0.00009 0.00219
Co3 0.00116 0.00008 0.00446

F26 moved by 0.01500 0.00000 0.00001; energy -55944.079710
F1 -0.00062 -0.00074 0.00008
F2 0.00015 0.00023 0.00005
F3 0.00069 -0.00095 0.00024
F4 -0.00026 0.00043 0.00026
F5 0.00014 0.00000 0.00027
F6 0.00001 -0.00299 -0.00563
F7 0.00326 -0.00410 0.00478
F8 0.00037 -0.00037 0.00001
F9 -0.00007 0.00006 0.00018
F10 -0.00460 -0.00485 -0.00030
F11 0.02852 0.00358 0.00382
F12 -0.00011 0.00006 0.00100
F13 -0.00006 -0.00012 0.00034
F14 0.01525 -0.00755 0.00081
F15 0.00034 -0.00045 0.00068
F16 0.00003 0.00004 -0.00003
F17 -0.00104 -0.00003 0.00240
F18 -0.00024 0.00005 0.00058
F19 0.00027 -0.00009 -0.00044
F20 -0.00040 -0.00038 0.00304
F21 0.01441 -0.00596 -0.00598
F22 0.00022 0.00033 0.00008
F23 -0.00003 0.00003 0.00064
F24 0.00045 0.00060 -0.00002
F25 -0.00032 -0.00037 0.00023
F26 -0.21136 0.10461 -0.04032
Mn1 -0.00010 0.00127 -0.00366
Mn2 -0.00102 0.00069 0.00161
Mn3 -0.00045 0.00013 -0.00170
Mn4 -0.00026 -0.00057 -0.00190
Mn5 0.14774 -0.07467 0.03659
Co1 0.00830 -0.00758 0.00155
Co2 0.00109 -0.00018 0.00144
Co3 -0.00029 -0.00017 -0.00074

F26 moved by -0.01500 0.00000 -0.00001; energy -55944.079773
F1 0.00085 0.00058 0.00005
F2 -0.00058 -0.00033 -0.00034
F3 -0.00087 0.00103 -0.00016
F4 -0.00001 0.00001 -0.00005
F5 -0.00003 -0.00013 -0.00003
F6 0.00032 0.00295 0.00552
F7 -0.00325 0.00410 -0.00653
F8 0.00039 -0.00044 -0.00032
F9 -0.00025 0.00000 -0.00057
F10 0.00398 0.00453 -0.00008
F11 -0.02790 -0.00301 -0.00370
F12 0.00020 -0.00009 -0.00212
F13 -0.00017 0.00004 0.00004
F14 -0.01409 0.00647 -0.00065
F15 -0.00026 0.00056 -0.00099
F16 -0.00020 -0.00005 -0.00071
F17 0.00099 0.00025 -0.00243
F18 0.00003 0.00000 -0.00002
F19 -0.00026 -0.00002 0.00013
F20 0.00015 0.00047 -0.00306
F21 -0.01410 0.00561 0.00656
F22 0.00021 0.00044 -0.00026
F23 0.00010 0.00001 -0.00015
F24 -0.00084 -0.00074 -0.00011
F25 0.00019 0.00035 0.00008
F26 0.19952 -0.09771 0.03591
Mn1 -0.00026 -0.00114 0.00604
Mn2 0.00202 -0.00069 -0.00081
Mn3 -0.00046 0.00013 0.00025
Mn4 0.00042 0.00037 0.00276
Mn5 -0.13599 0.06741 -0.03336
Co1 -0.00930 0.00906 -0.00019
Co2 -0.00070 0.00003 -0.00247
Co3 0.00015 -0.00003 0.00175

F26 moved by 0.00000 0.01500 0.00000; energy -55944.080195
F1 0.00076 0.00088 0.00014
F2 -0.00062 -0.00048 -0.00017
F3 -0.00064 0.00085 -0.00006
F4 0.00005 -0.00014 0.00002
F5 -0.00001 -0.00013 0.00004
F6 -0.00105 0.00381 0.01000
F7 -0.00319 0.00346 -0.00764
F8 0.00040 -0.00047 -0.00026
F9 -0.00021 0.00000 -0.00041
F10 -0.00490 0.02948 -0.00118
F11 0.00537 -0.00432 0.00437
F12 0.00026 -0.00012 -0.00194
F13 -0.00016 0.00003 0.00011
F14 -0.00643 0.00493 -0.00436
F15 -0.00042 0.00085 -0.00106
F16 -0.00022 -0.00008 -0.00087
F17 0.00030 -0.00127 -0.00149
F18 -0.00001 0.00002 0.00025
F19 -0.00046 0.00003 0.00060
F20 -0.00326 0.00018 -0.00620
F21 -0.00478 -0.00085 0.00317
F22 0.00023 0.00046 -0.00020
F23 0.00007 0.00002 0.00001
F24 -0.00070 -0.00068 -0.00010
F25 0.00032 0.00052 0.00011
F26 0.10005 -0.14533 0.00488
Mn1 -0.00074 -0.00065 0.00558
Mn2 0.00244 -0.00093 -0.00205
Mn3 -0.00044 0.00013 -0.00021
Mn4 0.00043 0.00068 0.00363
Mn5 -0.05803 0.07058 -0.01691
Co1 -0.02437 0.03830 0.01346
Co2 -0.00014 0.00028 -0.00259
Co3 0.00011 -0.00005 0.00131

F26 moved by 0.00000 -0.01500 0.00000; energy -55944.080203
F1 -0.00050 -0.00104 -0.00001
F2 0.00017 0.00037 -0.00014
F3 0.00043 -0.00074 0.00016
F4 -0.00031 0.00056 0.00019
F5 0.00012 0.00000 0.00021
F6 0.00137 -0.00379 -0.00987
F7 0.00310 -0.00347 0.00583
F8 0.00035 -0.00033 -0.00006
F9 -0.00011 0.00005 0.00001
F10 0.00517 -0.03038 0.00107
F11 -0.00511 0.00458 -0.00473
F12 -0.00018 0.00009 0.00081
F13 -0.00006 -0.00011 0.00027
F14 0.00725 -0.00550 0.00439
F15 0.00048 -0.00072 0.00072
F16 0.00005 0.00008 0.00013
F17 -0.00035 0.00147 0.00141
F18 -0.00017 0.00003 0.00028
F19 0.00044 -0.00014 -0.00089
F20 0.00316 -0.00011 0.00625
F21 0.00464 0.00087 -0.00217
F22 0.00021 0.00030 0.00001
F23 0.00001 0.00002 0.00046
F24 0.00028 0.00053 -0.00004
F25 -0.00044 -0.00053 0.00020
F26 -0.10207 0.14358 -0.00766
Mn1 0.00042 0.00077 -0.00312
Mn2 -0.00138 0.00090 0.00280
Mn3 -0.00048 0.00014 -0.00122
Mn4 -0.00027 -0.00088 -0.00271
Mn5 0.06213 -0.07202 0.01731
Co1 0.02140 -0.03399 -0.01115
Co2 0.00047 -0.00043 0.00152
Co3 -0.00024 -0.00015 -0.00029

F26 moved by 0.00240 0.00017 0.01481; energy -55944.080629
F1 0.00000 -0.00029 0.00050
F2 -0.00015 0.00002 0.00009
F3 0.00073 -0.00099 0.00062
F4 -0.00001 0.00004 0.00059
F5 0.00024 0.00003 0.00070
F6 -0.00163 0.00382 0.00631
F7 0.00240 -0.00283 0.00026
F8 0.00047 -0.00051 0.00041
F9 0.00008 0.00011 0.00116
F10 -0.00203 0.00031 -0.00458
F11 0.00963 0.00039 -0.00144
F12 0.00010 -0.00001 0.00215
F13 -0.00001 -0.00021 0.00075
F14 0.00277 -0.00524 -0.00633
F15 0.00013 -0.00010 0.00035
F16 -0.00002 0.00016 0.00095
F17 0.00137 -0.00231 0.00972
F18 -0.00047 0.00022 0.00259
F19 -0.00040 0.00000 0.00138
F20 0.00932 -0.00696 0.00946
F21 -0.01002 0.00577 -0.00209
F22 0.00035 0.00043 0.00051
F23 -0.00028 0.00012 0.00169
F24 0.00020 0.00021 0.00035
F25 0.00003 0.00005 0.00074
F26 -0.07041 0.02142 -0.07682
Mn1 -0.00229 0.00356 -0.00370
Mn2 0.00122 0.00022 -0.00395
Mn3 -0.00028 0.00006 -0.00472
Mn4 -0.00002 -0.00069 -0.00369
Mn5 0.06622 -0.03456 0.05769
Co1 -0.00827 0.01916 0.01521
Co2 0.00152 -0.00112 -0.00342
Co3 -0.00050 -0.00026 -0.00348

F26 moved by -0.00240 -0.00017 -0.01481; energy -55944.080631
F1 0.00024 0.00014 -0.00038
F2 -0.00029 -0.00012 -0.00041
F3 -0.00095 0.00111 -0.00052
F4 -0.00026 0.00040 -0.00039
F5 -0.00013 -0.00016 -0.00046
F6 0.00185 -0.00366 -0.00620
F7 -0.00245 0.00283 -0.00195
F8 0.00028 -0.00029 -0.00073
F9 -0.00041 -0.00005 -0.00156
F10 0.00174 -0.00041 0.00430
F11 -0.00924 -0.00012 0.00112
F12 -0.00002 -0.00001 -0.00328
F13 -0.00021 0.00012 -0.00038
F14 -0.00229 0.00497 0.00614
F15 -0.00005 0.00022 -0.00068
F16 -0.00016 -0.00016 -0.00168
F17 -0.00151 0.00264 -0.01034
F18 0.00028 -0.00016 -0.00206
F19 0.00040 -0.00012 -0.00169
F20 -0.00907 0.00663 -0.00893
F21 0.00998 -0.00587 0.00317
F22 0.00008 0.00034 -0.00069
F23 0.00037 -0.00008 -0.00122
F24 -0.00061 -0.00036 -0.00048
F25 -0.00016 -0.00007 -0.00043
F26 0.06804 -0.02006 0.07746
Mn1 0.00206 -0.00357 0.00608
Mn2 -0.00019 -0.00022 0.00477
Mn3 -0.00063 0.00021 0.00330
Mn4 0.00019 0.00047 0.00457
Mn5 -0.06416 0.03377 -0.05878
Co1 0.00814 -0.01940 -0.01462
Co2 -0.00123 0.00099 0.00235
Co3 0.00037 0.00006 0.00452

Mn1 moved by 0.01500 0.00000 0.00001; energy -55944.077039
F1 0.14487 0.06225 0.04515
F2 -0.00012 -0.00001 0.00025
F3 0.06090 -0.06541 0.02018
F4 -0.00003 0.00013 0.00051
F5 0.00132 0.00098 -0.00370
F6 0.00005 -0.00003 0.00184
F7 0.05724 -0.00555 -0.04545
F8 -0.00180 0.00158 0.00058
F9 0.00098 0.00021 0.00186
F10 -0.00019 -0.00096 -0.00313
F11 -0.00171 -0.00155 0.00068
F12 0.05065 -0.00301 -0.03272
F13 0.00048 0.00027 -0.00290
F14 -0.00113 0.00165 0.00111
F15 0.00008 -0.00007 0.00024
F16 -0.00001 0.00009 0.00039
F17 0.06265 -0.06857 0.02240
F18 -0.00574 -0.00290 0.00303
F19 -0.00025 -0.00001 0.00097
F20 -0.00040 -0.00010 0.00221
F21 -0.00462 -0.00209 0.00247
F22 -0.00155 -0.00193 0.00103
F23 -0.00052 0.00022 0.00076
F24 0.13534 0.05608 0.04023
F25 0.00007 0.00000 0.00059
F26 -0.00018 -0.00059 -0.00237
Mn1 -0.56563 0.00113 -0.01893
Mn2 0.00057 -0.00004 -0.00262
Mn3 0.00756 -0.00045 0.00106
Mn4 -0.00013 -0.00020 -0.00203
Mn5 0.00739 0.00175 0.00038
Co1 -0.00697 0.00098 -0.00748
Co2 0.07074 0.02806 -0.01510
Co3 -0.00990 -0.00190 -0.01154

Mn1 moved by -0.01500 0.00000 -0.00001; energy -55944.077043
F1 -0.13256 -0.05441 -0.04076
F2 -0.00033 -0.00010 -0.00056
F3 -0.06168 0.06870 -0.02088
F4 -0.00024 0.00030 -0.00030
F5 -0.00121 -0.00108 0.00400
F6 0.00017 0.00005 -0.00174
F7 -0.05681 0.00560 0.04497
F8 0.00260 -0.00246 -0.00091
F9 -0.00120 -0.00014 -0.00235
F10 -0.00003 0.00083 0.00288
F11 0.00188 0.00167 -0.00102
F12 -0.05087 0.00286 0.03041
F13 -0.00070 -0.00040 0.00335
F14 0.00145 -0.00175 -0.00118
F15 -0.00002 0.00020 -0.00058
F16 -0.00016 -0.00009 -0.00113
F17 -0.06205 0.06556 -0.02163
F18 0.00557 0.00289 -0.00246
F19 0.00025 -0.00011 -0.00126
F20 0.00035 0.00011 -0.00234
F21 0.00449 0.00203 -0.00135
F22 0.00200 0.00276 -0.00124
F23 0.00061 -0.00019 -0.00028
F24 -0.14802 -0.06442 -0.04444
F25 -0.00019 -0.00002 -0.00028
F26 -0.00027 0.00057 0.00209
Mn1 0.56531 -0.00073 0.02094
Mn2 0.00051 0.00003 0.00334
Mn3 -0.00856 0.00077 -0.00262
Mn4 0.00031 0.00001 0.00298
Mn5 -0.00669 -0.00151 -0.00089
Co1 0.00673 -0.00097 0.00843
Co2 -0.07044 -0.02822 0.01404
Co3 0.00978 0.00170 0.01274

Mn1 moved by 0.00000 0.01500 0.00000; energy -55944.076876
F1 0.07137 0.07084 0.02438
F2 -0.00024 -0.00004 -0.00023
F3 -0.05872 0.16160 -0.04286
F4 -0.00016 0.00023 0.00005
F5 -0.00102 -0.00291 -0.00087
F6 0.00016 0.00014 -0.00038
F7 -0.00649 0.03702 0.00982
F8 0.00063 -0.00111 0.00014
F9 -0.00035 0.00025 -0.00074
F10 -0.00094 -0.00149 -0.00234
F11 0.00070 0.00067 -0.00087
F12 -0.00548 0.03170 0.00798
F13 0.00013 0.00156 0.00303
F14 0.00085 -0.00096 0.00013
F15 0.00003 0.00006 -0.00022
F16 -0.00009 -0.00002 -0.00046
F17 -0.04991 0.14397 -0.03953
F18 0.00137 -0.00728 0.00222
F19 0.00005 -0.00006 -0.00034
F20 0.00005 -0.00009 0.00004
F21 0.00134 -0.00503 0.00216
F22 0.00062 0.00164 -0.00095
F23 -0.00007 -0.00008 0.00046
F24 0.06966 0.07098 0.02227
F25 -0.00010 -0.00001 0.00009
F26 0.00097 -0.00075 0.00326
Mn1 0.00113 -0.58766 0.00203
Mn2 0.00054 0.00002 0.00090
Mn3 -0.00097 0.00379 -0.00536
Mn4 0.00006 -0.00008 0.00074
Mn5 -0.00136 0.00476 -0.00254
Co1 0.00117 -0.00333 0.00378
Co2 -0.02713 0.08376 0.00706
Co3 0.00219 -0.00207 0.00715

Mn1 moved by 0.00000 -0.01500 0.00000; energy -55944.076877
F1 -0.06700 -0.06965 -0.02298
F2 -0.00021 -0.00006 -0.00008
F3 0.05046 -0.14702 0.03870
F4 -0.00011 0.00019 0.00016
F5 0.00114 0.00278 0.00118
F6 0.00004 -0.00014 0.00052
F7 0.00704 -0.03738 -0.01274
F8 0.00018 0.00021 -0.00048
F9 0.00016 -0.00017 0.00025
F10 0.00072 0.00144 0.00216
F11 -0.00051 -0.00056 0.00051
F12 0.00515 -0.03152 -0.00837
F13 -0.00036 -0.00163 -0.00260
F14 -0.00049 0.00089 -0.00017
F15 0.00003 0.00007 -0.00011
F16 -0.00008 0.00002 -0.00026
F17 0.05781 -0.15767 0.04384
F18 -0.00163 0.00730 -0.00157
F19 -0.00005 -0.00005 0.00005
F20 -0.00010 0.00010 -0.00019
F21 -0.00142 0.00495 -0.00112
F22 -0.00017 -0.00079 0.00075
F23 0.00015 0.00012 0.00004
F24 -0.07438 -0.07251 -0.02367
F25 -0.00003 0.00000 0.00022
F26 -0.00148 0.00071 -0.00360
Mn1 -0.00126 0.58731 0.00058
Mn2 0.00055 -0.00003 -0.00020
Mn3 -0.00001 -0.00352 0.00373
Mn4 0.00012 -0.00011 0.00021
Mn5 0.00206 -0.00460 0.00209
Co1 -0.00138 0.00336 -0.00290
Co2 0.02742 -0.08390 -0.00809
Co3 -0.00236 0.00187 -0.00589

Mn1 moved by 0.00240 0.00017 0.01481; energy -55944.076850
F1 0.05897 0.02797 0.06066
F2 -0.00118 -0.00040 -0.00404
F3 0.02304 -0.04652 0.05598
F4 -0.00095 0.00123 -0.00359
F5 -0.00504 -0.00483 -0.00266
F6 0.00179 -0.00038 -0.01777
F7 -0.05499 0.01608 0.18345
F8 0.00196 -0.00281 -0.00477
F9 -0.00237 -0.00060 -0.01131
F10 -0.00343 -0.00507 -0.00526
F11 0.00150 0.00155 -0.00525
F12 -0.04142 0.01078 0.13253
F13 -0.00510 0.00622 -0.00428
F14 0.00083 -0.00170 -0.00509
F15 -0.00030 0.00120 -0.00404
F16 -0.00091 -0.00063 -0.00815
F17 0.02251 -0.04479 0.05495
F18 0.00194 0.00040 0.01515
F19 0.00248 -0.00069 -0.01061
F20 -0.00050 -0.00024 -0.01727
F21 0.00244 -0.00017 0.00510
F22 0.00150 0.00373 -0.00519
F23 0.00039 -0.00023 -0.00572
F24 0.05969 0.02870 0.06159
F25 -0.00112 -0.00051 -0.00371
F26 -0.00499 0.00423 -0.00461
Mn1 -0.10910 -0.00583 -0.58250
Mn2 -0.00069 0.00049 0.02902
Mn3 0.00469 -0.00348 0.00839
Mn4 0.00219 0.00080 0.02519
Mn5 0.00198 0.00245 0.02064
Co1 0.00718 -0.00260 0.04570
Co2 0.02714 0.01101 -0.05083
Co3 0.00988 0.00465 0.05824

Mn1 moved by -0.00240 -0.00017 -0.01481; energy -55944.076825
F1 -0.05652 -0.02677 -0.06077
F2 0.00073 0.00030 0.00371
F3 -0.02362 0.04748 -0.05520
F4 0.00069 -0.00081 0.00379
F5 0.00521 0.00476 0.00296
F6 -0.00157 0.00040 0.01778
F7 0.04842 -0.01448 -0.16897
F8 -0.00117 0.00195 0.00442
F9 0.00210 0.00067 0.01076
F10 0.00314 0.00485 0.00497
F11 -0.00129 -0.00135 0.00493
F12 0.04694 -0.01240 -0.14812
F13 0.00496 -0.00641 0.00475
F14 -0.00047 0.00155 0.00500
F15 0.00036 -0.00107 0.00369
F16 0.00076 0.00063 0.00749
F17 -0.02213 0.04406 -0.05560
F18 -0.00215 -0.00038 -0.01475
F19 -0.00251 0.00058 0.01038
F20 0.00041 0.00024 0.01724
F21 -0.00254 0.00009 -0.00387
F22 -0.00107 -0.00292 0.00499
F23 -0.00027 0.00026 0.00611
F24 -0.06218 -0.03013 -0.06129
F25 0.00100 0.00050 0.00402
F26 0.00445 -0.00416 0.00432
Mn1 0.10965 0.00588 0.58282
Mn2 0.00176 -0.00050 -0.02826
Mn3 -0.00575 0.00385 -0.00976
Mn4 -0.00204 -0.00101 -0.02429
Mn5 -0.00121 -0.00221 -0.02128
Co1 -0.00739 0.00261 -0.04428
Co2 -0.02679 -0.01114 0.04972
Co3 -0.00992 -0.00492 -0.05741

Mn2 moved by 0.01500 0.00000 0.00001; energy -55944.077237
F1 0.00016 -0.00011 0.00025
F2 0.09953 0.03648 0.03575
F3 -0.00005 -0.00003 0.00023
F4 0.05710 -0.06520 0.02182
F5 0.00033 0.00026 0.00029
F6 0.05085 -0.00491 -0.03865
F7 0.00001 -0.00007 -0.00039
F8 0.00040 -0.00129 0.00105
F9 -0.00054 0.00018 -0.00253
F10 -0.00208 -0.00189 0.00055
F11 0.00005 -0.00075 -0.00361
F12 -0.00013 0.00003 0.00011
F13 0.00032 -0.00034 0.00043
F14 0.00021 -0.00067 -0.00276
F15 0.05070 -0.05011 0.01913
F16 -0.00795 -0.00288 0.00164
F17 -0.00001 0.00009 0.00010
F18 0.00010 -0.00002 0.00061
F19 0.07634 -0.00963 -0.10156
F20 -0.00650 -0.00267 -0.00037
F21 -0.00049 -0.00019 0.00098
F22 -0.00003 0.00068 0.00087
F23 0.00137 0.00063 -0.00056
F24 -0.00012 0.00002 0.00009
F25 0.12639 0.05352 0.04148
F26 -0.00171 0.00189 0.00082
Mn1 -0.00012 0.00002 0.00002
Mn2 -0.54037 0.00880 0.05145
Mn3 -0.00279 0.00029 -0.00242
Mn4 0.09664 0.03509 -0.01967
Mn5 0.00748 0.00179 0.00348
Co1 -0.00728 0.00100 -0.00708
Co2 0.00013 -0.00010 -0.00126
Co3 0.00208 0.00009 -0.00035

Mn2 moved by -0.01500 0.00000 -0.00001; energy -55944.077234
F1 0.00011 -0.00008 -0.00011
F2 -0.10956 -0.04329 -0.04000
F3 -0.00017 0.00017 -0.00014
F4 -0.05634 0.06219 -0.02076
F5 -0.00020 -0.00036 -0.00004
F6 -0.05071 0.00481 0.03720
F7 0.00004 0.00002 -0.00137
F8 0.00036 0.00045 -0.00137
F9 0.00031 -0.00009 0.00194
F10 0.00191 0.00182 -0.00079
F11 0.00014 0.00093 0.00333
F12 0.00019 -0.00006 -0.00127
F13 -0.00052 0.00022 -0.00005
F14 0.00010 0.00054 0.00268
F15 -0.05146 0.05318 -0.02049
F16 0.00788 0.00296 -0.00220
F17 -0.00005 0.00014 -0.00024
F18 -0.00026 0.00006 -0.00011
F19 -0.07572 0.00977 0.10409
F20 0.00642 0.00263 0.00024
F21 0.00036 0.00009 0.00018
F22 0.00045 0.00010 -0.00107
F23 -0.00128 -0.00060 0.00101
F24 -0.00032 -0.00013 -0.00026
F25 -0.11495 -0.04552 -0.03772
F26 0.00128 -0.00192 -0.00108
Mn1 -0.00018 0.00003 0.00248
Mn2 0.53874 -0.00976 -0.05132
Mn3 0.00183 0.00000 0.00101
Mn4 -0.09663 -0.03535 0.02039
Mn5 -0.00685 -0.00161 -0.00413
Co1 0.00719 -0.00099 0.00817
Co2 0.00017 -0.00004 0.00023
Co3 -0.00228 -0.00030 0.00153

Mn2 moved by 0.00000 0.01500 0.00000; energy -55944.077288
F1 0.00014 -0.00008 0.00001
F2 0.05437 0.05691 0.02251
F3 -0.00015 0.00012 -0.00001
F4 -0.04035 0.12444 -0.03767
F5 0.00001 -0.00012 0.00008
F6 -0.00630 0.03196 0.00910
F7 0.00010 0.00006 -0.00119
F8 0.00029 0.00000 -0.00045
F9 0.00043 0.00117 -0.00031
F10 0.00036 0.00040 -0.00070
F11 -0.00061 -0.00126 -0.00264
F12 0.00007 -0.00001 -0.00087
F13 -0.00020 -0.00002 0.00015
F14 0.00148 -0.00095 0.00373
F15 -0.04219 0.12192 -0.04245
F16 0.00138 -0.00996 -0.00018
F17 -0.00001 0.00009 -0.00013
F18 -0.00005 0.00005 -0.00001
F19 -0.01010 0.03846 0.02240
F20 0.00190 -0.00685 0.00063
F21 0.00006 -0.00023 0.00070
F22 0.00013 0.00036 -0.00013
F23 0.00024 -0.00061 0.00037
F24 -0.00027 -0.00009 -0.00015
F25 0.06525 0.06141 0.02459
F26 0.00042 -0.00093 -0.00003
Mn1 -0.00019 0.00005 0.00175
Mn2 0.00899 -0.53223 -0.01128
Mn3 -0.00026 0.00023 -0.00058
Mn4 -0.03399 0.11407 0.01072
Mn5 -0.00187 0.00579 -0.00245
Co1 0.00114 -0.00350 0.00344
Co2 0.00016 -0.00005 -0.00029
Co3 -0.00039 -0.00060 0.00127

Mn2 moved by 0.00000 -0.01500 0.00000; energy -55944.077279
F1 0.00015 -0.00011 0.00015
F2 -0.05868 -0.05877 -0.02431
F3 -0.00009 0.00003 0.00011
F4 0.04785 -0.13726 0.04149
F5 0.00011 0.00002 0.00018
F6 0.00613 -0.03172 -0.00809
F7 -0.00003 -0.00009 -0.00058
F8 0.00048 -0.00086 0.00013
F9 -0.00062 -0.00110 -0.00018
F10 -0.00057 -0.00046 0.00052
F11 0.00081 0.00138 0.00227
F12 -0.00001 -0.00002 -0.00027
F13 -0.00001 -0.00009 0.00024
F14 -0.00110 0.00084 -0.00373
F15 0.03544 -0.11002 0.03764
F16 -0.00134 0.01000 -0.00036
F17 -0.00003 0.00012 -0.00001
F18 -0.00008 -0.00002 0.00050
F19 0.01108 -0.03920 -0.02507
F20 -0.00205 0.00683 -0.00072
F21 -0.00022 0.00013 0.00048
F22 0.00031 0.00045 -0.00006
F23 -0.00015 0.00065 0.00003
F24 -0.00018 -0.00003 -0.00003
F25 -0.06102 -0.05958 -0.02318
F26 -0.00091 0.00086 -0.00026
Mn1 -0.00012 0.00000 0.00075
Mn2 -0.00998 0.53410 0.01476
Mn3 -0.00074 0.00006 -0.00077
Mn4 0.03404 -0.11437 -0.01006
Mn5 0.00251 -0.00554 0.00174
Co1 -0.00128 0.00348 -0.00235
Co2 0.00014 -0.00009 -0.00077
Co3 0.00013 0.00038 -0.00019

Mn2 moved by 0.00240 0.00017 0.01481; energy -55944.076452
F1 -0.00107 -0.00079 -0.00393
F2 0.05011 0.02418 0.06256
F3 -0.00049 0.00105 -0.00375
F4 0.01524 -0.03546 0.04916
F5 -0.00064 0.00003 -0.00361
F6 -0.04394 0.01162 0.13401
F7 0.00183 -0.00050 -0.01620
F8 -0.00030 0.00173 -0.00357
F9 -0.00336 0.00012 -0.01111
F10 0.00148 0.00173 -0.00452
F11 -0.00316 -0.00465 -0.00404
F12 0.00106 -0.00162 -0.02079
F13 -0.00035 0.00036 -0.00362
F14 -0.00426 0.00382 -0.00312
F15 0.01888 -0.04405 0.05839
F16 0.00474 0.00031 0.01382
F17 -0.00056 0.00120 -0.00400
F18 0.00143 -0.00095 -0.01470
F19 -0.10052 0.02496 0.29893
F20 0.00254 -0.00019 0.01619
F21 0.00060 0.00000 -0.00903
F22 -0.00077 -0.00142 -0.00321
F23 0.00210 -0.00129 -0.00786
F24 -0.00130 -0.00060 -0.00396
F25 0.04563 0.02164 0.05315
F26 0.00069 -0.00211 -0.00453
Mn1 -0.00310 0.00057 0.03027
Mn2 -0.03043 -0.01826 -0.64908
Mn3 -0.00268 0.00041 0.02274
Mn4 0.03481 0.01598 -0.06480
Mn5 0.00321 0.00315 0.01037
Co1 0.00665 -0.00265 0.04314
Co2 0.00207 0.00091 0.01768
Co3 0.00386 0.00083 0.02899

Mn2 moved by -0.00240 -0.00017 -0.01481; energy -55944.076473
F1 0.00135 0.00063 0.00405
F2 -0.05335 -0.02609 -0.06281
F3 0.00025 -0.00088 0.00380
F4 -0.01518 0.03519 -0.04935
F5 0.00076 -0.00013 0.00383
F6 0.04998 -0.01288 -0.14754
F7 -0.00176 0.00045 0.01445
F8 0.00105 -0.00250 0.00319
F9 0.00301 -0.00003 0.01047
F10 -0.00167 -0.00186 0.00422
F11 0.00342 0.00489 0.00374
F12 -0.00098 0.00157 0.01937
F13 0.00013 -0.00046 0.00397
F14 0.00463 -0.00403 0.00302
F15 -0.01983 0.04592 -0.05835
F16 -0.00470 -0.00025 -0.01401
F17 0.00051 -0.00098 0.00383
F18 -0.00159 0.00098 0.01511
F19 0.08896 -0.02261 -0.27664
F20 -0.00265 0.00018 -0.01639
F21 -0.00071 -0.00009 0.00998
F22 0.00119 0.00216 0.00297
F23 -0.00201 0.00128 0.00823
F24 0.00083 0.00045 0.00376
F25 -0.04412 -0.02050 -0.05313
F26 -0.00115 0.00209 0.00425
Mn1 0.00278 -0.00051 -0.02756
Mn2 0.03894 0.01673 0.64149
Mn3 0.00173 -0.00013 -0.02393
Mn4 -0.03475 -0.01619 0.06504
Mn5 -0.00265 -0.00296 -0.01076
Co1 -0.00668 0.00263 -0.04224
Co2 -0.00174 -0.00104 -0.01855
Co3 -0.00403 -0.00103 -0.02755

Mn3 moved by 0.01500 0.00000 0.00001; energy -55944.077381
F1 -0.00146 -0.00223 0.00103
F2 -0.00001 0.00015 0.00009
F3 -0.00049 0.00113 -0.00274
F4 -0.00005 -0.00081 0.00137
F5 0.09903 0.04059 0.03777
F6 0.00027 -0.00006 0.00055
F7 -0.00048 0.00015 -0.00028
F8 0.05380 -0.05508 0.01900
F9 -0.01067 -0.00447 0.00205
F10 -0.00010 -0.00004 0.00008
F11 0.00017 0.00021 0.00004
F12 -0.00777 -0.00329 -0.00004
F13 0.05356 -0.05077 0.01973
F14 0.00031 -0.00016 0.00018
F15 0.00046 -0.00021 0.00013
F16 -0.00053 0.00004 -0.00153
F17 -0.00221 0.00202 0.00066
F18 0.05468 -0.00355 -0.04410
F19 0.00132 0.00061 -0.00098
F20 -0.00023 -0.00006 0.00055
F21 -0.00010 0.00003 0.00095
F22 0.10060 0.04227 0.03401
F23 0.07551 -0.00902 -0.10504
F24 -0.00001 0.00015 -0.00378
F25 -0.00015 0.00037 0.00118
F26 -0.00023 0.00001 0.00005
Mn1 0.00793 -0.00047 0.00524
Mn2 -0.00175 0.00023 -0.00151
Mn3 -0.51929 0.00818 0.06876
Mn4 0.00206 0.00024 -0.00131
Mn5 0.00030 0.00008 -0.00160
Co1 -0.00013 0.00004 -0.00040
Co2 -0.00790 -0.00159 -0.00838
Co3 0.10355 0.03534 -0.02178

Mn3 moved by -0.01500 0.00000 -0.00001; energy -55944.077383
F1 0.00171 0.00206 -0.00089
F2 -0.00045 -0.00026 -0.00040
F3 0.00026 -0.00092 0.00276
F4 -0.00021 0.00123 -0.00116
F5 -0.09012 -0.03416 -0.03387
F6 -0.00005 0.00007 -0.00041
F7 0.00053 -0.00019 -0.00143
F8 -0.05456 0.05796 -0.02024
F9 0.01032 0.00446 -0.00268
F10 -0.00010 -0.00002 -0.00026
F11 0.00002 -0.00008 -0.00039
F12 0.00788 0.00332 -0.00104
F13 -0.05252 0.04742 -0.01818
F14 0.00004 0.00005 -0.00024
F15 -0.00041 0.00035 -0.00046
F16 0.00038 -0.00004 0.00090
F17 0.00214 -0.00181 -0.00075
F18 -0.05482 0.00374 0.04647
F19 -0.00134 -0.00071 0.00071
F20 0.00019 0.00007 -0.00064
F21 -0.00004 -0.00013 0.00023
F22 -0.11043 -0.04913 -0.03726
F23 -0.07614 0.00885 0.10276
F24 -0.00041 -0.00031 0.00361
F25 0.00004 -0.00037 -0.00088
F26 -0.00025 -0.00004 -0.00031
Mn1 -0.00817 0.00050 -0.00275
Mn2 0.00285 -0.00025 0.00220
Mn3 0.52082 -0.00721 -0.07010
Mn4 -0.00193 -0.00044 0.00216
Mn5 0.00036 0.00012 0.00095
Co1 -0.00005 -0.00003 0.00136
Co2 0.00813 0.00143 0.00725
Co3 -0.10368 -0.03550 0.02297

Mn3 moved by 0.00000 0.01500 0.00000; energy -55944.077515
F1 0.00015 0.00040 -0.00034
F2 -0.00035 -0.00017 -0.00024
F3 0.00051 0.00104 0.00237
F4 -0.00018 0.00060 -0.00021
F5 0.05583 0.05976 0.02467
F6 0.00015 0.00004 -0.00032
F7 0.00003 -0.00009 -0.00100
F8 -0.04115 0.11624 -0.03659
F9 0.00299 -0.01254 -0.00063
F10 -0.00009 -0.00002 -0.00014
F11 0.00007 0.00001 -0.00026
F12 0.00285 -0.00809 0.00064
F13 -0.03387 0.09935 -0.03547
F14 0.00013 0.00000 -0.00009
F15 -0.00006 0.00013 -0.00022
F16 0.00045 0.00053 -0.00056
F17 0.00020 -0.00047 0.00014
F18 -0.00553 0.03036 0.00919
F19 0.00025 -0.00072 -0.00004
F20 0.00000 -0.00003 -0.00036
F21 -0.00012 -0.00002 0.00038
F22 0.05503 0.05799 0.02186
F23 -0.01010 0.03819 0.02280
F24 -0.00108 -0.00267 -0.00097
F25 -0.00018 -0.00009 0.00017
F26 -0.00025 -0.00004 -0.00022
Mn1 -0.00073 0.00368 -0.00238
Mn2 0.00071 0.00008 0.00056
Mn3 0.00827 -0.50262 -0.01921
Mn4 -0.00008 -0.00003 0.00118
Mn5 0.00030 0.00007 0.00022
Co1 -0.00006 0.00001 0.00081
Co2 0.00126 -0.00245 0.00345
Co3 -0.03536 0.12158 0.01078

Mn3 moved by 0.00000 -0.01500 0.00000; energy -55944.077517
F1 0.00013 -0.00060 0.00050
F2 -0.00010 0.00007 -0.00007
F3 -0.00075 -0.00091 -0.00230
F4 -0.00010 -0.00016 0.00042
F5 -0.05152 -0.05760 -0.02279
F6 0.00006 -0.00004 0.00048
F7 0.00003 0.00005 -0.00074
F8 0.03452 -0.10538 0.03313
F9 -0.00338 0.01263 -0.00005
F10 -0.00013 -0.00006 -0.00003
F11 0.00014 0.00013 -0.00011
F12 -0.00268 0.00808 -0.00175
F13 0.04038 -0.11020 0.04001
F14 0.00024 -0.00010 0.00006
F15 0.00012 0.00000 -0.00011
F16 -0.00060 -0.00053 -0.00014
F17 -0.00025 0.00071 -0.00028
F18 0.00585 -0.03056 -0.00975
F19 -0.00027 0.00061 -0.00018
F20 -0.00006 0.00003 0.00023
F21 -0.00004 -0.00007 0.00082
F22 -0.05924 -0.05963 -0.02326
F23 0.00912 -0.03758 -0.01980
F24 0.00061 0.00256 0.00077
F25 0.00005 0.00007 0.00013
F26 -0.00025 -0.00001 -0.00006
Mn1 0.00048 -0.00362 0.00494
Mn2 0.00043 -0.00010 0.00006
Mn3 -0.00744 0.50174 0.01494
Mn4 0.00024 -0.00017 -0.00024
Mn5 0.00036 0.00014 -0.00087
Co1 -0.00011 0.00000 0.00016
Co2 -0.00098 0.00229 -0.00461
Co3 0.03516 -0.12178 -0.00956

Mn3 moved by 0.00240 0.00017 0.01481; energy -55944.076366
F1 0.00128 0.00220 -0.00446
F2 -0.00082 0.00017 -0.00354
F3 -0.00376 0.00570 -0.00470
F4 -0.00058 0.00218 -0.00314
F5 0.04810 0.02415 0.06371
F6 0.00148 -0.00026 -0.01488
F7 0.00043 -0.00002 -0.00990
F8 0.01447 -0.03118 0.04980
F9 0.00357 -0.00030 0.01773
F10 -0.00044 -0.00085 -0.00386
F11 -0.00039 -0.00108 -0.00388
F12 0.00185 0.00038 0.01644
F13 0.01996 -0.04197 0.05964
F14 -0.00112 0.00066 -0.00384
F15 -0.00010 0.00066 -0.00368
F16 -0.00152 0.00015 -0.00902
F17 0.00142 -0.00152 -0.00435
F18 -0.05883 0.01217 0.15901
F19 0.00190 -0.00133 -0.00804
F20 0.00051 0.00000 -0.02122
F21 0.00176 0.00028 -0.01365
F22 0.03971 0.01913 0.05277
F23 -0.09055 0.02091 0.28159
F24 -0.00474 -0.00377 -0.00339
F25 -0.00081 -0.00174 -0.00261
F26 -0.00121 0.00050 -0.00396
Mn1 0.00300 -0.00453 0.01057
Mn2 -0.00151 0.00013 0.02354
Mn3 -0.01765 -0.02067 -0.65908
Mn4 0.00260 0.00087 0.02606
Mn5 -0.00253 -0.00031 0.02794
Co1 0.00183 -0.00082 0.01834
Co2 0.00678 0.00407 0.04288
Co3 0.03590 0.01602 -0.06887

Mn3 moved by -0.00240 -0.00017 -0.01481; energy -55944.076354
F1 -0.00100 -0.00233 0.00461
F2 0.00036 -0.00030 0.00326
F3 0.00342 -0.00544 0.00474
F4 0.00032 -0.00183 0.00341
F5 -0.04532 -0.02243 -0.06350
F6 -0.00128 0.00028 0.01511
F7 -0.00040 -0.00002 0.00837
F8 -0.01406 0.03107 -0.04977
F9 -0.00410 0.00031 -0.01863
F10 0.00021 0.00076 0.00370
F11 0.00061 0.00125 0.00357
F12 -0.00170 -0.00038 -0.01749
F13 -0.01909 0.04014 -0.05958
F14 0.00149 -0.00082 0.00380
F15 0.00016 -0.00052 0.00338
F16 0.00146 -0.00017 0.00853
F17 -0.00146 0.00171 0.00428
F18 0.05219 -0.01077 -0.14460
F19 -0.00193 0.00127 0.00785
F20 -0.00058 0.00001 0.02140
F21 -0.00192 -0.00039 0.01476
F22 -0.04074 -0.01945 -0.05271
F23 0.10226 -0.02308 -0.30400
F24 0.00427 0.00354 0.00325
F25 0.00070 0.00178 0.00296
F26 0.00073 -0.00050 0.00373
Mn1 -0.00318 0.00451 -0.00830
Mn2 0.00261 -0.00015 -0.02307
Mn3 0.00991 0.02212 0.66597
Mn4 -0.00247 -0.00109 -0.02554
Mn5 0.00321 0.00051 -0.02877
Co1 -0.00203 0.00084 -0.01754
Co2 -0.00662 -0.00418 -0.04377
Co3 -0.03605 -0.01627 0.07056

Mn4 moved by 0.01500 0.00000 0.00001; energy -55944.079333
F1 -0.00010 -0.00032 -0.00025
F2 0.00829 0.02681 -0.01104
F3 0.00002 -0.00004 -0.00036
F4 0.03778 -0.01170 -0.01934
F5 -0.00001 -0.00019 -0.00028
F6 -0.00606 0.00254 0.00185
F7 0.00020 -0.00002 -0.00152
F8 -0.00006 -0.00028 -0.00092
F9 0.00073 -0.00051 -0.00029
F10 -0.00032 -0.00063 -0.00049
F11 0.00170 0.00180 0.00163
F12 0.00014 -0.00014 -0.00225
F13 -0.00020 0.00005 -0.00016
F14 0.00208 -0.00097 0.00241
F15 0.03636 -0.01291 -0.02041
F16 0.05852 0.00866 0.10321
F17 -0.00020 0.00036 -0.00043
F18 -0.00014 -0.00006 -0.00100
F19 -0.00647 0.00245 0.00016
F20 0.03035 0.00449 0.01748
F21 0.00109 0.00035 -0.00362
F22 -0.00032 0.00062 -0.00121
F23 0.00018 0.00001 0.00082
F24 -0.00017 0.00012 -0.00053
F25 0.00668 0.02688 -0.01202
F26 -0.00060 0.00033 -0.00021
Mn1 -0.00038 0.00000 0.00347
Mn2 0.09715 -0.03400 0.02018
Mn3 0.00148 -0.00001 0.00161
Mn4 -0.25964 -0.01113 -0.08952
Mn5 -0.00953 -0.00241 0.00970
Co1 0.00176 -0.00035 -0.00187
Co2 0.00055 0.00011 0.00169
Co3 -0.00084 0.00011 0.00351

Mn4 moved by -0.01500 0.00000 -0.00001; energy -55944.079321
F1 0.00039 0.00012 0.00041
F2 -0.00811 -0.02474 0.01023
F3 -0.00026 0.00019 0.00045
F4 -0.04268 0.01542 0.02084
F5 0.00013 0.00009 0.00055
F6 0.00628 -0.00258 -0.00167
F7 -0.00012 -0.00001 -0.00027
F8 0.00085 -0.00059 0.00060
F9 -0.00085 0.00059 -0.00023
F10 0.00009 0.00053 0.00029
F11 -0.00146 -0.00163 -0.00198
F12 -0.00009 0.00010 0.00108
F13 -0.00001 -0.00016 0.00056
F14 -0.00165 0.00085 -0.00237
F15 -0.03234 0.00993 0.01876
F16 -0.05967 -0.00850 -0.10193
F17 0.00015 -0.00015 0.00028
F18 0.00001 0.00008 0.00146
F19 0.00642 -0.00251 -0.00036
F20 -0.03008 -0.00455 -0.01865
F21 -0.00118 -0.00043 0.00469
F22 0.00077 0.00020 0.00101
F23 -0.00007 0.00003 -0.00046
F24 -0.00028 -0.00021 0.00034
F25 -0.00757 -0.02915 0.01270
F26 0.00008 -0.00037 -0.00010
Mn1 0.00006 0.00006 -0.00091
Mn2 -0.09609 0.03406 -0.01973
Mn3 -0.00250 0.00031 -0.00291
Mn4 0.26161 0.01067 0.08976
Mn5 0.00985 0.00261 -0.01021
Co1 -0.00192 0.00034 0.00280
Co2 -0.00024 -0.00025 -0.00270
Co3 0.00052 -0.00035 -0.00238

Mn4 moved by 0.00000 0.01500 0.00000; energy -55944.079523
F1 0.00005 -0.00019 -0.00005
F2 0.01209 0.04025 -0.02394
F3 -0.00007 0.00003 -0.00011
F4 -0.03039 0.00790 0.01403
F5 0.00007 -0.00002 -0.00003
F6 -0.00097 -0.00724 0.00050
F7 0.00007 -0.00009 -0.00121
F8 0.00036 -0.00027 -0.00016
F9 -0.00036 -0.00070 -0.00083
F10 -0.00017 0.00012 0.00026
F11 0.00067 0.00121 0.00173
F12 0.00005 -0.00009 -0.00133
F13 -0.00004 -0.00010 0.00004
F14 0.00012 0.00028 -0.00108
F15 -0.02563 0.00650 0.01378
F16 0.00839 0.02535 0.02125
F17 -0.00008 0.00020 -0.00021
F18 -0.00008 -0.00005 -0.00020
F19 -0.00066 -0.00740 -0.00072
F20 0.00496 0.01417 0.00378
F21 0.00037 -0.00032 -0.00080
F22 0.00003 0.00070 -0.00073
F23 -0.00019 0.00028 0.00011
F24 -0.00022 0.00000 -0.00025
F25 0.00918 0.03806 -0.02126
F26 -0.00072 0.00077 -0.00067
Mn1 -0.00027 0.00004 0.00219
Mn2 0.03579 0.11414 0.00962
Mn3 -0.00015 0.00022 0.00021
Mn4 -0.01057 -0.23434 -0.01843
Mn5 -0.00225 -0.00151 0.00321
Co1 0.00030 0.00194 -0.00070
Co2 0.00029 -0.00003 0.00029
Co3 0.00001 0.00018 0.00166

Mn4 moved by 0.00000 -0.01500 0.00000; energy -55944.079522
F1 0.00024 -0.00002 0.00022
F2 -0.00932 -0.03568 0.02178
F3 -0.00016 0.00012 0.00021
F4 0.02759 -0.00656 -0.01329
F5 0.00007 -0.00006 0.00030
F6 0.00129 0.00722 -0.00030
F7 0.00000 0.00006 -0.00055
F8 0.00041 -0.00057 -0.00016
F9 0.00024 0.00079 0.00023
F10 -0.00005 -0.00022 -0.00044
F11 -0.00045 -0.00100 -0.00203
F12 -0.00001 0.00005 0.00017
F13 -0.00015 -0.00003 0.00035
F14 0.00029 -0.00041 0.00107
F15 0.02818 -0.00736 -0.01495
F16 -0.00935 -0.02591 -0.02442
F17 0.00003 0.00002 0.00007
F18 -0.00007 0.00008 0.00071
F19 0.00048 0.00732 0.00050
F20 -0.00470 -0.01396 -0.00378
F21 -0.00047 0.00025 0.00188
F22 0.00039 0.00010 0.00052
F23 0.00028 -0.00025 0.00036
F24 -0.00023 -0.00009 0.00006
F25 -0.01268 -0.04295 0.02311
F26 0.00020 -0.00079 0.00037
Mn1 -0.00005 0.00001 0.00033
Mn2 -0.03468 -0.11425 -0.00902
Mn3 -0.00083 0.00007 -0.00166
Mn4 0.01161 0.23493 0.02220
Mn5 0.00267 0.00155 -0.00369
Co1 -0.00047 -0.00192 0.00156
Co2 0.00002 -0.00011 -0.00133
Co3 -0.00030 -0.00043 -0.00045

Mn4 moved by 0.00240 0.00017 0.01481; energy -55944.077288
F1 -0.00126 -0.00106 -0.00364
F2 0.00254 -0.01234 0.02573
F3 -0.00011 0.00056 -0.00363
F4 0.00146 -0.00495 0.01506
F5 -0.00123 -0.00108 -0.00337
F6 -0.00622 0.00159 0.02192
F7 0.00178 -0.00052 -0.01359
F8 0.00001 -0.00098 -0.00324
F9 -0.00089 -0.00144 -0.00699
F10 -0.00196 -0.00331 -0.00412
F11 0.00309 0.00332 -0.00255
F12 0.00100 -0.00141 -0.01806
F13 -0.00087 0.00134 -0.00315
F14 0.00280 -0.00271 -0.00294
F15 -0.00825 0.00176 0.02359
F16 0.12261 0.02719 0.36244
F17 -0.00074 0.00142 -0.00381
F18 0.00166 -0.00117 -0.01567
F19 -0.00862 0.00176 0.01553
F20 0.03718 0.00926 0.06470
F21 0.00234 0.00050 -0.01492
F22 -0.00068 0.00114 -0.00353
F23 0.00285 -0.00035 -0.00985
F24 -0.00092 -0.00011 -0.00389
F25 0.00603 -0.00185 0.01592
F26 -0.00262 0.00323 -0.00396
Mn1 -0.00269 0.00029 0.02699
Mn2 -0.00333 0.00608 -0.05864
Mn3 -0.00187 0.00082 0.02603
Mn4 -0.13500 -0.02571 -0.52212
Mn5 -0.01324 -0.00409 0.05891
Co1 -0.00017 0.00047 0.00350
Co2 0.00263 0.00109 0.01814
Co3 0.00271 0.00128 0.02313

Mn4 moved by -0.00240 -0.00017 -0.01481; energy -55944.077391
F1 0.00154 0.00088 0.00373
F2 -0.00288 0.01222 -0.02562
F3 -0.00014 -0.00038 0.00365
F4 -0.00136 0.00516 -0.01480
F5 0.00134 0.00095 0.00357
F6 0.00650 -0.00161 -0.02182
F7 -0.00169 0.00047 0.01164
F8 0.00073 0.00010 0.00283
F9 0.00073 0.00145 0.00645
F10 0.00166 0.00310 0.00387
F11 -0.00284 -0.00308 0.00225
F12 -0.00091 0.00135 0.01654
F13 0.00064 -0.00142 0.00348
F14 -0.00237 0.00252 0.00293
F15 0.00828 -0.00156 -0.02346
F16 -0.10996 -0.02423 -0.32961
F17 0.00070 -0.00120 0.00360
F18 -0.00178 0.00119 0.01594
F19 0.00832 -0.00180 -0.01521
F20 -0.04077 -0.01020 -0.07637
F21 -0.00234 -0.00056 0.01540
F22 0.00107 -0.00028 0.00321
F23 -0.00266 0.00041 0.01001
F24 0.00044 -0.00002 0.00364
F25 -0.00598 0.00217 -0.01564
F26 0.00202 -0.00316 0.00364
Mn1 0.00234 -0.00023 -0.02400
Mn2 0.00451 -0.00610 0.05843
Mn3 0.00095 -0.00054 -0.02683
Mn4 0.12561 0.02334 0.50076
Mn5 0.01352 0.00420 -0.05946
Co1 0.00001 -0.00047 -0.00236
Co2 -0.00225 -0.00120 -0.01880
Co3 -0.00295 -0.00148 -0.02166

Mn5 moved by 0.01500 0.00000 0.00001; energy -55944.076978
F1 0.00022 0.00052 -0.00215
F2 -0.00011 0.00045 -0.00312
F3 -0.00192 0.00171 0.00087
F4 -0.00165 0.00186 0.00045
F5 0.00018 0.00003 0.00055
F6 -0.00560 0.00283 0.00310
F7 -0.00473 0.00215 0.00131
F8 0.00049 -0.00044 0.00028
F9 0.00005 0.00016 0.00052
F10 0.06304 0.06775 0.02152
F11 0.06372 0.07220 0.02084
F12 -0.00042 0.00025 0.00151
F13 -0.00002 -0.00019 0.00060
F14 0.15182 -0.06696 0.04451
F15 -0.00002 0.00115 -0.00434
F16 0.00084 0.00046 0.00219
F17 -0.00005 0.00094 -0.00314
F18 -0.00015 0.00024 0.00199
F19 -0.00035 0.00013 0.00003
F20 0.04982 0.00552 -0.02610
F21 0.05745 0.00540 -0.04800
F22 0.00035 0.00035 0.00037
F23 -0.00015 0.00005 0.00128
F24 -0.00153 -0.00178 0.00107
F25 -0.00119 -0.00135 0.00094
F26 0.13549 -0.05614 0.04162
Mn1 0.00686 -0.00167 0.00169
Mn2 0.00773 -0.00222 0.00224
Mn3 -0.00050 0.00012 -0.00363
Mn4 -0.00972 -0.00256 -0.01151
Mn5 -0.57421 -0.00147 -0.02291
Co1 0.07127 -0.02811 -0.01429
Co2 -0.00665 -0.00110 -0.00841
Co3 -0.00033 -0.00026 -0.00193

Mn5 moved by -0.01500 0.00000 -0.00001; energy -55944.076968
F1 0.00004 -0.00069 0.00232
F2 -0.00032 -0.00056 0.00278
F3 0.00171 -0.00157 -0.00079
F4 0.00136 -0.00141 -0.00024
F5 -0.00006 -0.00013 -0.00028
F6 0.00583 -0.00287 -0.00304
F7 0.00479 -0.00215 -0.00300
F8 0.00028 -0.00040 -0.00060
F9 -0.00025 -0.00008 -0.00097
F10 -0.06393 -0.07118 -0.02260
F11 -0.06294 -0.06874 -0.02040
F12 0.00048 -0.00029 -0.00264
F13 -0.00019 0.00008 -0.00020
F14 -0.13903 0.05840 -0.04053
F15 0.00007 -0.00099 0.00393
F16 -0.00095 -0.00045 -0.00286
F17 0.00002 -0.00078 0.00307
F18 0.00000 -0.00020 -0.00144
F19 0.00034 -0.00024 -0.00033
F20 -0.04954 -0.00559 0.02708
F21 -0.05799 -0.00541 0.04790
F22 0.00009 0.00044 -0.00057
F23 0.00023 -0.00001 -0.00080
F24 0.00112 0.00167 -0.00123
F25 0.00106 0.00132 -0.00062
F26 -0.14822 0.06428 -0.04611
Mn1 -0.00721 0.00176 0.00067
Mn2 -0.00661 0.00217 -0.00143
Mn3 -0.00044 0.00017 0.00217
Mn4 0.00964 0.00235 0.01237
Mn5 0.57492 0.00197 0.02273
Co1 -0.07144 0.02812 0.01528
Co2 0.00702 0.00096 0.00738
Co3 0.00008 0.00004 0.00298

Mn5 moved by 0.00000 0.01500 0.00000; energy -55944.076808
F1 -0.00112 -0.00097 -0.00333
F2 -0.00139 -0.00040 -0.00444
F3 -0.00063 0.00055 0.00066
F4 -0.00011 0.00040 0.00058
F5 0.00007 -0.00005 0.00018
F6 -0.00145 -0.00749 -0.00145
F7 -0.00143 -0.00533 -0.00212
F8 0.00040 -0.00040 -0.00013
F9 -0.00013 0.00004 -0.00022
F10 0.05163 0.14699 0.03889
F11 0.06234 0.16727 0.04167
F12 -0.00002 -0.00011 -0.00075
F13 -0.00010 -0.00005 0.00023
F14 -0.07223 0.07294 -0.02237
F15 0.00054 -0.00113 0.00253
F16 0.00034 -0.00057 0.00031
F17 0.00079 -0.00125 0.00225
F18 -0.00014 0.00020 0.00060
F19 0.00002 -0.00033 -0.00062
F20 0.00640 0.02986 -0.00618
F21 0.00614 0.03658 -0.00951
F22 0.00025 0.00037 -0.00003
F23 0.00003 0.00001 0.00040
F24 -0.00085 -0.00090 -0.00024
F25 -0.00120 -0.00124 -0.00026
F26 -0.07324 0.07198 -0.02469
Mn1 0.00146 0.00469 0.00320
Mn2 0.00225 0.00567 0.00319
Mn3 -0.00049 0.00010 -0.00113
Mn4 -0.00251 -0.00168 -0.00340
Mn5 -0.00208 -0.59685 -0.00415
Co1 0.02745 0.08470 -0.00694
Co2 -0.00096 -0.00351 -0.00323
Co3 -0.00006 -0.00008 0.00047

Mn5 moved by 0.00000 -0.01500 0.00000; energy -55944.076807
F1 0.00144 0.00079 0.00354
F2 0.00093 0.00030 0.00404
F3 0.00041 -0.00044 -0.00056
F4 -0.00017 0.00006 -0.00038
F5 0.00005 -0.00004 0.00009
F6 0.00177 0.00747 0.00146
F7 0.00141 0.00530 0.00050
F8 0.00037 -0.00044 -0.00019
F9 -0.00005 0.00004 -0.00024
F10 -0.05999 -0.16126 -0.04339
F11 -0.05380 -0.15232 -0.03786
F12 0.00008 0.00008 -0.00036
F13 -0.00011 -0.00006 0.00017
F14 0.07699 -0.07452 0.02356
F15 -0.00047 0.00124 -0.00289
F16 -0.00047 0.00059 -0.00100
F17 -0.00084 0.00149 -0.00239
F18 -0.00001 -0.00017 -0.00007
F19 -0.00002 0.00022 0.00030
F20 -0.00602 -0.02959 0.00538
F21 -0.00680 -0.03697 0.01200
F22 0.00018 0.00043 -0.00017
F23 0.00005 0.00003 0.00007
F24 0.00041 0.00082 0.00007
F25 0.00105 0.00119 0.00057
F26 0.06859 -0.07064 0.02317
Mn1 -0.00180 -0.00467 -0.00089
Mn2 -0.00115 -0.00565 -0.00231
Mn3 -0.00047 0.00018 -0.00031
Mn4 0.00251 0.00138 0.00417
Mn5 0.00243 0.59663 0.00312
Co1 -0.02761 -0.08470 0.00790
Co2 0.00131 0.00340 0.00227
Co3 -0.00021 -0.00015 0.00059

Mn5 moved by 0.00240 0.00017 0.01481; energy -55944.076887
F1 -0.00451 -0.00415 -0.00450
F2 -0.00473 -0.00465 -0.00295
F3 0.00100 -0.00103 -0.00493
F4 0.00084 -0.00147 -0.00387
F5 -0.00106 -0.00062 -0.00388
F6 0.00231 0.00002 0.01446
F7 0.00269 -0.00004 0.00390
F8 -0.00040 0.00038 -0.00401
F9 -0.00184 -0.00058 -0.00932
F10 0.02255 0.04549 0.05449
F11 0.02613 0.05193 0.05382
F12 0.00007 -0.00113 -0.01699
F13 -0.00071 0.00102 -0.00375
F14 0.06270 -0.03037 0.05930
F15 -0.00381 0.00528 -0.00379
F16 -0.00180 -0.00069 -0.01168
F17 -0.00330 0.00506 -0.00519
F18 0.00179 -0.00117 -0.01672
F19 0.00051 -0.00030 -0.00632
F20 -0.04203 -0.01132 0.13724
F21 -0.05071 -0.01282 0.17420
F22 -0.00085 0.00007 -0.00417
F23 0.00237 -0.00062 -0.01001
F24 0.00030 0.00138 -0.00511
F25 0.00091 0.00231 -0.00409
F26 0.05512 -0.02509 0.05962
Mn1 0.00155 -0.00245 0.02224
Mn2 0.00552 -0.00238 0.01062
Mn3 -0.00174 0.00067 0.02733
Mn4 0.00817 0.00287 0.05615
Mn5 -0.11419 -0.01043 -0.57434
Co1 0.02711 -0.00903 -0.04900
Co2 0.00750 0.00285 0.04458
Co3 0.00255 0.00101 0.02666

Mn5 moved by -0.00240 -0.00017 -0.01481; energy -55944.076879
F1 0.00488 0.00410 0.00469
F2 0.00422 0.00449 0.00257
F3 -0.00126 0.00122 0.00503
F4 -0.00112 0.00191 0.00409
F5 0.00119 0.00051 0.00416
F6 -0.00205 -0.00003 -0.01423
F7 -0.00268 0.00001 -0.00577
F8 0.00115 -0.00119 0.00370
F9 0.00155 0.00064 0.00889
F10 -0.02324 -0.04661 -0.05418
F11 -0.02549 -0.05082 -0.05491
F12 0.00003 0.00109 0.01579
F13 0.00050 -0.00112 0.00415
F14 -0.06049 0.02901 -0.05995
F15 0.00383 -0.00509 0.00339
F16 0.00172 0.00071 0.01115
F17 0.00335 -0.00496 0.00512
F18 -0.00196 0.00123 0.01738
F19 -0.00055 0.00020 0.00612
F20 0.03695 0.01013 -0.12352
F21 0.05746 0.01429 -0.18973
F22 0.00127 0.00070 0.00399
F23 -0.00226 0.00066 0.01044
F24 -0.00077 -0.00156 0.00497
F25 -0.00104 -0.00234 0.00443
F26 -0.05750 0.02630 -0.05956
Mn1 -0.00196 0.00255 -0.01974
Mn2 -0.00432 0.00233 -0.00999
Mn3 0.00081 -0.00040 -0.02885
Mn4 -0.00829 -0.00313 -0.05508
Mn5 0.11325 0.01035 0.57712
Co1 -0.02732 0.00906 0.05009
Co2 -0.00716 -0.00299 -0.04611
Co3 -0.00271 -0.00122 -0.02566

Co1 moved by 0.01500 0.00000 0.00001; energy -55944.079866
F1 0.00115 0.00029 0.00143
F2 0.00059 0.00020 0.00134
F3 -0.00014 0.00028 -0.00047
F4 -0.00024 0.00056 -0.00049
F5 -0.00010 -0.00017 -0.00018
F6 0.01990 -0.00368 0.02376
F7 0.01645 -0.00286 0.01101
F8 0.00040 -0.00042 -0.00053
F9 -0.00026 0.00001 -0.00113
F10 0.03997 0.01479 -0.01977
F11 0.03742 0.01159 -0.01790
F12 0.00047 -0.00033 -0.00384
F13 -0.00023 0.00010 -0.00012
F14 0.00795 -0.02095 -0.00859
F15 0.00108 -0.00085 0.00093
F16 -0.00015 -0.00008 -0.00073
F17 0.00105 -0.00073 0.00075
F18 0.00005 -0.00008 -0.00065
F19 0.00093 -0.00026 -0.00238
F20 -0.00365 -0.00131 0.00065
F21 -0.00406 -0.00157 0.00062
F22 0.00021 0.00043 -0.00049
F23 0.00020 -0.00005 -0.00052
F24 -0.00025 -0.00015 -0.00040
F25 -0.00016 -0.00016 -0.00027
F26 0.00878 -0.02359 -0.00979
Mn1 -0.00709 0.00131 0.00980
Mn2 -0.00662 0.00120 0.00821
Mn3 -0.00052 0.00017 0.00125
Mn4 0.00192 0.00028 0.00014
Mn5 0.07165 0.02760 0.01540
Co1 -0.18868 -0.00180 -0.00957
Co2 0.00167 0.00021 -0.00077
Co3 0.00029 0.00001 0.00330

Co1 moved by -0.01500 0.00000 -0.00001; energy -55944.079867
F1 -0.00080 -0.00045 -0.00122
F2 -0.00108 -0.00033 -0.00171
F3 -0.00011 -0.00011 0.00057
F4 -0.00002 -0.00016 0.00071
F5 0.00022 0.00007 0.00045
F6 -0.01996 0.00366 -0.02282
F7 -0.01625 0.00283 -0.01346
F8 0.00037 -0.00043 0.00020
F9 0.00009 0.00007 0.00066
F10 -0.03617 -0.01190 0.01830
F11 -0.04137 -0.01441 0.01883
F12 -0.00040 0.00029 0.00267
F13 0.00002 -0.00021 0.00052
F14 -0.00809 0.02232 0.00889
F15 -0.00105 0.00100 -0.00128
F16 -0.00003 0.00008 -0.00001
F17 -0.00106 0.00091 -0.00087
F18 -0.00019 0.00011 0.00117
F19 -0.00095 0.00015 0.00212
F20 0.00359 0.00130 -0.00086
F21 0.00390 0.00150 0.00061
F22 0.00023 0.00037 0.00029
F23 -0.00012 0.00009 0.00099
F24 -0.00021 0.00002 0.00023
F25 0.00004 0.00016 0.00058
F26 -0.00877 0.02205 0.00916
Mn1 0.00662 -0.00125 -0.00719
Mn2 0.00787 -0.00122 -0.00765
Mn3 -0.00044 0.00011 -0.00268
Mn4 -0.00176 -0.00049 0.00092
Mn5 -0.07102 -0.02742 -0.01601
Co1 0.18882 0.00185 0.01045
Co2 -0.00136 -0.00034 -0.00039
Co3 -0.00056 -0.00024 -0.00221

Co1 moved by 0.00000 0.01500 0.00000; energy -55944.080035
F1 0.00028 0.00034 0.00114
F2 -0.00029 0.00004 0.00105
F3 -0.00018 0.00034 0.00000
F4 -0.00028 0.00050 0.00007
F5 0.00011 -0.00002 0.00026
F6 -0.00359 0.00339 -0.00292
F7 -0.00253 0.00322 -0.00099
F8 0.00038 -0.00043 -0.00001
F9 -0.00006 0.00005 0.00017
F10 0.02524 0.00683 -0.00894
F11 0.02405 0.00610 -0.00811
F12 -0.00008 0.00013 0.00066
F13 -0.00007 -0.00011 0.00033
F14 -0.00897 0.03671 0.01998
F15 -0.00003 0.00052 -0.00175
F16 -0.00006 -0.00010 -0.00030
F17 -0.00031 0.00073 -0.00143
F18 -0.00010 -0.00002 0.00069
F19 -0.00030 0.00010 0.00074
F20 0.00070 -0.00405 -0.00074
F21 0.00072 -0.00480 0.00021
F22 0.00022 0.00038 0.00006
F23 -0.00003 0.00005 0.00055
F24 0.00018 0.00050 0.00018
F25 0.00049 0.00074 0.00047
F26 -0.00722 0.03389 0.01964
Mn1 0.00077 -0.00328 -0.00144
Mn2 0.00159 -0.00353 -0.00254
Mn3 -0.00043 0.00014 -0.00156
Mn4 -0.00026 0.00184 0.00104
Mn5 -0.02776 0.08482 -0.00585
Co1 -0.00182 -0.16624 -0.00987
Co2 -0.00011 0.00136 -0.00021
Co3 -0.00026 -0.00017 -0.00060

Co1 moved by 0.00000 -0.01500 0.00000; energy -55944.080035
F1 0.00002 -0.00050 -0.00097
F2 -0.00018 -0.00017 -0.00137
F3 -0.00006 -0.00019 0.00010
F4 0.00002 -0.00010 0.00014
F5 0.00001 -0.00009 0.00001
F6 0.00355 -0.00328 0.00257
F7 0.00277 -0.00333 -0.00055
F8 0.00039 -0.00042 -0.00031
F9 -0.00012 0.00003 -0.00063
F10 -0.02362 -0.00615 0.00838
F11 -0.02566 -0.00668 0.00811
F12 0.00014 -0.00017 -0.00181
F13 -0.00014 0.00000 0.00006
F14 0.00661 -0.03246 -0.01867
F15 0.00007 -0.00035 0.00137
F16 -0.00011 0.00010 -0.00045
F17 0.00028 -0.00056 0.00133
F18 -0.00004 0.00005 -0.00016
F19 0.00028 -0.00021 -0.00100
F20 -0.00081 0.00405 0.00054
F21 -0.00081 0.00472 0.00100
F22 0.00021 0.00042 -0.00026
F23 0.00011 -0.00001 -0.00008
F24 -0.00063 -0.00063 -0.00035
F25 -0.00061 -0.00073 -0.00016
F26 0.00952 -0.03839 -0.02133
Mn1 -0.00118 0.00341 0.00408
Mn2 -0.00040 0.00345 0.00307
Mn3 -0.00052 0.00014 0.00013
Mn4 0.00042 -0.00202 0.00002
Mn5 0.02841 -0.08460 0.00527
Co1 0.00164 0.16625 0.01117
Co2 0.00042 -0.00152 -0.00094
Co3 0.00000 -0.00006 0.00167

Co1 moved by 0.00240 0.00017 0.01481; energy -55944.079711
F1 0.00221 0.00202 -0.00296
F2 0.00227 0.00255 -0.00253
F3 -0.00178 0.00295 -0.00327
F4 -0.00173 0.00319 -0.00330
F5 -0.00090 -0.00064 -0.00261
F6 0.03952 -0.00819 0.08351
F7 0.02601 -0.00521 0.04039
F8 0.00008 0.00006 -0.00295
F9 -0.00147 -0.00029 -0.00703
F10 -0.00259 0.00416 0.01124
F11 -0.00250 0.00485 0.01079
F12 0.00107 -0.00139 -0.01763
F13 -0.00071 0.00086 -0.00254
F14 0.00240 0.00881 0.01279
F15 0.00276 -0.00282 -0.00207
F16 0.00011 -0.00021 -0.00444
F17 0.00234 -0.00237 -0.00256
F18 0.00125 -0.00062 -0.01029
F19 0.00264 -0.00073 -0.00989
F20 -0.00375 -0.00094 0.01578
F21 -0.00428 -0.00133 0.01433
F22 -0.00029 0.00023 -0.00301
F23 0.00161 -0.00052 -0.00659
F24 -0.00246 -0.00276 -0.00325
F25 -0.00212 -0.00262 -0.00306
F26 0.00192 0.00896 0.01336
Mn1 -0.00910 0.00349 0.04850
Mn2 -0.00815 0.00300 0.04570
Mn3 -0.00135 0.00047 0.01769
Mn4 -0.00194 -0.00114 0.00367
Mn5 -0.00317 -0.00188 -0.04500
Co1 -0.04066 -0.01229 -0.20650
Co2 0.00028 -0.00041 0.00310
Co3 0.00246 0.00075 0.02059

Co1 moved by -0.00240 -0.00017 -0.01481; energy -55944.079709
F1 -0.00194 -0.00220 0.00317
F2 -0.00267 -0.00263 0.00218
F3 0.00153 -0.00281 0.00341
F4 0.00146 -0.00276 0.00348
F5 0.00102 0.00053 0.00287
F6 -0.03599 0.00737 -0.07444
F7 -0.02833 0.00572 -0.04854
F8 0.00068 -0.00088 0.00262
F9 0.00122 0.00036 0.00657
F10 0.00212 -0.00443 -0.01127
F11 0.00297 -0.00454 -0.01129
F12 -0.00097 0.00135 0.01638
F13 0.00049 -0.00096 0.00293
F14 -0.00206 -0.00913 -0.01314
F15 -0.00265 0.00291 0.00170
F16 -0.00028 0.00021 0.00372
F17 -0.00241 0.00262 0.00244
F18 -0.00140 0.00066 0.01078
F19 -0.00270 0.00063 0.00970
F20 0.00363 0.00094 -0.01565
F21 0.00420 0.00125 -0.01338
F22 0.00071 0.00055 0.00281
F23 -0.00151 0.00055 0.00702
F24 0.00199 0.00263 0.00308
F25 0.00200 0.00260 0.00336
F26 -0.00239 -0.00880 -0.01334
Mn1 0.00879 -0.00345 -0.04657
Mn2 0.00925 -0.00303 -0.04453
Mn3 0.00040 -0.00018 -0.01908
Mn4 0.00209 0.00092 -0.00283
Mn5 0.00383 0.00209 0.04432
Co1 0.03951 0.01260 0.20510
Co2 0.00003 0.00028 -0.00407
Co3 -0.00265 -0.00096 -0.01951

Co2 moved by 0.01500 0.00000 0.00001; energy -55944.079903
F1 0.00843 0.02104 -0.00900
F2 -0.00034 -0.00012 -0.00045
F3 0.03897 -0.01293 -0.01947
F4 -0.00016 0.00028 -0.00022
F5 0.00088 0.00027 0.00183
F6 0.00021 0.00000 -0.00089
F7 -0.00404 0.00162 -0.00086
F8 0.00016 0.00007 -0.00079
F9 -0.00022 -0.00002 -0.00047
F10 0.00088 0.00071 0.00067
F11 0.00013 -0.00007 -0.00071
F12 -0.00362 0.00145 0.00028
F13 0.00110 -0.00105 0.00147
F14 0.00022 -0.00002 -0.00034
F15 -0.00003 0.00019 -0.00047
F16 -0.00015 -0.00003 -0.00104
F17 0.03402 -0.01051 -0.01815
F18 0.02184 0.00280 0.02727
F19 0.00015 -0.00013 -0.00087
F20 0.00027 0.00006 -0.00322
F21 0.01638 0.00301 0.01464
F22 -0.00010 0.00001 -0.00047
F23 0.00101 -0.00019 -0.00211
F24 0.00782 0.02145 -0.00908
F25 -0.00010 -0.00004 -0.00018
F26 0.00062 -0.00033 0.00108
Mn1 0.07044 -0.02726 0.01742
Mn2 0.00052 0.00000 0.00229
Mn3 -0.00858 0.00128 0.00743
Mn4 0.00048 0.00004 0.00289
Mn5 -0.00644 -0.00103 0.00819
Co1 0.00143 -0.00026 0.00042
Co2 -0.18410 -0.00036 -0.01719
Co3 0.00191 0.00007 0.00008

Co2 moved by -0.01500 0.00000 -0.00001; energy -55944.079899
F1 -0.00866 -0.02272 0.00950
F2 -0.00011 0.00001 0.00013
F3 -0.03523 0.01026 0.01823
F4 -0.00011 0.00015 0.00043
F5 -0.00071 -0.00034 -0.00152
F6 0.00000 0.00000 0.00101
F7 0.00410 -0.00162 -0.00095
F8 0.00060 -0.00092 0.00046
F9 0.00012 0.00012 -0.00002
F10 -0.00113 -0.00081 -0.00086
F11 0.00008 0.00023 0.00035
F12 0.00367 -0.00150 -0.00133
F13 -0.00127 0.00091 -0.00103
F14 0.00016 -0.00008 0.00031
F15 0.00010 -0.00007 0.00014
F16 -0.00002 0.00003 0.00032
F17 -0.03797 0.01356 0.01926
F18 -0.02170 -0.00283 -0.02770
F19 -0.00015 0.00001 0.00057
F20 -0.00033 -0.00005 0.00311
F21 -0.01671 -0.00308 -0.01275
F22 0.00051 0.00079 0.00026
F23 -0.00090 0.00023 0.00254
F24 -0.00778 -0.02013 0.00855
F25 -0.00003 0.00002 0.00049
F26 -0.00117 0.00030 -0.00142
Mn1 -0.07073 0.02729 -0.01496
Mn2 0.00057 -0.00002 -0.00159
Mn3 0.00745 -0.00097 -0.00873
Mn4 -0.00031 -0.00024 -0.00194
Mn5 0.00725 0.00123 -0.00895
Co1 -0.00160 0.00027 0.00066
Co2 0.18423 0.00030 0.01647
Co3 -0.00223 -0.00031 0.00091

Co2 moved by 0.00000 0.01500 0.00000; energy -55944.080084
F1 0.00626 0.03223 -0.01939
F2 -0.00028 -0.00009 -0.00030
F3 -0.02267 0.00569 0.00827
F4 -0.00014 0.00024 -0.00005
F5 0.00041 0.00107 0.00118
F6 0.00014 -0.00007 -0.00047
F7 -0.00073 -0.00490 -0.00043
F8 0.00018 0.00030 -0.00045
F9 -0.00015 -0.00012 -0.00041
F10 0.00020 0.00064 0.00123
F11 0.00016 0.00033 -0.00014
F12 -0.00053 -0.00393 0.00032
F13 0.00039 -0.00087 -0.00088
F14 -0.00025 0.00054 -0.00033
F15 0.00000 0.00013 -0.00032
F16 -0.00013 -0.00001 -0.00070
F17 -0.02356 0.00623 0.00856
F18 0.00402 0.00205 0.00472
F19 0.00007 -0.00009 -0.00051
F20 0.00005 0.00008 -0.00145
F21 0.00279 0.00267 0.00144
F22 0.00027 0.00034 -0.00008
F23 0.00036 -0.00001 -0.00065
F24 0.00789 0.03572 -0.02071
F25 -0.00008 -0.00002 0.00000
F26 -0.00036 0.00036 -0.00119
Mn1 0.02800 0.08384 0.00694
Mn2 0.00051 0.00001 0.00135
Mn3 -0.00204 -0.00222 0.00383
Mn4 0.00026 -0.00006 0.00161
Mn5 -0.00065 -0.00332 0.00276
Co1 0.00019 0.00143 0.00013
Co2 -0.00036 -0.15967 0.00672
Co3 -0.00022 0.00147 -0.00062

Co2 moved by 0.00000 -0.01500 0.00000; energy -55944.080087
F1 -0.00870 -0.03677 0.02092
F2 -0.00017 -0.00002 -0.00002
F3 0.02417 -0.00624 -0.00854
F4 -0.00012 0.00019 0.00026
F5 -0.00026 -0.00113 -0.00090
F6 0.00007 0.00008 0.00058
F7 0.00073 0.00487 -0.00135
F8 0.00058 -0.00112 0.00013
F9 -0.00003 0.00020 -0.00004
F10 -0.00043 -0.00075 -0.00144
F11 0.00004 -0.00018 -0.00022
F12 0.00064 0.00389 -0.00138
F13 -0.00059 0.00072 0.00131
F14 0.00062 -0.00066 0.00028
F15 0.00006 0.00000 -0.00002
F16 -0.00005 0.00001 -0.00003
F17 0.02177 -0.00529 -0.00835
F18 -0.00388 -0.00190 -0.00368
F19 -0.00008 -0.00002 0.00022
F20 -0.00010 -0.00008 0.00132
F21 -0.00313 -0.00285 -0.00048
F22 0.00015 0.00043 -0.00012
F23 -0.00026 0.00004 0.00109
F24 -0.00569 -0.03156 0.01914
F25 -0.00004 0.00001 0.00031
F26 -0.00014 -0.00037 0.00091
Mn1 -0.02829 -0.08377 -0.00452
Mn2 0.00058 -0.00003 -0.00064
Mn3 0.00097 0.00253 -0.00508
Mn4 -0.00009 -0.00014 -0.00065
Mn5 0.00141 0.00359 -0.00357
Co1 -0.00036 -0.00144 0.00094
Co2 0.00065 0.15948 -0.00800
Co3 -0.00003 -0.00171 0.00158

Co2 moved by 0.00240 0.00017 0.01481; energy -55944.079588
F1 0.00303 -0.00744 0.01312
F2 -0.00099 -0.00041 -0.00275
F3 -0.00437 -0.00410 0.01240
F4 -0.00054 0.00088 -0.00250
F5 0.00282 0.00298 -0.00289
F6 0.00132 -0.00032 -0.01081
F7 -0.00445 0.00138 0.01402
F8 -0.00189 0.00305 -0.00329
F9 -0.00087 -0.00023 -0.00506
F10 0.00225 0.00241 -0.00265
F11 -0.00151 -0.00284 -0.00355
F12 -0.00392 0.00190 0.01551
F13 0.00320 -0.00322 -0.00150
F14 -0.00204 0.00262 -0.00329
F15 -0.00031 0.00097 -0.00282
F16 -0.00071 -0.00034 -0.00602
F17 -0.00229 -0.00478 0.01178
F18 0.04139 0.00600 0.08280
F19 0.00157 -0.00056 -0.00696
F20 0.00039 0.00004 -0.01741
F21 0.02993 0.00648 0.05253
F22 -0.00251 -0.00309 -0.00315
F23 0.00244 -0.00072 -0.00933
F24 0.00226 -0.00914 0.01336
F25 -0.00061 -0.00034 -0.00253
F26 0.00182 -0.00208 -0.00315
Mn1 -0.00293 0.00408 -0.04412
Mn2 -0.00020 0.00023 0.01889
Mn3 -0.00951 0.00426 0.04492
Mn4 0.00231 0.00072 0.01895
Mn5 -0.00857 -0.00283 0.04802
Co1 -0.00004 0.00034 0.00405
Co2 -0.04528 0.00546 -0.22063
Co3 -0.00122 -0.00133 0.00400

Co2 moved by -0.00240 -0.00017 -0.01481; energy -55944.079590
F1 -0.00272 0.00754 -0.01325
F2 0.00054 0.00030 0.00243
F3 0.00390 0.00435 -0.01211
F4 0.00028 -0.00047 0.00272
F5 -0.00275 -0.00313 0.00319
F6 -0.00110 0.00034 0.01093
F7 0.00444 -0.00141 -0.01555
F8 0.00264 -0.00387 0.00300
F9 0.00055 0.00028 0.00463
F10 -0.00244 -0.00247 0.00243
F11 0.00171 0.00297 0.00316
F12 0.00405 -0.00196 -0.01691
F13 -0.00347 0.00316 0.00191
F14 0.00240 -0.00275 0.00321
F15 0.00037 -0.00084 0.00248
F16 0.00054 0.00034 0.00534
F17 0.00246 0.00488 -0.01211
F18 -0.04534 -0.00693 -0.09178
F19 -0.00160 0.00046 0.00670
F20 -0.00048 -0.00004 0.01740
F21 -0.02757 -0.00595 -0.04468
F22 0.00294 0.00387 0.00297
F23 -0.00229 0.00075 0.00968
F24 -0.00272 0.00877 -0.01321
F25 0.00049 0.00034 0.00285
F26 -0.00227 0.00206 0.00285
Mn1 0.00263 -0.00402 0.04664
Mn2 0.00129 -0.00025 -0.01821
Mn3 0.00857 -0.00405 -0.04682
Mn4 -0.00215 -0.00093 -0.01806
Mn5 0.00924 0.00304 -0.04806
Co1 -0.00014 -0.00033 -0.00314
Co2 0.04688 -0.00522 0.22220
Co3 0.00109 0.00116 -0.00287

Co3 moved by 0.01500 0.00000 0.00001; energy -55944.079477
F1 -0.00018 -0.00057 -0.00030
F2 -0.00038 -0.00030 -0.00064
F3 0.00164 -0.00158 0.00172
F4 -0.00057 0.00030 -0.00085
F5 0.00640 0.01183 -0.01329
F6 0.00004 0.00001 -0.00142
F7 0.00097 -0.00030 -0.00484
F8 0.04221 -0.00830 -0.01807
F9 0.05551 0.01173 0.13315
F10 -0.00024 -0.00025 -0.00052
F11 0.00017 0.00010 -0.00066
F12 0.01560 0.00031 0.00707
F13 0.02044 0.00266 -0.02345
F14 0.00013 -0.00012 -0.00051
F15 -0.00013 0.00030 -0.00060
F16 0.00083 -0.00063 -0.00043
F17 -0.00011 0.00062 -0.00071
F18 -0.00638 0.00263 0.00164
F19 -0.00059 0.00005 -0.00021
F20 0.00008 0.00004 -0.00189
F21 0.00007 -0.00004 -0.00033
F22 0.01442 0.02510 -0.01051
F23 -0.00710 0.00245 0.00172
F24 0.00123 0.00067 0.00184
F25 -0.00055 0.00031 -0.00112
F26 -0.00045 0.00015 -0.00055
Mn1 -0.00997 0.00228 0.01280
Mn2 0.00279 -0.00027 0.00394
Mn3 0.10315 -0.03511 0.01939
Mn4 -0.00060 0.00005 0.00348
Mn5 0.00016 0.00015 0.00238
Co1 0.00034 -0.00016 0.00297
Co2 0.00221 -0.00021 -0.00198
Co3 -0.24116 -0.01390 -0.10925

Co3 moved by -0.01500 0.00000 -0.00001; energy -55944.079498
F1 0.00047 0.00039 0.00047
F2 -0.00006 0.00020 0.00033
F3 -0.00191 0.00176 -0.00165
F4 0.00029 0.00014 0.00106
F5 -0.00705 -0.01351 0.01416
F6 0.00015 -0.00001 0.00157
F7 -0.00092 0.00027 0.00316
F8 -0.03601 0.00364 0.01658
F9 -0.05423 -0.01190 -0.13641
F10 0.00002 0.00018 0.00034
F11 0.00003 0.00004 0.00029
F12 -0.01568 -0.00028 -0.00774
F13 -0.02436 0.00001 0.02561
F14 0.00022 0.00003 0.00047
F15 0.00019 -0.00018 0.00027
F16 -0.00098 0.00062 -0.00026
F17 0.00008 -0.00043 0.00058
F18 0.00622 -0.00254 -0.00117
F19 0.00058 -0.00017 -0.00003
F20 -0.00013 -0.00003 0.00175
F21 -0.00024 -0.00006 0.00152
F22 -0.01284 -0.02190 0.00982
F23 0.00721 -0.00247 -0.00128
F24 -0.00172 -0.00078 -0.00205
F25 0.00040 -0.00033 0.00143
F26 -0.00003 -0.00020 0.00027
Mn1 0.00983 -0.00227 -0.01052
Mn2 -0.00166 0.00025 -0.00329
Mn3 -0.10401 0.03539 -0.02074
Mn4 0.00077 -0.00025 -0.00255
Mn5 0.00050 0.00005 -0.00302
Co1 -0.00051 0.00017 -0.00201
Co2 -0.00193 0.00006 0.00098
Co3 0.23729 0.01410 0.11202

Co3 moved by 0.00000 0.01500 0.00000; energy -55944.079780
F1 0.00025 -0.00004 0.00003
F2 -0.00010 0.00009 -0.00032
F3 0.00011 -0.00077 -0.00110
F4 -0.00031 0.00038 -0.00020
F5 -0.00378 0.02415 -0.02352
F6 0.00010 0.00000 -0.00037
F7 0.00026 -0.00011 -0.00190
F8 -0.01983 0.00904 0.00708
F9 0.01223 0.00531 0.03036
F10 -0.00016 -0.00011 -0.00025
F11 0.00012 0.00006 -0.00035
F12 0.00218 0.00553 0.00160
F13 -0.01569 0.00974 0.01482
F14 0.00017 -0.00007 -0.00019
F15 0.00004 0.00008 -0.00033
F16 -0.00028 -0.00082 -0.00093
F17 -0.00017 0.00079 -0.00046
F18 -0.00120 -0.00735 0.00045
F19 -0.00018 0.00038 -0.00023
F20 -0.00003 0.00003 -0.00107
F21 0.00003 -0.00007 0.00010
F22 0.00781 0.03934 -0.01552
F23 -0.00069 -0.00787 0.00005
F24 0.00033 0.00147 0.00096
F25 -0.00009 0.00015 -0.00005
F26 -0.00031 0.00003 -0.00029
Mn1 -0.00190 -0.00197 0.00628
Mn2 0.00076 -0.00050 0.00128
Mn3 0.03496 0.12187 0.00856
Mn4 0.00030 0.00020 0.00183
Mn5 0.00020 0.00013 0.00084
Co1 0.00004 -0.00006 0.00134
Co2 0.00033 0.00152 -0.00178
Co3 -0.01546 -0.20052 -0.02668

Co3 moved by 0.00000 -0.01500 0.00000; energy -55944.079791
F1 0.00005 -0.00012 0.00013
F2 -0.00035 -0.00021 0.00000
F3 -0.00037 0.00097 0.00118
F4 0.00004 0.00003 0.00040
F5 0.00101 -0.02882 0.02584
F6 0.00011 0.00000 0.00049
F7 -0.00020 0.00008 0.00019
F8 0.02301 -0.01119 -0.00777
F9 -0.01133 -0.00448 -0.02778
F10 -0.00006 0.00005 0.00008
F11 0.00009 0.00007 -0.00002
F12 -0.00233 -0.00563 -0.00300
F13 0.01341 -0.00858 -0.01366
F14 0.00019 -0.00002 0.00015
F15 0.00001 0.00006 -0.00001
F16 0.00014 0.00080 0.00026
F17 0.00014 -0.00059 0.00032
F18 0.00097 0.00739 0.00000
F19 0.00017 -0.00049 -0.00008
F20 -0.00002 -0.00002 0.00093
F21 -0.00019 -0.00002 0.00108
F22 -0.00350 -0.03301 0.01424
F23 0.00088 0.00787 0.00042
F24 -0.00080 -0.00161 -0.00115
F25 -0.00003 -0.00016 0.00034
F26 -0.00017 -0.00008 0.00001
Mn1 0.00174 0.00197 -0.00405
Mn2 0.00035 0.00049 -0.00053
Mn3 -0.03590 -0.12147 -0.00997
Mn4 -0.00015 -0.00040 -0.00091
Mn5 0.00047 0.00007 -0.00146
Co1 -0.00020 0.00007 -0.00034
Co2 -0.00005 -0.00165 0.00082
Co3 0.01289 0.19864 0.02382

Co3 moved by 0.00240 0.00017 0.01481; energy -55944.077520
F1 -0.00295 -0.00393 -0.00378
F2 -0.00145 -0.00108 -0.00377
F3 0.00341 -0.00357 -0.00202
F4 -0.00085 -0.00023 -0.00314
F5 0.00103 -0.01159 0.02426
F6 0.00167 -0.00044 -0.01687
F7 0.00253 -0.00083 -0.01890
F8 0.00368 -0.00919 0.01253
F9 0.13567 0.02978 0.35104
F10 -0.00069 -0.00120 -0.00397
F11 -0.00002 -0.00062 -0.00413
F12 0.03115 0.00294 0.04486
F13 -0.00885 0.00010 0.02356
F14 -0.00081 0.00021 -0.00406
F15 -0.00052 0.00164 -0.00368
F16 -0.00065 -0.00167 -0.00640
F17 -0.00225 0.00388 -0.00428
F18 -0.00655 0.00198 0.02213
F19 0.00284 -0.00024 -0.01102
F20 0.00051 0.00009 -0.01922
F21 0.00171 0.00036 -0.01204
F22 0.00749 0.00373 0.01239
F23 -0.00872 0.00162 0.01772
F24 0.00267 0.00268 -0.00356
F25 -0.00118 0.00082 -0.00376
F26 -0.00151 0.00082 -0.00400
Mn1 -0.01369 0.00686 0.06306
Mn2 -0.00007 0.00067 0.02925
Mn3 -0.00565 0.00590 -0.06355
Mn4 0.00288 0.00097 0.02281
Mn5 -0.00215 0.00006 0.02663
Co1 0.00269 -0.00113 0.02047
Co2 0.00006 -0.00116 0.00266
Co3 -0.14145 -0.02820 -0.48128

Co3 moved by -0.00240 -0.00017 -0.01481; energy -55944.077373
F1 0.00326 0.00378 0.00394
F2 0.00100 0.00099 0.00346
F3 -0.00364 0.00374 0.00209
F4 0.00060 0.00066 0.00337
F5 -0.00090 0.01160 -0.02435
F6 -0.00148 0.00045 0.01702
F7 -0.00251 0.00080 0.01747
F8 -0.00352 0.00870 -0.01289
F9 -0.15035 -0.03297 -0.38445
F10 0.00045 0.00110 0.00381
F11 0.00025 0.00080 0.00379
F12 -0.02837 -0.00221 -0.03755
F13 0.00874 -0.00039 -0.02349
F14 0.00119 -0.00034 0.00403
F15 0.00058 -0.00151 0.00335
F16 0.00047 0.00171 0.00571
F17 0.00224 -0.00372 0.00414
F18 0.00634 -0.00191 -0.02131
F19 -0.00292 0.00012 0.01088
F20 -0.00059 -0.00009 0.01922
F21 -0.00187 -0.00046 0.01320
F22 -0.00747 -0.00354 -0.01258
F23 0.00901 -0.00162 -0.01767
F24 -0.00310 -0.00282 0.00336
F25 0.00109 -0.00087 0.00413
F26 0.00102 -0.00084 0.00374
Mn1 0.01349 -0.00671 -0.06012
Mn2 0.00112 -0.00069 -0.02877
Mn3 0.00457 -0.00562 0.06234
Mn4 -0.00271 -0.00118 -0.02199
Mn5 0.00281 0.00014 -0.02737
Co1 -0.00288 0.00114 -0.01961
Co2 0.00022 0.00099 -0.00387
Co3 0.15387 0.03077 0.50696
```

The force constants are Φ(iα, jβ) = −ΔF(jβ)/Δu(iα), with the forces at rest taken off. In the first cell the force on F1 changes by -0.19609 eV/Å along its shift, so its spring that way is 0.19609/0.015 = 13.073 eV/Å² from this one sense. The two senses are averaged, and symmetry supplies the other atoms.

An exact Φ is symmetric, and each row sums to zero over the atoms, since moving the whole crystal costs nothing. The raw one is asymmetric by 0.0016 eV/Å² in root mean square and 0.027 at most, and its sums miss zero by up to 0.0082. Both faults were taken out. That repair, weighted by the masses and applied to a mode's eigenvector, measures the mode's noise, which is taken as no less than the root-mean-square asymmetry divided by the mode's mean mass, weighted by the squared displacements. For the lowest mode its size is 8.16e-05 eV/Å²/amu, which is worth 521.47 × √8.16e-05 = 4.7 cm⁻¹. A mode whose frequency is under its own noise can't be told from zero.

Each site's own block of Φ gives the springs that hold it when all other atoms stand still, and the frequencies at which it would rattle alone:

| Site | Atoms | Principal springs (eV/Å²) | Lone frequencies (cm⁻¹) |
| --- | --- | --- | --- |
| F1 | 1 | 3.38 5.69 18.68 | 220 285 517 |
| F2 | 1 | 3.40 6.56 16.73 | 221 307 489 |
| F3 | 1 | 3.59 5.49 19.14 | 227 280 523 |
| F4 | 1 | 3.30 5.44 17.83 | 217 279 505 |
| F5 | 1 | 3.59 6.59 16.77 | 227 307 490 |
| F6 | 1 | 3.25 5.70 18.78 | 216 286 518 |
| F7 | 1 | 3.40 5.25 19.49 | 221 274 528 |
| F8 | 1 | 3.28 5.54 18.41 | 217 282 513 |
| F9 | 1 | 1.70 1.94 29.43 | 156 167 649 |
| F10 | 1 | 3.43 5.45 19.44 | 222 279 527 |
| F11 | 1 | 3.52 5.66 19.77 | 224 285 532 |
| F12 | 1 | 3.75 5.54 17.35 | 232 282 498 |
| F13 | 1 | 3.66 6.45 17.05 | 229 304 494 |
| F14 | 1 | 3.57 5.60 19.43 | 226 283 527 |
| F15 | 1 | 3.42 6.44 16.94 | 221 304 492 |
| F16 | 1 | 2.28 2.54 26.48 | 181 191 616 |
| F17 | 1 | 3.50 5.50 18.99 | 224 281 521 |
| F18 | 1 | 3.26 5.95 20.22 | 216 292 538 |
| F19 | 1 | 3.17 3.29 25.65 | 213 217 606 |
| F20 | 1 | 3.53 6.20 17.75 | 225 298 504 |
| F21 | 1 | 3.39 5.30 20.18 | 220 276 537 |
| F22 | 1 | 3.32 5.25 18.77 | 218 274 518 |
| F23 | 1 | 3.03 3.28 26.03 | 208 217 610 |
| F24 | 1 | 3.60 5.46 18.97 | 227 280 521 |
| F25 | 1 | 3.19 5.53 17.76 | 214 281 504 |
| F26 | 1 | 3.36 5.69 19.07 | 219 286 523 |
| Mn1 | 1 | 36.93 39.16 39.91 | 428 440 444 |
| Mn2 | 1 | 34.60 35.54 45.51 | 414 419 475 |
| Mn3 | 1 | 32.92 33.38 47.33 | 404 406 484 |
| Mn4 | 1 | 15.19 15.74 35.64 | 274 279 420 |
| Mn5 | 1 | 36.97 39.60 40.16 | 428 443 446 |
| Co1 | 1 | 10.91 12.31 14.23 | 224 238 256 |
| Co2 | 1 | 10.56 11.88 15.25 | 221 234 265 |
| Co3 | 1 | 12.85 13.38 35.18 | 244 248 403 |

### The modes

Dividing Φ by the square roots of the two masses gives the dynamical matrix, whose eigenvalues are the squared frequencies. Three are the crystal's rigid translations, which leaves 99 optical modes. The matrix was first split by the point group's representations, so that each mode has a label however close two frequencies lie. By symmetry the optical modes are 99A, allowed in both Raman and infrared spectra.

For the highest mode the eigenvalue is 2.1311 eV/Å²/amu, and 521.47 × √2.1311 = 761.3 cm⁻¹. These are transverse frequencies, without the field of a long polar wave. The number of atoms that take part is the inverse of the sum of the squares of their shares of the kinetic energy.

| Mode | cm⁻¹ | THz | Symmetry | Allowed in | Atoms taking part | Kinetic energy and motion |
| --- | --- | --- | --- | --- | --- | --- |
| 1 | 36.6 | 1.10 | A | Raman and infrared | 22.3 | F 52%, Mn 32%, Co 17% |
| 2 | 44.1 | 1.32 | A | Raman and infrared | 22.2 | F 51%, Mn 31%, Co 18% |
| 3 | 50.4 | 1.51 | A | Raman and infrared | 21.5 | F 52%, Mn 28%, Co 20% |
| 4 | 54.4 | 1.63 | A | Raman and infrared | 24.3 | F 53%, Mn 28%, Co 19% |
| 5 | 69.2 | 2.07 | A | Raman and infrared | 17.4 | F 47%, Co 27%, Mn 26% |
| 6 | 79.6 | 2.39 | A | Raman and infrared | 23.2 | F 51%, Mn 28%, Co 21% |
| 7 | 85.1 | 2.55 | A | Raman and infrared | 22.9 | F 59%, Mn 26% |
| 8 | 102.0 | 3.06 | A | Raman and infrared | 17.1 | F 82% |
| 9 | 108.7 | 3.26 | A | Raman and infrared | 15.3 | F 91% |
| 10 | 126.3 | 3.79 | A | Raman and infrared | 18.6 | F 60%, Mn 22%, Co 18% |
| 11 | 129.2 | 3.87 | A | Raman and infrared | 16.0 | F 76%, Co 18% |
| 12 | 132.9 | 3.98 | A | Raman and infrared | 15.8 | F 95% |
| 13 | 134.6 | 4.04 | A | Raman and infrared | 18.0 | F 87% |
| 14 | 138.5 | 4.15 | A | Raman and infrared | 11.8 | F 94% |
| 15 | 140.4 | 4.21 | A | Raman and infrared | 11.4 | F 85% |
| 16 | 144.3 | 4.33 | A | Raman and infrared | 13.2 | F 96% |
| 17 | 148.0 | 4.44 | A | Raman and infrared | 6.0 | F 89% |
| 18 | 150.7 | 4.52 | A | Raman and infrared | 10.7 | F 93% |
| 19 | 157.5 | 4.72 | A | Raman and infrared | 8.8 | F 94% |
| 20 | 161.7 | 4.85 | A | Raman and infrared | 4.6 | F 87% |
| 21 | 167.2 | 5.01 | A | Raman and infrared | 21.1 | F 71%, Mn 17% |
| 22 | 172.7 | 5.18 | A | Raman and infrared | 10.3 | F 80% |
| 23 | 180.5 | 5.41 | A | Raman and infrared | 12.2 | F 89% |
| 24 | 183.0 | 5.49 | A | Raman and infrared | 19.0 | F 68%, Mn 16%, Co 16% |
| 25 | 185.6 | 5.56 | A | Raman and infrared | 11.5 | F 84% |
| 26 | 189.8 | 5.69 | A | Raman and infrared | 17.7 | F 69%, Co 24% |
| 27 | 193.2 | 5.79 | A | Raman and infrared | 17.1 | F 73%, Co 22% |
| 28 | 195.0 | 5.84 | A | Raman and infrared | 16.4 | F 73%, Co 21% |
| 29 | 197.4 | 5.92 | A | Raman and infrared | 13.0 | F 74%, Co 23% |
| 30 | 201.2 | 6.03 | A | Raman and infrared | 14.2 | F 69%, Co 28% |
| 31 | 201.9 | 6.05 | A | Raman and infrared | 12.3 | F 68%, Co 26% |
| 32 | 206.1 | 6.18 | A | Raman and infrared | 10.7 | F 86% |
| 33 | 210.9 | 6.32 | A | Raman and infrared | 21.3 | F 80% |
| 34 | 214.9 | 6.44 | A | Raman and infrared | 21.7 | F 77%, Co 17% |
| 35 | 219.9 | 6.59 | A | Raman and infrared | 9.6 | F 69%, Co 27% |
| 36 | 224.3 | 6.72 | A | Raman and infrared | 17.2 | F 90% |
| 37 | 229.5 | 6.88 | A | Raman and infrared | 9.8 | F 70%, Mn 21% |
| 38 | 232.9 | 6.98 | A | Raman and infrared | 15.3 | F 68%, Mn 20% |
| 39 | 235.8 | 7.07 | A | Raman and infrared | 20.2 | F 87% |
| 40 | 240.6 | 7.21 | A | Raman and infrared | 16.3 | F 69%, Mn 17% |
| 41 | 245.4 | 7.36 | A | Raman and infrared | 11.5 | F 72%, Co 19% |
| 42 | 248.8 | 7.46 | A | Raman and infrared | 13.6 | F 64%, Co 22% |
| 43 | 255.0 | 7.64 | A | Raman and infrared | 20.2 | F 71%, Co 18% |
| 44 | 256.6 | 7.69 | A | Raman and infrared | 18.4 | F 64%, Co 24% |
| 45 | 265.7 | 7.97 | A | Raman and infrared | 13.7 | F 67%, Mn 21% |
| 46 | 268.6 | 8.05 | A | Raman and infrared | 20.8 | F 92% |
| 47 | 280.1 | 8.40 | A | Raman and infrared | 18.0 | F 90% |
| 48 | 286.6 | 8.59 | A | Raman and infrared | 20.4 | F 88% |
| 49 | 287.7 | 8.63 | A | Raman and infrared | 21.9 | F 92% |
| 50 | 290.7 | 8.72 | A | Raman and infrared | 14.2 | F 92% |
| 51 | 293.5 | 8.80 | A | Raman and infrared | 15.5 | F 95% |
| 52 | 294.5 | 8.83 | A | Raman and infrared | 12.5 | F 90% |
| 53 | 299.7 | 8.98 | A | Raman and infrared | 14.8 | F 96% |
| 54 | 304.8 | 9.14 | A | Raman and infrared | 17.7 | F 94% |
| 55 | 315.1 | 9.45 | A | Raman and infrared | 9.3 | F 98% |
| 56 | 316.3 | 9.48 | A | Raman and infrared | 12.9 | F 89% |
| 57 | 318.4 | 9.55 | A | Raman and infrared | 10.0 | F 94% |
| 58 | 322.1 | 9.66 | A | Raman and infrared | 13.2 | F 97% |
| 59 | 326.1 | 9.78 | A | Raman and infrared | 17.6 | F 95% |
| 60 | 326.9 | 9.80 | A | Raman and infrared | 11.2 | F 96% |
| 61 | 328.7 | 9.85 | A | Raman and infrared | 10.4 | F 97% |
| 62 | 340.3 | 10.20 | A | Raman and infrared | 15.3 | F 73%, Mn 24% |
| 63 | 354.5 | 10.63 | A | Raman and infrared | 19.4 | F 64%, Mn 24% |
| 64 | 364.1 | 10.91 | A | Raman and infrared | 14.4 | F 60%, Co 21%, Mn 19% |
| 65 | 366.9 | 11.00 | A | Raman and infrared | 13.5 | F 56%, Mn 23%, Co 22%; stretches Co–F |
| 66 | 372.6 | 11.17 | A | Raman and infrared | 12.5 | F 63%, Mn 21%, Co 16%; stretches Co–F |
| 67 | 379.0 | 11.36 | A | Raman and infrared | 13.4 | F 61%, Mn 23%, Co 16%; stretches Co–F |
| 68 | 384.7 | 11.53 | A | Raman and infrared | 13.7 | F 62%, Mn 22%, Co 16%; stretches Co–F |
| 69 | 387.3 | 11.61 | A | Raman and infrared | 15.7 | F 62%, Mn 21%, Co 17%; stretches Co–F |
| 70 | 391.3 | 11.73 | A | Raman and infrared | 15.5 | F 65%, Co 18%, Mn 17%; stretches Co–F |
| 71 | 397.2 | 11.91 | A | Raman and infrared | 8.4 | F 65%, Co 18%, Mn 16%; stretches Co–F |
| 72 | 399.9 | 11.99 | A | Raman and infrared | 6.3 | F 51%, Mn 48%; stretches Mn–F |
| 73 | 412.3 | 12.36 | A | Raman and infrared | 6.3 | F 58%, Mn 41%; stretches Mn–F |
| 74 | 456.4 | 13.68 | A | Raman and infrared | 4.0 | F 100%; stretches Mn–F |
| 75 | 492.5 | 14.76 | A | Raman and infrared | 8.8 | F 97%; stretches Mn–F |
| 76 | 497.2 | 14.91 | A | Raman and infrared | 4.2 | F 98%; stretches Mn–F and Co–F |
| 77 | 501.5 | 15.04 | A | Raman and infrared | 8.3 | F 92%; stretches Mn–F |
| 78 | 509.1 | 15.26 | A | Raman and infrared | 4.0 | F 100%; stretches Mn–F and Co–F |
| 79 | 515.4 | 15.45 | A | Raman and infrared | 4.0 | F 100%; stretches Mn–F and Co–F |
| 80 | 543.4 | 16.29 | A | Raman and infrared | 5.9 | F 93%; stretches Mn–F |
| 81 | 550.8 | 16.51 | A | Raman and infrared | 7.6 | F 84%; stretches Mn–F |
| 82 | 555.9 | 16.67 | A | Raman and infrared | 4.0 | F 61%, Mn 38%; stretches Mn–F |
| 83 | 561.4 | 16.83 | A | Raman and infrared | 10.3 | F 74%, Mn 26%; stretches Mn–F |
| 84 | 571.5 | 17.13 | A | Raman and infrared | 7.7 | F 80%, Mn 20%; stretches Mn–F |
| 85 | 574.8 | 17.23 | A | Raman and infrared | 5.2 | F 67%, Mn 33%; stretches Mn–F |
| 86 | 578.7 | 17.35 | A | Raman and infrared | 11.7 | F 87%; stretches Mn–F |
| 87 | 581.7 | 17.44 | A | Raman and infrared | 10.3 | F 94%; stretches Mn–F |
| 88 | 588.2 | 17.63 | A | Raman and infrared | 6.4 | F 89%; stretches Mn–F |
| 89 | 598.2 | 17.93 | A | Raman and infrared | 8.7 | F 91%; stretches Mn–F and Co–F |
| 90 | 606.7 | 18.19 | A | Raman and infrared | 9.8 | F 72%, Mn 28%; stretches Mn–F |
| 91 | 613.6 | 18.40 | A | Raman and infrared | 6.9 | F 62%, Mn 38%; stretches Mn–F |
| 92 | 616.6 | 18.49 | A | Raman and infrared | 6.1 | F 63%, Mn 37%; stretches Mn–F |
| 93 | 621.7 | 18.64 | A | Raman and infrared | 6.8 | F 62%, Mn 38%; stretches Mn–F |
| 94 | 624.3 | 18.72 | A | Raman and infrared | 4.2 | F 60%, Mn 40%; stretches Mn–F |
| 95 | 639.8 | 19.18 | A | Raman and infrared | 10.2 | F 62%, Mn 37%; stretches Mn–F |
| 96 | 702.1 | 21.05 | A | Raman and infrared | 3.5 | F 70%, Mn 30%; stretches Mn–F |
| 97 | 716.6 | 21.48 | A | Raman and infrared | 4.0 | F 68%, Mn 27%; stretches Mn–F |
| 98 | 733.2 | 21.98 | A | Raman and infrared | 6.1 | F 68%, Mn 26%; stretches Mn–F |
| 99 | 761.3 | 22.82 | A | Raman and infrared | 5.3 | F 67%, Mn 20%; stretches Mn–F and Co–F |

The eigenvectors of the lowest and highest modes follow, weighted by mass and of unit length, with one partner of any degenerate set:

| Atom | 37 cm⁻¹ (A) | 44 cm⁻¹ (A) | 50 cm⁻¹ (A) | 733 cm⁻¹ (A) | 761 cm⁻¹ (A) |
| --- | --- | --- | --- | --- | --- |
| F1 | -0.010 0.126 0.003 | 0.105 -0.007 -0.002 | 0.000 0.111 -0.002 | 0.016 0.011 0.017 | -0.004 -0.005 0.005 |
| F2 | -0.002 -0.171 0.010 | -0.171 0.015 0.040 | 0.011 -0.158 -0.003 | -0.014 -0.008 -0.022 | 0.011 0.006 0.020 |
| F3 | -0.007 0.117 0.018 | 0.118 0.000 -0.011 | 0.009 0.110 -0.032 | 0.003 -0.009 0.013 | 0.001 -0.001 -0.001 |
| F4 | -0.002 -0.171 -0.008 | -0.158 0.003 0.024 | 0.003 -0.135 -0.018 | 0.008 0.001 -0.015 | 0.002 -0.007 0.019 |
| F5 | 0.001 0.156 -0.008 | 0.179 -0.003 -0.040 | 0.021 -0.121 0.032 | -0.015 -0.019 0.007 | -0.023 -0.021 -0.020 |
| F6 | -0.007 -0.171 -0.010 | -0.171 -0.012 0.020 | -0.016 -0.055 -0.024 | 0.043 -0.009 -0.119 | -0.025 0.006 0.114 |
| F7 | 0.001 0.053 0.011 | 0.045 -0.012 -0.038 | -0.013 0.168 -0.010 | -0.026 0.007 0.116 | -0.003 0.001 0.021 |
| F8 | 0.005 0.165 0.008 | 0.165 0.011 -0.021 | 0.019 -0.117 0.013 | 0.024 -0.026 0.006 | 0.016 -0.007 -0.019 |
| F9 | 0.036 0.112 -0.009 | 0.087 0.028 0.000 | 0.019 -0.145 0.024 | -0.163 -0.033 -0.409 | -0.211 -0.045 -0.551 |
| F10 | 0.015 -0.113 -0.008 | -0.122 -0.005 0.019 | -0.003 0.175 -0.031 | -0.005 -0.002 0.013 | 0.006 0.009 0.004 |
| F11 | -0.006 -0.105 0.016 | -0.128 -0.002 0.019 | -0.031 0.184 0.005 | 0.008 0.014 0.007 | 0.002 0.006 0.007 |
| F12 | -0.004 0.149 0.002 | 0.144 0.006 -0.012 | 0.014 0.001 0.013 | -0.026 0.007 0.083 | -0.012 -0.003 -0.052 |
| F13 | -0.003 0.156 -0.007 | 0.172 0.015 -0.018 | 0.001 -0.125 0.023 | -0.017 0.020 0.006 | -0.015 0.028 -0.021 |
| F14 | 0.007 -0.101 0.000 | -0.136 -0.017 0.040 | 0.011 0.193 -0.017 | 0.013 -0.011 0.007 | 0.006 -0.002 0.008 |
| F15 | -0.002 -0.173 -0.004 | -0.160 0.000 0.020 | -0.036 -0.160 -0.018 | -0.003 0.015 -0.022 | 0.003 -0.012 0.019 |
| F16 | -0.024 -0.157 0.002 | -0.104 -0.007 0.004 | -0.003 -0.188 -0.004 | -0.154 -0.030 -0.443 | 0.060 0.016 0.195 |
| F17 | 0.010 0.123 -0.003 | 0.109 -0.005 -0.017 | -0.009 0.113 0.025 | 0.007 -0.016 0.016 | -0.006 0.006 0.005 |
| F18 | 0.004 0.160 0.003 | 0.170 0.012 -0.022 | 0.005 -0.061 0.015 | 0.002 0.002 0.041 | 0.046 -0.012 -0.156 |
| F19 | 0.026 -0.151 0.001 | -0.111 0.016 0.039 | 0.005 -0.166 -0.006 | 0.170 -0.039 -0.425 | -0.082 0.020 0.228 |
| F20 | -0.001 -0.149 -0.005 | -0.153 0.008 0.015 | -0.009 0.035 -0.020 | -0.025 -0.005 -0.022 | 0.001 0.000 0.088 |
| F21 | 0.011 -0.043 0.009 | -0.059 -0.009 0.041 | -0.005 0.201 -0.007 | -0.016 -0.004 0.086 | -0.009 -0.002 0.040 |
| F22 | -0.013 0.166 0.016 | 0.164 0.006 -0.009 | 0.015 -0.115 0.015 | 0.025 0.023 0.007 | 0.010 0.012 -0.018 |
| F23 | -0.026 0.139 -0.006 | 0.123 -0.002 -0.036 | 0.021 -0.139 0.026 | 0.010 0.001 -0.014 | 0.142 -0.029 -0.369 |
| F24 | 0.001 0.116 0.002 | 0.125 -0.016 -0.043 | -0.007 0.116 -0.002 | 0.011 0.006 0.014 | 0.002 0.003 -0.002 |
| F25 | 0.008 -0.173 -0.027 | -0.151 0.002 0.003 | -0.012 -0.132 -0.018 | 0.002 -0.001 -0.012 | 0.007 0.001 0.021 |
| F26 | -0.005 -0.116 -0.004 | -0.118 -0.008 0.003 | -0.011 0.171 -0.002 | 0.000 0.004 0.014 | 0.009 -0.006 0.005 |
| Mn1 | -0.003 0.201 0.008 | 0.190 -0.011 -0.035 | -0.001 0.192 -0.003 | 0.009 -0.005 -0.129 | 0.007 -0.002 -0.004 |
| Mn2 | 0.004 -0.290 -0.011 | -0.267 0.006 0.038 | -0.010 -0.239 -0.021 | -0.116 0.025 0.347 | 0.050 -0.011 -0.214 |
| Mn3 | -0.007 0.275 0.002 | 0.286 0.012 -0.036 | 0.026 -0.204 0.038 | -0.013 -0.001 -0.004 | -0.100 0.019 0.331 |
| Mn4 | -0.003 -0.288 -0.008 | -0.264 0.007 0.034 | -0.011 -0.234 -0.011 | 0.096 0.019 0.303 | -0.040 -0.008 -0.156 |
| Mn5 | 0.004 -0.183 0.002 | -0.211 -0.010 0.037 | -0.015 0.298 -0.015 | 0.008 0.001 -0.069 | -0.002 0.000 -0.056 |
| Co1 | 0.001 -0.192 -0.006 | -0.220 -0.015 0.016 | -0.020 0.322 -0.018 | -0.003 0.001 -0.019 | -0.003 0.000 -0.021 |
| Co2 | -0.001 0.214 0.010 | 0.199 -0.012 -0.012 | 0.001 0.211 0.002 | -0.004 0.000 -0.034 | 0.001 0.000 0.006 |
| Co3 | -0.003 0.288 0.001 | 0.300 0.013 -0.051 | 0.028 -0.216 0.042 | 0.092 0.020 0.218 | 0.121 0.025 0.344 |

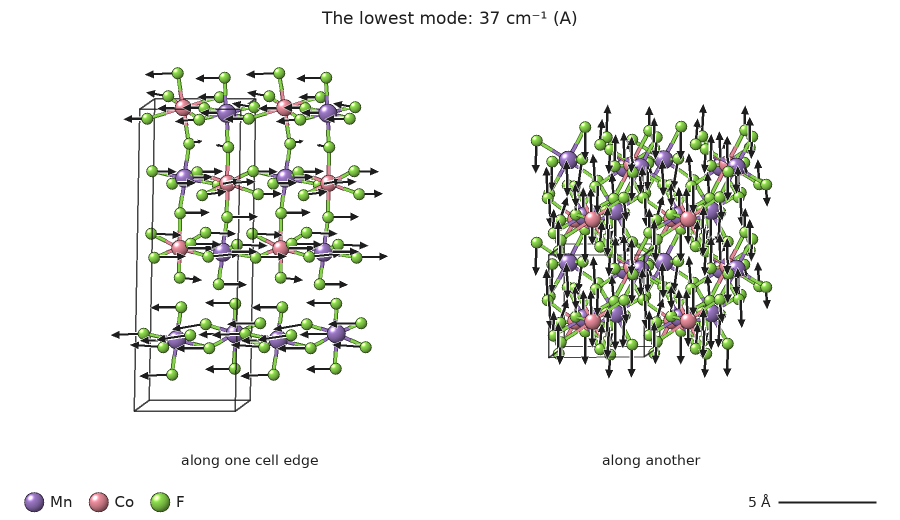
The lowest mode of polymorph F2 of Mn5Co3F26, at 37 cm⁻¹ (A). Its kinetic energy and motion: F 52%, Mn 32%, Co 17%. The arrows give the atoms' displacements, much enlarged and seen along two edges of the cell. Those under 15% of the largest are left out.

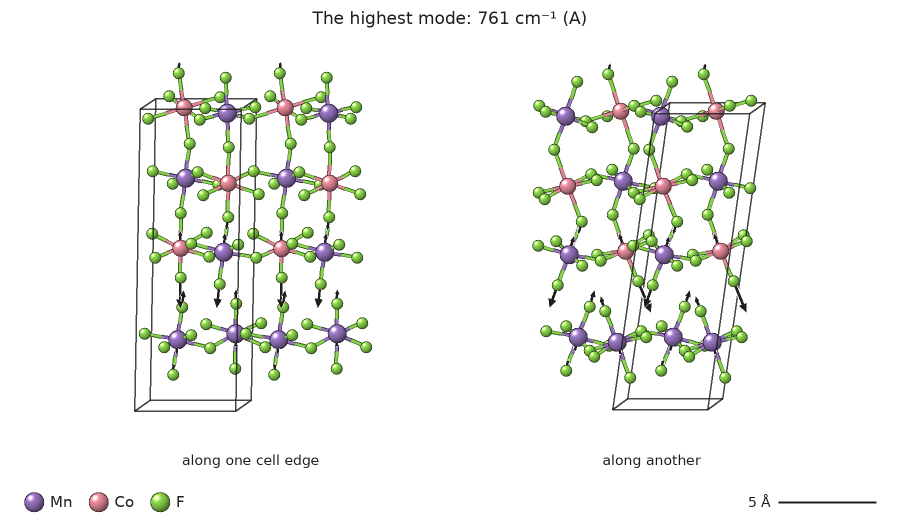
The highest mode of polymorph F2 of Mn5Co3F26, at 761 cm⁻¹ (A). Its kinetic energy and motion: F 67%, Mn 20%; stretches Mn–F and Co–F. The arrows give the atoms' displacements, much enlarged and seen along two edges of the cell. Those under 15% of the largest are left out.

### Convergence and error bars

To test the settings, a mode was frozen in, by 0.03 Å for the atom that moves most, in both senses. The table has its normal coordinate Q in Å √amu, and the returned forces projected on it, in eV/(Å √amu). The frequency is 521.47 times the root of (F₋ − F₊)/2Q.

| Mode | k-mesh | Cutoff (eV) | Q | F₊ | F₋ | cm⁻¹ |
| --- | --- | --- | --- | --- | --- | --- |
| 202 cm⁻¹ (A) | 6×6×2 | 500 | 0.36820 | -0.055277 | 0.055204 | 201.98 |
| 202 cm⁻¹ (A) | 9×8×3 | 500 | 0.36820 | -0.055277 | 0.055204 | 201.98 |
| 202 cm⁻¹ (A) | 6×6×2 | 650 | 0.36820 | -0.055404 | 0.055315 | 202.20 |
| 761 cm⁻¹ (A) | 6×6×2 | 500 | 0.22085 | -0.433062 | 0.511805 | 762.70 |
| 761 cm⁻¹ (A) | 9×8×3 | 500 | 0.22085 | -0.433057 | 0.511807 | 762.70 |
| 761 cm⁻¹ (A) | 6×6×2 | 650 | 0.22085 | -0.435922 | 0.507783 | 762.23 |

So the mode at 202 cm⁻¹ (A) moves by 0.00 for the finer mesh, 0.22 for the higher cutoff, 0.05 for freezing the mode in place of single atoms and 0.13 for the noise in the force constants, which add in quadrature to ±0.3 cm⁻¹.

So the mode at 761 cm⁻¹ (A) moves by 0.00 for the finer mesh, 0.47 for the higher cutoff, 1.45 for freezing the mode in place of single atoms and 0.09 for the noise in the force constants, which add in quadrature to ±1.6 cm⁻¹.

The error bars are numerical, and rounded up. They leave out the functional's own error, which is usually the larger, and all effects of temperature.

### Against the learned potential

The search kept no frequencies for this cell, so they can't be compared.

```
Our DFT code, r²SCAN+rVV10+U with spin, the search for a lower electronic state: 34 atoms (P1 at rest), 4×3×1 k-points, 500 eV, 69 s on one NVIDIA GB200 GPU
Our DFT code, r²SCAN+rVV10+U with spin, a relaxation of the cell and the atoms: 34 atoms (P1 at rest), 6×6×2 k-points, 500 eV, 146 s on one NVIDIA GB200 GPU
Our DFT code, r²SCAN+rVV10+U with spin, the forces and stress at rest: 34 atoms (P1 at rest), 6×6×2 k-points, 500 eV, 18 s on one NVIDIA GB200 GPU
Our DFT code, r²SCAN+rVV10+U with spin, the forces of a displaced cell: 34 atoms (P1 at rest), 6×6×2 k-points, 500 eV, 18 s (median of 204 runs) on one NVIDIA GB200 GPU
Our DFT code, r²SCAN+rVV10+U with spin, the forces of a frozen mode: 34 atoms (P1 at rest), 6×6×2 k-points, 500 eV, 22 s (median of 4 runs) on one NVIDIA GB200 GPU
Our DFT code, r²SCAN+rVV10+U with spin, the forces of a frozen mode: 34 atoms (P1 at rest), 9×8×3 k-points, 500 eV, 55 s (median of 4 runs) on one NVIDIA GB200 GPU
Our DFT code, r²SCAN+rVV10+U with spin, the forces of a frozen mode: 34 atoms (P1 at rest), 6×6×2 k-points, 650 eV, 26 s (median of 4 runs) on one NVIDIA GB200 GPU
```

### Limits

Only Γ was calculated, so these modes say nothing of distortions that enlarge the cell. They are harmonic, at 0 K.

## Permittivity and Born charges: polymorph F2 of Mn5Co3F26

The state of this polymorph that was run is F2-14.

### The electrons' response

A steady field polarises the electrons while the nuclei stay where they are. Density-functional perturbation theory gives that response, local fields included, here in HSE06 in our DFT code, starting from a mesh of 4×4×2 k-points. The cell is the one that was relaxed for the vibrations, in r²SCAN+rVV10 with a Hubbard U of 5.87 eV on Co and 5.44 eV on Mn, and the axes are its Cartesian ones. The gap in this run is 2.16 eV.

It printed the following, with the sites numbered from 0 in the order F1, F2, F3, F4, F5, F6, F7, F8, F9, F10, F11, F12, F13, F14, F15, F16, F17, F18, F19, F20, F21, F22, F23, F24, F25, F26, Mn1, Mn2, Mn3, Mn4, Mn5, Co1, Co2, Co3.

```
  ε∞ (high-frequency dielectric tensor):
        2.936699     0.004162     0.042778
        0.004162     2.999015     0.031455
        0.042781     0.031456     2.930200
  Born effective charges Z* (e; rows j = field, columns β = displacement):
    site 0:
        -1.54304   -0.79972   -0.22012
        -0.87432   -1.19174   -0.17922
        -0.17138   -0.10932   -0.53262
    site 1:
        -1.56377   -0.88929   -0.19259
        -0.94558   -1.39515   -0.14283
        -0.13976   -0.06051   -0.50001
    site 2:
        -1.07347    0.82676   -0.09561
         0.76086   -1.64985    0.18605
        -0.03957    0.12654   -0.52583
    site 3:
        -1.27212    0.93152   -0.05764
         0.90001   -1.76438    0.14468
        -0.08551    0.14360   -0.49034
    site 4:
        -1.51037   -0.95169   -0.15599
        -0.98646   -1.46419   -0.05481
        -0.14272   -0.06967   -0.50648
    site 5:
        -0.67788    0.07497    0.23080
         0.00077   -0.58979   -0.06604
         0.22282   -0.05669   -2.23917
    site 6:
        -0.55475    0.05728    0.18662
         0.00961   -0.48964   -0.08405
         0.26383   -0.07287   -2.01571
    site 7:
        -1.39139    1.03759   -0.05914
         1.00715   -1.73834    0.11197
        -0.10213    0.13270   -0.49890
    site 8:
        -0.63781   -0.06335   -0.20244
         0.00919   -0.54437   -0.05662
        -0.25173   -0.06710   -1.15613
    site 9:
        -1.10273   -0.86147   -0.13373
        -0.76650   -1.65849   -0.21638
        -0.05452   -0.12416   -0.52223
    site 10:
        -1.07380   -0.83919   -0.10618
        -0.76019   -1.66173   -0.19057
        -0.05850   -0.15401   -0.53498
    site 11:
        -0.61936   -0.00421    0.11535
         0.02878   -0.53144   -0.17665
         0.15066   -0.21306   -2.70714
    site 12:
        -1.27124    0.95887   -0.07883
         0.94994   -1.68407    0.16167
        -0.07354    0.13191   -0.50022
    site 13:
        -1.51432    0.77977   -0.17762
         0.87441   -1.19101    0.14336
        -0.18354    0.09340   -0.54996
    site 14:
        -1.26819    0.95216   -0.10168
         0.83953   -1.71500    0.22826
        -0.05728    0.16222   -0.50257
    site 15:
        -0.56423   -0.05258   -0.18626
         0.00801   -0.50017   -0.05552
        -0.22794   -0.09185   -1.27870
    site 16:
        -1.10287    0.84564   -0.14143
         0.76893   -1.65436    0.21857
        -0.08163    0.16041   -0.52978
    site 17:
        -0.69378    0.02170    0.24861
         0.02181   -0.59703   -0.13391
         0.24291   -0.14870   -2.17105
    site 18:
        -0.55739    0.06100    0.32375
         0.01580   -0.40229   -0.07308
         0.39085   -0.10220   -1.45581
    site 19:
        -0.56482   -0.05531    0.09596
         0.00697   -0.48613   -0.00494
         0.08253    0.00863   -2.85854
    site 20:
        -0.53320   -0.05169    0.17613
         0.00205   -0.47139    0.02851
         0.27109    0.05875   -1.90312
    site 21:
        -1.63472   -1.04891   -0.11426
        -1.06733   -1.49594   -0.07929
        -0.14607   -0.06853   -0.51921
    site 22:
        -0.56778    0.06265    0.34588
         0.01187   -0.42292   -0.06039
         0.37266   -0.09743   -1.40998
    site 23:
        -1.51335   -0.78219   -0.18211
        -0.85989   -1.20028   -0.11730
        -0.14704   -0.06361   -0.54031
    site 24:
        -1.63102   -0.91135   -0.12879
        -1.02779   -1.43131   -0.09754
        -0.13435   -0.06452   -0.50591
    site 25:
        -1.54587    0.79650   -0.20837
         0.88172   -1.19476    0.15964
        -0.14268    0.08396   -0.52596
    site 26:
         3.91439   -0.31843    0.52639
         0.36316    4.04082    0.04493
        -0.39000    0.06680    4.01117
    site 27:
         4.03897   -0.38809    0.43309
         0.47683    4.12361    0.05582
        -0.23350    0.06216    3.80098
    site 28:
         4.18614   -0.32631    0.36315
         0.35911    4.26840    0.01703
        -0.25387    0.06649    3.68765
    site 29:
         3.44925    0.27443   -0.24990
        -0.28825    3.59007    0.05647
         0.44320    0.15034    3.52050
    site 30:
         3.92648    0.34157    0.50508
        -0.44504    4.07721    0.03595
        -0.37533   -0.04329    4.00442
    site 31:
         2.44677   -0.20280   -0.21329
         0.25326    2.66634   -0.03675
         0.32348   -0.13434    2.56147
    site 32:
         2.45409    0.20381   -0.22935
        -0.22288    2.68683    0.11592
         0.29990    0.14596    2.49530
    site 33:
         3.56716    0.32037   -0.31547
        -0.30555    3.67249    0.11707
         0.42865    0.14802    3.39918
  Z* charge neutrality: 2.109e-4 e pre-enforcement
```

The principal values of the electronic permittivity ε∞ are 2.887, 2.962 and 3.017, with a mean of 2.955. Their square roots, 1.699, 1.721 and 1.737, are the refractive indices well below the gap and above the vibrations.

The log of the vibrations tells of the spins and the U.

With spin, this code has no perturbation theory for an electric field in r²SCAN, so that is in the hybrid HSE06, without a U, on the same structure and in the same spin order.

### Born charges

A Born charge Z*(αβ) is the dipole along α that appears for each Å that the atom moves along β, which is also the force along β in a field along α. The charges have to sum to zero over the cell. Our DFT code's raw ones missed that by 0.00021 e, which it took off itself. The printed tensors come to the following in e, for one atom of each site:

| Site | Atoms | Mean | Principal values of the symmetric part |
| --- | --- | --- | --- |
| F1 | 1 | -1.089 | -2.26 -0.52 -0.49 |
| F2 | 1 | -1.153 | -2.42 -0.57 -0.47 |
| F3 | 1 | -1.083 | -2.22 -0.55 -0.48 |
| F4 | 1 | -1.176 | -2.48 -0.58 -0.47 |
| F5 | 1 | -1.160 | -2.47 -0.57 -0.45 |
| F6 | 1 | -1.169 | -2.27 -0.66 -0.58 |
| F7 | 1 | -1.020 | -2.05 -0.53 -0.48 |
| F8 | 1 | -1.210 | -2.61 -0.53 -0.48 |
| F9 | 1 | -0.779 | -1.25 -0.55 -0.54 |
| F10 | 1 | -1.094 | -2.26 -0.54 -0.49 |
| F11 | 1 | -1.090 | -2.24 -0.55 -0.48 |
| F12 | 1 | -1.286 | -2.73 -0.61 -0.51 |
| F13 | 1 | -1.152 | -2.47 -0.53 -0.46 |
| F14 | 1 | -1.085 | -2.22 -0.54 -0.49 |
| F15 | 1 | -1.162 | -2.44 -0.60 -0.45 |
| F16 | 1 | -0.781 | -1.34 -0.51 -0.49 |
| F17 | 1 | -1.096 | -2.26 -0.54 -0.49 |
| F18 | 1 | -1.154 | -2.22 -0.65 -0.58 |
| F19 | 1 | -0.805 | -1.59 -0.43 -0.39 |
| F20 | 1 | -1.303 | -2.86 -0.57 -0.48 |
| F21 | 1 | -0.969 | -1.94 -0.51 -0.46 |
| F22 | 1 | -1.217 | -2.64 -0.54 -0.47 |
| F23 | 1 | -0.800 | -1.55 -0.44 -0.41 |
| F24 | 1 | -1.085 | -2.21 -0.56 -0.49 |
| F25 | 1 | -1.189 | -2.52 -0.57 -0.48 |
| F26 | 1 | -1.089 | -2.25 -0.52 -0.49 |
| Mn1 | 1 | 3.989 | 3.88 3.98 4.10 |
| Mn2 | 1 | 3.988 | 3.76 4.03 4.17 |
| Mn3 | 1 | 4.047 | 3.68 4.19 4.28 |
| Mn4 | 1 | 3.520 | 3.36 3.52 3.68 |
| Mn5 | 1 | 4.003 | 3.88 4.03 4.10 |
| Co1 | 1 | 2.558 | 2.41 2.55 2.71 |
| Co2 | 1 | 2.545 | 2.40 2.48 2.75 |
| Co3 | 1 | 3.546 | 3.33 3.57 3.73 |

The mean Born charges are -1.08 on F (nominally -1), +3.91 on Mn (nominally +4) and +2.88 on Co (nominally +2). A Born charge differs from the ion's own charge because electrons shift along the bonds as their lengths change. The nominal charges are only those assumed for the formula, and needn't be the ions' own.

### The lattice's part

In a slow field the ions move too, along the modes that were calculated for the vibrations at Γ. A mode with the mass-weighted eigenvector e has the dipole p(α) = Σ Z*(αβ) e(β)/√m, summed over the atoms, and adds 4π(e²/4πε₀) p(α) p(β)/(V ω²) to the permittivity, where e²/4πε₀ = 14.400 eV Å.

For the mode that adds most, at 202 cm⁻¹ (A), |p|² is 0.15358 e²/amu, ω² is 0.14996 eV/Å²/amu and V is 400.56 Å³. So it adds 4π × 14.400 × 0.15358/(400.56 × 0.14996) = 0.463 to the trace, or 0.154 to the mean. All the real modes that carry a dipole follow.

| cm⁻¹ | Symmetry | Dipole p (e/√amu) | Δε xx | yy | zz | yz | xz | xy | Mean |
| --- | --- | --- | --- | --- | --- | --- | --- | --- | --- |
| 36.6 | A | -0.0034 0.0152 0.0001 | 0.001 | 0.021 | 0.000 | 0.000 | 0.000 | -0.005 | 0.007 |
| 44.1 | A | 0.0151 -0.0077 -0.0076 | 0.014 | 0.004 | 0.004 | 0.004 | -0.007 | -0.007 | 0.007 |
| 50.4 | A | -0.0025 0.0279 0.0061 | 0.000 | 0.038 | 0.002 | 0.008 | -0.001 | -0.003 | 0.013 |
| 54.4 | A | -0.0110 -0.0035 0.0143 | 0.005 | 0.001 | 0.008 | -0.002 | -0.007 | 0.002 | 0.005 |
| 69.2 | A | 0.0115 -0.0194 -0.0059 | 0.003 | 0.010 | 0.001 | 0.003 | -0.002 | -0.006 | 0.005 |
| 79.6 | A | 0.0251 0.0128 -0.0041 | 0.012 | 0.003 | 0.000 | -0.001 | -0.002 | 0.006 | 0.005 |
| 85.1 | A | 0.0144 0.0178 -0.0101 | 0.004 | 0.005 | 0.002 | -0.003 | -0.002 | 0.004 | 0.004 |
| 102.0 | A | 0.0438 -0.0184 -0.0048 | 0.023 | 0.004 | 0.000 | 0.001 | -0.002 | -0.010 | 0.009 |
| 108.7 | A | 0.0140 -0.0027 0.0582 | 0.002 | 0.000 | 0.035 | -0.002 | 0.008 | 0.000 | 0.012 |
| 126.3 | A | 0.0347 0.0111 -0.0381 | 0.009 | 0.001 | 0.011 | -0.003 | -0.010 | 0.003 | 0.007 |
| 129.2 | A | -0.0373 0.0223 -0.0156 | 0.010 | 0.004 | 0.002 | -0.003 | 0.004 | -0.006 | 0.005 |
| 132.9 | A | 0.0218 -0.0330 0.0144 | 0.003 | 0.008 | 0.001 | -0.003 | 0.002 | -0.005 | 0.004 |
| 134.6 | A | 0.0077 0.0711 0.0365 | 0.000 | 0.034 | 0.009 | 0.018 | 0.002 | 0.004 | 0.015 |
| 138.5 | A | -0.0252 -0.0158 -0.0107 | 0.004 | 0.002 | 0.001 | 0.001 | 0.002 | 0.003 | 0.002 |
| 140.4 | A | -0.0377 -0.0851 -0.0045 | 0.009 | 0.045 | 0.000 | 0.002 | 0.001 | 0.020 | 0.018 |
| 144.3 | A | 0.0340 -0.0068 -0.0027 | 0.007 | 0.000 | 0.000 | 0.000 | -0.001 | -0.001 | 0.002 |
| 148.0 | A | 0.0533 0.1235 -0.0855 | 0.016 | 0.085 | 0.041 | -0.059 | -0.026 | 0.037 | 0.047 |
| 150.7 | A | 0.0030 -0.0482 0.0707 | 0.000 | 0.013 | 0.027 | -0.018 | 0.001 | -0.001 | 0.013 |
| 157.5 | A | 0.1287 -0.0454 0.0324 | 0.082 | 0.010 | 0.005 | -0.007 | 0.021 | -0.029 | 0.032 |
| 161.7 | A | 0.0062 -0.0340 -0.0162 | 0.000 | 0.005 | 0.001 | 0.003 | 0.000 | -0.001 | 0.002 |
| 167.2 | A | 0.0865 -0.0239 -0.0845 | 0.033 | 0.003 | 0.031 | 0.009 | -0.032 | -0.009 | 0.022 |
| 172.7 | A | -0.0416 0.0401 -0.0208 | 0.007 | 0.007 | 0.002 | -0.003 | 0.004 | -0.007 | 0.005 |
| 180.5 | A | 0.0277 -0.2209 -0.1155 | 0.003 | 0.184 | 0.050 | 0.096 | -0.012 | -0.023 | 0.079 |
| 183.0 | A | 0.0255 -0.1647 -0.0078 | 0.002 | 0.100 | 0.000 | 0.005 | -0.001 | -0.015 | 0.034 |
| 185.6 | A | 0.0368 -0.0224 0.0605 | 0.005 | 0.002 | 0.013 | -0.005 | 0.008 | -0.003 | 0.007 |
| 189.8 | A | -0.0193 -0.0499 0.2090 | 0.001 | 0.008 | 0.149 | -0.036 | -0.014 | 0.003 | 0.053 |
| 193.2 | A | -0.0496 -0.1920 0.1738 | 0.008 | 0.121 | 0.099 | -0.110 | -0.028 | 0.031 | 0.076 |
| 195.0 | A | -0.0977 -0.0019 0.0616 | 0.031 | 0.000 | 0.012 | 0.000 | -0.019 | 0.001 | 0.014 |
| 197.4 | A | 0.0424 0.1175 0.0539 | 0.006 | 0.044 | 0.009 | 0.020 | 0.007 | 0.016 | 0.019 |
| 201.2 | A | -0.2201 0.0846 0.0035 | 0.147 | 0.022 | 0.000 | 0.001 | -0.002 | -0.057 | 0.056 |
| 201.9 | A | 0.0268 0.3902 0.0238 | 0.002 | 0.459 | 0.002 | 0.028 | 0.002 | 0.032 | 0.154 |
| 206.1 | A | 0.1449 0.1854 -0.0002 | 0.061 | 0.099 | 0.000 | 0.000 | 0.000 | 0.078 | 0.053 |
| 210.9 | A | -0.0699 0.0697 0.1662 | 0.014 | 0.013 | 0.076 | 0.032 | -0.032 | -0.013 | 0.034 |
| 214.9 | A | 0.0878 -0.2442 -0.1205 | 0.021 | 0.159 | 0.039 | 0.078 | -0.028 | -0.057 | 0.073 |
| 219.9 | A | -0.3697 0.0843 -0.0177 | 0.347 | 0.018 | 0.001 | -0.004 | 0.017 | -0.079 | 0.122 |
| 224.3 | A | 0.0329 -0.1144 0.0013 | 0.003 | 0.032 | 0.000 | 0.000 | 0.000 | -0.009 | 0.012 |
| 229.5 | A | -0.1907 0.0940 0.1560 | 0.085 | 0.021 | 0.057 | 0.034 | -0.069 | -0.042 | 0.054 |
| 232.9 | A | -0.0751 0.2138 0.0099 | 0.013 | 0.104 | 0.000 | 0.005 | -0.002 | -0.036 | 0.039 |
| 235.8 | A | 0.0224 0.1234 0.0431 | 0.001 | 0.034 | 0.004 | 0.012 | 0.002 | 0.006 | 0.013 |
| 240.6 | A | 0.2178 0.0080 0.0955 | 0.101 | 0.000 | 0.019 | 0.002 | 0.044 | 0.004 | 0.040 |
| 245.4 | A | -0.2045 -0.0994 -0.0383 | 0.085 | 0.020 | 0.003 | 0.008 | 0.016 | 0.041 | 0.036 |
| 248.8 | A | -0.2601 -0.0089 0.0076 | 0.134 | 0.000 | 0.000 | 0.000 | -0.004 | 0.005 | 0.045 |
| 255.0 | A | -0.0232 0.0375 0.2761 | 0.001 | 0.003 | 0.144 | 0.020 | -0.012 | -0.002 | 0.049 |
| 256.6 | A | 0.0931 0.3627 -0.1841 | 0.016 | 0.245 | 0.063 | -0.125 | -0.032 | 0.063 | 0.108 |
| 265.7 | A | 0.3265 0.1574 0.1607 | 0.185 | 0.043 | 0.045 | 0.044 | 0.091 | 0.089 | 0.091 |
| 268.6 | A | -0.0415 -0.1913 -0.0768 | 0.003 | 0.062 | 0.010 | 0.025 | 0.005 | 0.014 | 0.025 |
| 280.1 | A | 0.1524 -0.0728 0.0717 | 0.036 | 0.008 | 0.008 | -0.008 | 0.017 | -0.017 | 0.018 |
| 286.6 | A | -0.0808 0.4000 0.0994 | 0.010 | 0.239 | 0.015 | 0.059 | -0.012 | -0.048 | 0.088 |
| 287.7 | A | 0.0488 0.0107 -0.0013 | 0.004 | 0.000 | 0.000 | 0.000 | 0.000 | 0.001 | 0.001 |
| 290.7 | A | 0.0171 0.0314 -0.1762 | 0.000 | 0.001 | 0.045 | -0.008 | -0.004 | 0.001 | 0.016 |
| 293.5 | A | -0.0865 0.0099 0.0106 | 0.011 | 0.000 | 0.000 | 0.000 | -0.001 | -0.001 | 0.004 |
| 294.5 | A | -0.0546 0.0403 0.0176 | 0.004 | 0.002 | 0.000 | 0.001 | -0.001 | -0.003 | 0.002 |
| 299.7 | A | 0.0630 -0.0488 -0.0412 | 0.005 | 0.003 | 0.002 | 0.003 | -0.004 | -0.004 | 0.004 |
| 304.8 | A | -0.1443 0.1011 -0.0319 | 0.028 | 0.014 | 0.001 | -0.004 | 0.006 | -0.019 | 0.014 |
| 315.1 | A | 0.0187 0.0207 -0.0567 | 0.000 | 0.001 | 0.004 | -0.001 | -0.001 | 0.000 | 0.002 |
| 316.3 | A | -0.0799 -0.0506 0.0225 | 0.008 | 0.003 | 0.001 | -0.001 | -0.002 | 0.005 | 0.004 |
| 318.4 | A | -0.0325 0.0025 -0.0184 | 0.001 | 0.000 | 0.000 | 0.000 | 0.001 | 0.000 | 0.001 |
| 322.1 | A | -0.0043 -0.0003 0.0372 | 0.000 | 0.000 | 0.002 | 0.000 | 0.000 | 0.000 | 0.001 |
| 326.1 | A | -0.0423 0.0200 0.0115 | 0.002 | 0.000 | 0.000 | 0.000 | -0.001 | -0.001 | 0.001 |
| 326.9 | A | -0.0259 0.0289 0.0394 | 0.001 | 0.001 | 0.002 | 0.001 | -0.001 | -0.001 | 0.001 |
| 328.7 | A | 0.0384 -0.0082 0.0174 | 0.002 | 0.000 | 0.000 | 0.000 | 0.001 | 0.000 | 0.001 |
| 340.3 | A | 0.0220 -0.0083 -0.0259 | 0.001 | 0.000 | 0.001 | 0.000 | -0.001 | 0.000 | 0.000 |
| 354.5 | A | 0.1186 -0.0490 0.0737 | 0.014 | 0.002 | 0.005 | -0.004 | 0.009 | -0.006 | 0.007 |
| 364.1 | A | -0.2239 -0.1896 -0.0144 | 0.046 | 0.033 | 0.000 | 0.003 | 0.003 | 0.039 | 0.027 |
| 366.9 | A | 0.0544 -0.1025 0.0050 | 0.003 | 0.010 | 0.000 | 0.000 | 0.000 | -0.005 | 0.004 |
| 372.6 | A | -0.2925 0.0649 -0.0838 | 0.076 | 0.004 | 0.006 | -0.005 | 0.022 | -0.017 | 0.029 |
| 379.0 | A | 0.0185 -0.2604 -0.0567 | 0.000 | 0.058 | 0.003 | 0.013 | -0.001 | -0.004 | 0.020 |
| 384.7 | A | 0.2972 0.0213 -0.2172 | 0.073 | 0.000 | 0.039 | -0.004 | -0.054 | 0.005 | 0.038 |
| 387.3 | A | -0.0118 0.1241 -0.2654 | 0.000 | 0.013 | 0.058 | -0.027 | 0.003 | -0.001 | 0.023 |
| 391.3 | A | -0.1135 0.1507 0.0204 | 0.010 | 0.018 | 0.000 | 0.002 | -0.002 | -0.014 | 0.010 |
| 397.2 | A | 0.2809 -0.0260 -0.1550 | 0.061 | 0.001 | 0.019 | 0.003 | -0.034 | -0.006 | 0.027 |
| 399.9 | A | 0.0410 -0.3334 0.0379 | 0.001 | 0.085 | 0.001 | -0.010 | 0.001 | -0.011 | 0.029 |
| 412.3 | A | 0.2566 0.0941 -0.1659 | 0.048 | 0.006 | 0.020 | -0.011 | -0.031 | 0.017 | 0.025 |
| 456.4 | A | -0.0070 -0.0222 -0.0004 | 0.000 | 0.000 | 0.000 | 0.000 | 0.000 | 0.000 | 0.000 |
| 492.5 | A | -0.0272 0.0317 0.0783 | 0.000 | 0.001 | 0.003 | 0.001 | -0.001 | 0.000 | 0.001 |
| 497.2 | A | 0.0626 0.1000 0.0346 | 0.002 | 0.005 | 0.001 | 0.002 | 0.001 | 0.003 | 0.003 |
| 501.5 | A | 0.0176 0.0119 0.2318 | 0.000 | 0.000 | 0.026 | 0.001 | 0.002 | 0.000 | 0.009 |
| 509.1 | A | 0.0154 0.0330 -0.0128 | 0.000 | 0.001 | 0.000 | 0.000 | 0.000 | 0.000 | 0.000 |
| 515.4 | A | -0.0049 0.0278 0.0021 | 0.000 | 0.000 | 0.000 | 0.000 | 0.000 | 0.000 | 0.000 |
| 543.4 | A | -0.1082 0.0594 0.9232 | 0.005 | 0.001 | 0.355 | 0.023 | -0.042 | -0.003 | 0.120 |
| 550.8 | A | -0.5017 0.0111 0.2836 | 0.102 | 0.000 | 0.033 | 0.001 | -0.058 | -0.002 | 0.045 |
| 555.9 | A | 0.0485 0.9852 -0.0348 | 0.001 | 0.386 | 0.000 | -0.014 | -0.001 | 0.019 | 0.129 |
| 561.4 | A | 0.8550 0.0123 0.5374 | 0.285 | 0.000 | 0.113 | 0.003 | 0.179 | 0.004 | 0.133 |
| 571.5 | A | 0.3961 0.2250 0.2771 | 0.059 | 0.019 | 0.029 | 0.023 | 0.041 | 0.034 | 0.036 |
| 574.8 | A | 0.1076 0.9359 -0.0390 | 0.004 | 0.326 | 0.001 | -0.014 | -0.002 | 0.037 | 0.110 |
| 578.7 | A | -0.2782 0.2540 -0.3158 | 0.028 | 0.024 | 0.037 | -0.029 | 0.032 | -0.026 | 0.030 |
| 581.7 | A | -0.5081 0.0943 -0.1612 | 0.094 | 0.003 | 0.009 | -0.006 | 0.030 | -0.017 | 0.035 |
| 588.2 | A | 0.4207 -0.1318 0.0602 | 0.063 | 0.006 | 0.001 | -0.003 | 0.009 | -0.020 | 0.023 |
| 598.2 | A | -0.6659 0.0911 0.3825 | 0.152 | 0.003 | 0.050 | 0.012 | -0.087 | -0.021 | 0.068 |
| 606.7 | A | 0.7336 0.1420 -0.5923 | 0.180 | 0.007 | 0.117 | -0.028 | -0.145 | 0.035 | 0.101 |
| 613.6 | A | -0.1041 0.9149 0.3185 | 0.004 | 0.273 | 0.033 | 0.095 | -0.011 | -0.031 | 0.103 |
| 616.6 | A | 0.0974 -0.5414 0.4284 | 0.003 | 0.095 | 0.059 | -0.075 | 0.013 | -0.017 | 0.052 |
| 621.7 | A | -0.6282 0.1507 -0.7439 | 0.125 | 0.007 | 0.176 | -0.036 | 0.149 | -0.030 | 0.103 |
| 624.3 | A | 0.2853 0.6009 0.3078 | 0.026 | 0.114 | 0.030 | 0.058 | 0.028 | 0.054 | 0.056 |
| 639.8 | A | 0.0900 0.1018 0.0394 | 0.002 | 0.003 | 0.000 | 0.001 | 0.001 | 0.003 | 0.002 |
| 702.1 | A | 0.2297 -0.0095 -0.0642 | 0.013 | 0.000 | 0.001 | 0.000 | -0.004 | -0.001 | 0.005 |
| 716.6 | A | 0.2859 -0.0462 -0.4380 | 0.020 | 0.001 | 0.046 | 0.005 | -0.030 | -0.003 | 0.022 |
| 733.2 | A | 0.0171 0.0480 0.6273 | 0.000 | 0.001 | 0.090 | 0.007 | 0.002 | 0.000 | 0.030 |
| 761.3 | A | 0.0094 0.0242 0.2107 | 0.000 | 0.000 | 0.009 | 0.001 | 0.000 | 0.000 | 0.003 |

With ε∞, the static permittivity is:

```
 6.071  -0.034  -0.047
-0.034   6.872   0.136
-0.047   0.136   5.363
```

Its principal values are 5.35, 6.07 and 6.89, with a mean of 6.10, of which the lattice gives 52%. It is the value at fixed cell shape, harmonic and at 0 K.

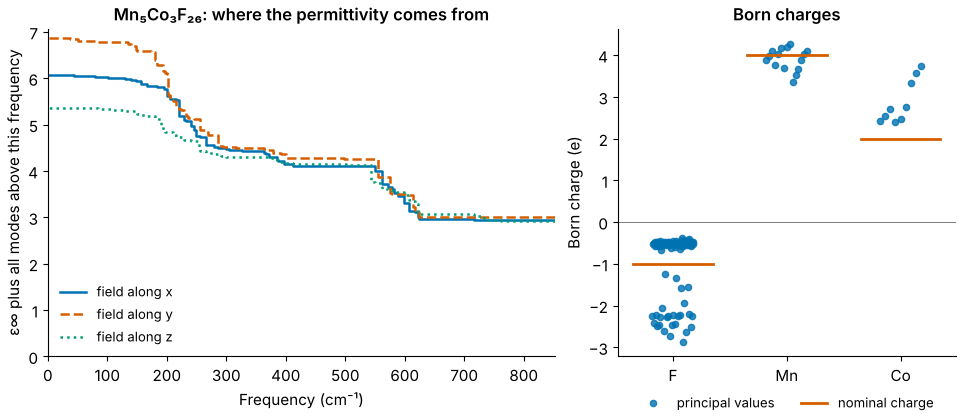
Left: the diagonal entries of the permittivity of polymorph F2 of Mn5Co3F26, as ε∞ plus what each real polar mode adds, summed from the highest mode down, so that they reach the static values at zero frequency. Right: the three principal values of the Born charge of each site, by element.

### Longitudinal modes

A long longitudinal wave of polarisation carries its own field, which stiffens it. For a wave along the unit vector q, the dynamical matrix gains 4π(e²/4πε₀) (q·p)(q·p)′/(V q·ε∞·q) between any two polar modes. The table has the polar modes' frequencies in cm⁻¹, in order, without that field and for waves along each axis. A row needn't be one mode throughout, since the field mixes them.

| No field | q along x | q along y | q along z |
| --- | --- | --- | --- |
| 36.6 | 36.6 | 36.6 | 36.6 |
| 44.1 | 44.1 | 44.1 | 44.1 |
| 50.4 | 50.4 | 50.6 | 50.4 |
| 54.4 | 54.5 | 54.4 | 54.5 |
| 69.2 | 69.2 | 69.2 | 69.2 |
| 79.6 | 79.7 | 79.6 | 79.6 |
| 85.1 | 85.1 | 85.1 | 85.1 |
| 102.0 | 102.2 | 102.0 | 102.0 |
| 108.7 | 108.7 | 108.7 | 109.0 |
| 126.3 | 126.4 | 126.3 | 126.4 |
| 129.2 | 129.3 | 129.2 | 129.2 |
| 132.9 | 132.9 | 132.9 | 132.9 |
| 134.6 | 134.6 | 134.9 | 134.7 |
| 138.5 | 138.5 | 138.5 | 138.5 |
| 140.4 | 140.5 | 140.8 | 140.4 |
| 144.3 | 144.4 | 144.3 | 144.3 |
| 148.0 | 148.2 | 148.7 | 148.5 |
| 150.7 | 150.7 | 150.9 | 151.1 |
| 157.5 | 158.3 | 157.6 | 157.5 |
| 161.7 | 161.7 | 161.8 | 161.7 |
| 167.2 | 167.6 | 167.2 | 167.6 |
| 172.7 | 172.8 | 172.7 | 172.7 |
| 180.5 | 180.5 | 181.4 | 181.0 |
| 183.0 | 183.0 | 184.2 | 183.0 |
| 185.6 | 185.7 | 185.6 | 185.7 |
| 189.8 | 189.8 | 189.9 | 191.2 |
| 193.2 | 193.2 | 194.0 | 194.6 |
| 195.0 | 195.2 | 195.0 | 196.1 |
| 197.4 | 197.4 | 197.6 | 197.9 |
| 201.2 | 201.9 | 201.2 | 201.2 |
| 201.9 | 202.6 | 205.0 | 202.0 |
| 206.1 | 206.9 | 209.3 | 206.1 |
| 210.9 | 211.0 | 211.3 | 212.2 |
| 214.9 | 215.1 | 218.5 | 216.1 |
| 219.9 | 224.0 | 220.9 | 220.0 |
| 224.3 | 224.7 | 225.2 | 224.3 |
| 229.5 | 231.3 | 229.8 | 230.8 |
| 232.9 | 233.3 | 234.6 | 232.9 |
| 235.8 | 235.8 | 237.7 | 235.9 |
| 240.6 | 242.0 | 240.6 | 241.0 |
| 245.4 | 246.5 | 245.9 | 245.5 |
| 248.8 | 253.2 | 248.8 | 248.8 |
| 255.0 | 255.0 | 255.0 | 256.0 |
| 256.6 | 257.3 | 261.5 | 260.5 |
| 265.7 | 268.6 | 266.7 | 267.5 |
| 268.6 | 273.0 | 271.8 | 269.7 |
| 280.1 | 282.2 | 280.3 | 280.4 |
| 286.6 | 287.1 | 287.7 | 287.0 |
| 287.7 | 288.1 | 290.7 | 287.7 |
| 290.7 | 290.7 | 293.5 | 292.8 |
| 293.5 | 293.9 | 294.3 | 293.5 |
| 294.5 | 294.8 | 297.6 | 294.5 |
| 299.7 | 299.9 | 300.3 | 299.8 |
| 304.8 | 306.1 | 306.2 | 304.8 |
| 315.1 | 315.1 | 315.1 | 315.2 |
| 316.3 | 316.6 | 316.5 | 316.3 |
| 318.4 | 318.5 | 318.4 | 318.4 |
| 322.1 | 322.1 | 322.1 | 322.2 |
| 326.1 | 326.2 | 326.1 | 326.1 |
| 326.9 | 326.9 | 326.9 | 326.9 |
| 328.7 | 328.8 | 328.7 | 328.7 |
| 340.3 | 340.3 | 340.3 | 340.3 |
| 354.5 | 354.9 | 354.6 | 354.7 |
| 364.1 | 365.2 | 365.0 | 364.1 |
| 366.9 | 367.0 | 367.4 | 366.9 |
| 372.6 | 375.2 | 372.8 | 372.8 |
| 379.0 | 379.0 | 381.2 | 379.1 |
| 384.7 | 387.3 | 384.8 | 385.4 |
| 387.3 | 387.6 | 387.8 | 390.2 |
| 391.3 | 391.8 | 392.0 | 391.3 |
| 397.2 | 399.7 | 397.2 | 398.2 |
| 399.9 | 401.0 | 404.7 | 400.0 |
| 412.3 | 415.7 | 412.8 | 413.3 |
| 456.4 | 456.4 | 456.4 | 456.4 |
| 492.5 | 492.5 | 492.5 | 492.6 |
| 497.2 | 497.3 | 497.4 | 497.2 |
| 501.5 | 501.5 | 501.5 | 502.4 |
| 509.1 | 509.1 | 509.1 | 509.1 |
| 515.4 | 515.4 | 515.4 | 515.4 |
| 543.4 | 543.5 | 543.4 | 549.5 |
| 550.8 | 552.4 | 550.8 | 554.4 |
| 555.9 | 555.9 | 561.4 | 555.9 |
| 561.4 | 567.6 | 563.2 | 567.6 |
| 571.5 | 573.8 | 571.7 | 573.8 |
| 574.8 | 575.2 | 578.4 | 574.9 |
| 578.7 | 579.3 | 581.6 | 580.7 |
| 581.7 | 584.8 | 587.7 | 583.6 |
| 588.2 | 591.1 | 592.6 | 588.3 |
| 598.2 | 602.2 | 598.4 | 599.8 |
| 606.7 | 613.4 | 606.8 | 610.1 |
| 613.6 | 616.1 | 615.8 | 614.4 |
| 616.6 | 617.3 | 621.4 | 618.2 |
| 621.7 | 623.9 | 622.4 | 624.0 |
| 624.3 | 639.7 | 639.7 | 639.8 |
| 639.8 | 688.4 | 702.1 | 671.4 |
| 702.1 | 707.7 | 714.7 | 702.3 |
| 716.6 | 732.4 | 720.1 | 721.3 |
| 733.2 | 733.9 | 733.8 | 755.9 |
| 761.3 | 761.3 | 761.3 | 773.6 |

The Lyddane–Sachs–Teller relation checks the bookkeeping: the product of the squared frequencies with the field, over that without it, has to equal ε(0)/ε∞ along q. Along x the product is 2.067, and 6.071/2.937 = 2.067. Along y the product is 2.291, and 6.872/2.999 = 2.291. Along z the product is 1.830, and 5.363/2.930 = 1.830.

Over all directions the highest polar vibration reaches 774 cm⁻¹, against 761 without the field.

### Error bars

The response was calculated again on the same structure on a mesh of 3×3×1, to see how much rests on the k-points. That run printed:

```
  ε∞ (high-frequency dielectric tensor):
        2.933273     0.004038     0.041444
        0.004038     2.996217     0.031085
        0.041447     0.031087     2.919347
  Born effective charges Z* (e; rows j = field, columns β = displacement):
    site 0:
        -1.54303   -0.79971   -0.21998
        -0.87414   -1.19174   -0.17910
        -0.17127   -0.10875   -0.53352
    site 1:
        -1.56394   -0.88955   -0.19239
        -0.94562   -1.39534   -0.14266
        -0.13959   -0.06010   -0.50008
    site 2:
        -1.07377    0.82678   -0.09557
         0.76110   -1.64992    0.18596
        -0.04048    0.12726   -0.52617
    site 3:
        -1.27183    0.93123   -0.05758
         0.90018   -1.76449    0.14471
        -0.08543    0.14336   -0.48989
    site 4:
        -1.51037   -0.95160   -0.15594
        -0.98638   -1.46425   -0.05478
        -0.14261   -0.06951   -0.50621
    site 5:
        -0.67798    0.07488    0.23112
         0.00077   -0.58982   -0.06602
         0.22276   -0.05680   -2.23867
    site 6:
        -0.55490    0.05722    0.18627
         0.00956   -0.48969   -0.08419
         0.26329   -0.07311   -2.02218
    site 7:
        -1.39165    1.03754   -0.05912
         1.00720   -1.73838    0.11200
        -0.10222    0.13282   -0.49823
    site 8:
        -0.63801   -0.06324   -0.20252
         0.00918   -0.54436   -0.05661
        -0.25143   -0.06680   -1.15428
    site 9:
        -1.10277   -0.86126   -0.13368
        -0.76670   -1.65850   -0.21631
        -0.05471   -0.12462   -0.52319
    site 10:
        -1.07407   -0.83915   -0.10611
        -0.76048   -1.66179   -0.19049
        -0.05872   -0.15398   -0.53540
    site 11:
        -0.61949   -0.00419    0.11529
         0.02879   -0.53148   -0.17672
         0.15031   -0.21297   -2.70644
    site 12:
        -1.27122    0.95869   -0.07879
         0.94995   -1.68409    0.16166
        -0.07342    0.13172   -0.49991
    site 13:
        -1.51452    0.78018   -0.17748
         0.87435   -1.19113    0.14320
        -0.18353    0.09361   -0.55040
    site 14:
        -1.26845    0.95248   -0.10169
         0.83956   -1.71493    0.22815
        -0.05704    0.16195   -0.50255
    site 15:
        -0.56431   -0.05246   -0.18621
         0.00806   -0.50006   -0.05547
        -0.22693   -0.09130   -1.27645
    site 16:
        -1.10285    0.84539   -0.14137
         0.76912   -1.65437    0.21847
        -0.08118    0.16016   -0.53051
    site 17:
        -0.69388    0.02170    0.24905
         0.02183   -0.59704   -0.13393
         0.24283   -0.14844   -2.16835
    site 18:
        -0.55745    0.06099    0.32416
         0.01577   -0.40237   -0.07304
         0.39037   -0.10210   -1.45371
    site 19:
        -0.56477   -0.05526    0.09577
         0.00700   -0.48615   -0.00487
         0.08362    0.00894   -2.85997
    site 20:
        -0.53349   -0.05170    0.17547
         0.00203   -0.47143    0.02831
         0.26904    0.05840   -1.91293
    site 21:
        -1.63500   -1.04902   -0.11416
        -1.06722   -1.49599   -0.07925
        -0.14604   -0.06883   -0.51844
    site 22:
        -0.56774    0.06259    0.34626
         0.01185   -0.42293   -0.06037
         0.37221   -0.09729   -1.40763
    site 23:
        -1.51362   -0.78264   -0.18195
        -0.85988   -1.20044   -0.11721
        -0.14774   -0.06463   -0.54062
    site 24:
        -1.63077   -0.91094   -0.12864
        -1.02749   -1.43122   -0.09754
        -0.13421   -0.06446   -0.50542
    site 25:
        -1.54589    0.79657   -0.20829
         0.88152   -1.19474    0.15947
        -0.14328    0.08417   -0.52714
    site 26:
         3.91521   -0.31788    0.52629
         0.36259    4.04114    0.04502
        -0.38932    0.06688    4.01567
    site 27:
         4.03946   -0.38801    0.43205
         0.47622    4.12390    0.05576
        -0.23331    0.06198    3.79802
    site 28:
         4.18683   -0.32602    0.36233
         0.35879    4.26859    0.01700
        -0.25313    0.06635    3.68343
    site 29:
         3.44884    0.27401   -0.24970
        -0.28815    3.58988    0.05633
         0.44128    0.14971    3.51963
    site 30:
         3.92722    0.34097    0.50520
        -0.44435    4.07747    0.03617
        -0.37519   -0.04342    4.01180
    site 31:
         2.44674   -0.20284   -0.21329
         0.25335    2.66630   -0.03665
         0.32446   -0.13439    2.56510
    site 32:
         2.45412    0.20393   -0.22935
        -0.22291    2.68683    0.11598
         0.30187    0.14635    2.49854
    site 33:
         3.56735    0.32031   -0.31544
        -0.30547    3.67253    0.11705
         0.42874    0.14783    3.39613
  Z* charge neutrality: 2.651e-4 e pre-enforcement
```

Its mean ε∞ is 2.9496, and its Born charges differ from the first run's by at most 0.010 e. Our DFT code warns that this run's mesh is coarse for a field.

The mean of ε∞ is 2.96 ± 0.01. Worked out again, it changes by 0.006 with the field's response from the other k-mesh.

The mean static permittivity is 6.10 ± 0.02. Worked out again, it changes by 0.010 with every frequency raised by 0.11%, as the tests moved the first frozen mode, with its noise added in quadrature; by 0.005 with the field's response from the other k-mesh. In quadrature those give 0.011.

The error bars are numerical, and rounded up. They leave out the functional's own error, which is usually the larger, and all effects of temperature.

```
Our DFT code, HSE06 with spin, ε∞ and the Born charges: 34 atoms (P1 at rest), 3×3×1 k-points, 500 eV, 142 s on one NVIDIA GB200 GPU
Our DFT code, HSE06 with spin, ε∞ and the Born charges on the finer mesh: 34 atoms (P1 at rest), 4×4×2 k-points, 500 eV, 4.9 min on one NVIDIA GB200 GPU
```

### Limits

The static value is harmonic, at 0 K and fixed cell shape, and leaves out any conduction by ions or electrons.

## Raman spectrum: polymorph F2 of Mn5Co3F26

The state of this polymorph that was run is F2-14.

### The Raman tensors

A vibration scatters light if it changes the polarisability. The modes are from r²SCAN+rVV10 with a Hubbard U of 5.87 eV on Co and 5.44 eV on Mn. Each allowed mode was frozen in, by 0.03 Å for the atom that moves most and in both senses, and ε∞ was calculated for both in HSE06, in our DFT code, on a mesh of 3×3×1 k-points. The slope of the polarisability is V/4π times that of ε∞, and was averaged over the symmetry. This took the place of third-order perturbation theory, which was used only without spin.

The log of the vibrations tells of the spins and the U.

Our DFT code returned these values of ε∞, as xx, yy, zz, yz, xz and xy, with the normal coordinate Q in Å √amu:

| cm⁻¹ | Symmetry | Q | At +Q | At −Q |
| --- | --- | --- | --- | --- |
| 36.6 | A | 0.7456 | 2.932938 2.996263 2.919698 0.028886 0.041154 0.004092 | 2.933576 2.996143 2.919035 0.033302 0.041711 0.003978 |
| 44.1 | A | 0.7137 | 2.933936 2.996538 2.921993 0.030831 0.040141 0.003977 | 2.932612 2.995830 2.916852 0.031341 0.042663 0.004096 |
| 50.4 | A | 0.6491 | 2.932857 2.996021 2.918155 0.030420 0.041144 0.003992 | 2.933694 2.996451 2.920554 0.031743 0.041711 0.004078 |
| 54.4 | A | 0.7014 | 2.933562 2.996397 2.919611 0.031087 0.041766 0.003692 | 2.933046 2.996014 2.919198 0.031091 0.041050 0.004388 |
| 69.2 | A | 0.6280 | 2.933578 2.996174 2.916636 0.032940 0.041548 0.004122 | 2.932851 2.996126 2.921703 0.029213 0.041270 0.003943 |
| 79.6 | A | 0.6554 | 2.932678 2.995048 2.912514 0.030826 0.040080 0.004075 | 2.933799 2.997200 2.926121 0.031345 0.042723 0.004000 |
| 85.1 | A | 0.5367 | 2.933443 2.998031 2.928722 0.031087 0.041151 0.004227 | 2.933253 2.994488 2.909980 0.031084 0.041735 0.003851 |
| 102.0 | A | 0.4182 | 2.936160 2.996878 2.918015 0.031009 0.042463 0.004400 | 2.930799 2.995827 2.921358 0.031252 0.040454 0.003667 |
| 108.7 | A | 0.3932 | 2.933632 2.997018 2.919455 0.031610 0.041401 0.004337 | 2.933410 2.995760 2.919947 0.030668 0.041500 0.003753 |
| 126.3 | A | 0.4534 | 2.934398 2.995769 2.918260 0.030307 0.042408 0.003240 | 2.931967 2.996464 2.920776 0.031886 0.040557 0.004866 |
| 129.2 | A | 0.3895 | 2.932924 2.995993 2.918838 0.030224 0.041485 0.004782 | 2.933838 2.996680 2.920328 0.031886 0.041479 0.003265 |
| 132.9 | A | 0.3982 | 2.933006 2.995113 2.919550 0.032197 0.041498 0.003357 | 2.934018 2.997874 2.919649 0.029932 0.041356 0.004711 |
| 134.6 | A | 0.3866 | 2.935472 2.998901 2.918536 0.031678 0.042029 0.004198 | 2.931533 2.994041 2.920623 0.030530 0.040881 0.003863 |
| 138.5 | A | 0.3175 | 2.931815 2.995371 2.920775 0.030344 0.040168 0.003898 | 2.934992 2.997356 2.918332 0.031810 0.042704 0.004161 |
| 140.4 | A | 0.2740 | 2.932282 2.995648 2.919747 0.029080 0.041338 0.003489 | 2.934410 2.997009 2.919133 0.033107 0.041560 0.004536 |
| 144.3 | A | 0.3459 | 2.934455 2.996863 2.918110 0.032228 0.042716 0.001243 | 2.932553 2.996145 2.921129 0.029949 0.040164 0.006807 |
| 148.0 | A | 0.2130 | 2.932952 2.995679 2.918833 0.033128 0.042092 0.005308 | 2.933735 2.996946 2.920050 0.029034 0.040807 0.002789 |
| 150.7 | A | 0.2783 | 2.931159 2.994119 2.921140 0.029970 0.040601 0.003102 | 2.935606 2.998611 2.917829 0.032214 0.042324 0.004995 |
| 157.5 | A | 0.2475 | 2.933984 2.996040 2.918375 0.030414 0.043193 0.005073 | 2.932786 2.996591 2.920691 0.031745 0.039655 0.002950 |
| 161.7 | A | 0.1956 | 2.933039 2.996473 2.920582 0.030308 0.040997 0.003749 | 2.933606 2.996098 2.918291 0.031853 0.041908 0.004367 |
| 167.2 | A | 0.4105 | 2.932491 2.994952 2.919750 0.030070 0.043283 0.003969 | 2.934620 2.997977 2.919802 0.032137 0.039687 0.004111 |
| 172.7 | A | 0.2583 | 2.932790 2.996874 2.920229 0.031743 0.039189 0.004184 | 2.933963 2.995738 2.918874 0.030449 0.043709 0.003843 |
| 180.5 | A | 0.3150 | 2.938359 2.999128 2.919080 0.027117 0.042115 0.003169 | 2.928620 2.993733 2.920128 0.035096 0.040815 0.004894 |
| 183.0 | A | 0.4275 | 2.935958 3.000099 2.923619 0.033320 0.040042 0.004366 | 2.930744 2.992387 2.915696 0.028879 0.042880 0.003562 |
| 185.6 | A | 0.3159 | 2.933469 2.995753 2.920607 0.029914 0.040535 0.004206 | 2.933798 2.997319 2.918519 0.032256 0.042390 0.003904 |
| 189.8 | A | 0.4182 | 2.937085 2.999267 2.920701 0.029095 0.042931 0.003908 | 2.929584 2.993218 2.918608 0.033135 0.039968 0.003802 |
| 193.2 | A | 0.4155 | 2.928278 2.991637 2.917303 0.030167 0.039431 0.003765 | 2.938748 3.001233 2.922002 0.032045 0.043499 0.004646 |
| 195.0 | A | 0.3951 | 2.929438 2.992786 2.919123 0.030885 0.040540 0.003689 | 2.937462 2.999997 2.920153 0.031234 0.042357 0.004612 |
| 197.4 | A | 0.3370 | 2.931906 2.994103 2.917278 0.030567 0.041811 0.004112 | 2.934999 2.998758 2.921673 0.031610 0.041020 0.003864 |
| 201.2 | A | 0.4274 | 2.932967 2.996895 2.918312 0.031764 0.040225 0.004379 | 2.933735 2.995539 2.921007 0.030407 0.042613 0.003646 |
| 201.9 | A | 0.3682 | 2.935898 2.998011 2.921197 0.031794 0.040683 0.003798 | 2.931041 2.994847 2.917503 0.030286 0.042118 0.004344 |
| 206.1 | A | 0.2997 | 2.934315 2.998009 2.919588 0.029956 0.041166 0.003850 | 2.932730 2.994982 2.919594 0.032208 0.041700 0.004248 |
| 210.9 | A | 0.4298 | 2.936275 3.000548 2.922214 0.034874 0.043330 0.003807 | 2.931325 2.992990 2.917632 0.027329 0.039532 0.004369 |
| 214.9 | A | 0.4162 | 2.934560 2.995882 2.918472 0.031148 0.044058 0.002348 | 2.932967 2.997397 2.921594 0.031018 0.038833 0.005733 |
| 219.9 | A | 0.3739 | 2.932643 2.996415 2.920593 0.031980 0.039439 0.004447 | 2.934340 2.996569 2.918733 0.030300 0.043438 0.003721 |
| 224.3 | A | 0.4064 | 2.926018 2.988813 2.913035 0.031141 0.041438 0.004255 | 2.941938 3.005127 2.927358 0.031003 0.041460 0.003812 |
| 229.5 | A | 0.3098 | 2.934696 2.993401 2.918450 0.028712 0.043662 0.002743 | 2.931948 2.999079 2.921267 0.033564 0.039220 0.005112 |
| 232.9 | A | 0.3546 | 2.928596 2.992482 2.921765 0.030677 0.043115 0.003899 | 2.938822 3.000901 2.917725 0.031501 0.039829 0.004190 |
| 235.8 | A | 0.3899 | 2.932324 2.994723 2.921806 0.029968 0.041361 0.004478 | 2.935490 2.999100 2.918019 0.032226 0.041589 0.003577 |
| 240.6 | A | 0.3543 | 2.932769 2.995145 2.919069 0.031727 0.038873 0.004246 | 2.934479 2.998196 2.920885 0.030468 0.044010 0.003836 |
| 245.4 | A | 0.2722 | 2.933816 2.997118 2.920225 0.032208 0.040791 0.003526 | 2.933213 2.995785 2.919034 0.029978 0.042056 0.004630 |
| 248.8 | A | 0.3255 | 2.932692 2.996034 2.920223 0.030164 0.039102 0.003650 | 2.934495 2.997213 2.919233 0.031988 0.043785 0.004395 |
| 255.0 | A | 0.3996 | 2.935771 2.997957 2.921429 0.032414 0.043538 0.004088 | 2.931872 2.995499 2.918118 0.029661 0.039439 0.003930 |
| 256.6 | A | 0.4301 | 2.931172 2.992738 2.918197 0.030994 0.041092 0.004423 | 2.936545 3.000710 2.921991 0.031184 0.041856 0.003513 |
| 265.7 | A | 0.4022 | 2.932525 2.996115 2.924652 0.030791 0.039959 0.003982 | 2.935287 2.997726 2.915640 0.031302 0.042728 0.004141 |
| 268.6 | A | 0.4666 | 2.932580 2.987911 2.920659 0.032139 0.040076 0.004473 | 2.935733 3.006502 2.920026 0.030118 0.042774 0.003668 |
| 280.1 | A | 0.4123 | 2.936968 2.995929 2.921228 0.032737 0.040746 0.004635 | 2.931053 2.998114 2.918813 0.029417 0.042131 0.003334 |
| 286.6 | A | 0.4307 | 2.936076 2.997761 2.914178 0.031208 0.040387 0.003268 | 2.932961 2.996680 2.926420 0.030894 0.042581 0.004862 |
| 287.7 | A | 0.4302 | 2.930003 2.998558 2.916933 0.029054 0.042446 0.007392 | 2.938739 2.995620 2.923715 0.033000 0.040397 0.000883 |
| 290.7 | A | 0.3658 | 2.936006 2.995058 2.916083 0.028908 0.040508 0.002944 | 2.932160 2.998848 2.924523 0.033360 0.042338 0.005023 |
| 293.5 | A | 0.3829 | 2.935212 2.995193 2.920569 0.026850 0.041350 0.006596 | 2.932635 2.998503 2.919215 0.035323 0.041599 0.001533 |
| 294.5 | A | 0.3591 | 2.931452 2.997544 2.923625 0.030581 0.042807 0.002868 | 2.936476 2.996234 2.916115 0.031569 0.040076 0.005425 |
| 299.7 | A | 0.3707 | 2.927373 3.000489 2.919976 0.038033 0.042604 0.005734 | 2.940633 2.993318 2.919823 0.024153 0.040345 0.002498 |
| 304.8 | A | 0.3990 | 2.937099 3.003994 2.917041 0.033665 0.039935 0.007829 | 2.931058 2.989979 2.923744 0.028563 0.042908 0.000473 |
| 315.1 | A | 0.2816 | 2.939580 2.989551 2.918406 0.034301 0.042911 0.001087 | 2.927698 3.003743 2.920630 0.027829 0.039999 0.006846 |
| 316.3 | A | 0.2822 | 2.935709 2.995867 2.917487 0.029440 0.042863 0.006911 | 2.931836 2.997525 2.921958 0.032780 0.040062 0.001358 |
| 318.4 | A | 0.2909 | 2.938306 3.001139 2.910284 0.030412 0.034771 0.004844 | 2.929092 2.992100 2.929444 0.031803 0.048146 0.003423 |
| 322.1 | A | 0.3469 | 2.941568 2.990423 2.919577 0.034089 0.042296 -0.002866 | 2.926827 3.004097 2.919942 0.028022 0.040650 0.010898 |
| 326.1 | A | 0.3625 | 2.924713 2.988526 2.926005 0.029991 0.046829 0.012262 | 2.943888 3.006197 2.913872 0.032091 0.036120 -0.004668 |
| 326.9 | A | 0.2806 | 2.939355 3.002375 2.912176 0.034848 0.038061 -0.000374 | 2.928291 2.991350 2.927135 0.027197 0.044853 0.008041 |
| 328.7 | A | 0.2994 | 2.939454 2.999830 2.915972 0.027167 0.038063 0.018914 | 2.928473 2.994174 2.923725 0.035036 0.044822 -0.010507 |
| 340.3 | A | 0.3701 | 2.936261 3.001200 2.925836 0.029278 0.041551 0.006735 | 2.932082 2.993245 2.915327 0.032984 0.041278 0.001396 |
| 354.5 | A | 0.4197 | 2.933226 2.996161 2.924185 0.030574 0.041302 0.004441 | 2.935514 2.998357 2.917555 0.031752 0.041489 0.003649 |
| 364.1 | A | 0.3494 | 2.935397 2.997772 2.924654 0.030447 0.041024 0.004103 | 2.932299 2.995678 2.916092 0.031796 0.041588 0.004075 |
| 366.9 | A | 0.4505 | 2.936022 2.998256 2.927232 0.032353 0.040386 0.003987 | 2.935041 2.998026 2.913941 0.029933 0.042599 0.003836 |
| 372.6 | A | 0.4085 | 2.936954 2.999885 2.923426 0.031441 0.040561 0.002987 | 2.933514 2.995917 2.917978 0.030653 0.042307 0.004546 |
| 379.0 | A | 0.4196 | 2.933076 2.995687 2.907067 0.028716 0.041858 0.003752 | 2.935246 2.998475 2.934035 0.033525 0.040950 0.004192 |
| 384.7 | A | 0.4081 | 2.936578 2.998734 2.930954 0.031060 0.040379 0.004730 | 2.933259 2.998286 2.910314 0.031232 0.042522 0.004093 |
| 387.3 | A | 0.3895 | 2.930709 2.994411 2.909798 0.031461 0.043181 0.004096 | 2.938133 3.000659 2.931832 0.030691 0.039831 0.003492 |
| 391.3 | A | 0.4202 | 2.933256 2.997464 2.916991 0.031549 0.043498 0.004665 | 2.936534 3.000080 2.922927 0.030751 0.039900 0.003772 |
| 397.2 | A | 0.3121 | 2.936052 2.996999 2.924019 0.031225 0.042774 0.004513 | 2.931293 2.996389 2.915014 0.030891 0.040186 0.003786 |
| 399.9 | A | 0.3639 | 2.934152 2.998444 2.914067 0.033424 0.041820 0.004752 | 2.935575 2.996995 2.925252 0.028683 0.041156 0.002999 |
| 412.3 | A | 0.3105 | 2.932502 2.997257 2.914874 0.030885 0.039807 0.004130 | 2.936318 2.998394 2.924234 0.031241 0.043333 0.004164 |
| 456.4 | A | 0.2481 | 2.932157 2.994630 2.918856 0.031853 0.041088 -0.006751 | 2.932935 2.995911 2.919488 0.030314 0.041399 0.014812 |
| 492.5 | A | 0.2608 | 2.919661 2.980416 2.956115 0.032805 0.039665 0.002900 | 2.947774 3.013073 2.885588 0.029469 0.043161 0.005219 |
| 497.2 | A | 0.2379 | 2.935141 2.998416 2.916467 0.031080 0.041472 -0.007211 | 2.931958 2.994564 2.922418 0.031126 0.041456 0.015332 |
| 501.5 | A | 0.2611 | 2.940304 3.004186 2.915196 0.031379 0.041553 0.003980 | 2.927617 2.989856 2.925614 0.030808 0.041310 0.004088 |
| 509.1 | A | 0.2491 | 2.930553 2.999089 2.917651 0.029356 0.041103 -0.015669 | 2.939399 2.997089 2.921952 0.032935 0.042133 0.024333 |
| 515.4 | A | 0.2452 | 2.931189 2.999123 2.917480 0.033102 0.041070 0.027496 | 2.939055 2.997336 2.922054 0.028956 0.042186 -0.020236 |
| 543.4 | A | 0.2310 | 2.932180 2.994301 2.920134 0.031588 0.041592 0.004579 | 2.936144 3.000143 2.925238 0.030667 0.041019 0.003564 |
| 550.8 | A | 0.2969 | 2.931943 2.996150 2.923123 0.031203 0.039992 0.003392 | 2.935821 2.997940 2.920899 0.031250 0.042682 0.004544 |
| 555.9 | A | 0.2710 | 2.934940 2.999196 2.920132 0.033043 0.041130 0.006970 | 2.929801 2.990672 2.917995 0.029210 0.041108 0.001204 |
| 561.4 | A | 0.3727 | 2.928633 2.989778 2.907114 0.030332 0.041460 0.004706 | 2.943404 3.009481 2.933024 0.031892 0.040962 0.003531 |
| 571.5 | A | 0.2566 | 2.980571 3.050326 2.943513 0.031310 0.042829 0.003001 | 2.894495 2.952468 2.896172 0.030693 0.040507 0.004255 |
| 574.8 | A | 0.2853 | 2.911038 2.970238 2.907687 0.029973 0.040372 0.002450 | 2.957146 3.023793 2.931005 0.032140 0.042200 0.005603 |
| 578.7 | A | 0.3471 | 2.956502 3.022537 2.938545 0.031605 0.043123 0.002907 | 2.929367 2.991190 2.909050 0.031070 0.039994 0.006070 |
| 581.7 | A | 0.3126 | 2.927521 2.990092 2.898838 0.030840 0.040124 0.003530 | 2.965108 3.032679 2.945223 0.031492 0.044055 0.005634 |
| 588.2 | A | 0.2450 | 2.881348 2.937610 2.893746 0.031076 0.039202 0.003286 | 3.002197 3.074720 2.947539 0.031096 0.044260 0.005163 |
| 598.2 | A | 0.3022 | 2.910048 2.971333 2.901819 0.029624 0.040812 0.003481 | 2.963146 3.028522 2.943810 0.032832 0.042038 0.004727 |
| 606.7 | A | 0.3538 | 2.931391 2.994945 2.913537 0.030844 0.039842 0.004208 | 2.936514 2.999385 2.932693 0.031326 0.042447 0.002890 |
| 613.6 | A | 0.3087 | 2.944021 3.007989 2.936930 0.030729 0.040205 0.004137 | 2.920392 2.982757 2.903775 0.031445 0.042105 0.003964 |
| 616.6 | A | 0.2735 | 2.946588 3.011156 2.941260 0.031641 0.038733 0.004191 | 2.919956 2.980654 2.900661 0.030883 0.043626 0.005017 |
| 621.7 | A | 0.2800 | 2.938841 3.002421 2.924343 0.032353 0.040363 0.003919 | 2.926044 2.988848 2.917767 0.030023 0.042135 0.005141 |
| 624.3 | A | 0.2460 | 2.926590 2.988282 2.912504 0.031490 0.042251 0.002484 | 2.938800 3.002278 2.926385 0.030482 0.040317 0.004483 |
| 639.8 | A | 0.4680 | 2.954102 3.018122 2.969702 0.032597 0.036080 0.003445 | 2.912967 2.974126 2.884575 0.030344 0.045234 0.004342 |
| 702.1 | A | 0.2024 | 2.932987 2.995783 2.912026 0.030676 0.036424 0.004004 | 2.934437 2.997507 2.929036 0.031581 0.046827 0.004114 |
| 716.6 | A | 0.2077 | 2.935074 2.998127 2.927775 0.031305 0.045679 0.004143 | 2.931914 2.994693 2.913278 0.030909 0.037067 0.003946 |
| 733.2 | A | 0.2782 | 2.933725 2.997331 2.907755 0.030684 0.043971 0.004167 | 2.933398 2.995282 2.940955 0.031742 0.039348 0.003932 |
| 761.3 | A | 0.2208 | 2.937793 2.998173 2.945447 0.032593 0.042777 0.004000 | 2.929294 2.994546 2.896181 0.029692 0.040207 0.004098 |

So the Raman tensors, in Å²/√amu, are as follows, with one for each partner of a degenerate mode.

| cm⁻¹ | Symmetry | xx | yy | zz | yz | xz | xy |
| --- | --- | --- | --- | --- | --- | --- | --- |
| 36.6 | A | -0.014 | 0.003 | 0.014 | -0.094 | -0.012 | 0.002 |
| 44.1 | A | 0.030 | 0.016 | 0.115 | -0.011 | -0.056 | -0.003 |
| 50.4 | A | -0.021 | -0.011 | -0.059 | -0.033 | -0.014 | -0.002 |
| 54.4 | A | 0.012 | 0.009 | 0.009 | 0.000 | 0.016 | -0.016 |
| 69.2 | A | 0.018 | 0.001 | -0.129 | 0.095 | 0.007 | 0.005 |
| 79.6 | A | -0.027 | -0.052 | -0.331 | -0.013 | -0.064 | 0.002 |
| 85.1 | A | 0.006 | 0.105 | 0.557 | 0.000 | -0.017 | 0.011 |
| 102.0 | A | 0.204 | 0.040 | -0.127 | -0.009 | 0.077 | 0.028 |
| 108.7 | A | 0.009 | 0.051 | -0.020 | 0.038 | -0.004 | 0.024 |
| 126.3 | A | 0.085 | -0.024 | -0.088 | -0.056 | 0.065 | -0.057 |
| 129.2 | A | -0.037 | -0.028 | -0.061 | -0.068 | 0.000 | 0.062 |
| 132.9 | A | -0.041 | -0.111 | -0.004 | 0.091 | 0.006 | -0.054 |
| 134.6 | A | 0.162 | 0.200 | -0.086 | 0.047 | 0.047 | 0.014 |
| 138.5 | A | -0.159 | -0.100 | 0.123 | -0.074 | -0.127 | -0.013 |
| 140.4 | A | -0.124 | -0.079 | 0.036 | -0.234 | -0.013 | -0.061 |
| 144.3 | A | 0.088 | 0.033 | -0.139 | 0.105 | 0.118 | -0.256 |
| 148.0 | A | -0.059 | -0.095 | -0.091 | 0.306 | 0.096 | 0.189 |
| 150.7 | A | -0.255 | -0.257 | 0.190 | -0.129 | -0.099 | -0.108 |
| 157.5 | A | 0.077 | -0.035 | -0.149 | -0.086 | 0.228 | 0.137 |
| 161.7 | A | -0.046 | 0.031 | 0.187 | -0.126 | -0.074 | -0.050 |
| 167.2 | A | -0.083 | -0.117 | -0.002 | -0.080 | 0.140 | -0.006 |
| 172.7 | A | -0.072 | 0.070 | 0.084 | 0.080 | -0.279 | 0.021 |
| 180.5 | A | 0.493 | 0.273 | -0.053 | -0.404 | 0.066 | -0.087 |
| 183.0 | A | 0.194 | 0.287 | 0.295 | 0.166 | -0.106 | 0.030 |
| 185.6 | A | -0.017 | -0.079 | 0.105 | -0.118 | -0.094 | 0.015 |
| 189.8 | A | 0.286 | 0.231 | 0.080 | -0.154 | 0.113 | 0.004 |
| 193.2 | A | -0.402 | -0.368 | -0.180 | -0.072 | -0.156 | -0.034 |
| 195.0 | A | -0.324 | -0.291 | -0.042 | -0.014 | -0.073 | -0.037 |
| 197.4 | A | -0.146 | -0.220 | -0.208 | -0.049 | 0.037 | 0.012 |
| 201.2 | A | -0.029 | 0.051 | -0.100 | 0.051 | -0.089 | 0.027 |
| 201.9 | A | 0.210 | 0.137 | 0.160 | 0.065 | -0.062 | -0.024 |
| 206.1 | A | 0.084 | 0.161 | 0.000 | -0.120 | -0.028 | -0.021 |
| 210.9 | A | 0.184 | 0.280 | 0.170 | 0.280 | 0.141 | -0.021 |
| 214.9 | A | 0.061 | -0.058 | -0.120 | 0.005 | 0.200 | -0.130 |
| 219.9 | A | -0.072 | -0.007 | 0.079 | 0.072 | -0.170 | 0.031 |
| 224.3 | A | -0.624 | -0.640 | -0.562 | 0.005 | -0.001 | 0.017 |
| 229.5 | A | 0.141 | -0.292 | -0.145 | -0.250 | 0.229 | -0.122 |
| 232.9 | A | -0.460 | -0.378 | 0.182 | -0.037 | 0.148 | -0.013 |
| 235.8 | A | -0.129 | -0.179 | 0.155 | -0.092 | -0.009 | 0.037 |
| 240.6 | A | -0.077 | -0.137 | -0.082 | 0.057 | -0.231 | 0.018 |
| 245.4 | A | 0.035 | 0.078 | 0.070 | 0.131 | -0.074 | -0.065 |
| 248.8 | A | -0.088 | -0.058 | 0.048 | -0.089 | -0.229 | -0.037 |
| 255.0 | A | 0.156 | 0.098 | 0.132 | 0.110 | 0.163 | 0.006 |
| 256.6 | A | -0.199 | -0.295 | -0.141 | -0.007 | -0.028 | 0.034 |
| 265.7 | A | -0.109 | -0.064 | 0.357 | -0.020 | -0.110 | -0.006 |
| 268.6 | A | -0.108 | -0.635 | 0.022 | 0.069 | -0.092 | 0.027 |
| 280.1 | A | 0.229 | -0.084 | 0.093 | 0.128 | -0.054 | 0.050 |
| 286.6 | A | 0.115 | 0.040 | -0.453 | 0.012 | -0.081 | -0.059 |
| 287.7 | A | -0.324 | 0.109 | -0.251 | -0.146 | 0.076 | 0.241 |
| 290.7 | A | 0.168 | -0.165 | -0.368 | -0.194 | -0.080 | -0.091 |
| 293.5 | A | 0.107 | -0.138 | 0.056 | -0.353 | -0.010 | 0.211 |
| 294.5 | A | -0.223 | 0.058 | 0.333 | -0.044 | 0.121 | -0.113 |
| 299.7 | A | -0.570 | 0.308 | 0.007 | 0.597 | 0.097 | 0.139 |
| 304.8 | A | 0.241 | 0.560 | -0.268 | 0.204 | -0.119 | 0.294 |
| 315.1 | A | 0.672 | -0.803 | -0.126 | 0.366 | 0.165 | -0.326 |
| 316.3 | A | 0.219 | -0.094 | -0.253 | -0.189 | 0.158 | 0.314 |
| 318.4 | A | 0.505 | 0.495 | -1.050 | -0.076 | -0.733 | 0.078 |
| 322.1 | A | 0.677 | -0.628 | -0.017 | 0.279 | 0.076 | -0.632 |
| 326.1 | A | -0.843 | -0.777 | 0.533 | -0.092 | 0.471 | 0.744 |
| 326.9 | A | 0.628 | 0.626 | -0.850 | 0.435 | -0.386 | -0.478 |
| 328.7 | A | 0.585 | 0.301 | -0.413 | -0.419 | -0.360 | 1.566 |
| 340.3 | A | 0.180 | 0.343 | 0.452 | -0.160 | 0.012 | 0.230 |
| 354.5 | A | -0.087 | -0.083 | 0.252 | -0.045 | -0.007 | 0.030 |
| 364.1 | A | 0.141 | 0.096 | 0.391 | -0.062 | -0.026 | 0.001 |
| 366.9 | A | 0.035 | 0.008 | 0.470 | 0.086 | -0.078 | 0.005 |
| 372.6 | A | 0.134 | 0.155 | 0.213 | 0.031 | -0.068 | -0.061 |
| 379.0 | A | -0.082 | -0.106 | -1.024 | -0.183 | 0.034 | -0.017 |
| 384.7 | A | 0.130 | 0.017 | 0.806 | -0.007 | -0.084 | 0.025 |
| 387.3 | A | -0.304 | -0.256 | -0.902 | 0.031 | 0.137 | 0.025 |
| 391.3 | A | -0.124 | -0.099 | -0.225 | 0.030 | 0.137 | 0.034 |
| 397.2 | A | 0.243 | 0.031 | 0.460 | 0.017 | 0.132 | 0.037 |
| 399.9 | A | -0.062 | 0.063 | -0.490 | 0.208 | 0.029 | 0.077 |
| 412.3 | A | -0.196 | -0.058 | -0.480 | -0.018 | -0.181 | -0.002 |
| 456.4 | A | -0.050 | -0.082 | -0.041 | 0.099 | -0.020 | -1.385 |
| 492.5 | A | -1.718 | -1.996 | 4.310 | 0.204 | -0.214 | -0.142 |
| 497.2 | A | 0.213 | 0.258 | -0.399 | -0.003 | 0.001 | -1.510 |
| 501.5 | A | 0.775 | 0.875 | -0.636 | 0.035 | 0.015 | -0.007 |
| 509.1 | A | -0.566 | 0.128 | -0.275 | -0.229 | -0.066 | -2.560 |
| 515.4 | A | -0.511 | 0.116 | -0.297 | 0.270 | -0.073 | 3.103 |
| 543.4 | A | -0.274 | -0.403 | -0.352 | 0.064 | 0.040 | 0.070 |
| 550.8 | A | -0.208 | -0.096 | 0.119 | -0.002 | -0.144 | -0.062 |
| 555.9 | A | 0.302 | 0.501 | 0.126 | 0.225 | 0.001 | 0.339 |
| 561.4 | A | -0.632 | -0.843 | -1.108 | -0.067 | 0.021 | 0.050 |
| 571.5 | A | 5.345 | 6.077 | 2.940 | 0.038 | 0.144 | -0.078 |
| 574.8 | A | -2.576 | -2.992 | -1.303 | -0.121 | -0.102 | -0.176 |
| 578.7 | A | 1.246 | 1.439 | 1.354 | 0.025 | 0.144 | -0.145 |
| 581.7 | A | -1.916 | -2.171 | -2.365 | -0.033 | -0.200 | -0.107 |
| 588.2 | A | -7.861 | -8.918 | -3.499 | -0.001 | -0.329 | -0.122 |
| 598.2 | A | -2.800 | -3.016 | -2.215 | -0.169 | -0.065 | -0.066 |
| 606.7 | A | -0.231 | -0.200 | -0.863 | -0.022 | -0.117 | 0.059 |
| 613.6 | A | 1.220 | 1.303 | 1.712 | -0.037 | -0.098 | 0.009 |
| 616.6 | A | 1.552 | 1.778 | 2.366 | 0.044 | -0.285 | -0.048 |
| 621.7 | A | 0.728 | 0.773 | 0.374 | 0.133 | -0.101 | -0.070 |
| 624.3 | A | -0.791 | -0.907 | -0.899 | 0.065 | 0.125 | -0.130 |
| 639.8 | A | 1.401 | 1.498 | 2.899 | 0.077 | -0.312 | -0.031 |
| 702.1 | A | -0.114 | -0.136 | -1.340 | -0.071 | -0.819 | -0.009 |
| 716.6 | A | 0.242 | 0.264 | 1.112 | 0.030 | 0.661 | 0.015 |
| 733.2 | A | 0.019 | 0.117 | -1.902 | -0.061 | 0.265 | 0.013 |
| 761.3 | A | 0.613 | 0.262 | 3.555 | 0.209 | 0.186 | -0.007 |

### The lines of a powder

A powder sees only a tensor's mean a and its anisotropy γ, summed in squares over any partners. The activity, here for each primitive cell, is 45a² + 7γ², and the depolarisation ratio is 3γ²/(45a² + 4γ²), which is 0.75 unless the mode keeps the whole symmetry. For the strongest line, at 588 cm⁻¹ (A), a² = 45.6893 and γ² = 25.1262 Å⁴/amu, so 45a² + 7γ² = 2231.90. A line's area is the activity times (ν₀ − ν)⁴ (n + 1)/ν, where ν₀ is the laser's 18,797 cm⁻¹ and n is the mode's occupation, here 0.063 at 300 K. These modes include polar ones. Light that is sent straight back makes a wave along its own path, whose field mixes those modes and moves some of their scattering to other frequencies. So the waves were found for 300 directions, and each one's scattering was shared among the modes that it is made of, with a weight of 1/(1 + (Δ/15 cm⁻¹)⁴) for its distance Δ from each. That usually lowers a polar line's activity, and mixing can raise it. The depolarisation ratios are those of the plain tensors. For this line the activity that is seen becomes 1671.93. As the share of the light that is sent straight back, this line's is 484 × 10⁻⁹ per cm and steradian.

| cm⁻¹ | Symmetry | a² | γ² | Activity (Å⁴/amu) | Activity seen | Depolarisation | Area (strongest = 100) | Kinetic energy and motion |
| --- | --- | --- | --- | --- | --- | --- | --- | --- |
| 36.6 | A | 0 | 0.0278 | 0.194 | 0.196 | 0.75 | 1.2 | F 52%, Mn 32%, Co 17% |
| 44.1 | A | 0.0029 | 0.0186 | 0.258 | 0.258 | 0.27 | 1.1 | F 51%, Mn 31%, Co 18% |
| 50.4 | A | 0.0009 | 0.0057 | 0.0805 | 0.0820 | 0.27 | 0.3 | F 52%, Mn 28%, Co 20% |
| 54.4 | A | 0.0001 | 0.0016 | 0.0153 | 0.0154 | 0.44 | 0.0 | F 53%, Mn 28%, Co 19% |
| 69.2 | A | 0.0013 | 0.0464 | 0.384 | 0.385 | 0.57 | 0.7 | F 47%, Co 27%, Mn 26% |
| 79.6 | A | 0.0187 | 0.0981 | 1.53 | 1.56 | 0.24 | 2.3 | F 51%, Mn 28%, Co 21% |
| 85.1 | A | 0.0495 | 0.260 | 4.05 | 4.02 | 0.24 | 5.2 | F 59%, Mn 26% |
| 102.0 | A | 0.0015 | 0.103 | 0.787 | 0.786 | 0.64 | 0.7 | F 82% |
| 108.7 | A | 0.0002 | 0.0099 | 0.0774 | 0.0808 | 0.62 | 0.1 | F 91% |
| 126.3 | A | 0.0001 | 0.0550 | 0.388 | 0.400 | 0.74 | 0.3 | F 60%, Mn 22%, Co 18% |
| 129.2 | A | 0.0018 | 0.0263 | 0.264 | 0.261 | 0.43 | 0.2 | F 76%, Co 18% |
| 132.9 | A | 0.0027 | 0.0424 | 0.417 | 0.417 | 0.44 | 0.2 | F 95% |
| 134.6 | A | 0.0085 | 0.0866 | 0.989 | 0.980 | 0.36 | 0.6 | F 87% |
| 138.5 | A | 0.0021 | 0.132 | 1.01 | 1.01 | 0.64 | 0.5 | F 94% |
| 140.4 | A | 0.0031 | 0.197 | 1.52 | 1.47 | 0.64 | 0.8 | F 85% |
| 144.3 | A | 0 | 0.314 | 2.20 | 2.25 | 0.75 | 1.1 | F 96% |
| 148.0 | A | 0.0066 | 0.417 | 3.22 | 3.07 | 0.64 | 1.5 | F 89% |
| 150.7 | A | 0.0115 | 0.313 | 2.71 | 2.95 | 0.53 | 1.4 | F 93% |
| 157.5 | A | 0.0013 | 0.272 | 1.96 | 1.82 | 0.71 | 0.8 | F 94% |
| 161.7 | A | 0.0033 | 0.114 | 0.944 | 0.931 | 0.57 | 0.4 | F 87% |
| 167.2 | A | 0.0045 | 0.0884 | 0.823 | 0.844 | 0.48 | 0.3 | F 71%, Mn 17% |
| 172.7 | A | 0.0007 | 0.276 | 1.97 | 1.98 | 0.73 | 0.7 | F 80% |
| 180.5 | A | 0.0564 | 0.751 | 7.80 | 6.95 | 0.41 | 2.4 | F 89% |
| 183.0 | A | 0.0671 | 0.128 | 3.92 | 5.18 | 0.11 | 1.7 | F 68%, Mn 16%, Co 16% |
| 185.6 | A | 0 | 0.0952 | 0.667 | 0.725 | 0.75 | 0.2 | F 84% |
| 189.8 | A | 0.0395 | 0.144 | 2.78 | 3.71 | 0.18 | 1.2 | F 69%, Co 24% |
| 193.2 | A | 0.100 | 0.135 | 5.45 | 3.71 | 0.08 | 1.1 | F 73%, Co 22% |
| 195.0 | A | 0.0478 | 0.0923 | 2.80 | 2.73 | 0.11 | 0.8 | F 73%, Co 21% |
| 197.4 | A | 0.0366 | 0.0166 | 1.77 | 2.19 | 0.03 | 0.7 | F 74%, Co 23% |
| 201.2 | A | 0.0007 | 0.0509 | 0.387 | 0.720 | 0.65 | 0.2 | F 69%, Co 28% |
| 201.9 | A | 0.0286 | 0.0303 | 1.50 | 1.14 | 0.06 | 0.3 | F 68%, Co 26% |
| 206.1 | A | 0.0067 | 0.0663 | 0.764 | 1.16 | 0.35 | 0.3 | F 86% |
| 210.9 | A | 0.0446 | 0.307 | 4.15 | 3.64 | 0.28 | 1.0 | F 80% |
| 214.9 | A | 0.0015 | 0.196 | 1.44 | 1.39 | 0.69 | 0.4 | F 77%, Co 17% |
| 219.9 | A | 0 | 0.123 | 0.859 | 3.06 | 0.75 | 0.8 | F 69%, Co 27% |
| 224.3 | A | 0.370 | 0.0061 | 16.7 | 15.1 | 0.00 | 3.7 | F 90% |
| 229.5 | A | 0.0097 | 0.534 | 4.18 | 4.07 | 0.62 | 1.0 | F 70%, Mn 21% |
| 232.9 | A | 0.0479 | 0.436 | 5.21 | 3.66 | 0.34 | 0.8 | F 68%, Mn 20% |
| 235.8 | A | 0.0026 | 0.127 | 1.01 | 1.51 | 0.61 | 0.3 | F 87% |
| 240.6 | A | 0.0097 | 0.174 | 1.66 | 1.85 | 0.46 | 0.4 | F 69%, Mn 17% |
| 245.4 | A | 0.0037 | 0.0817 | 0.739 | 0.789 | 0.50 | 0.2 | F 72%, Co 19% |
| 248.8 | A | 0.0011 | 0.201 | 1.46 | 1.76 | 0.71 | 0.4 | F 64%, Co 22% |
| 255.0 | A | 0.0165 | 0.119 | 1.58 | 1.44 | 0.29 | 0.3 | F 71%, Co 18% |
| 256.6 | A | 0.0448 | 0.0243 | 2.19 | 1.81 | 0.03 | 0.4 | F 64%, Co 24% |
| 265.7 | A | 0.0038 | 0.236 | 1.82 | 2.13 | 0.64 | 0.4 | F 67%, Mn 21% |
| 268.6 | A | 0.0578 | 0.405 | 5.43 | 4.75 | 0.29 | 0.9 | F 92% |
| 280.1 | A | 0.0063 | 0.140 | 1.26 | 1.33 | 0.50 | 0.2 | F 90% |
| 286.6 | A | 0.0099 | 0.317 | 2.66 | 2.21 | 0.56 | 0.4 | F 88% |
| 287.7 | A | 0.0241 | 0.417 | 4.00 | 3.93 | 0.45 | 0.6 | F 92% |
| 290.7 | A | 0.0148 | 0.376 | 3.30 | 3.14 | 0.52 | 0.5 | F 92% |
| 293.5 | A | 0.0001 | 0.557 | 3.90 | 3.63 | 0.75 | 0.6 | F 95% |
| 294.5 | A | 0.0032 | 0.321 | 2.39 | 2.69 | 0.68 | 0.4 | F 90% |
| 299.7 | A | 0.0072 | 1.75 | 12.6 | 12.7 | 0.72 | 2.0 | F 96% |
| 304.8 | A | 0.0316 | 0.949 | 8.06 | 7.19 | 0.55 | 1.1 | F 94% |
| 315.1 | A | 0.0073 | 2.44 | 17.4 | 17.7 | 0.73 | 2.5 | F 98% |
| 316.3 | A | 0.0018 | 0.650 | 4.63 | 4.57 | 0.73 | 0.6 | F 89% |
| 318.4 | A | 0.0003 | 4.05 | 28.4 | 28.7 | 0.75 | 4.0 | F 94% |
| 322.1 | A | 0.0001 | 2.73 | 19.1 | 18.8 | 0.75 | 2.6 | F 97% |
| 326.1 | A | 0.131 | 4.16 | 35.0 | 36.1 | 0.55 | 4.9 | F 95% |
| 326.9 | A | 0.0182 | 3.88 | 28.0 | 27.2 | 0.71 | 3.7 | F 96% |
| 328.7 | A | 0.0249 | 9.07 | 64.6 | 63.6 | 0.73 | 8.5 | F 97% |
| 340.3 | A | 0.106 | 0.292 | 6.79 | 6.80 | 0.15 | 0.9 | F 73%, Mn 24% |
| 354.5 | A | 0.0007 | 0.122 | 0.890 | 0.934 | 0.70 | 0.1 | F 64%, Mn 24% |
| 364.1 | A | 0.0437 | 0.0890 | 2.59 | 2.61 | 0.11 | 0.3 | F 60%, Co 21%, Mn 19% |
| 366.9 | A | 0.0292 | 0.242 | 3.01 | 3.76 | 0.32 | 0.4 | F 56%, Mn 23%, Co 22%; stretches Co–F |
| 372.6 | A | 0.0280 | 0.0328 | 1.49 | 2.62 | 0.07 | 0.3 | F 63%, Mn 21%, Co 16%; stretches Co–F |
| 379.0 | A | 0.163 | 0.970 | 14.1 | 13.4 | 0.26 | 1.5 | F 61%, Mn 23%, Co 16%; stretches Co–F |
| 384.7 | A | 0.101 | 0.569 | 8.53 | 8.17 | 0.25 | 0.9 | F 62%, Mn 22%, Co 16%; stretches Co–F |
| 387.3 | A | 0.237 | 0.450 | 13.8 | 10.9 | 0.11 | 1.1 | F 62%, Mn 21%, Co 17%; stretches Co–F |
| 391.3 | A | 0.0224 | 0.0754 | 1.53 | 2.69 | 0.17 | 0.3 | F 65%, Co 18%, Mn 17%; stretches Co–F |
| 397.2 | A | 0.0598 | 0.195 | 4.06 | 4.84 | 0.17 | 0.5 | F 65%, Co 18%, Mn 16%; stretches Co–F |
| 399.9 | A | 0.0265 | 0.402 | 4.01 | 4.70 | 0.43 | 0.5 | F 51%, Mn 48%; stretches Mn–F |
| 412.3 | A | 0.0600 | 0.238 | 4.37 | 3.03 | 0.20 | 0.3 | F 58%, Mn 41%; stretches Mn–F |
| 456.4 | A | 0.0033 | 5.79 | 40.7 | 40.7 | 0.75 | 3.4 | F 100%; stretches Mn–F |
| 492.5 | A | 0.0395 | 38.4 | 271 | 271 | 0.74 | 20.6 | F 97%; stretches Mn–F |
| 497.2 | A | 0.0006 | 7.25 | 50.8 | 50.2 | 0.75 | 3.8 | F 98%; stretches Mn–F and Co–F |
| 501.5 | A | 0.114 | 2.15 | 20.2 | 19.7 | 0.47 | 1.5 | F 92%; stretches Mn–F |
| 509.1 | A | 0.0565 | 20.2 | 144 | 144 | 0.73 | 10.4 | F 100%; stretches Mn–F and Co–F |
| 515.4 | A | 0.0533 | 29.4 | 208 | 208 | 0.74 | 14.8 | F 100%; stretches Mn–F and Co–F |
| 543.4 | A | 0.118 | 0.0443 | 5.60 | 5.49 | 0.02 | 0.4 | F 93%; stretches Mn–F |
| 550.8 | A | 0.0038 | 0.157 | 1.27 | 4.56 | 0.59 | 0.3 | F 84%; stretches Mn–F |
| 555.9 | A | 0.0959 | 0.603 | 8.54 | 18.8 | 0.27 | 1.2 | F 61%, Mn 38%; stretches Mn–F |
| 561.4 | A | 0.741 | 0.193 | 34.7 | 123 | 0.02 | 7.8 | F 74%, Mn 26%; stretches Mn–F |
| 571.5 | A | 22.9 | 8.17 | 1089 | 834 | 0.02 | 51.8 | F 80%, Mn 20%; stretches Mn–F |
| 574.8 | A | 5.24 | 2.49 | 253 | 373 | 0.03 | 23.0 | F 67%, Mn 33%; stretches Mn–F |
| 578.7 | A | 1.81 | 0.155 | 82.7 | 191 | 0.01 | 11.7 | F 87%; stretches Mn–F |
| 581.7 | A | 4.63 | 0.310 | 210 | 363 | 0.00 | 22.0 | F 94%; stretches Mn–F |
| 588.2 | A | 45.7 | 25.1 | 2232 | 1672 | 0.03 | 100.0 | F 89%; stretches Mn–F |
| 598.2 | A | 7.17 | 0.627 | 327 | 309 | 0.01 | 18.1 | F 91%; stretches Mn–F and Co–F |
| 606.7 | A | 0.186 | 0.473 | 11.7 | 57.1 | 0.14 | 3.3 | F 72%, Mn 28%; stretches Mn–F |
| 613.6 | A | 1.99 | 0.241 | 91.3 | 84.6 | 0.01 | 4.8 | F 62%, Mn 38%; stretches Mn–F |
| 616.6 | A | 3.61 | 0.786 | 168 | 157 | 0.01 | 8.8 | F 63%, Mn 37%; stretches Mn–F |
| 621.7 | A | 0.391 | 0.241 | 19.3 | 35.4 | 0.04 | 2.0 | F 62%, Mn 38%; stretches Mn–F |
| 624.3 | A | 0.750 | 0.123 | 34.6 | 26.0 | 0.01 | 1.4 | F 60%, Mn 40%; stretches Mn–F |
| 639.8 | A | 3.74 | 2.42 | 185 | 188 | 0.04 | 10.1 | F 62%, Mn 37%; stretches Mn–F |
| 702.1 | A | 0.281 | 3.50 | 37.2 | 38.5 | 0.39 | 1.8 | F 70%, Mn 30%; stretches Mn–F |
| 716.6 | A | 0.291 | 2.05 | 27.5 | 15.4 | 0.29 | 0.7 | F 68%, Mn 27%; stretches Mn–F |
| 733.2 | A | 0.347 | 4.11 | 44.4 | 33.1 | 0.38 | 1.5 | F 68%, Mn 26%; stretches Mn–F |
| 761.3 | A | 2.18 | 10.0 | 168 | 141 | 0.22 | 6.1 | F 67%, Mn 20%; stretches Mn–F and Co–F |

The Raman tensors are static ones, which hold for a laser well below the crystal's electronic transitions. On its k-mesh, r²SCAN+rVV10+U gives 1.80 eV for both the gap and the smallest direct gap. The HSE06 run for the field gives a gap of 2.16 eV on its own mesh. The laser's 2.33 eV is above every gap calculated here, so the crystal is likely to absorb the light and scatter it resonantly.

These gaps are only a guide to where absorption starts, since semilocal functionals tend to make gaps too small, a k-mesh can miss the band edges, and excitons are left out. The modes' frequencies and symmetries don't depend on the laser, but the strengths are those of scattering far from resonance, and a spectrum measured with this laser may have different ones.

A band gap doesn't give the energies of any transitions within the d shell of Co and the d shell of Mn, which can lie below it. One near the laser's energy could change the lines' strengths.

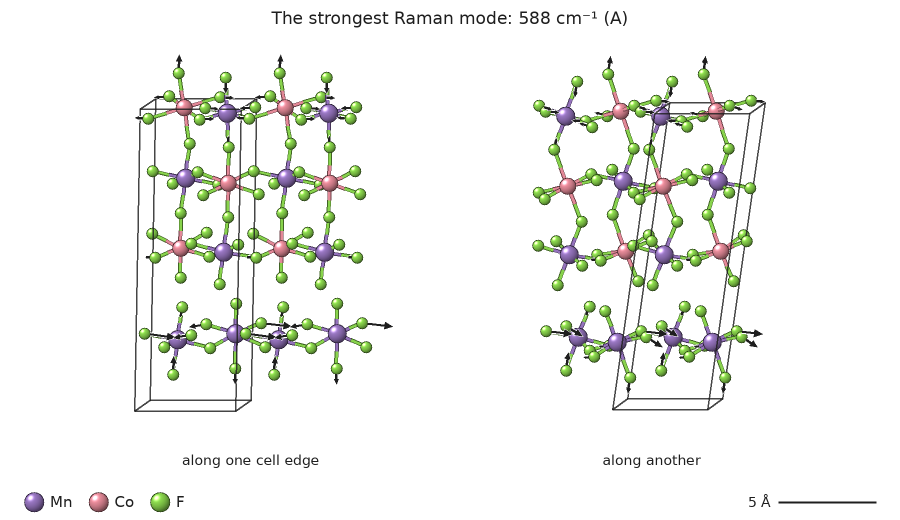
The strongest Raman mode of polymorph F2 of Mn5Co3F26, at 588 cm⁻¹ (A). Its kinetic energy and motion: F 89%; stretches Mn–F. The arrows give the atoms' displacements, much enlarged and seen along two edges of the cell. Those under 15% of the largest are left out.

With each line a Lorentzian of 6 cm⁻¹, an assumed width, the spectrum's peaks are as follows, in % of the tallest.

| cm⁻¹ | Height |
| --- | --- |
| 37 | 1.4 |
| 44 | 1.3 |
| 70 | 1.1 |
| 85 | 5.3 |
| 102 | 0.9 |
| 148 | 2.9 |
| 157 | 1.5 |
| 173 | 1.5 |
| 182 | 3.8 |
| 194 | 2.8 |
| 211 | 1.6 |
| 224 | 4.1 |
| 248 | 0.8 |
| 256 | 0.9 |
| 268 | 1.3 |
| 294 | 2.1 |
| 300 | 2.9 |
| 304 | 2.4 |
| 319 | 7.9 |
| 328 | 14.9 |
| 354 | 0.6 |
| 366 | 1.0 |
| 379 | 1.9 |
| 386 | 2.1 |
| 398 | 1.1 |
| 412 | 0.5 |
| 456 | 3.5 |
| 492 | 20.7 |
| 509 | 13.5 |
| 515 | 16.3 |
| 562 | 14.8 |
| 572 | 64.6 |
| 582 | 49.6 |
| 588 | 100.0 |
| 598 | 27.1 |
| 616 | 13.5 |
| 640 | 10.2 |
| 702 | 1.9 |
| 716 | 0.9 |
| 733 | 1.6 |
| 761 | 5.6 |

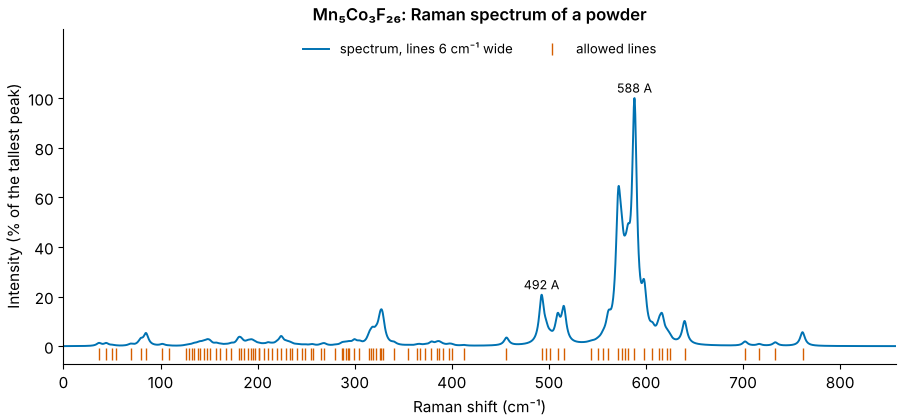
The Stokes Raman spectrum of a powder of polymorph F2 of Mn5Co3F26, for a laser at 532 nm and 300 K, with resonance left out, with an assumed width of 6 cm⁻¹. The ticks mark every real line that symmetry allows.

### Error bars

Strong modes were repeated from a mesh of 5×4×2, which returned:

| cm⁻¹ | Symmetry | Q | At +Q | At −Q |
| --- | --- | --- | --- | --- |
| 588.2 | A | 0.2450 | 2.885101 2.940318 2.903784 0.031431 0.040504 0.003406 | 3.006658 3.077675 2.959423 0.031486 0.045677 0.005313 |
| 492.5 | A | 0.2608 | 2.923760 2.983329 2.968016 0.033203 0.041074 0.003024 | 2.951875 3.015971 2.895561 0.029816 0.044477 0.005357 |

For the mode at 588 cm⁻¹ (A), the tensor above, which is averaged over the symmetry, has a summed square of 153.8 Å⁴/amu. Times (8πQ/V)², with V = 400.56 Å³, that is 0.03636 for the change in ε∞. The repeat gives 0.0368, which differs by 2%, rounded up. For the mode at 492 cm⁻¹ (A), the tensor above, which is averaged over the symmetry, has a summed square of 25.73 Å⁴/amu. Times (8πQ/V)², with V = 400.56 Å³, that is 0.006888 for the change in ε∞. The repeat gives 0.007163, which differs by 4%, rounded up. The areas are uncertain by about as much.

The error bars are numerical, and rounded up. They leave out the functional's own error, which is usually the larger, and all effects of temperature.

```
Our DFT code, HSE06 with spin, ε∞ of a frozen mode: 34 atoms (P1 at rest), 3×3×1 k-points, 500 eV, 144 s (median of 198 runs) on one NVIDIA GB200 GPU
Our DFT code, HSE06 with spin, ε∞ of a frozen mode, from a finer mesh: 34 atoms (P1 at rest), 5×4×2 k-points, 500 eV, 7.9 min (median of 4 runs) on one NVIDIA GB200 GPU
```

### Limits

The polarisability is the static one. Widths are assumed, and overtones and longitudinal lines are left out.

## The vibrations under pressure: polymorph F2 of Mn5Co3F26

The state of this polymorph that was run is F2-14.

The modes are from r²SCAN+rVV10 with a Hubbard U of 5.87 eV on Co and 5.44 eV on Mn, in our DFT code. The log of the vibrations tells of the spins and the U.

Pressure shortens bonds and usually raises their frequencies, and a mode that falls instead may point to a coming distortion. The elastic constants and the atoms' shifts under strain, from strained cells, gave the cell and the atoms for a small pressure of each sign. Each of those cells then had its force constants calculated as the relaxed one had, by displacements of 0.015 Å in r²SCAN+rVV10 with a Hubbard U of 5.87 eV on Co and 5.44 eV on Mn, in our DFT code.

### The squeezed cell

Its vectors, as rows in Å, are:

```
 4.9275   0.0003   0.0037
 0.0016   5.2620  -0.0015
 2.4742   0.1694  15.2658
```

It returned this stress in GPa, positive in tension:

```
-0.4241  -0.0008   0.0002
-0.0008  -0.4249  -0.0015
 0.0002  -0.0015  -0.4238
```

So its pressure is +0.4229 GPa from the relaxed cell's 0.0014, at a volume -1.20% from it. The largest force left on an atom is 5.3 meV/Å. Its displaced cells returned these forces in eV/Å, with the shifts in Å:

```
at rest
F1 -0.00106 0.00015 -0.00073
F2 0.00069 -0.00026 0.00086
F3 -0.00002 -0.00147 0.00111
F4 -0.00050 0.00117 -0.00173
F5 -0.00081 0.00055 -0.00083
F6 -0.00118 0.00014 0.00047
F7 0.00128 -0.00007 -0.00179
F8 0.00058 -0.00159 0.00172
F9 0.00158 0.00058 0.00504
F10 0.00009 0.00121 0.00086
F11 -0.00008 -0.00117 -0.00124
F12 -0.00115 -0.00004 0.00000
F13 -0.00019 0.00119 -0.00104
F14 -0.00088 -0.00031 -0.00076
F15 0.00011 -0.00103 0.00106
F16 -0.00083 -0.00011 -0.00394
F17 -0.00028 0.00143 -0.00128
F18 0.00176 0.00008 -0.00051
F19 0.00087 -0.00028 -0.00328
F20 0.00092 0.00004 -0.00031
F21 -0.00113 -0.00012 0.00117
F22 0.00079 0.00019 0.00163
F23 -0.00112 0.00012 0.00354
F24 0.00089 -0.00057 0.00053
F25 -0.00070 0.00029 -0.00128
F26 0.00098 0.00028 0.00062
Mn1 -0.00029 0.00017 0.00109
Mn2 0.00050 -0.00031 0.00102
Mn3 -0.00055 0.00029 -0.00105
Mn4 0.00030 -0.00016 0.00178
Mn5 0.00032 0.00014 -0.00053
Co1 -0.00001 -0.00002 0.00058
Co2 0.00009 -0.00003 -0.00088
Co3 -0.00099 -0.00048 -0.00171

F1 moved by 0.01500 0.00000 0.00001
F1 -0.19898 -0.09493 -0.03702
F2 0.00076 -0.00021 0.00104
F3 0.02729 -0.00480 0.00470
F4 -0.00048 0.00117 -0.00154
F5 -0.00034 0.00120 -0.00019
F6 -0.00132 0.00014 0.00103
F7 0.01665 0.00572 -0.00862
F8 0.00032 -0.00109 0.00181
F9 0.00174 0.00061 0.00582
F10 -0.00094 0.00139 0.00331
F11 0.00068 -0.00018 -0.00103
F12 -0.00181 0.00035 0.00277
F13 0.00033 0.00054 -0.00074
F14 -0.00024 -0.00094 -0.00067
F15 0.00014 -0.00111 0.00124
F16 -0.00076 -0.00006 -0.00352
F17 -0.00433 0.00640 -0.00155
F18 0.00130 0.00282 -0.00633
F19 0.00076 -0.00026 -0.00280
F20 0.00079 0.00006 0.00145
F21 0.00195 0.00393 0.00659
F22 0.00052 -0.00022 0.00189
F23 -0.00087 0.00007 0.00332
F24 0.01560 0.00571 0.00086
F25 -0.00067 0.00027 -0.00108
F26 0.00023 0.00091 0.00058
Mn1 0.13398 0.06592 0.03570
Mn2 0.00053 -0.00031 -0.00024
Mn3 -0.00220 0.00030 0.00037
Mn4 0.00005 -0.00026 0.00038
Mn5 0.00050 -0.00112 -0.00535
Co1 0.00094 0.00009 0.00251
Co2 0.00912 0.00831 0.00037
Co3 -0.00129 -0.00040 -0.00485

F1 moved by -0.01500 0.00000 -0.00001
F1 0.20825 0.10205 0.03990
F2 0.00063 -0.00030 0.00069
F3 -0.02779 0.00223 -0.00284
F4 -0.00052 0.00118 -0.00193
F5 -0.00129 -0.00010 -0.00148
F6 -0.00102 0.00015 -0.00012
F7 -0.01452 -0.00611 0.00560
F8 0.00083 -0.00212 0.00163
F9 0.00143 0.00056 0.00426
F10 0.00110 0.00097 -0.00174
F11 -0.00088 -0.00216 -0.00139
F12 -0.00029 -0.00034 -0.00282
F13 -0.00071 0.00185 -0.00135
F14 -0.00156 0.00032 -0.00087
F15 0.00008 -0.00096 0.00088
F16 -0.00089 -0.00015 -0.00438
F17 0.00422 -0.00373 -0.00094
F18 0.00214 -0.00273 0.00543
F19 0.00099 -0.00031 -0.00378
F20 0.00104 0.00000 -0.00207
F21 -0.00421 -0.00410 -0.00417
F22 0.00107 0.00061 0.00137
F23 -0.00138 0.00018 0.00376
F24 -0.01474 -0.00775 -0.00014
F25 -0.00074 0.00031 -0.00149
F26 0.00176 -0.00035 0.00068
Mn1 -0.14552 -0.07290 -0.03751
Mn2 0.00046 -0.00030 0.00234
Mn3 0.00113 0.00027 -0.00247
Mn4 0.00055 -0.00006 0.00320
Mn5 0.00024 0.00149 0.00429
Co1 -0.00104 -0.00016 -0.00136
Co2 -0.00813 -0.00697 -0.00245
Co3 -0.00069 -0.00057 0.00148

F1 moved by 0.00000 0.01500 0.00000
F1 -0.09879 -0.14386 -0.00529
F2 0.00074 -0.00021 0.00097
F3 -0.00501 -0.00587 -0.00372
F4 -0.00050 0.00120 -0.00161
F5 -0.00016 0.00147 -0.00027
F6 -0.00128 0.00014 0.00070
F7 0.00611 -0.00110 -0.00497
F8 0.00022 -0.00093 0.00178
F9 0.00177 0.00061 0.00579
F10 -0.00021 -0.00017 0.00249
F11 0.00046 -0.00035 -0.00113
F12 0.00191 0.00062 0.00615
F13 0.00044 0.00020 -0.00075
F14 -0.00039 -0.00089 -0.00070
F15 0.00014 -0.00110 0.00118
F16 -0.00076 -0.00006 -0.00367
F17 0.00448 0.03112 -0.00037
F18 0.00292 0.00359 -0.01126
F19 0.00081 -0.00028 -0.00298
F20 0.00072 0.00002 0.00125
F21 0.00193 0.00335 0.00762
F22 0.00042 -0.00038 0.00183
F23 -0.00066 0.00000 0.00284
F24 0.00741 0.00485 0.00513
F25 -0.00069 0.00024 -0.00115
F26 0.00032 0.00124 0.00049
Mn1 0.05628 0.06943 0.01854
Mn2 0.00050 -0.00029 0.00028
Mn3 -0.00277 0.00081 0.00159
Mn4 0.00008 -0.00025 0.00084
Mn5 0.00096 -0.00071 -0.00483
Co1 0.00035 0.00038 0.00265
Co2 0.02369 0.03767 -0.01364
Co3 -0.00146 -0.00046 -0.00557

F1 moved by 0.00000 -0.01500 0.00000
F1 0.09817 0.14237 0.00643
F2 0.00064 -0.00030 0.00076
F3 0.00488 0.00308 0.00595
F4 -0.00051 0.00114 -0.00185
F5 -0.00146 -0.00038 -0.00139
F6 -0.00107 0.00014 0.00025
F7 -0.00352 0.00110 0.00154
F8 0.00093 -0.00224 0.00166
F9 0.00137 0.00056 0.00430
F10 0.00037 0.00253 -0.00083
F11 -0.00062 -0.00198 -0.00135
F12 -0.00415 -0.00065 -0.00631
F13 -0.00082 0.00218 -0.00132
F14 -0.00136 0.00026 -0.00081
F15 0.00008 -0.00096 0.00094
F16 -0.00089 -0.00015 -0.00421
F17 -0.00551 -0.02912 -0.00227
F18 0.00057 -0.00343 0.01018
F19 0.00093 -0.00029 -0.00358
F20 0.00111 0.00004 -0.00186
F21 -0.00411 -0.00353 -0.00521
F22 0.00117 0.00076 0.00143
F23 -0.00158 0.00025 0.00423
F24 -0.00609 -0.00637 -0.00421
F25 -0.00071 0.00034 -0.00141
F26 0.00163 -0.00068 0.00075
Mn1 -0.06021 -0.07068 -0.01740
Mn2 0.00050 -0.00033 0.00177
Mn3 0.00168 -0.00022 -0.00371
Mn4 0.00052 -0.00007 0.00272
Mn5 -0.00030 0.00106 0.00375
Co1 -0.00040 -0.00045 -0.00148
Co2 -0.02079 -0.03348 0.01056
Co3 -0.00049 -0.00050 0.00217

F1 moved by 0.00240 0.00016 0.01481
F1 -0.07137 -0.02221 -0.08068
F2 0.00085 -0.00020 0.00145
F3 0.00939 -0.00192 0.00008
F4 -0.00038 0.00101 -0.00115
F5 -0.00056 0.00082 -0.00033
F6 -0.00155 0.00016 0.00304
F7 -0.00863 -0.00593 -0.00496
F8 0.00069 -0.00180 0.00235
F9 0.00188 0.00068 0.00653
F10 0.00166 0.00398 0.01162
F11 0.00076 -0.00010 -0.00065
F12 0.00776 0.00657 0.00829
F13 -0.00013 0.00098 -0.00065
F14 -0.00047 -0.00057 -0.00031
F15 0.00017 -0.00121 0.00165
F16 -0.00070 -0.00002 -0.00271
F17 -0.00220 0.00189 -0.00588
F18 -0.00007 -0.00381 0.00613
F19 0.00050 -0.00017 -0.00172
F20 0.00105 0.00026 0.00262
F21 0.00128 0.00276 0.00237
F22 0.00096 0.00027 0.00218
F23 -0.00149 0.00028 0.00507
F24 0.00361 0.00506 -0.00556
F25 -0.00055 0.00037 -0.00068
F26 0.00085 0.00047 0.00103
Mn1 0.06534 0.03531 0.06160
Mn2 0.00068 -0.00038 -0.00328
Mn3 0.00012 -0.00013 -0.00552
Mn4 -0.00007 -0.00032 -0.00215
Mn5 -0.00188 -0.00362 -0.00556
Co1 0.00150 0.00107 -0.00239
Co2 -0.00757 -0.01902 0.01453
Co3 -0.00141 -0.00053 -0.00611

F1 moved by -0.00240 -0.00016 -0.01481
F1 0.07159 0.02400 0.07847
F2 0.00054 -0.00031 0.00028
F3 -0.00971 -0.00088 0.00220
F4 -0.00062 0.00134 -0.00231
F5 -0.00107 0.00028 -0.00133
F6 -0.00081 0.00013 -0.00211
F7 0.01115 0.00580 0.00145
F8 0.00046 -0.00140 0.00110
F9 0.00127 0.00050 0.00357
F10 -0.00140 -0.00151 -0.00947
F11 -0.00092 -0.00219 -0.00180
F12 -0.01036 -0.00700 -0.00887
F13 -0.00025 0.00142 -0.00142
F14 -0.00131 -0.00006 -0.00123
F15 0.00006 -0.00086 0.00048
F16 -0.00095 -0.00019 -0.00517
F17 0.00180 0.00094 0.00333
F18 0.00366 0.00412 -0.00727
F19 0.00125 -0.00039 -0.00484
F20 0.00079 -0.00019 -0.00324
F21 -0.00352 -0.00292 -0.00003
F22 0.00064 0.00010 0.00108
F23 -0.00076 -0.00003 0.00202
F24 -0.00211 -0.00630 0.00663
F25 -0.00085 0.00021 -0.00188
F26 0.00113 0.00009 0.00023
Mn1 -0.06763 -0.03613 -0.05907
Mn2 0.00031 -0.00023 0.00533
Mn3 -0.00121 0.00073 0.00340
Mn4 0.00067 0.00000 0.00570
Mn5 0.00249 0.00384 0.00450
Co1 -0.00150 -0.00111 0.00357
Co2 0.00769 0.01867 -0.01585
Co3 -0.00054 -0.00045 0.00272

F2 moved by 0.01500 0.00000 0.00001
F1 -0.00099 0.00021 -0.00058
F2 -0.17457 -0.09255 -0.04115
F3 -0.00004 -0.00148 0.00127
F4 0.03475 -0.00853 0.00156
F5 -0.00078 0.00052 -0.00069
F6 0.01524 0.00652 -0.00749
F7 0.00117 -0.00006 -0.00131
F8 0.00058 -0.00185 0.00176
F9 0.00162 0.00032 0.00573
F10 0.00060 0.00186 0.00098
F11 -0.00152 -0.00106 0.00125
F12 -0.00117 0.00002 0.00076
F13 -0.00020 0.00120 -0.00089
F14 -0.00134 0.00007 -0.00076
F15 -0.00934 0.00932 0.00197
F16 -0.00218 0.00181 -0.00639
F17 -0.00025 0.00136 -0.00113
F18 0.00170 0.00012 0.00009
F19 0.00015 0.00031 -0.00174
F20 0.00507 0.00643 0.00443
F21 -0.00120 -0.00007 0.00198
F22 0.00084 0.00046 0.00176
F23 -0.00134 0.00029 0.00383
F24 0.00090 -0.00058 0.00069
F25 0.01270 0.00701 -0.00003
F26 0.00134 -0.00012 0.00064
Mn1 -0.00017 0.00016 0.00004
Mn2 0.11075 0.05985 0.03893
Mn3 -0.00032 0.00014 -0.00171
Mn4 0.00796 0.00991 0.00321
Mn5 0.00036 -0.00109 -0.00508
Co1 0.00088 -0.00007 0.00291
Co2 -0.00003 -0.00009 -0.00167
Co3 -0.00116 -0.00034 -0.00299

F2 moved by -0.01500 0.00000 -0.00001
F1 -0.00113 0.00010 -0.00088
F2 0.16702 0.08641 0.03892
F3 -0.00001 -0.00147 0.00096
F4 -0.03528 0.01047 -0.00463
F5 -0.00082 0.00058 -0.00097
F6 -0.01719 -0.00597 0.00795
F7 0.00137 -0.00008 -0.00224
F8 0.00058 -0.00133 0.00169
F9 0.00153 0.00084 0.00437
F10 -0.00039 0.00058 0.00074
F11 0.00142 -0.00123 -0.00356
F12 -0.00112 -0.00010 -0.00072
F13 -0.00019 0.00118 -0.00118
F14 -0.00042 -0.00068 -0.00075
F15 0.00908 -0.01111 0.00005
F16 0.00073 -0.00181 -0.00143
F17 -0.00032 0.00149 -0.00142
F18 0.00182 0.00004 -0.00108
F19 0.00131 -0.00100 -0.00483
F20 -0.00326 -0.00651 -0.00523
F21 -0.00105 -0.00016 0.00037
F22 0.00075 -0.00007 0.00151
F23 -0.00090 -0.00004 0.00326
F24 0.00088 -0.00055 0.00038
F25 -0.01341 -0.00572 -0.00238
F26 0.00062 0.00067 0.00060
Mn1 -0.00040 0.00019 0.00209
Mn2 -0.10092 -0.05420 -0.03309
Mn3 -0.00077 0.00044 -0.00042
Mn4 -0.00826 -0.01167 0.00052
Mn5 0.00017 0.00129 0.00399
Co1 -0.00082 0.00004 -0.00175
Co2 0.00020 0.00002 -0.00012
Co3 -0.00081 -0.00063 -0.00048

F2 moved by 0.00000 0.01500 0.00000
F1 -0.00101 0.00020 -0.00068
F2 -0.08944 -0.13837 -0.00594
F3 -0.00005 -0.00144 0.00118
F4 0.00591 -0.01160 -0.00621
F5 -0.00086 0.00044 -0.00077
F6 0.00481 0.00029 -0.00412
F7 0.00122 -0.00006 -0.00168
F8 0.00061 -0.00193 0.00165
F9 0.00173 0.00024 0.00576
F10 0.00037 0.00168 0.00092
F11 -0.00046 -0.00326 0.00015
F12 -0.00114 -0.00002 0.00037
F13 -0.00026 0.00129 -0.00096
F14 -0.00119 0.00037 -0.00068
F15 -0.00670 0.04064 0.00466
F16 0.00083 0.00481 -0.00980
F17 -0.00025 0.00137 -0.00121
F18 0.00175 0.00009 -0.00034
F19 0.00648 0.00118 0.00322
F20 0.00571 0.00555 0.00580
F21 -0.00125 -0.00014 0.00179
F22 0.00085 0.00056 0.00163
F23 -0.00128 0.00034 0.00344
F24 0.00087 -0.00060 0.00060
F25 0.00504 0.00328 0.00187
F26 0.00126 -0.00015 0.00065
Mn1 -0.00023 0.00018 0.00069
Mn2 0.04211 0.05859 0.02037
Mn3 -0.00033 0.00014 -0.00085
Mn4 0.02503 0.03684 -0.01523
Mn5 0.00080 -0.00024 -0.00525
Co1 0.00027 0.00009 0.00315
Co2 0.00002 -0.00007 -0.00124
Co3 -0.00124 -0.00030 -0.00275

F2 moved by 0.00000 -0.01500 0.00000
F1 -0.00111 0.00011 -0.00078
F2 0.08950 0.13925 0.00460
F3 0.00001 -0.00151 0.00105
F4 -0.00702 0.01389 0.00272
F5 -0.00075 0.00066 -0.00089
F6 -0.00718 -0.00018 0.00496
F7 0.00133 -0.00007 -0.00186
F8 0.00055 -0.00125 0.00180
F9 0.00142 0.00093 0.00432
F10 -0.00017 0.00074 0.00080
F11 0.00033 0.00099 -0.00248
F12 -0.00116 -0.00006 -0.00034
F13 -0.00012 0.00108 -0.00111
F14 -0.00057 -0.00100 -0.00084
F15 0.00750 -0.04213 -0.00255
F16 -0.00236 -0.00491 0.00223
F17 -0.00032 0.00148 -0.00134
F18 0.00176 0.00007 -0.00066
F19 -0.00480 -0.00185 -0.00960
F20 -0.00402 -0.00559 -0.00669
F21 -0.00100 -0.00009 0.00055
F22 0.00073 -0.00018 0.00164
F23 -0.00096 -0.00009 0.00364
F24 0.00091 -0.00053 0.00047
F25 -0.00591 -0.00224 -0.00434
F26 0.00070 0.00071 0.00059
Mn1 -0.00034 0.00016 0.00144
Mn2 -0.03771 -0.05702 -0.01696
Mn3 -0.00077 0.00045 -0.00129
Mn4 -0.02741 -0.04149 0.02023
Mn5 -0.00023 0.00043 0.00422
Co1 -0.00026 -0.00011 -0.00204
Co2 0.00015 0.00000 -0.00055
Co3 -0.00072 -0.00067 -0.00070

F2 moved by 0.00240 0.00016 0.01481
F1 -0.00087 0.00027 -0.00015
F2 -0.06819 -0.02206 -0.10046
F3 0.00002 -0.00161 0.00166
F4 0.00706 0.00158 -0.00225
F5 -0.00066 0.00061 -0.00030
F6 -0.00789 -0.00503 -0.00435
F7 0.00092 -0.00003 0.00043
F8 0.00066 -0.00174 0.00216
F9 0.00194 0.00060 0.00634
F10 0.00087 0.00212 0.00128
F11 0.00172 0.00167 0.01315
F12 -0.00130 0.00020 0.00279
F13 -0.00012 0.00107 -0.00051
F14 -0.00100 -0.00010 -0.00067
F15 -0.00017 -0.00231 -0.00424
F16 -0.00513 -0.00935 0.00126
F17 -0.00020 0.00126 -0.00071
F18 0.00151 0.00025 0.00172
F19 0.01395 0.01105 0.00808
F20 0.00485 0.00526 -0.00203
F21 -0.00107 0.00016 0.00268
F22 0.00093 0.00029 0.00213
F23 -0.00147 0.00033 0.00486
F24 0.00104 -0.00050 0.00110
F25 0.00574 0.00707 -0.00616
F26 0.00123 0.00021 0.00085
Mn1 0.00014 0.00009 -0.00308
Mn2 0.05720 0.03372 0.06398
Mn3 -0.00026 0.00017 -0.00464
Mn4 -0.00878 -0.02124 0.02949
Mn5 -0.00259 -0.00435 -0.00354
Co1 0.00165 0.00118 -0.00166
Co2 -0.00022 -0.00019 -0.00358
Co3 -0.00151 -0.00063 -0.00550

F2 moved by -0.00240 -0.00016 -0.01481
F1 -0.00125 0.00004 -0.00132
F2 0.06719 0.02004 0.10263
F3 -0.00006 -0.00134 0.00056
F4 -0.00765 0.00051 -0.00123
F5 -0.00095 0.00049 -0.00137
F6 0.00556 0.00531 0.00529
F7 0.00163 -0.00011 -0.00402
F8 0.00050 -0.00144 0.00127
F9 0.00121 0.00056 0.00373
F10 -0.00070 0.00027 0.00044
F11 -0.00194 -0.00409 -0.01645
F12 -0.00099 -0.00028 -0.00281
F13 -0.00026 0.00131 -0.00157
F14 -0.00075 -0.00053 -0.00083
F15 0.00012 0.00043 0.00639
F16 0.00339 0.00889 -0.00889
F17 -0.00036 0.00159 -0.00185
F18 0.00200 -0.00008 -0.00276
F19 -0.01182 -0.01107 -0.01388
F20 -0.00312 -0.00532 0.00140
F21 -0.00119 -0.00040 -0.00037
F22 0.00065 0.00009 0.00112
F23 -0.00076 -0.00008 0.00220
F24 0.00075 -0.00063 -0.00004
F25 -0.00700 -0.00642 0.00354
F26 0.00072 0.00035 0.00039
Mn1 -0.00072 0.00026 0.00529
Mn2 -0.05421 -0.03297 -0.06209
Mn3 -0.00083 0.00041 0.00257
Mn4 0.00932 0.02095 -0.02646
Mn5 0.00327 0.00471 0.00243
Co1 -0.00168 -0.00124 0.00281
Co2 0.00041 0.00013 0.00184
Co3 -0.00046 -0.00034 0.00210

F3 moved by 0.01500 0.00000 0.00001
F1 0.02683 -0.00501 0.00481
F2 0.00067 -0.00028 0.00091
F3 -0.13328 0.09516 -0.00832
F4 -0.00047 0.00111 -0.00170
F5 -0.00135 -0.00024 -0.00037
F6 -0.00117 0.00015 0.00095
F7 -0.00157 0.00122 -0.00208
F8 0.00112 -0.00236 0.00174
F9 0.00141 0.00060 0.00487
F10 0.00064 0.00191 0.00123
F11 -0.00041 -0.00169 -0.00121
F12 0.00224 -0.00864 -0.00602
F13 -0.00061 0.00225 0.00187
F14 -0.00129 0.00010 -0.00064
F15 0.00009 -0.00101 0.00110
F16 -0.00085 -0.00012 -0.00390
F17 0.00210 -0.00571 0.00204
F18 0.00986 -0.00213 0.00531
F19 0.00083 -0.00026 -0.00316
F20 0.00121 0.00013 -0.00128
F21 -0.00002 -0.00171 -0.00544
F22 0.00126 0.00080 0.00154
F23 -0.00129 0.00009 0.00406
F24 -0.00330 0.00358 -0.00064
F25 -0.00067 0.00035 -0.00126
F26 0.00175 -0.00026 0.00137
Mn1 0.06062 -0.05510 0.01602
Mn2 0.00056 -0.00034 0.00062
Mn3 -0.00096 0.00094 -0.00460
Mn4 0.00044 -0.00011 0.00175
Mn5 -0.00154 -0.00039 0.00089
Co1 -0.00003 -0.00008 -0.00110
Co2 0.03635 -0.02270 -0.01075
Co3 0.00085 -0.00022 0.00157

F3 moved by -0.01500 0.00000 -0.00001
F1 -0.02827 0.00490 -0.00574
F2 0.00070 -0.00023 0.00082
F3 0.13541 -0.09766 0.00847
F4 -0.00053 0.00123 -0.00175
F5 -0.00025 0.00132 -0.00128
F6 -0.00118 0.00013 0.00000
F7 0.00403 -0.00119 -0.00148
F8 0.00004 -0.00082 0.00170
F9 0.00174 0.00057 0.00522
F10 -0.00045 0.00050 0.00050
F11 0.00026 -0.00064 -0.00126
F12 -0.00450 0.00837 0.00575
F13 0.00026 0.00014 -0.00392
F14 -0.00046 -0.00072 -0.00088
F15 0.00013 -0.00105 0.00102
F16 -0.00080 -0.00009 -0.00397
F17 -0.00239 0.00810 -0.00449
F18 -0.00642 0.00241 -0.00651
F19 0.00091 -0.00030 -0.00340
F20 0.00062 -0.00006 0.00067
F21 -0.00222 0.00149 0.00773
F22 0.00033 -0.00042 0.00172
F23 -0.00094 0.00016 0.00301
F24 0.00493 -0.00478 0.00160
F25 -0.00073 0.00023 -0.00130
F26 0.00020 0.00082 -0.00013
Mn1 -0.06034 0.05303 -0.01319
Mn2 0.00044 -0.00028 0.00141
Mn3 -0.00017 -0.00032 0.00251
Mn4 0.00016 -0.00021 0.00180
Mn5 0.00218 0.00067 -0.00193
Co1 0.00000 0.00004 0.00225
Co2 -0.03993 0.02546 0.01022
Co3 -0.00277 -0.00077 -0.00498

F3 moved by 0.00000 0.01500 0.00000
F1 -0.00444 -0.00402 -0.00067
F2 0.00069 -0.00022 0.00073
F3 0.09322 -0.21453 0.03890
F4 -0.00055 0.00128 -0.00183
F5 -0.00072 0.00251 -0.00298
F6 -0.00113 0.00012 -0.00050
F7 -0.00005 0.00275 -0.00808
F8 -0.00002 -0.00072 0.00170
F9 0.00170 0.00068 0.00517
F10 -0.00049 0.00034 0.00042
F11 0.00042 -0.00044 -0.00141
F12 -0.00603 0.00672 0.00710
F13 0.00072 -0.00004 0.00020
F14 -0.00040 -0.00087 -0.00103
F15 0.00013 -0.00104 0.00094
F16 -0.00081 -0.00010 -0.00414
F17 -0.00694 0.02093 -0.00117
F18 -0.00132 0.00140 -0.00556
F19 0.00097 -0.00032 -0.00362
F20 0.00062 -0.00007 0.00051
F21 -0.00342 0.00136 0.00802
F22 0.00015 -0.00085 0.00164
F23 -0.00090 -0.00002 0.00264
F24 0.00510 0.02741 -0.00057
F25 -0.00076 0.00020 -0.00138
F26 0.00001 0.00107 -0.00031
Mn1 -0.06343 0.14949 -0.03682
Mn2 0.00039 -0.00026 0.00204
Mn3 0.00056 0.00149 0.00441
Mn4 0.00019 -0.00020 0.00229
Mn5 0.00196 0.00061 -0.00181
Co1 0.00019 0.00025 0.00346
Co2 -0.01295 0.00662 -0.00299
Co3 -0.00265 -0.00150 -0.00511

F3 moved by 0.00000 -0.01500 0.00000
F1 0.00257 0.00491 -0.00088
F2 0.00069 -0.00029 0.00100
F3 -0.09965 0.22469 -0.04122
F4 -0.00045 0.00106 -0.00162
F5 -0.00092 -0.00142 0.00128
F6 -0.00123 0.00016 0.00147
F7 0.00252 -0.00274 0.00476
F8 0.00119 -0.00249 0.00175
F9 0.00142 0.00050 0.00494
F10 0.00068 0.00207 0.00131
F11 -0.00058 -0.00189 -0.00106
F12 0.00392 -0.00690 -0.00753
F13 -0.00109 0.00247 -0.00218
F14 -0.00135 0.00025 -0.00047
F15 0.00009 -0.00103 0.00119
F16 -0.00084 -0.00012 -0.00371
F17 0.00729 -0.01897 -0.00114
F18 0.00475 -0.00133 0.00462
F19 0.00076 -0.00024 -0.00292
F20 0.00122 0.00014 -0.00108
F21 0.00124 -0.00163 -0.00577
F22 0.00146 0.00123 0.00162
F23 -0.00134 0.00026 0.00445
F24 -0.00382 -0.02916 0.00161
F25 -0.00064 0.00039 -0.00117
F26 0.00196 -0.00051 0.00156
Mn1 0.07020 -0.16245 0.04305
Mn2 0.00062 -0.00036 -0.00005
Mn3 -0.00169 -0.00083 -0.00662
Mn4 0.00041 -0.00012 0.00122
Mn5 -0.00133 -0.00030 0.00074
Co1 -0.00023 -0.00030 -0.00236
Co2 0.01136 -0.00552 0.00170
Co3 0.00079 0.00048 0.00173

F3 moved by 0.00240 0.00016 0.01481
F1 0.00718 -0.00546 -0.00151
F2 0.00083 -0.00020 0.00140
F3 -0.02906 0.05166 -0.07265
F4 -0.00040 0.00102 -0.00121
F5 -0.00065 -0.00094 0.00087
F6 -0.00144 0.00021 0.00289
F7 0.00592 -0.01445 0.00902
F8 0.00120 -0.00239 0.00214
F9 0.00157 0.00075 0.00623
F10 0.00013 0.00130 0.00132
F11 -0.00010 -0.00106 -0.00057
F12 -0.00682 0.00851 -0.00353
F13 0.00201 0.00310 0.00716
F14 -0.00070 -0.00042 -0.00015
F15 0.00017 -0.00120 0.00160
F16 -0.00069 -0.00002 -0.00281
F17 0.00331 0.00056 -0.00762
F18 0.00432 -0.00226 0.00029
F19 0.00052 -0.00018 -0.00184
F20 0.00087 0.00000 0.00272
F21 -0.00393 0.00156 0.00690
F22 0.00121 0.00063 0.00194
F23 -0.00121 0.00005 0.00484
F24 0.00004 0.00162 -0.00381
F25 -0.00057 0.00037 -0.00073
F26 0.00129 0.00009 0.00126
Mn1 0.02932 -0.04857 0.05608
Mn2 0.00070 -0.00038 -0.00290
Mn3 -0.00342 0.00268 -0.00588
Mn4 -0.00009 -0.00032 -0.00184
Mn5 0.00094 0.00073 -0.00557
Co1 -0.00055 -0.00009 -0.00294
Co2 -0.01291 0.00467 0.01267
Co3 0.00101 -0.00156 -0.00354

F3 moved by -0.00240 -0.00016 -0.01481
F1 -0.00898 0.00578 0.00002
F2 0.00055 -0.00031 0.00033
F3 0.02831 -0.05332 0.07586
F4 -0.00060 0.00133 -0.00226
F5 -0.00098 0.00210 -0.00258
F6 -0.00091 0.00008 -0.00198
F7 -0.00330 0.01373 -0.01195
F8 -0.00006 -0.00079 0.00132
F9 0.00159 0.00042 0.00385
F10 0.00008 0.00110 0.00036
F11 -0.00008 -0.00127 -0.00186
F12 0.00463 -0.00867 0.00351
F13 -0.00250 -0.00082 -0.00961
F14 -0.00111 -0.00021 -0.00140
F15 0.00006 -0.00086 0.00052
F16 -0.00095 -0.00019 -0.00508
F17 -0.00383 0.00226 0.00497
F18 -0.00094 0.00247 -0.00131
F19 0.00123 -0.00039 -0.00474
F20 0.00097 0.00007 -0.00335
F21 0.00163 -0.00173 -0.00448
F22 0.00039 -0.00026 0.00132
F23 -0.00104 0.00020 0.00223
F24 0.00165 -0.00270 0.00489
F25 -0.00084 0.00021 -0.00183
F26 0.00072 0.00047 0.00001
Mn1 -0.02976 0.04848 -0.05467
Mn2 0.00029 -0.00024 0.00498
Mn3 0.00235 -0.00215 0.00381
Mn4 0.00069 0.00000 0.00542
Mn5 -0.00030 -0.00042 0.00451
Co1 0.00052 0.00004 0.00410
Co2 0.01354 -0.00498 -0.01482
Co3 -0.00302 0.00060 0.00009

F4 moved by 0.01500 0.00000 0.00001
F1 -0.00104 0.00016 -0.00062
F2 0.03545 0.00645 0.00228
F3 0.00001 -0.00153 0.00121
F4 -0.13576 0.09383 -0.00588
F5 -0.00082 0.00052 -0.00073
F6 -0.00380 0.00064 0.00175
F7 0.00124 -0.00004 -0.00124
F8 0.00072 -0.00137 0.00174
F9 0.00200 0.00131 0.00661
F10 -0.00007 0.00095 0.00093
F11 0.00019 -0.00091 -0.00108
F12 -0.00118 0.00002 0.00063
F13 -0.00025 0.00120 -0.00097
F14 -0.00027 -0.00063 0.00001
F15 -0.00017 -0.00596 0.00676
F16 0.00925 -0.00325 -0.00173
F17 -0.00028 0.00141 -0.00117
F18 0.00169 0.00013 -0.00007
F19 0.00591 -0.01014 -0.00516
F20 0.00244 -0.00206 -0.00608
F21 -0.00098 -0.00010 0.00103
F22 0.00092 0.00001 0.00167
F23 -0.00144 0.00024 0.00357
F24 0.00094 -0.00053 0.00063
F25 -0.01211 -0.00614 -0.00274
F26 0.00087 0.00045 0.00077
Mn1 -0.00018 0.00014 0.00021
Mn2 0.05599 -0.04272 0.00773
Mn3 -0.00045 0.00026 -0.00154
Mn4 0.04389 -0.03159 -0.00420
Mn5 -0.00121 0.00019 0.00062
Co1 -0.00012 -0.00018 -0.00102
Co2 0.00006 -0.00005 -0.00132
Co3 -0.00143 -0.00069 -0.00239

F4 moved by -0.01500 0.00000 -0.00001
F1 -0.00108 0.00015 -0.00085
F2 -0.03458 -0.00645 -0.00114
F3 -0.00005 -0.00142 0.00101
F4 0.13289 -0.09223 0.00426
F5 -0.00079 0.00058 -0.00094
F6 0.00155 -0.00053 -0.00075
F7 0.00131 -0.00009 -0.00234
F8 0.00044 -0.00180 0.00171
F9 0.00113 -0.00015 0.00347
F10 0.00026 0.00146 0.00079
F11 -0.00034 -0.00143 -0.00140
F12 -0.00112 -0.00010 -0.00063
F13 -0.00013 0.00118 -0.00111
F14 -0.00148 0.00001 -0.00152
F15 0.00004 0.00439 -0.00471
F16 -0.01069 0.00292 -0.00580
F17 -0.00029 0.00144 -0.00139
F18 0.00183 0.00003 -0.00095
F19 -0.00427 0.00983 -0.00112
F20 -0.00068 0.00213 0.00539
F21 -0.00127 -0.00014 0.00131
F22 0.00066 0.00037 0.00161
F23 -0.00078 0.00002 0.00346
F24 0.00085 -0.00060 0.00043
F25 0.01074 0.00664 0.00025
F26 0.00109 0.00011 0.00047
Mn1 -0.00040 0.00020 0.00197
Mn2 -0.05644 0.04503 -0.00641
Mn3 -0.00067 0.00033 -0.00055
Mn4 -0.03926 0.02818 0.00670
Mn5 0.00183 0.00012 -0.00169
Co1 0.00010 0.00012 0.00217
Co2 0.00012 -0.00002 -0.00044
Co3 -0.00052 -0.00028 -0.00104

F4 moved by 0.00000 0.01500 0.00000
F1 -0.00106 0.00019 -0.00090
F2 -0.00892 -0.01328 0.00312
F3 -0.00009 -0.00137 0.00097
F4 0.09573 -0.20302 0.03630
F5 -0.00107 0.00023 -0.00093
F6 -0.00272 0.00379 -0.00949
F7 0.00134 -0.00010 -0.00254
F8 0.00087 -0.00232 0.00177
F9 0.00210 0.00082 0.00677
F10 0.00043 0.00166 0.00067
F11 -0.00047 -0.00167 -0.00148
F12 -0.00107 -0.00009 -0.00048
F13 -0.00041 0.00153 -0.00115
F14 -0.00172 0.00029 -0.00166
F15 -0.00514 0.01611 -0.00348
F16 -0.00432 0.00102 -0.00563
F17 -0.00026 0.00141 -0.00144
F18 0.00206 -0.00006 -0.00174
F19 -0.00515 0.00682 -0.00069
F20 -0.00245 0.00200 0.00777
F21 -0.00132 -0.00016 0.00149
F22 0.00104 0.00082 0.00168
F23 -0.00024 0.00075 0.00019
F24 0.00079 -0.00065 0.00039
F25 0.01132 0.03863 -0.00159
F26 0.00118 -0.00007 0.00040
Mn1 -0.00037 0.00020 0.00218
Mn2 -0.06701 0.13889 -0.02897
Mn3 -0.00168 0.00069 0.00129
Mn4 -0.01303 0.00665 -0.00138
Mn5 0.00199 0.00033 -0.00246
Co1 0.00036 0.00028 0.00357
Co2 0.00017 0.00000 -0.00016
Co3 -0.00089 -0.00026 -0.00219

F4 moved by 0.00000 -0.01500 0.00000
F1 -0.00106 0.00012 -0.00057
F2 0.01006 0.01220 -0.00133
F3 0.00004 -0.00158 0.00125
F4 -0.09035 0.19325 -0.03584
F5 -0.00053 0.00088 -0.00074
F6 0.00043 -0.00365 0.01021
F7 0.00122 -0.00004 -0.00106
F8 0.00029 -0.00085 0.00167
F9 0.00103 0.00032 0.00329
F10 -0.00023 0.00076 0.00105
F11 0.00031 -0.00066 -0.00099
F12 -0.00122 0.00001 0.00045
F13 0.00003 0.00085 -0.00093
F14 -0.00004 -0.00090 0.00013
F15 0.00460 -0.01730 0.00531
F16 0.00269 -0.00105 -0.00198
F17 -0.00031 0.00145 -0.00113
F18 0.00146 0.00023 0.00071
F19 0.00663 -0.00729 -0.00556
F20 0.00426 -0.00187 -0.00846
F21 -0.00093 -0.00007 0.00083
F22 0.00054 -0.00044 0.00159
F23 -0.00199 -0.00048 0.00689
F24 0.00099 -0.00048 0.00067
F25 -0.01230 -0.03756 -0.00100
F26 0.00078 0.00062 0.00084
Mn1 -0.00021 0.00015 0.00003
Mn2 0.06079 -0.12716 0.02772
Mn3 0.00056 -0.00011 -0.00334
Mn4 0.01524 -0.00817 0.00426
Mn5 -0.00135 -0.00005 0.00139
Co1 -0.00037 -0.00032 -0.00238
Co2 0.00002 -0.00007 -0.00158
Co3 -0.00105 -0.00069 -0.00120

F4 moved by 0.00240 0.00016 0.01481
F1 -0.00087 0.00027 -0.00017
F2 0.00908 -0.00378 0.00022
F3 0.00001 -0.00159 0.00165
F4 -0.02555 0.04891 -0.07335
F5 -0.00069 0.00052 -0.00033
F6 0.00309 -0.01319 0.01190
F7 0.00100 0.00001 0.00025
F8 0.00055 -0.00149 0.00185
F9 0.00336 0.00227 0.00921
F10 0.00003 0.00125 0.00147
F11 0.00000 -0.00106 -0.00087
F12 -0.00126 0.00023 0.00283
F13 -0.00023 0.00109 -0.00052
F14 -0.00056 -0.00049 -0.00018
F15 0.00321 -0.00291 -0.00333
F16 0.00512 -0.00446 -0.00489
F17 -0.00020 0.00126 -0.00072
F18 0.00140 0.00031 0.00187
F19 -0.00526 0.00861 -0.00594
F20 -0.00337 0.00298 0.00445
F21 -0.00133 -0.00021 0.00303
F22 0.00086 0.00021 0.00172
F23 -0.00202 -0.00129 0.00784
F24 0.00102 -0.00052 0.00108
F25 -0.00306 0.00011 -0.00484
F26 0.00112 0.00022 0.00112
Mn1 0.00014 0.00011 -0.00287
Mn2 0.03007 -0.04603 0.04896
Mn3 0.00078 -0.00003 -0.00457
Mn4 -0.01396 0.00920 0.01931
Mn5 0.00045 0.00063 -0.00448
Co1 -0.00063 -0.00007 -0.00297
Co2 -0.00024 -0.00019 -0.00353
Co3 -0.00206 -0.00083 -0.00498

F4 moved by -0.00240 -0.00016 -0.01481
F1 -0.00125 0.00004 -0.00129
F2 -0.00802 0.00325 0.00154
F3 -0.00005 -0.00136 0.00058
F4 0.02530 -0.04757 0.06914
F5 -0.00092 0.00057 -0.00134
F6 -0.00551 0.01402 -0.01154
F7 0.00155 -0.00015 -0.00382
F8 0.00061 -0.00168 0.00158
F9 -0.00015 -0.00103 0.00102
F10 0.00016 0.00117 0.00025
F11 -0.00015 -0.00126 -0.00160
F12 -0.00103 -0.00030 -0.00282
F13 -0.00016 0.00129 -0.00156
F14 -0.00120 -0.00012 -0.00132
F15 -0.00302 0.00093 0.00547
F16 -0.00658 0.00416 -0.00292
F17 -0.00037 0.00160 -0.00184
F18 0.00211 -0.00014 -0.00288
F19 0.00689 -0.00914 -0.00054
F20 0.00531 -0.00302 -0.00523
F21 -0.00092 -0.00002 -0.00070
F22 0.00072 0.00017 0.00154
F23 -0.00023 0.00146 -0.00065
F24 0.00076 -0.00061 -0.00002
F25 0.00172 0.00044 0.00227
F26 0.00084 0.00034 0.00012
Mn1 -0.00072 0.00024 0.00504
Mn2 -0.02913 0.04564 -0.04629
Mn3 -0.00186 0.00061 0.00249
Mn4 0.01399 -0.00917 -0.01533
Mn5 0.00018 -0.00035 0.00340
Co1 0.00062 0.00003 0.00414
Co2 0.00042 0.00013 0.00177
Co3 0.00008 -0.00013 0.00156

F5 moved by 0.01500 0.00000 0.00001
F1 -0.00060 0.00080 -0.00056
F2 0.00071 -0.00031 0.00101
F3 -0.00058 -0.00135 0.00135
F4 -0.00052 0.00090 -0.00161
F5 -0.16305 -0.08818 -0.03113
F6 -0.00124 0.00015 0.00116
F7 0.00101 -0.00004 -0.00052
F8 0.02997 -0.00651 0.00430
F9 0.00016 0.00539 -0.00205
F10 0.00013 0.00128 0.00104
F11 -0.00010 -0.00117 -0.00106
F12 0.00511 0.00969 0.00971
F13 -0.00624 0.00677 -0.00129
F14 -0.00086 -0.00029 -0.00057
F15 0.00011 -0.00103 0.00122
F16 -0.00096 -0.00033 -0.00330
F17 0.00029 0.00088 -0.00115
F18 0.01719 0.00587 -0.00815
F19 0.00071 -0.00011 -0.00298
F20 0.00091 0.00005 0.00061
F21 -0.00123 -0.00015 0.00166
F22 0.02065 0.01901 0.00354
F23 -0.00202 0.00100 0.00582
F24 -0.00039 -0.00125 -0.00008
F25 -0.00070 0.00059 -0.00123
F26 0.00106 0.00022 0.00080
Mn1 0.00107 -0.00093 -0.00427
Mn2 0.00077 -0.00038 0.00027
Mn3 0.09092 0.05126 0.02967
Mn4 0.00022 -0.00014 0.00046
Mn5 0.00044 0.00015 -0.00172
Co1 -0.00017 0.00003 -0.00037
Co2 0.00086 0.00030 0.00175
Co3 0.00634 -0.00215 -0.00210

F5 moved by -0.01500 0.00000 -0.00001
F1 -0.00154 -0.00050 -0.00090
F2 0.00067 -0.00020 0.00072
F3 0.00052 -0.00156 0.00085
F4 -0.00049 0.00144 -0.00185
F5 0.16914 0.09431 0.03339
F6 -0.00111 0.00013 -0.00023
F7 0.00153 -0.00010 -0.00305
F8 -0.02914 0.00361 -0.00127
F9 0.00287 -0.00429 0.01223
F10 0.00005 0.00113 0.00068
F11 -0.00006 -0.00116 -0.00142
F12 -0.00734 -0.00956 -0.00948
F13 0.00619 -0.00453 -0.00068
F14 -0.00090 -0.00033 -0.00095
F15 0.00011 -0.00103 0.00090
F16 -0.00069 0.00012 -0.00457
F17 -0.00087 0.00198 -0.00141
F18 -0.01405 -0.00597 0.00755
F19 0.00103 -0.00046 -0.00359
F20 0.00093 0.00002 -0.00125
F21 -0.00103 -0.00008 0.00066
F22 -0.01962 -0.01922 -0.00042
F23 0.00006 -0.00063 0.00126
F24 0.00216 0.00007 0.00105
F25 -0.00070 -0.00001 -0.00133
F26 0.00090 0.00035 0.00044
Mn1 -0.00151 0.00131 0.00644
Mn2 0.00023 -0.00023 0.00180
Mn3 -0.10008 -0.05678 -0.03520
Mn4 0.00038 -0.00018 0.00313
Mn5 0.00019 0.00013 0.00068
Co1 0.00015 -0.00008 0.00155
Co2 -0.00075 -0.00040 -0.00352
Co3 -0.00723 0.00273 -0.00200

F5 moved by 0.00000 0.01500 0.00000
F1 -0.00040 0.00108 -0.00056
F2 0.00066 -0.00037 0.00093
F3 -0.00081 0.00049 -0.00030
F4 -0.00053 0.00085 -0.00175
F5 -0.09151 -0.14828 -0.00167
F6 -0.00120 0.00014 0.00077
F7 0.00103 0.00011 -0.00057
F8 0.00024 -0.00955 -0.00225
F9 0.00319 0.00784 -0.00950
F10 0.00013 0.00128 0.00096
F11 -0.00011 -0.00121 -0.00114
F12 0.00615 0.00876 0.01146
F13 0.00003 0.03495 -0.00019
F14 -0.00089 -0.00027 -0.00065
F15 0.00007 -0.00095 0.00114
F16 -0.00082 -0.00041 -0.00333
F17 0.00003 0.00104 -0.00129
F18 0.00803 0.00028 -0.00602
F19 0.00079 -0.00005 -0.00330
F20 0.00095 0.00005 0.00025
F21 -0.00117 -0.00017 0.00134
F22 0.02090 0.01668 0.00467
F23 0.00376 0.00221 0.01084
F24 0.00038 -0.00013 0.00407
F25 -0.00071 0.00070 -0.00137
F26 0.00104 0.00022 0.00071
Mn1 0.00080 -0.00283 -0.00391
Mn2 0.00083 -0.00042 0.00108
Mn3 0.03490 0.05768 0.01538
Mn4 0.00016 -0.00012 0.00075
Mn5 0.00040 0.00015 -0.00112
Co1 -0.00013 0.00002 0.00001
Co2 0.00038 0.00113 0.00216
Co3 0.01342 0.02912 -0.01738

F5 moved by 0.00000 -0.01500 0.00000
F1 -0.00172 -0.00077 -0.00090
F2 0.00072 -0.00015 0.00079
F3 0.00075 -0.00342 0.00254
F4 -0.00048 0.00150 -0.00171
F5 0.09100 0.14765 0.00349
F6 -0.00115 0.00014 0.00016
F7 0.00151 -0.00024 -0.00299
F8 0.00094 0.00641 0.00574
F9 -0.00001 -0.00665 0.01931
F10 0.00005 0.00113 0.00075
F11 -0.00004 -0.00112 -0.00133
F12 -0.00821 -0.00866 -0.01115
F13 -0.00088 -0.03317 -0.00195
F14 -0.00086 -0.00035 -0.00086
F15 0.00015 -0.00111 0.00098
F16 -0.00083 0.00020 -0.00454
F17 -0.00060 0.00181 -0.00127
F18 -0.00452 0.00002 0.00508
F19 0.00095 -0.00052 -0.00327
F20 0.00089 0.00002 -0.00088
F21 -0.00108 -0.00006 0.00099
F22 -0.01948 -0.01638 -0.00150
F23 -0.00596 -0.00187 -0.00392
F24 0.00137 -0.00106 -0.00301
F25 -0.00069 -0.00011 -0.00119
F26 0.00091 0.00034 0.00053
Mn1 -0.00130 0.00319 0.00604
Mn2 0.00018 -0.00020 0.00098
Mn3 -0.03964 -0.05950 -0.01889
Mn4 0.00044 -0.00021 0.00283
Mn5 0.00024 0.00014 0.00007
Co1 0.00011 -0.00006 0.00115
Co2 -0.00023 -0.00121 -0.00386
Co3 -0.01254 -0.02569 0.01200

F5 moved by 0.00240 0.00016 0.01481
F1 -0.00033 0.00083 -0.00031
F2 0.00083 -0.00020 0.00140
F3 0.00034 -0.00357 0.00284
F4 -0.00040 0.00103 -0.00122
F5 -0.05895 -0.01752 -0.09978
F6 -0.00141 0.00020 0.00290
F7 0.00140 -0.00002 -0.00011
F8 0.00864 -0.00262 0.00122
F9 -0.00060 -0.00708 0.01365
F10 0.00015 0.00135 0.00145
F11 -0.00001 -0.00100 -0.00065
F12 0.00367 0.00627 -0.00035
F13 -0.00219 0.00129 -0.00582
F14 -0.00068 -0.00041 -0.00015
F15 0.00016 -0.00120 0.00160
F16 -0.00061 -0.00005 -0.00281
F17 0.00026 0.00095 -0.00095
F18 -0.00414 -0.00513 -0.00603
F19 0.00052 -0.00011 -0.00184
F20 0.00084 0.00003 0.00282
F21 -0.00143 -0.00023 0.00337
F22 0.00548 0.00560 -0.00352
F23 0.01123 0.01069 0.01330
F24 0.00071 0.00342 0.00803
F25 -0.00056 0.00037 -0.00076
F26 0.00114 0.00018 0.00122
Mn1 -0.00402 -0.00096 -0.00195
Mn2 0.00071 -0.00037 -0.00294
Mn3 0.05041 0.03275 0.06291
Mn4 -0.00014 -0.00034 -0.00193
Mn5 0.00076 0.00020 -0.00493
Co1 -0.00035 0.00012 -0.00233
Co2 0.00193 0.00107 -0.00383
Co3 -0.01336 -0.02553 0.02568

F5 moved by -0.00240 -0.00016 -0.01481
F1 -0.00178 -0.00051 -0.00115
F2 0.00055 -0.00031 0.00033
F3 -0.00037 0.00056 -0.00056
F4 -0.00060 0.00131 -0.00224
F5 0.05963 0.02006 0.09788
F6 -0.00095 0.00008 -0.00194
F7 0.00115 -0.00012 -0.00345
F8 -0.00774 -0.00044 0.00225
F9 0.00385 0.00852 -0.00379
F10 0.00004 0.00106 0.00027
F11 -0.00014 -0.00133 -0.00182
F12 -0.00584 -0.00621 0.00033
F13 0.00194 0.00106 0.00376
F14 -0.00107 -0.00021 -0.00136
F15 0.00006 -0.00087 0.00052
F16 -0.00104 -0.00016 -0.00506
F17 -0.00082 0.00190 -0.00161
F18 0.00763 0.00530 0.00502
F19 0.00122 -0.00046 -0.00471
F20 0.00100 0.00004 -0.00342
F21 -0.00083 -0.00001 -0.00102
F22 -0.00413 -0.00538 0.00682
F23 -0.01382 -0.01097 -0.00696
F24 0.00102 -0.00439 -0.00668
F25 -0.00084 0.00021 -0.00180
F26 0.00082 0.00038 0.00002
Mn1 0.00337 0.00130 0.00415
Mn2 0.00030 -0.00024 0.00496
Mn3 -0.05338 -0.03360 -0.06482
Mn4 0.00074 0.00001 0.00547
Mn5 -0.00012 0.00009 0.00383
Co1 0.00033 -0.00016 0.00346
Co2 -0.00173 -0.00113 0.00206
Co3 0.01157 0.02463 -0.02853

F6 moved by 0.01500 0.00000 0.00001
F1 -0.00118 0.00006 -0.00107
F2 0.01667 0.00557 -0.00841
F3 -0.00002 -0.00144 0.00087
F4 -0.00320 -0.00040 0.00304
F5 -0.00087 0.00052 -0.00105
F6 -0.09026 0.01026 0.02762
F7 -0.00065 0.00010 -0.00224
F8 0.00051 -0.00133 0.00140
F9 0.00154 0.00060 0.00467
F10 0.00141 0.00447 -0.00314
F11 0.00703 0.00164 0.00015
F12 -0.00111 -0.00012 -0.00101
F13 -0.00024 0.00124 -0.00127
F14 0.00311 -0.00426 0.00130
F15 0.00595 -0.00866 -0.00565
F16 -0.00025 0.00001 -0.00352
F17 -0.00034 0.00155 -0.00156
F18 0.00181 0.00002 -0.00140
F19 -0.00301 -0.00045 -0.00573
F20 0.00375 0.00002 -0.00010
F21 -0.00083 -0.00001 0.00035
F22 0.00076 -0.00001 0.00127
F23 -0.00112 -0.00001 0.00323
F24 0.00081 -0.00061 0.00024
F25 -0.00082 0.00521 0.00980
F26 0.00073 -0.00077 -0.00104
Mn1 -0.00035 0.00029 0.00284
Mn2 0.05209 -0.00695 -0.05480
Mn3 -0.00037 0.00036 0.00034
Mn4 -0.00583 -0.00123 -0.00377
Mn5 -0.00529 -0.00138 0.00274
Co1 0.02042 -0.00377 0.03584
Co2 0.00020 0.00000 0.00034
Co3 -0.00104 -0.00051 -0.00009

F6 moved by -0.01500 0.00000 -0.00001
F1 -0.00091 0.00026 -0.00038
F2 -0.01576 -0.00641 0.01063
F3 -0.00003 -0.00153 0.00138
F4 0.00216 0.00275 -0.00659
F5 -0.00074 0.00058 -0.00061
F6 0.08782 -0.01021 -0.02795
F7 0.00320 -0.00025 -0.00138
F8 0.00064 -0.00184 0.00204
F9 0.00159 0.00057 0.00542
F10 -0.00128 -0.00204 0.00484
F11 -0.00719 -0.00408 -0.00279
F12 -0.00118 0.00004 0.00103
F13 -0.00014 0.00114 -0.00081
F14 -0.00484 0.00366 -0.00285
F15 -0.00580 0.00684 0.00795
F16 -0.00140 -0.00023 -0.00433
F17 -0.00021 0.00133 -0.00103
F18 0.00170 0.00014 0.00037
F19 0.00476 -0.00010 -0.00067
F20 -0.00192 0.00004 -0.00057
F21 -0.00142 -0.00022 0.00199
F22 0.00082 0.00038 0.00199
F23 -0.00111 0.00026 0.00385
F24 0.00095 -0.00052 0.00081
F25 -0.00059 -0.00454 -0.01230
F26 0.00115 0.00136 0.00228
Mn1 -0.00024 0.00005 -0.00067
Mn2 -0.05079 0.00641 0.05814
Mn3 -0.00072 0.00023 -0.00242
Mn4 0.00646 0.00096 0.00728
Mn5 0.00594 0.00172 -0.00374
Co1 -0.02000 0.00377 -0.03524
Co2 -0.00002 -0.00006 -0.00211
Co3 -0.00091 -0.00047 -0.00335

F6 moved by 0.00000 0.01500 0.00000
F1 -0.00107 0.00015 -0.00072
F2 0.00693 0.00002 -0.00538
F3 -0.00001 -0.00150 0.00117
F4 0.00011 0.00485 -0.01548
F5 -0.00080 0.00055 -0.00078
F6 0.00873 -0.05176 -0.00627
F7 0.00148 -0.00041 -0.00216
F8 0.00061 -0.00169 0.00183
F9 0.00154 0.00051 0.00519
F10 0.00254 0.00354 -0.00224
F11 0.00242 0.00045 0.00072
F12 -0.00115 -0.00003 0.00023
F13 -0.00018 0.00118 -0.00099
F14 -0.00590 0.00408 -0.00328
F15 -0.01108 0.00779 0.01113
F16 -0.00100 0.00043 -0.00391
F17 -0.00024 0.00134 -0.00111
F18 0.00175 0.00009 -0.00030
F19 0.00066 -0.00520 -0.00265
F20 0.00050 0.00995 -0.00055
F21 -0.00122 0.00016 0.00124
F22 0.00082 0.00024 0.00169
F23 -0.00114 0.00016 0.00354
F24 0.00090 -0.00058 0.00059
F25 0.00060 0.00149 0.00853
F26 -0.00194 0.00407 0.00483
Mn1 -0.00033 0.00032 0.00069
Mn2 -0.00440 0.03158 0.01386
Mn3 -0.00062 0.00033 -0.00130
Mn4 0.00292 -0.00743 0.00306
Mn5 0.00319 -0.00732 -0.00088
Co1 -0.00372 0.00325 -0.00673
Co2 0.00009 -0.00011 -0.00121
Co3 -0.00097 -0.00049 -0.00216

F6 moved by 0.00000 -0.01500 0.00000
F1 -0.00106 0.00015 -0.00076
F2 -0.00558 -0.00044 0.00713
F3 -0.00003 -0.00145 0.00105
F4 -0.00107 -0.00259 0.01236
F5 -0.00081 0.00055 -0.00089
F6 -0.01170 0.05237 0.00699
F7 0.00106 0.00027 -0.00145
F8 0.00054 -0.00148 0.00161
F9 0.00161 0.00066 0.00488
F10 -0.00235 -0.00116 0.00392
F11 -0.00256 -0.00274 -0.00321
F12 -0.00114 -0.00005 -0.00025
F13 -0.00020 0.00120 -0.00110
F14 0.00407 -0.00467 0.00169
F15 0.01093 -0.00961 -0.00871
F16 -0.00064 -0.00064 -0.00395
F17 -0.00033 0.00152 -0.00145
F18 0.00177 0.00007 -0.00074
F19 0.00106 0.00462 -0.00387
F20 0.00159 -0.00990 -0.00010
F21 -0.00103 -0.00040 0.00106
F22 0.00076 0.00014 0.00157
F23 -0.00110 0.00008 0.00352
F24 0.00089 -0.00055 0.00046
F25 -0.00194 -0.00096 -0.01092
F26 0.00392 -0.00352 -0.00369
Mn1 -0.00025 0.00003 0.00152
Mn2 0.00588 -0.03252 -0.01285
Mn3 -0.00047 0.00026 -0.00076
Mn4 -0.00233 0.00710 0.00038
Mn5 -0.00257 0.00761 -0.00010
Co1 0.00402 -0.00349 0.00861
Co2 0.00010 0.00005 -0.00053
Co3 -0.00100 -0.00048 -0.00122

F6 moved by 0.00240 0.00016 0.01481
F1 -0.00051 0.00037 0.00171
F2 -0.00424 -0.00379 -0.00446
F3 0.00044 -0.00243 0.00344
F4 0.00034 -0.00900 0.01070
F5 -0.00013 0.00084 0.00144
F6 0.01624 -0.00641 -0.27076
F7 0.00029 -0.00024 0.00628
F8 0.00100 -0.00265 0.00409
F9 0.00234 0.00057 0.01056
F10 -0.00814 -0.00737 0.00726
F11 0.00693 0.00408 -0.00112
F12 -0.00197 0.00103 0.01259
F13 0.00019 0.00060 0.00125
F14 0.00506 -0.00776 -0.00171
F15 -0.00495 0.00556 -0.00398
F16 -0.00178 0.00014 -0.00498
F17 -0.00011 0.00101 0.00107
F18 0.00077 0.00074 0.00885
F19 -0.00564 0.00099 0.00561
F20 -0.00006 0.00012 -0.02247
F21 -0.00155 -0.00023 0.00435
F22 0.00130 0.00101 0.00425
F23 -0.00232 0.00080 0.00867
F24 0.00182 0.00002 0.00287
F25 0.00439 0.01042 0.01257
F26 -0.00456 0.00998 0.00747
Mn1 0.00146 -0.00027 -0.01683
Mn2 -0.03185 0.00845 0.14436
Mn3 -0.00008 -0.00016 -0.01597
Mn4 0.00110 -0.00003 0.02271
Mn5 0.00251 -0.00175 0.01347
Co1 0.02498 -0.00315 0.07667
Co2 -0.00084 -0.00057 -0.01151
Co3 -0.00245 -0.00089 -0.01825

F6 moved by -0.00240 -0.00016 -0.01481
F1 -0.00158 -0.00004 -0.00314
F2 0.00566 0.00325 0.00580
F3 -0.00050 -0.00051 -0.00119
F4 -0.00128 0.01087 -0.01378
F5 -0.00148 0.00026 -0.00310
F6 -0.01080 0.00473 0.26825
F7 0.00227 0.00012 -0.00957
F8 0.00016 -0.00053 -0.00065
F9 0.00081 0.00059 -0.00046
F10 0.00839 0.00985 -0.00562
F11 -0.00710 -0.00632 -0.00129
F12 -0.00031 -0.00111 -0.01259
F13 -0.00057 0.00177 -0.00331
F14 -0.00673 0.00711 0.00027
F15 0.00522 -0.00758 0.00575
F16 0.00013 -0.00035 -0.00294
F17 -0.00044 0.00182 -0.00361
F18 0.00273 -0.00058 -0.00983
F19 0.00681 -0.00144 -0.01125
F20 0.00174 -0.00006 0.02193
F21 -0.00069 0.00000 -0.00200
F22 0.00028 -0.00062 -0.00097
F23 0.00008 -0.00054 -0.00160
F24 -0.00007 -0.00117 -0.00180
F25 -0.00548 -0.00938 -0.01461
F26 0.00653 -0.00953 -0.00636
Mn1 -0.00203 0.00062 0.01887
Mn2 0.02835 -0.00798 -0.13110
Mn3 -0.00102 0.00074 0.01383
Mn4 -0.00052 -0.00037 -0.01876
Mn5 -0.00187 0.00203 -0.01489
Co1 -0.02820 0.00393 -0.08451
Co2 0.00101 0.00050 0.00967
Co3 0.00049 -0.00007 0.01476

F7 moved by 0.01500 0.00000 0.00001
F1 0.01481 0.00513 -0.01361
F2 0.00059 -0.00031 0.00052
F3 -0.00283 -0.00274 0.00631
F4 -0.00054 0.00123 -0.00200
F5 -0.00107 0.00031 -0.00066
F6 -0.00311 0.00035 -0.00020
F7 -0.08832 0.01064 0.04677
F8 0.00089 -0.00195 0.00143
F9 0.00135 0.00052 0.00426
F10 0.00558 0.00354 0.00216
F11 0.00109 0.00138 -0.00453
F12 -0.00539 -0.00047 -0.00453
F13 -0.00041 0.00139 -0.00099
F14 -0.00087 -0.00121 -0.00194
F15 0.00007 -0.00093 0.00079
F16 -0.00089 -0.00015 -0.00448
F17 0.00443 -0.00555 -0.00921
F18 0.00206 0.00017 -0.00076
F19 0.00099 -0.00032 -0.00388
F20 0.00110 0.00011 -0.00181
F21 0.00140 0.00008 0.00012
F22 0.00104 0.00058 0.00131
F23 -0.00100 0.00008 0.00309
F24 0.00003 0.00323 0.01216
F25 -0.00077 0.00024 -0.00157
F26 0.00422 -0.00296 0.00256
Mn1 0.05736 -0.00720 -0.06225
Mn2 0.00050 -0.00020 0.00288
Mn3 -0.00106 0.00029 -0.00051
Mn4 0.00047 -0.00013 0.00356
Mn5 -0.00437 -0.00126 0.00302
Co1 0.01662 -0.00289 0.02624
Co2 -0.00397 -0.00077 -0.00476
Co3 -0.00001 -0.00024 0.00072

F7 moved by -0.01500 0.00000 -0.00001
F1 -0.01635 -0.00448 0.01160
F2 0.00079 -0.00020 0.00120
F3 0.00278 -0.00018 -0.00396
F4 -0.00046 0.00111 -0.00146
F5 -0.00054 0.00079 -0.00101
F6 0.00074 -0.00007 0.00118
F7 0.09107 -0.01059 -0.04890
F8 0.00026 -0.00122 0.00201
F9 0.00179 0.00064 0.00584
F10 -0.00539 -0.00106 -0.00031
F11 -0.00120 -0.00372 0.00207
F12 0.00309 0.00038 0.00438
F13 0.00003 0.00099 -0.00109
F14 -0.00084 0.00057 0.00043
F15 0.00015 -0.00114 0.00133
F16 -0.00076 -0.00006 -0.00340
F17 -0.00492 0.00815 0.00647
F18 0.00145 -0.00001 -0.00031
F19 0.00075 -0.00025 -0.00268
F20 0.00074 -0.00004 0.00120
F21 -0.00365 -0.00032 0.00228
F22 0.00054 -0.00021 0.00195
F23 -0.00124 0.00016 0.00397
F24 0.00168 -0.00449 -0.01120
F25 -0.00063 0.00034 -0.00098
F26 -0.00229 0.00350 -0.00129
Mn1 -0.05844 0.00746 0.06317
Mn2 0.00052 -0.00042 -0.00083
Mn3 -0.00004 0.00029 -0.00153
Mn4 0.00013 -0.00019 0.00001
Mn5 0.00502 0.00153 -0.00416
Co1 -0.01694 0.00280 -0.02463
Co2 0.00413 0.00067 0.00301
Co3 -0.00195 -0.00073 -0.00415

F7 moved by 0.00000 0.01500 0.00000
F1 0.00488 -0.00098 -0.00763
F2 0.00070 -0.00025 0.00091
F3 0.00116 0.00132 -0.01356
F4 -0.00048 0.00114 -0.00165
F5 -0.00077 0.00073 -0.00079
F6 -0.00100 -0.00020 0.00028
F7 0.01216 -0.05487 -0.01483
F8 0.00054 -0.00151 0.00176
F9 0.00164 0.00060 0.00527
F10 0.00227 0.00260 0.00254
F11 0.00166 0.00045 -0.00343
F12 -0.00130 -0.00428 0.00144
F13 -0.00017 0.00103 -0.00116
F14 -0.00312 0.00260 0.00241
F15 0.00013 -0.00109 0.00122
F16 -0.00081 -0.00009 -0.00378
F17 -0.01032 0.00921 0.01056
F18 0.00165 0.00038 -0.00043
F19 0.00084 -0.00028 -0.00310
F20 0.00086 0.00020 -0.00002
F21 -0.00150 0.00894 0.00095
F22 0.00069 0.00001 0.00179
F23 -0.00115 0.00014 0.00367
F24 0.00151 0.00003 0.00951
F25 -0.00069 0.00028 -0.00120
F26 -0.00309 0.00375 -0.00158
Mn1 -0.00651 0.03777 0.01848
Mn2 0.00046 -0.00023 0.00050
Mn3 -0.00037 0.00023 -0.00108
Mn4 0.00029 -0.00024 0.00124
Mn5 0.00250 -0.00515 -0.00089
Co1 -0.00314 0.00332 -0.00503
Co2 0.00177 -0.00494 0.00040
Co3 -0.00129 -0.00059 -0.00256

F7 moved by 0.00000 -0.01500 0.00000
F1 -0.00695 0.00122 0.00616
F2 0.00068 -0.00026 0.00083
F3 -0.00127 -0.00416 0.01544
F4 -0.00053 0.00120 -0.00180
F5 -0.00083 0.00038 -0.00088
F6 -0.00135 0.00048 0.00070
F7 -0.00903 0.05443 0.01106
F8 0.00061 -0.00166 0.00168
F9 0.00152 0.00057 0.00483
F10 -0.00209 -0.00022 -0.00080
F11 -0.00181 -0.00276 0.00098
F12 -0.00096 0.00421 -0.00145
F13 -0.00020 0.00134 -0.00092
F14 0.00134 -0.00320 -0.00386
F15 0.00009 -0.00097 0.00091
F16 -0.00084 -0.00012 -0.00409
F17 0.01015 -0.00665 -0.01345
F18 0.00187 -0.00022 -0.00060
F19 0.00090 -0.00029 -0.00344
F20 0.00098 -0.00013 -0.00056
F21 -0.00098 -0.00916 0.00146
F22 0.00088 0.00036 0.00147
F23 -0.00109 0.00011 0.00341
F24 0.00020 -0.00114 -0.00859
F25 -0.00071 0.00030 -0.00135
F26 0.00511 -0.00322 0.00288
Mn1 0.00541 -0.03703 -0.01501
Mn2 0.00055 -0.00039 0.00151
Mn3 -0.00072 0.00036 -0.00102
Mn4 0.00030 -0.00008 0.00228
Mn5 -0.00186 0.00543 -0.00025
Co1 0.00289 -0.00322 0.00567
Co2 -0.00158 0.00489 -0.00210
Co3 -0.00070 -0.00039 -0.00092

F7 moved by 0.00240 0.00016 0.01481
F1 -0.00544 -0.00219 -0.00461
F2 0.00113 -0.00017 0.00294
F3 -0.00085 -0.00763 0.01215
F4 0.00003 0.00046 0.00016
F5 0.00037 0.00171 0.00063
F6 -0.00190 -0.00018 0.00814
F7 0.03055 -0.01082 -0.26707
F8 -0.00006 -0.00065 0.00388
F9 0.00280 0.00092 0.01039
F10 0.00647 0.00648 0.00229
F11 -0.00713 -0.00850 0.00551
F12 -0.00391 0.00188 0.01569
F13 0.00079 -0.00002 0.00044
F14 -0.00531 0.00752 0.00584
F15 0.00023 -0.00156 0.00311
F16 -0.00047 0.00019 0.00003
F17 -0.00489 0.00635 -0.00441
F18 0.00095 0.00037 0.00203
F19 -0.00052 0.00008 0.00232
F20 0.00125 0.00014 0.00569
F21 -0.00152 0.00025 -0.01275
F22 0.00041 -0.00087 0.00387
F23 -0.00194 0.00044 0.00758
F24 0.00305 0.00613 0.01238
F25 -0.00006 0.00070 0.00066
F26 0.00696 -0.00682 0.00112
Mn1 -0.03422 0.01050 0.16728
Mn2 0.00094 -0.00059 -0.01399
Mn3 -0.00005 0.00017 -0.01024
Mn4 -0.00029 -0.00050 -0.01047
Mn5 0.00172 -0.00152 0.00453
Co1 0.01619 -0.00101 0.05066
Co2 -0.00053 0.00029 0.01307
Co3 -0.00477 -0.00153 -0.01863

F7 moved by -0.00240 -0.00016 -0.01481
F1 0.00352 0.00274 0.00366
F2 0.00024 -0.00034 -0.00125
F3 0.00061 0.00536 -0.01033
F4 -0.00104 0.00190 -0.00366
F5 -0.00202 -0.00063 -0.00234
F6 -0.00043 0.00045 -0.00762
F7 -0.03594 0.01277 0.27359
F8 0.00121 -0.00255 -0.00049
F9 0.00034 0.00025 -0.00040
F10 -0.00629 -0.00416 -0.00060
F11 0.00698 0.00620 -0.00787
F12 0.00203 -0.00214 -0.01724
F13 -0.00119 0.00244 -0.00256
F14 0.00362 -0.00814 -0.00724
F15 -0.00001 -0.00050 -0.00103
F16 -0.00118 -0.00041 -0.00797
F17 0.00445 -0.00384 0.00236
F18 0.00260 -0.00021 -0.00308
F19 0.00228 -0.00065 -0.00896
F20 0.00056 -0.00007 -0.00638
F21 -0.00064 -0.00048 0.01510
F22 0.00118 0.00126 -0.00067
F23 -0.00028 -0.00020 -0.00061
F24 -0.00173 -0.00781 -0.01181
F25 -0.00135 -0.00013 -0.00326
F26 -0.00509 0.00745 0.00010
Mn1 0.03928 -0.01165 -0.18015
Mn2 0.00002 -0.00001 0.01635
Mn3 -0.00102 0.00041 0.00837
Mn4 0.00090 0.00018 0.01423
Mn5 -0.00113 0.00179 -0.00542
Co1 -0.01412 0.00046 -0.04308
Co2 0.00071 -0.00032 -0.01525
Co3 0.00294 0.00059 0.01573

F8 moved by 0.01500 0.00000 0.00001
F1 -0.00132 -0.00020 -0.00057
F2 0.00068 -0.00023 0.00094
F3 0.00052 -0.00208 0.00166
F4 -0.00037 0.00146 -0.00178
F5 0.02898 -0.00001 0.00293
F6 -0.00124 0.00018 0.00092
F7 0.00158 -0.00011 -0.00246
F8 -0.14642 0.09867 -0.00530
F9 0.01713 -0.00511 0.01283
F10 0.00008 0.00119 0.00096
F11 -0.00003 -0.00108 -0.00115
F12 0.00124 -0.00359 -0.01116
F13 0.01251 -0.01854 0.00213
F14 -0.00081 -0.00037 -0.00067
F15 0.00007 -0.00106 0.00111
F16 -0.00030 0.00043 -0.00303
F17 -0.00056 0.00183 -0.00111
F18 -0.00120 0.00008 0.00202
F19 0.00056 -0.00020 -0.00306
F20 0.00093 0.00002 0.00037
F21 -0.00116 -0.00013 0.00171
F22 -0.00703 -0.00144 0.00045
F23 0.00508 -0.01001 -0.00002
F24 0.00158 -0.00023 0.00111
F25 -0.00061 0.00001 -0.00120
F26 0.00097 0.00030 0.00073
Mn1 -0.00253 0.00043 0.00292
Mn2 0.00056 -0.00040 0.00029
Mn3 0.05394 -0.03871 0.00577
Mn4 -0.00020 -0.00020 0.00150
Mn5 0.00043 0.00016 -0.00139
Co1 0.00000 -0.00002 0.00024
Co2 -0.00012 -0.00023 -0.00313
Co3 0.03707 -0.02081 -0.00432

F8 moved by -0.01500 0.00000 -0.00001
F1 -0.00080 0.00051 -0.00089
F2 0.00069 -0.00029 0.00078
F3 -0.00056 -0.00087 0.00056
F4 -0.00064 0.00088 -0.00168
F5 -0.03012 0.00070 -0.00411
F6 -0.00112 0.00010 0.00004
F7 0.00096 -0.00003 -0.00109
F8 0.15081 -0.10227 0.00691
F9 -0.01431 0.00650 -0.00308
F10 0.00011 0.00122 0.00077
F11 -0.00013 -0.00124 -0.00132
F12 -0.00347 0.00353 0.01124
F13 -0.01290 0.02076 -0.00409
F14 -0.00094 -0.00025 -0.00084
F15 0.00015 -0.00100 0.00101
F16 -0.00134 -0.00064 -0.00483
F17 0.00000 0.00102 -0.00145
F18 0.00460 0.00027 -0.00312
F19 0.00116 -0.00038 -0.00346
F20 0.00091 0.00005 -0.00098
F21 -0.00109 -0.00011 0.00064
F22 0.00861 0.00184 0.00272
F23 -0.00720 0.00997 0.00686
F24 0.00020 -0.00090 -0.00004
F25 -0.00080 0.00057 -0.00136
F26 0.00099 0.00026 0.00051
Mn1 0.00197 -0.00008 -0.00075
Mn2 0.00047 -0.00022 0.00174
Mn3 -0.05332 0.03624 -0.00711
Mn4 0.00079 -0.00012 0.00206
Mn5 0.00021 0.00013 0.00030
Co1 -0.00002 -0.00003 0.00091
Co2 0.00031 0.00016 0.00137
Co3 -0.04419 0.02371 0.00197

F8 moved by 0.00000 0.01500 0.00000
F1 -0.00056 0.00081 -0.00104
F2 0.00043 -0.00060 0.00076
F3 -0.00079 -0.00058 0.00041
F4 -0.00029 0.00044 -0.00166
F5 -0.00579 -0.00723 -0.00107
F6 -0.00092 0.00004 -0.00064
F7 0.00091 0.00001 -0.00073
F8 0.09859 -0.18875 0.03625
F9 -0.00805 0.00304 0.00009
F10 0.00014 0.00127 0.00075
F11 -0.00017 -0.00131 -0.00135
F12 -0.00561 0.00347 0.01312
F13 -0.01838 0.02529 -0.00205
F14 -0.00099 -0.00020 -0.00086
F15 -0.00006 -0.00072 0.00093
F16 -0.00060 -0.00012 -0.00253
F17 0.00014 0.00085 -0.00154
F18 -0.00016 0.00478 -0.01230
F19 0.00169 0.00039 -0.00669
F20 0.00101 0.00006 -0.00044
F21 -0.00110 -0.00012 0.00061
F22 0.00721 0.03341 0.00121
F23 -0.00768 0.00713 0.00716
F24 0.00018 -0.00102 -0.00002
F25 -0.00049 0.00092 -0.00131
F26 0.00102 0.00021 0.00049
Mn1 0.00180 -0.00053 -0.00157
Mn2 -0.00043 0.00014 0.00340
Mn3 -0.05374 0.10740 -0.02450
Mn4 0.00045 0.00002 0.00117
Mn5 0.00032 0.00016 0.00026
Co1 0.00000 -0.00004 0.00106
Co2 0.00059 0.00067 0.00253
Co3 -0.00866 0.01073 -0.00970

F8 moved by 0.00000 -0.01500 0.00000
F1 -0.00156 -0.00050 -0.00042
F2 0.00095 0.00008 0.00098
F3 0.00075 -0.00237 0.00182
F4 -0.00072 0.00190 -0.00180
F5 0.00431 0.00873 -0.00068
F6 -0.00144 0.00025 0.00160
F7 0.00164 -0.00014 -0.00281
F8 -0.10232 0.19523 -0.03636
F9 0.01110 -0.00202 0.00991
F10 0.00005 0.00115 0.00098
F11 0.00001 -0.00102 -0.00112
F12 0.00333 -0.00360 -0.01305
F13 0.01853 -0.02357 0.00025
F14 -0.00076 -0.00042 -0.00065
F15 0.00028 -0.00134 0.00119
F16 -0.00103 -0.00008 -0.00533
F17 -0.00070 0.00200 -0.00102
F18 0.00364 -0.00449 0.01150
F19 0.00004 -0.00097 0.00013
F20 0.00083 0.00001 -0.00015
F21 -0.00116 -0.00011 0.00175
F22 -0.00596 -0.03331 0.00207
F23 0.00569 -0.00698 -0.00036
F24 0.00160 -0.00012 0.00108
F25 -0.00091 -0.00034 -0.00125
F26 0.00094 0.00035 0.00075
Mn1 -0.00238 0.00089 0.00374
Mn2 0.00146 -0.00075 -0.00140
Mn3 0.05944 -0.11753 0.02537
Mn4 0.00013 -0.00035 0.00236
Mn5 0.00032 0.00013 -0.00137
Co1 -0.00002 0.00000 0.00007
Co2 -0.00042 -0.00075 -0.00432
Co3 0.00433 -0.00993 0.00674

F8 moved by 0.00240 0.00016 0.01481
F1 -0.00101 0.00016 -0.00010
F2 0.00073 -0.00033 0.00132
F3 0.00008 -0.00159 0.00160
F4 -0.00046 0.00126 -0.00160
F5 0.00675 -0.00355 -0.00120
F6 -0.00150 0.00025 0.00295
F7 0.00104 -0.00004 0.00034
F8 -0.02851 0.04873 -0.07092
F9 0.00776 -0.00239 0.00553
F10 0.00016 0.00136 0.00143
F11 -0.00004 -0.00103 -0.00067
F12 -0.00575 0.00409 0.00794
F13 0.00491 -0.00288 -0.00626
F14 -0.00072 -0.00038 -0.00019
F15 0.00004 -0.00114 0.00156
F16 0.00053 0.00078 -0.00104
F17 -0.00022 0.00124 -0.00077
F18 0.00665 -0.01490 0.01241
F19 -0.00009 -0.00162 0.00083
F20 0.00088 0.00002 0.00298
F21 -0.00141 -0.00017 0.00312
F22 -0.00059 0.00085 -0.00217
F23 -0.00697 0.00828 0.00041
F24 0.00112 -0.00051 0.00097
F25 -0.00068 0.00029 -0.00119
F26 0.00115 0.00018 0.00120
Mn1 0.00014 0.00052 -0.00341
Mn2 0.00175 -0.00061 -0.00264
Mn3 0.02709 -0.04015 0.04701
Mn4 -0.00057 -0.00014 -0.00121
Mn5 0.00078 0.00018 -0.00466
Co1 -0.00037 0.00013 -0.00223
Co2 -0.00058 -0.00037 -0.00430
Co3 -0.01209 0.00348 0.01317

F8 moved by -0.00240 -0.00016 -0.01481
F1 -0.00112 0.00014 -0.00137
F2 0.00066 -0.00018 0.00041
F3 -0.00012 -0.00136 0.00062
F4 -0.00054 0.00108 -0.00185
F5 -0.00809 0.00463 -0.00049
F6 -0.00085 0.00003 -0.00201
F7 0.00151 -0.00010 -0.00391
F8 0.02878 -0.05074 0.07482
F9 -0.00473 0.00362 0.00452
F10 0.00003 0.00105 0.00029
F11 -0.00012 -0.00130 -0.00180
F12 0.00333 -0.00404 -0.00779
F13 -0.00521 0.00511 0.00418
F14 -0.00104 -0.00024 -0.00133
F15 0.00018 -0.00093 0.00056
F16 -0.00223 -0.00104 -0.00694
F17 -0.00035 0.00161 -0.00179
F18 -0.00306 0.01446 -0.01278
F19 0.00185 0.00113 -0.00749
F20 0.00095 0.00005 -0.00362
F21 -0.00085 -0.00006 -0.00080
F22 0.00213 -0.00042 0.00545
F23 0.00483 -0.00806 0.00659
F24 0.00067 -0.00062 0.00009
F25 -0.00072 0.00029 -0.00136
F26 0.00081 0.00038 0.00004
Mn1 -0.00072 -0.00015 0.00562
Mn2 -0.00075 0.00000 0.00467
Mn3 -0.02808 0.04042 -0.04970
Mn4 0.00117 -0.00019 0.00476
Mn5 -0.00015 0.00011 0.00361
Co1 0.00035 -0.00018 0.00339
Co2 0.00075 0.00029 0.00252
Co3 0.01074 -0.00478 -0.01689

F9 moved by 0.01500 0.00000 0.00001
F1 -0.00087 0.00035 -0.00043
F2 0.00073 -0.00010 0.00123
F3 -0.00019 -0.00132 0.00113
F4 -0.00006 0.00170 -0.00003
F5 -0.00214 0.00222 -0.00291
F6 -0.00119 0.00010 0.00125
F7 0.00104 0.00000 -0.00050
F8 0.01636 -0.01131 0.00573
F9 -0.08188 -0.00988 -0.13852
F10 0.00014 0.00128 0.00111
F11 -0.00007 -0.00109 -0.00095
F12 -0.00171 0.00029 0.00327
F13 0.00086 -0.00428 -0.00650
F14 -0.00079 -0.00033 -0.00047
F15 0.00024 -0.00126 0.00137
F16 -0.00034 -0.00199 -0.00568
F17 -0.00019 0.00120 -0.00098
F18 0.00233 -0.00008 -0.00089
F19 0.00890 -0.00091 -0.00206
F20 0.00080 0.00002 0.00074
F21 -0.00123 -0.00014 0.00199
F22 0.00876 0.01055 0.00493
F23 0.00211 0.00019 -0.00047
F24 0.00077 -0.00067 0.00061
F25 -0.00086 -0.00044 0.00003
F26 0.00106 0.00022 0.00087
Mn1 0.00091 -0.00010 -0.00149
Mn2 -0.00002 0.00032 -0.00221
Mn3 -0.01085 0.00342 0.00464
Mn4 0.00116 -0.00051 0.00075
Mn5 0.00042 0.00014 -0.00233
Co1 -0.00019 0.00005 -0.00076
Co2 -0.00008 -0.00005 -0.00162
Co3 0.05607 0.01243 0.13938

F9 moved by -0.01500 0.00000 -0.00001
F1 -0.00126 -0.00003 -0.00104
F2 0.00064 -0.00042 0.00050
F3 0.00015 -0.00163 0.00109
F4 -0.00093 0.00064 -0.00344
F5 0.00060 -0.00097 0.00116
F6 -0.00116 0.00019 -0.00029
F7 0.00152 -0.00014 -0.00309
F8 -0.01506 0.00787 -0.00205
F9 0.08612 0.01075 0.14544
F10 0.00006 0.00115 0.00061
F11 -0.00010 -0.00125 -0.00152
F12 -0.00055 -0.00035 -0.00314
F13 -0.00109 0.00661 0.00443
F14 -0.00098 -0.00029 -0.00105
F15 -0.00002 -0.00081 0.00075
F16 -0.00133 0.00174 -0.00221
F17 -0.00038 0.00165 -0.00157
F18 0.00120 0.00024 -0.00015
F19 -0.00722 0.00042 -0.00477
F20 0.00105 0.00005 -0.00136
F21 -0.00104 -0.00010 0.00038
F22 -0.00710 -0.01006 -0.00162
F23 -0.00433 0.00005 0.00755
F24 0.00102 -0.00047 0.00046
F25 -0.00052 0.00102 -0.00257
F26 0.00091 0.00034 0.00038
Mn1 -0.00147 0.00044 0.00363
Mn2 0.00102 -0.00093 0.00425
Mn3 0.00963 -0.00275 -0.00680
Mn4 -0.00055 0.00019 0.00278
Mn5 0.00022 0.00015 0.00124
Co1 0.00017 -0.00010 0.00190
Co2 0.00026 -0.00002 -0.00014
Co3 -0.05948 -0.01316 -0.13955

F9 moved by 0.00000 0.01500 0.00000
F1 -0.00104 0.00018 -0.00065
F2 0.00043 -0.00060 0.00093
F3 -0.00001 -0.00139 0.00128
F4 0.00022 0.00142 -0.00019
F5 0.00406 0.00782 -0.00951
F6 -0.00117 0.00007 0.00046
F7 0.00122 -0.00006 -0.00145
F8 -0.00524 0.00098 -0.00041
F9 -0.00807 -0.03073 -0.02445
F10 0.00012 0.00125 0.00094
F11 -0.00008 -0.00116 -0.00116
F12 -0.00124 -0.00023 0.00044
F13 -0.00594 0.00610 0.00620
F14 -0.00087 -0.00030 -0.00068
F15 0.00005 -0.00096 0.00117
F16 -0.00286 0.00407 -0.00056
F17 -0.00026 0.00136 -0.00120
F18 0.00187 0.00080 -0.00022
F19 0.00086 -0.00080 -0.00461
F20 0.00097 0.00006 0.00042
F21 -0.00118 -0.00012 0.00145
F22 0.01185 0.00963 0.00510
F23 -0.00107 0.00980 0.00302
F24 0.00087 -0.00071 0.00051
F25 -0.00124 0.00138 -0.00444
F26 0.00101 0.00025 0.00070
Mn1 -0.00009 0.00038 0.00038
Mn2 0.00063 0.00092 0.00111
Mn3 -0.00507 -0.01227 -0.00051
Mn4 -0.00030 -0.00096 0.00027
Mn5 0.00043 0.00015 -0.00119
Co1 -0.00004 -0.00001 0.00026
Co2 0.00002 -0.00019 -0.00113
Co3 0.01115 0.00390 0.02792

F9 moved by 0.00000 -0.01500 0.00000
F1 -0.00108 0.00013 -0.00083
F2 0.00095 0.00009 0.00080
F3 -0.00004 -0.00156 0.00095
F4 -0.00123 0.00092 -0.00329
F5 -0.00564 -0.00668 0.00803
F6 -0.00119 0.00021 0.00048
F7 0.00134 -0.00008 -0.00214
F8 0.00635 -0.00407 0.00386
F9 0.01245 0.03289 0.03727
F10 0.00007 0.00117 0.00078
F11 -0.00007 -0.00117 -0.00131
F12 -0.00105 0.00015 -0.00043
F13 0.00557 -0.00378 -0.00819
F14 -0.00089 -0.00032 -0.00084
F15 0.00017 -0.00111 0.00095
F16 0.00131 -0.00442 -0.00745
F17 -0.00031 0.00150 -0.00136
F18 0.00164 -0.00064 -0.00078
F19 0.00088 0.00022 -0.00192
F20 0.00087 0.00002 -0.00107
F21 -0.00108 -0.00011 0.00087
F22 -0.01017 -0.00921 -0.00175
F23 -0.00142 -0.00958 0.00415
F24 0.00091 -0.00042 0.00056
F25 -0.00017 -0.00080 0.00181
F26 0.00094 0.00031 0.00054
Mn1 -0.00049 -0.00003 0.00181
Mn2 0.00038 -0.00154 0.00093
Mn3 0.00400 0.01283 -0.00170
Mn4 0.00092 0.00063 0.00332
Mn5 0.00020 0.00013 0.00014
Co1 0.00002 -0.00004 0.00091
Co2 0.00016 0.00012 -0.00063
Co3 -0.01432 -0.00575 -0.03426

F9 moved by 0.00240 0.00016 0.01481
F1 -0.00026 0.00093 0.00067
F2 0.00137 0.00048 0.00212
F3 -0.00023 -0.00131 0.00233
F4 0.00109 0.00294 0.00232
F5 -0.00814 -0.01350 0.00881
F6 -0.00156 0.00029 0.00621
F7 0.00044 0.00017 0.00402
F8 0.01097 -0.00799 0.00150
F9 -0.15941 -0.03371 -0.41435
F10 0.00025 0.00155 0.00222
F11 0.00005 -0.00079 0.00018
F12 -0.00204 0.00089 0.00994
F13 -0.01105 0.01330 0.00709
F14 -0.00044 -0.00050 0.00067
F15 0.00049 -0.00182 0.00230
F16 -0.00259 0.00347 -0.00254
F17 0.00023 0.00050 0.00010
F18 0.00206 0.00020 -0.00135
F19 0.00198 -0.00155 0.00171
F20 0.00058 -0.00006 0.00602
F21 -0.00175 -0.00025 0.00576
F22 0.00903 0.00891 0.00123
F23 0.00291 -0.00016 -0.00674
F24 0.00080 -0.00081 0.00179
F25 0.00074 -0.00375 0.00590
F26 0.00137 0.00006 0.00198
Mn1 0.00203 -0.00039 -0.01083
Mn2 -0.00189 -0.00016 -0.01011
Mn3 0.00002 0.00031 0.01809
Mn4 0.00046 -0.00085 -0.00508
Mn5 0.00110 0.00013 -0.01017
Co1 -0.00093 0.00037 -0.00638
Co2 -0.00015 -0.00025 -0.00582
Co3 0.15248 0.03338 0.38062

F9 moved by -0.00240 -0.00016 -0.01481
F1 -0.00185 -0.00058 -0.00213
F2 0.00002 -0.00099 -0.00037
F3 0.00017 -0.00160 -0.00011
F4 -0.00216 -0.00067 -0.00591
F5 0.00629 0.01426 -0.01038
F6 -0.00081 0.00000 -0.00515
F7 0.00209 -0.00030 -0.00746
F8 -0.00962 0.00471 0.00174
F9 0.14781 0.03142 0.39190
F10 -0.00006 0.00086 -0.00048
F11 -0.00020 -0.00153 -0.00263
F12 -0.00016 -0.00092 -0.00932
F13 0.01036 -0.01064 -0.00911
F14 -0.00132 -0.00014 -0.00217
F15 -0.00026 -0.00026 -0.00016
F16 0.00096 -0.00374 -0.00527
F17 -0.00078 0.00232 -0.00263
F18 0.00149 -0.00004 0.00024
F19 -0.00036 0.00101 -0.00820
F20 0.00127 0.00014 -0.00653
F21 -0.00053 0.00000 -0.00335
F22 -0.00734 -0.00838 0.00185
F23 -0.00498 0.00038 0.01360
F24 0.00097 -0.00036 -0.00071
F25 -0.00217 0.00450 -0.00872
F26 0.00060 0.00051 -0.00071
Mn1 -0.00251 0.00071 0.01276
Mn2 0.00290 -0.00047 0.01192
Mn3 -0.00125 0.00021 -0.01966
Mn4 0.00013 0.00054 0.00848
Mn5 -0.00045 0.00016 0.00894
Co1 0.00089 -0.00041 0.00741
Co2 0.00032 0.00018 0.00403
Co3 -0.13946 -0.03089 -0.35152

F10 moved by 0.01500 0.00000 0.00001
F1 -0.00204 -0.00013 0.00103
F2 0.00119 0.00001 0.00157
F3 0.00052 -0.00206 0.00107
F4 -0.00066 0.00150 -0.00177
F5 -0.00077 0.00059 -0.00078
F6 0.00019 0.00257 -0.00815
F7 0.00673 0.00207 0.00368
F8 0.00056 -0.00155 0.00179
F9 0.00162 0.00061 0.00519
F10 -0.13641 -0.10070 -0.00498
F11 0.00219 0.00612 0.00213
F12 -0.00130 0.00006 0.00095
F13 -0.00016 0.00115 -0.00098
F14 0.02820 0.00476 0.00426
F15 0.00051 -0.00152 0.00137
F16 -0.00074 -0.00007 -0.00377
F17 -0.00063 0.00187 -0.00126
F18 0.00171 0.00004 -0.00050
F19 0.00126 -0.00039 -0.00386
F20 -0.00105 -0.00069 0.00044
F21 0.00355 0.01009 -0.00397
F22 0.00078 0.00014 0.00169
F23 -0.00114 0.00012 0.00368
F24 0.00146 0.00012 0.00060
F25 -0.00086 0.00007 -0.00119
F26 -0.00330 -0.00475 -0.00063
Mn1 -0.00040 -0.00071 -0.00215
Mn2 -0.00154 0.00017 0.00292
Mn3 -0.00054 0.00031 -0.00139
Mn4 0.00010 -0.00023 -0.00003
Mn5 0.06350 0.05684 0.01237
Co1 0.03748 0.02381 -0.00824
Co2 0.00112 0.00031 0.00133
Co3 -0.00112 -0.00053 -0.00225

F10 moved by -0.01500 0.00000 -0.00001
F1 -0.00004 0.00046 -0.00243
F2 0.00019 -0.00052 0.00015
F3 -0.00057 -0.00088 0.00115
F4 -0.00034 0.00084 -0.00169
F5 -0.00085 0.00051 -0.00088
F6 -0.00250 -0.00231 0.00907
F7 -0.00422 -0.00229 -0.00741
F8 0.00059 -0.00163 0.00165
F9 0.00153 0.00056 0.00490
F10 0.13863 0.10247 0.00456
F11 -0.00204 -0.00795 -0.00450
F12 -0.00098 -0.00014 -0.00096
F13 -0.00022 0.00124 -0.00109
F14 -0.02926 -0.00495 -0.00522
F15 -0.00029 -0.00054 0.00076
F16 -0.00091 -0.00014 -0.00410
F17 0.00007 0.00098 -0.00130
F18 0.00181 0.00013 -0.00052
F19 0.00048 -0.00017 -0.00269
F20 0.00281 0.00063 -0.00103
F21 -0.00575 -0.01008 0.00599
F22 0.00080 0.00024 0.00156
F23 -0.00110 0.00013 0.00339
F24 0.00033 -0.00125 0.00046
F25 -0.00054 0.00051 -0.00136
F26 0.00511 0.00536 0.00176
Mn1 -0.00024 0.00102 0.00435
Mn2 0.00253 -0.00077 -0.00085
Mn3 -0.00055 0.00027 -0.00070
Mn4 0.00050 -0.00011 0.00358
Mn5 -0.06191 -0.05398 -0.01269
Co1 -0.04132 -0.02680 0.01056
Co2 -0.00091 -0.00035 -0.00308
Co3 -0.00085 -0.00044 -0.00117

F10 moved by 0.00000 0.01500 0.00000
F1 -0.00083 -0.00117 0.00208
F2 0.00133 0.00022 0.00170
F3 0.00068 -0.00235 0.00112
F4 -0.00076 0.00163 -0.00165
F5 -0.00073 0.00062 -0.00070
F6 0.00209 0.00251 -0.00883
F7 0.00357 0.00138 0.00323
F8 0.00056 -0.00153 0.00188
F9 0.00164 0.00063 0.00539
F10 -0.10481 -0.22689 -0.03701
F11 0.00714 0.01962 -0.00103
F12 -0.00129 0.00013 0.00160
F13 -0.00014 0.00110 -0.00090
F14 0.00250 -0.00521 -0.00096
F15 0.00052 -0.00164 0.00135
F16 -0.00066 -0.00007 -0.00344
F17 -0.00075 0.00240 -0.00138
F18 0.00165 0.00001 -0.00033
F19 0.00128 -0.00039 -0.00390
F20 0.00234 0.00216 0.00635
F21 0.00574 0.00761 -0.00459
F22 0.00079 0.00011 0.00179
F23 -0.00117 0.00013 0.00389
F24 0.00171 0.00052 0.00062
F25 -0.00091 -0.00003 -0.00108
F26 -0.00412 0.03054 0.00138
Mn1 -0.00129 -0.00135 -0.00383
Mn2 -0.00138 0.00008 0.00304
Mn3 -0.00056 0.00031 -0.00191
Mn4 -0.00031 0.00002 -0.00142
Mn5 0.07342 0.16267 0.03637
Co1 0.01303 0.00614 0.00279
Co2 0.00090 0.00072 0.00149
Co3 -0.00120 -0.00057 -0.00289

F10 moved by 0.00000 -0.01500 0.00000
F1 -0.00123 0.00153 -0.00342
F2 0.00005 -0.00072 0.00004
F3 -0.00072 -0.00063 0.00114
F4 -0.00024 0.00072 -0.00181
F5 -0.00088 0.00047 -0.00096
F6 -0.00443 -0.00218 0.00974
F7 -0.00102 -0.00144 -0.00677
F8 0.00059 -0.00164 0.00157
F9 0.00149 0.00054 0.00472
F10 0.09850 0.21615 0.03422
F11 -0.00633 -0.02094 -0.00116
F12 -0.00100 -0.00021 -0.00157
F13 -0.00025 0.00128 -0.00117
F14 -0.00402 0.00404 -0.00063
F15 -0.00029 -0.00043 0.00077
F16 -0.00099 -0.00014 -0.00443
F17 0.00019 0.00049 -0.00123
F18 0.00185 0.00015 -0.00068
F19 0.00046 -0.00017 -0.00264
F20 -0.00056 -0.00222 -0.00673
F21 -0.00776 -0.00775 0.00648
F22 0.00079 0.00027 0.00148
F23 -0.00107 0.00012 0.00320
F24 0.00007 -0.00163 0.00042
F25 -0.00049 0.00060 -0.00147
F26 0.00558 -0.02930 -0.00018
Mn1 0.00065 0.00162 0.00592
Mn2 0.00236 -0.00070 -0.00097
Mn3 -0.00054 0.00027 -0.00020
Mn4 0.00088 -0.00034 0.00491
Mn5 -0.06531 -0.14928 -0.03343
Co1 -0.01494 -0.00740 -0.00116
Co2 -0.00066 -0.00072 -0.00322
Co3 -0.00076 -0.00040 -0.00058

F10 moved by 0.00240 0.00016 0.01481
F1 0.00121 0.00170 0.00945
F2 0.00089 -0.00014 0.00139
F3 0.00043 -0.00202 0.00152
F4 -0.00046 0.00105 -0.00113
F5 -0.00062 0.00066 -0.00026
F6 -0.00492 -0.00253 0.00614
F7 0.00336 0.00193 0.00038
F8 0.00067 -0.00169 0.00229
F9 0.00183 0.00067 0.00638
F10 -0.02817 -0.05323 -0.07006
F11 0.00341 -0.00002 -0.00759
F12 -0.00105 0.00027 0.00287
F13 -0.00009 0.00101 -0.00047
F14 0.00778 0.00496 -0.00183
F15 0.00017 -0.00112 0.00134
F16 -0.00069 -0.00011 -0.00261
F17 -0.00033 0.00159 -0.00106
F18 0.00146 0.00012 0.00171
F19 0.00054 -0.00013 -0.00183
F20 0.00491 0.01127 0.00937
F21 -0.00815 -0.01037 -0.00141
F22 0.00092 0.00022 0.00223
F23 -0.00144 0.00023 0.00496
F24 0.00184 0.00047 0.00104
F25 -0.00058 0.00039 -0.00075
F26 0.00008 -0.00138 -0.00402
Mn1 -0.00340 -0.00221 -0.00406
Mn2 0.00088 -0.00090 -0.00322
Mn3 -0.00038 0.00023 -0.00497
Mn4 -0.00016 0.00019 -0.00252
Mn5 0.03327 0.05282 0.05236
Co1 -0.01279 -0.00459 0.01349
Co2 0.00102 0.00137 -0.00319
Co3 -0.00143 -0.00067 -0.00568

F10 moved by -0.00240 -0.00016 -0.01481
F1 -0.00338 -0.00145 -0.01137
F2 0.00049 -0.00036 0.00033
F3 -0.00048 -0.00095 0.00073
F4 -0.00054 0.00130 -0.00232
F5 -0.00099 0.00044 -0.00140
F6 0.00247 0.00271 -0.00513
F7 -0.00089 -0.00211 -0.00397
F8 0.00049 -0.00148 0.00115
F9 0.00131 0.00050 0.00370
F10 0.02737 0.05434 0.07281
F11 -0.00350 -0.00219 0.00503
F12 -0.00124 -0.00035 -0.00287
F13 -0.00029 0.00137 -0.00161
F14 -0.00921 -0.00558 0.00028
F15 0.00005 -0.00095 0.00078
F16 -0.00095 -0.00010 -0.00526
F17 -0.00022 0.00128 -0.00152
F18 0.00205 0.00004 -0.00274
F19 0.00121 -0.00044 -0.00473
F20 -0.00301 -0.01074 -0.00941
F21 0.00601 0.01021 0.00370
F22 0.00066 0.00016 0.00103
F23 -0.00080 0.00002 0.00211
F24 -0.00010 -0.00162 0.00001
F25 -0.00082 0.00019 -0.00181
F26 0.00181 0.00186 0.00527
Mn1 0.00287 0.00260 0.00623
Mn2 0.00013 0.00027 0.00530
Mn3 -0.00072 0.00035 0.00290
Mn4 0.00074 -0.00049 0.00604
Mn5 -0.03238 -0.05188 -0.05406
Co1 0.01325 0.00481 -0.01270
Co2 -0.00084 -0.00145 0.00142
Co3 -0.00053 -0.00030 0.00226

F11 moved by 0.01500 0.00000 0.00001
F1 -0.00030 0.00070 -0.00002
F2 -0.00080 -0.00065 0.00291
F3 -0.00036 -0.00097 0.00113
F4 -0.00024 0.00078 -0.00169
F5 -0.00083 0.00051 -0.00077
F6 0.00596 0.00268 0.00648
F7 0.00241 0.00167 -0.00911
F8 0.00063 -0.00168 0.00175
F9 0.00159 0.00058 0.00517
F10 0.00205 0.00768 0.00388
F11 -0.13910 -0.10332 -0.00750
F12 -0.00083 -0.00019 -0.00088
F13 -0.00022 0.00122 -0.00098
F14 -0.00494 -0.00483 -0.00194
F15 -0.00006 -0.00078 0.00109
F16 -0.00095 -0.00016 -0.00402
F17 0.00027 0.00074 -0.00094
F18 0.00175 0.00012 0.00008
F19 0.00064 -0.00021 -0.00264
F20 0.00421 0.00800 -0.00607
F21 -0.00397 -0.00121 0.00046
F22 0.00084 0.00027 0.00167
F23 -0.00118 0.00015 0.00369
F24 0.00047 -0.00099 0.00066
F25 -0.00028 0.00087 -0.00119
F26 0.02904 0.00531 0.00538
Mn1 -0.00214 0.00079 0.00275
Mn2 0.00049 -0.00103 -0.00227
Mn3 -0.00046 0.00026 -0.00156
Mn4 0.00187 0.00040 0.00451
Mn5 0.06242 0.05656 0.01460
Co1 0.04283 0.02720 -0.01003
Co2 0.00012 0.00002 -0.00251
Co3 -0.00091 -0.00047 -0.00188

F11 moved by -0.01500 0.00000 -0.00001
F1 -0.00182 -0.00038 -0.00144
F2 0.00214 0.00013 -0.00130
F3 0.00031 -0.00198 0.00109
F4 -0.00077 0.00156 -0.00176
F5 -0.00079 0.00059 -0.00090
F6 -0.00825 -0.00230 -0.00538
F7 0.00011 -0.00180 0.00557
F8 0.00053 -0.00150 0.00169
F9 0.00156 0.00059 0.00491
F10 -0.00218 -0.00577 -0.00227
F11 0.13668 0.10151 0.00713
F12 -0.00146 0.00011 0.00087
F13 -0.00016 0.00116 -0.00110
F14 0.00335 0.00413 0.00054
F15 0.00028 -0.00128 0.00103
F16 -0.00069 -0.00005 -0.00385
F17 -0.00084 0.00211 -0.00162
F18 0.00177 0.00004 -0.00111
F19 0.00110 -0.00036 -0.00391
F20 -0.00239 -0.00812 0.00573
F21 0.00182 0.00116 0.00184
F22 0.00075 0.00010 0.00159
F23 -0.00106 0.00010 0.00338
F24 0.00130 -0.00014 0.00040
F25 -0.00113 -0.00030 -0.00137
F26 -0.02780 -0.00518 -0.00468
Mn1 0.00156 -0.00046 -0.00060
Mn2 0.00057 0.00045 0.00430
Mn3 -0.00063 0.00033 -0.00052
Mn4 -0.00131 -0.00076 -0.00097
Mn5 -0.06269 -0.05883 -0.01631
Co1 -0.03889 -0.02427 0.00999
Co2 0.00007 -0.00008 0.00076
Co3 -0.00106 -0.00050 -0.00154

F11 moved by 0.00000 0.01500 0.00000
F1 -0.00006 0.00097 0.00017
F2 0.00075 -0.00240 0.00370
F3 -0.00055 -0.00077 0.00131
F4 -0.00024 0.00067 -0.00167
F5 -0.00081 0.00051 -0.00067
F6 0.00169 0.00169 0.00524
F7 0.00383 0.00151 -0.00964
F8 0.00065 -0.00173 0.00184
F9 0.00162 0.00059 0.00540
F10 0.00665 0.02098 0.00045
F11 -0.09921 -0.21915 -0.04068
F12 -0.00083 -0.00018 -0.00072
F13 -0.00022 0.00121 -0.00088
F14 -0.00499 0.02797 0.00019
F15 -0.00005 -0.00041 0.00097
F16 -0.00100 -0.00020 -0.00378
F17 0.00034 0.00056 -0.00088
F18 0.00169 0.00016 0.00063
F19 0.00059 -0.00015 -0.00226
F20 0.00573 0.00613 -0.00750
F21 0.00027 0.00305 0.00751
F22 0.00087 0.00031 0.00176
F23 -0.00125 0.00017 0.00394
F24 0.00037 -0.00116 0.00080
F25 -0.00010 0.00116 -0.00115
F26 0.00429 -0.00395 0.00051
Mn1 -0.00192 0.00077 0.00269
Mn2 -0.00035 -0.00158 -0.00365
Mn3 -0.00040 0.00023 -0.00226
Mn4 0.00201 0.00093 0.00472
Mn5 0.06692 0.15521 0.03757
Co1 0.01473 0.00717 0.00282
Co2 -0.00006 0.00022 -0.00380
Co3 -0.00095 -0.00049 -0.00247

F11 moved by 0.00000 -0.01500 0.00000
F1 -0.00204 -0.00067 -0.00163
F2 0.00059 0.00185 -0.00214
F3 0.00050 -0.00221 0.00094
F4 -0.00077 0.00168 -0.00179
F5 -0.00080 0.00059 -0.00100
F6 -0.00403 -0.00151 -0.00434
F7 -0.00129 -0.00169 0.00612
F8 0.00050 -0.00144 0.00159
F9 0.00150 0.00058 0.00467
F10 -0.00744 -0.01957 0.00099
F11 0.10576 0.23053 0.04280
F12 -0.00146 0.00010 0.00069
F13 -0.00017 0.00118 -0.00120
F14 0.00373 -0.02918 -0.00166
F15 0.00027 -0.00166 0.00116
F16 -0.00064 0.00000 -0.00409
F17 -0.00089 0.00232 -0.00172
F18 0.00182 0.00000 -0.00170
F19 0.00115 -0.00042 -0.00433
F20 -0.00405 -0.00611 0.00732
F21 -0.00245 -0.00313 -0.00545
F22 0.00071 0.00006 0.00149
F23 -0.00098 0.00007 0.00312
F24 0.00138 0.00003 0.00024
F25 -0.00132 -0.00061 -0.00141
F26 -0.00258 0.00507 0.00081
Mn1 0.00136 -0.00041 -0.00053
Mn2 0.00143 0.00106 0.00579
Mn3 -0.00070 0.00035 0.00024
Mn4 -0.00149 -0.00134 -0.00121
Mn5 -0.07396 -0.16867 -0.04262
Co1 -0.01290 -0.00605 -0.00214
Co2 0.00026 -0.00028 0.00210
Co3 -0.00100 -0.00048 -0.00092

F11 moved by 0.00240 0.00016 0.01481
F1 -0.00072 0.00036 -0.00004
F2 0.00286 0.00100 0.01594
F3 -0.00006 -0.00158 0.00179
F4 -0.00030 0.00086 -0.00138
F5 -0.00063 0.00064 -0.00026
F6 0.00150 0.00252 0.00131
F7 -0.00174 -0.00191 0.00414
F8 0.00067 -0.00171 0.00228
F9 0.00185 0.00066 0.00643
F10 0.00375 0.00251 -0.00545
F11 -0.02997 -0.06051 -0.08010
F12 -0.00128 0.00024 0.00295
F13 -0.00010 0.00103 -0.00047
F14 -0.00174 -0.00204 -0.00522
F15 0.00025 -0.00105 0.00104
F16 -0.00096 -0.00024 -0.00279
F17 -0.00021 0.00132 -0.00083
F18 0.00147 0.00025 0.00189
F19 0.00082 0.00001 -0.00169
F20 -0.00560 -0.00870 -0.00342
F21 0.00348 0.01433 0.01212
F22 0.00093 0.00025 0.00222
F23 -0.00147 0.00024 0.00497
F24 0.00104 -0.00047 0.00113
F25 0.00022 0.00123 -0.00082
F26 0.00922 0.00569 -0.00037
Mn1 0.00031 -0.00046 -0.00397
Mn2 -0.00309 -0.00291 -0.00283
Mn3 -0.00032 0.00021 -0.00496
Mn4 0.00239 0.00185 -0.00046
Mn5 0.03163 0.05130 0.05374
Co1 -0.01229 -0.00424 0.01343
Co2 -0.00044 0.00001 -0.00445
Co3 -0.00145 -0.00066 -0.00570

F11 moved by -0.00240 -0.00016 -0.01481
F1 -0.00139 -0.00005 -0.00141
F2 -0.00141 -0.00144 -0.01360
F3 0.00001 -0.00139 0.00045
F4 -0.00070 0.00148 -0.00208
F5 -0.00098 0.00046 -0.00140
F6 -0.00376 -0.00219 -0.00035
F7 0.00437 0.00186 -0.00781
F8 0.00048 -0.00146 0.00116
F9 0.00129 0.00051 0.00367
F10 -0.00364 -0.00022 0.00724
F11 0.03072 0.05950 0.07628
F12 -0.00101 -0.00032 -0.00293
F13 -0.00029 0.00135 -0.00161
F14 0.00007 0.00149 0.00370
F15 -0.00003 -0.00101 0.00108
F16 -0.00069 0.00002 -0.00507
F17 -0.00035 0.00155 -0.00174
F18 0.00204 -0.00009 -0.00291
F19 0.00092 -0.00057 -0.00486
F20 0.00732 0.00869 0.00285
F21 -0.00581 -0.01517 -0.01045
F22 0.00066 0.00012 0.00104
F23 -0.00077 0.00001 0.00211
F24 0.00072 -0.00066 -0.00008
F25 -0.00160 -0.00064 -0.00174
F26 -0.00758 -0.00513 0.00163
Mn1 -0.00088 0.00082 0.00612
Mn2 0.00405 0.00226 0.00490
Mn3 -0.00077 0.00037 0.00287
Mn4 -0.00177 -0.00216 0.00403
Mn5 -0.03114 -0.05149 -0.05408
Co1 0.01177 0.00390 -0.01192
Co2 0.00064 -0.00008 0.00271
Co3 -0.00051 -0.00031 0.00225

F12 moved by 0.01500 0.00000 0.00001
F1 -0.00182 0.00324 0.00857
F2 0.00067 -0.00024 0.00072
F3 0.00332 -0.00635 -0.00512
F4 -0.00053 0.00125 -0.00184
F5 0.00541 0.00769 0.00284
F6 -0.00114 0.00014 -0.00037
F7 -0.00296 -0.00023 -0.00401
F8 0.00290 -0.00605 -0.00323
F9 0.00100 0.00049 0.00418
F10 -0.00006 0.00106 0.00099
F11 0.00024 -0.00085 -0.00142
F12 -0.09279 0.00380 0.03306
F13 0.01288 -0.00683 0.00432
F14 -0.00064 -0.00066 -0.00098
F15 0.00012 -0.00101 0.00091
F16 -0.00089 -0.00013 -0.00432
F17 -0.00253 0.00011 0.00327
F18 0.00480 -0.00016 -0.00170
F19 0.00105 -0.00032 -0.00367
F20 0.00092 0.00004 -0.00093
F21 -0.00092 -0.00005 0.00132
F22 0.00130 0.00264 -0.00144
F23 -0.00059 -0.00003 0.00300
F24 0.01400 0.00338 -0.01071
F25 -0.00075 0.00022 -0.00139
F26 0.00083 0.00050 0.00071
Mn1 0.05163 -0.00558 -0.05262
Mn2 0.00034 -0.00026 0.00208
Mn3 -0.00827 0.00305 0.00206
Mn4 0.00042 -0.00013 0.00275
Mn5 -0.00014 0.00009 -0.00044
Co1 0.00044 -0.00015 0.00155
Co2 -0.00354 -0.00059 -0.00439
Co3 0.01529 0.00197 0.02648

F12 moved by -0.01500 0.00000 -0.00001
F1 -0.00026 -0.00283 -0.00996
F2 0.00071 -0.00027 0.00101
F3 -0.00341 0.00360 0.00747
F4 -0.00047 0.00110 -0.00162
F5 -0.00705 -0.00669 -0.00461
F6 -0.00121 0.00014 0.00131
F7 0.00552 0.00011 0.00060
F8 -0.00179 0.00287 0.00661
F9 0.00215 0.00068 0.00588
F10 0.00025 0.00135 0.00074
F11 -0.00039 -0.00148 -0.00105
F12 0.09036 -0.00399 -0.03401
F13 -0.01349 0.00943 -0.00666
F14 -0.00111 0.00004 -0.00053
F15 0.00011 -0.00106 0.00121
F16 -0.00077 -0.00008 -0.00356
F17 0.00196 0.00272 -0.00591
F18 -0.00129 0.00032 0.00064
F19 0.00069 -0.00024 -0.00289
F20 0.00091 0.00003 0.00032
F21 -0.00133 -0.00018 0.00105
F22 0.00021 -0.00230 0.00473
F23 -0.00165 0.00028 0.00406
F24 -0.01268 -0.00480 0.01227
F25 -0.00065 0.00036 -0.00116
F26 0.00113 0.00006 0.00053
Mn1 -0.05168 0.00603 0.05581
Mn2 0.00066 -0.00035 -0.00005
Mn3 0.00718 -0.00252 -0.00410
Mn4 0.00018 -0.00019 0.00080
Mn5 0.00078 0.00020 -0.00066
Co1 -0.00046 0.00010 -0.00040
Co2 0.00373 0.00055 0.00259
Co3 -0.01682 -0.00298 -0.03030

F12 moved by 0.00000 0.01500 0.00000
F1 -0.00069 0.00079 0.00614
F2 0.00075 -0.00023 0.00109
F3 -0.00870 0.00547 0.01127
F4 -0.00044 0.00113 -0.00147
F5 0.00872 0.00919 0.00377
F6 -0.00126 0.00015 0.00155
F7 0.00083 -0.00432 0.00040
F8 -0.00297 0.00195 0.00634
F9 0.00189 0.00039 0.00589
F10 0.00019 0.00138 0.00116
F11 -0.00022 -0.00130 -0.00093
F12 0.00247 -0.05861 -0.01715
F13 -0.00581 0.00385 -0.00497
F14 -0.00091 -0.00020 -0.00052
F15 0.00014 -0.00111 0.00128
F16 -0.00079 -0.00002 -0.00351
F17 0.00071 0.00319 -0.01303
F18 0.00182 0.00985 -0.00219
F19 0.00074 -0.00027 -0.00267
F20 0.00089 0.00004 0.00082
F21 -0.00131 0.00001 0.00164
F22 0.00377 0.00438 -0.00467
F23 -0.00095 0.00056 0.00371
F24 0.00576 -0.00155 -0.00566
F25 -0.00064 0.00030 -0.00105
F26 0.00106 0.00017 0.00061
Mn1 -0.00325 0.03178 0.01308
Mn2 0.00055 -0.00030 -0.00069
Mn3 -0.00391 -0.00771 0.00005
Mn4 0.00018 -0.00024 0.00033
Mn5 0.00060 0.00004 -0.00178
Co1 -0.00034 0.00014 -0.00083
Co2 0.00161 -0.00397 0.00093
Co3 -0.00050 0.00510 0.00128

F12 moved by 0.00000 -0.01500 0.00000
F1 -0.00137 -0.00048 -0.00748
F2 0.00063 -0.00028 0.00064
F3 0.00833 -0.00816 -0.00875
F4 -0.00056 0.00122 -0.00199
F5 -0.01053 -0.00822 -0.00558
F6 -0.00109 0.00013 -0.00063
F7 0.00168 0.00417 -0.00389
F8 0.00415 -0.00512 -0.00297
F9 0.00124 0.00077 0.00416
F10 -0.00001 0.00103 0.00056
F11 0.00007 -0.00102 -0.00155
F12 -0.00529 0.05865 0.01738
F13 0.00542 -0.00155 0.00288
F14 -0.00085 -0.00043 -0.00100
F15 0.00009 -0.00096 0.00083
F16 -0.00086 -0.00019 -0.00437
F17 -0.00122 -0.00041 0.01071
F18 0.00193 -0.00970 0.00113
F19 0.00100 -0.00029 -0.00389
F20 0.00095 0.00003 -0.00145
F21 -0.00095 -0.00024 0.00072
F22 -0.00219 -0.00401 0.00783
F23 -0.00128 -0.00032 0.00334
F24 -0.00403 0.00046 0.00670
F25 -0.00076 0.00028 -0.00151
F26 0.00090 0.00039 0.00063
Mn1 0.00317 -0.03166 -0.01201
Mn2 0.00046 -0.00032 0.00275
Mn3 0.00284 0.00835 -0.00207
Mn4 0.00042 -0.00008 0.00325
Mn5 0.00003 0.00025 0.00071
Co1 0.00032 -0.00019 0.00200
Co2 -0.00143 0.00388 -0.00275
Co3 -0.00122 -0.00596 -0.00413

F12 moved by 0.00240 0.00016 0.01481
F1 0.00175 0.00701 0.00911
F2 0.00141 0.00009 0.00352
F3 -0.00543 0.00512 -0.00262
F4 0.00012 0.00072 0.00099
F5 0.00975 0.01290 -0.00215
F6 -0.00219 0.00038 0.01310
F7 -0.00400 0.00134 0.01565
F8 -0.01003 0.01054 0.01039
F9 0.00459 0.00100 0.01395
F10 0.00100 0.00275 0.00361
F11 -0.00088 -0.00180 0.00183
F12 0.02118 -0.01761 -0.24875
F13 0.01375 -0.00885 -0.00088
F14 -0.00098 0.00058 0.00242
F15 0.00038 -0.00192 0.00371
F16 -0.00018 0.00050 0.00126
F17 0.00008 -0.00561 0.00928
F18 0.00293 -0.00112 -0.02338
F19 -0.00072 0.00003 0.00402
F20 0.00071 0.00004 0.01324
F21 -0.00246 -0.00028 0.00683
F22 -0.00725 -0.01474 0.01237
F23 -0.00051 0.00031 0.00361
F24 -0.00498 -0.00391 -0.00356
F25 0.00006 0.00029 0.00161
F26 0.00249 -0.00103 0.00315
Mn1 -0.02672 0.00898 0.14511
Mn2 0.00115 -0.00057 -0.01914
Mn3 -0.00130 0.00194 0.01613
Mn4 -0.00134 -0.00096 -0.01522
Mn5 0.00232 -0.00009 -0.01750
Co1 -0.00323 0.00123 -0.01590
Co2 0.00029 0.00069 0.01475
Co3 0.00823 0.00210 0.03970

F12 moved by -0.00240 -0.00016 -0.01481
F1 -0.00354 -0.00629 -0.01016
F2 -0.00003 -0.00061 -0.00179
F3 0.00530 -0.00785 0.00446
F4 -0.00112 0.00162 -0.00444
F5 -0.01142 -0.01189 0.00056
F6 -0.00016 -0.00010 -0.01217
F7 0.00617 -0.00138 -0.01799
F8 0.01142 -0.01396 -0.00716
F9 -0.00155 0.00017 -0.00403
F10 -0.00081 -0.00035 -0.00187
F11 0.00073 -0.00050 -0.00426
F12 -0.01626 0.01673 0.24282
F13 -0.01431 0.01128 -0.00111
F14 -0.00077 -0.00122 -0.00391
F15 -0.00016 -0.00014 -0.00158
F16 -0.00146 -0.00072 -0.00906
F17 -0.00053 0.00796 -0.01147
F18 0.00043 0.00129 0.02238
F19 0.00244 -0.00059 -0.01051
F20 0.00112 0.00003 -0.01377
F21 0.00019 0.00005 -0.00450
F22 0.00898 0.01545 -0.00936
F23 -0.00172 -0.00006 0.00348
F24 0.00663 0.00261 0.00417
F25 -0.00146 0.00029 -0.00415
F26 -0.00052 0.00160 -0.00187
Mn1 0.02166 -0.00721 -0.13002
Mn2 -0.00014 -0.00005 0.02111
Mn3 0.00020 -0.00130 -0.01854
Mn4 0.00192 0.00063 0.01865
Mn5 -0.00169 0.00036 0.01630
Co1 0.00311 -0.00124 0.01684
Co2 -0.00012 -0.00080 -0.01617
Co3 -0.01254 -0.00379 -0.05070

F13 moved by 0.01500 0.00000 0.00001
F1 -0.00052 0.00079 -0.00076
F2 0.00068 -0.00032 0.00093
F3 -0.00048 -0.00056 0.00345
F4 -0.00056 0.00095 -0.00175
F5 -0.00703 0.00097 -0.00188
F6 -0.00123 0.00015 0.00087
F7 0.00105 -0.00005 -0.00075
F8 0.01328 -0.01999 0.00495
F9 0.00250 -0.00521 -0.00593
F10 0.00012 0.00126 0.00096
F11 -0.00011 -0.00119 -0.00114
F12 0.01220 -0.00577 0.01237
F13 -0.13178 0.09114 -0.00151
F14 -0.00088 -0.00028 -0.00065
F15 0.00009 -0.00100 0.00115
F16 -0.00078 -0.00037 -0.00355
F17 0.00024 0.00066 -0.00118
F18 0.00814 -0.01019 -0.00719
F19 0.00067 -0.00014 -0.00304
F20 0.00093 0.00004 0.00023
F21 -0.00120 -0.00013 0.00144
F22 0.03069 0.00009 0.00562
F23 -0.00463 0.00101 0.00393
F24 0.00021 -0.00119 0.00074
F25 -0.00076 0.00059 -0.00132
F26 0.00104 0.00023 0.00071
Mn1 0.00033 0.00038 -0.00409
Mn2 0.00094 -0.00044 0.00073
Mn3 0.05133 -0.03510 0.01014
Mn4 0.00020 -0.00008 0.00102
Mn5 0.00041 0.00015 -0.00118
Co1 -0.00013 0.00002 0.00000
Co2 0.00128 0.00050 0.00228
Co3 0.02375 -0.01690 -0.01540

F13 moved by -0.01500 0.00000 -0.00001
F1 -0.00159 -0.00047 -0.00071
F2 0.00069 -0.00019 0.00079
F3 0.00039 -0.00237 -0.00127
F4 -0.00044 0.00139 -0.00171
F5 0.00540 0.00006 0.00032
F6 -0.00112 0.00013 0.00007
F7 0.00149 -0.00008 -0.00281
F8 -0.01213 0.01692 -0.00158
F9 0.00055 0.00630 0.01592
F10 0.00007 0.00115 0.00076
F11 -0.00005 -0.00114 -0.00134
F12 -0.01416 0.00547 -0.01193
F13 0.12971 -0.08905 0.00205
F14 -0.00088 -0.00034 -0.00087
F15 0.00013 -0.00106 0.00097
F16 -0.00087 0.00016 -0.00433
F17 -0.00082 0.00220 -0.00137
F18 -0.00473 0.01063 0.00638
F19 0.00107 -0.00042 -0.00351
F20 0.00091 0.00003 -0.00086
F21 -0.00105 -0.00010 0.00089
F22 -0.02953 0.00067 -0.00285
F23 0.00251 -0.00096 0.00318
F24 0.00156 0.00007 0.00030
F25 -0.00064 -0.00001 -0.00124
F26 0.00092 0.00033 0.00052
Mn1 -0.00081 -0.00009 0.00622
Mn2 0.00007 -0.00018 0.00132
Mn3 -0.05392 0.03855 -0.01321
Mn4 0.00040 -0.00024 0.00256
Mn5 0.00023 0.00013 0.00012
Co1 0.00011 -0.00006 0.00116
Co2 -0.00114 -0.00055 -0.00403
Co3 -0.02231 0.01316 0.01028

F13 moved by 0.00000 0.01500 0.00000
F1 -0.00171 -0.00084 -0.00083
F2 0.00070 -0.00015 0.00073
F3 0.00102 -0.00274 0.00290
F4 -0.00049 0.00152 -0.00184
F5 0.00501 0.03483 -0.00202
F6 -0.00112 0.00013 -0.00014
F7 0.00148 -0.00022 -0.00308
F8 -0.01937 0.02316 0.00050
F9 -0.00388 0.00557 0.01791
F10 0.00005 0.00112 0.00068
F11 -0.00005 -0.00115 -0.00141
F12 -0.00922 0.00271 -0.00886
F13 0.09218 -0.19000 0.03284
F14 -0.00089 -0.00034 -0.00094
F15 0.00014 -0.00107 0.00090
F16 -0.00087 0.00019 -0.00458
F17 -0.00076 0.00214 -0.00133
F18 -0.00585 0.00784 0.00763
F19 0.00101 -0.00043 -0.00349
F20 0.00091 0.00002 -0.00128
F21 -0.00103 -0.00006 0.00066
F22 -0.00377 -0.00792 0.00165
F23 -0.00309 0.00416 -0.00328
F24 0.00080 0.00112 -0.00160
F25 -0.00069 -0.00010 -0.00132
F26 0.00090 0.00035 0.00046
Mn1 0.00015 0.00188 0.00753
Mn2 0.00022 -0.00024 0.00151
Mn3 -0.05272 0.11152 -0.03892
Mn4 0.00041 -0.00021 0.00324
Mn5 0.00017 0.00014 0.00065
Co1 0.00015 -0.00008 0.00151
Co2 -0.00094 -0.00090 -0.00394
Co3 0.00117 0.00807 -0.00224

F13 moved by 0.00000 -0.01500 0.00000
F1 -0.00041 0.00114 -0.00064
F2 0.00068 -0.00036 0.00099
F3 -0.00109 -0.00022 -0.00076
F4 -0.00052 0.00083 -0.00163
F5 -0.00628 -0.03329 0.00033
F6 -0.00123 0.00015 0.00106
F7 0.00107 0.00009 -0.00051
F8 0.01994 -0.02571 0.00276
F9 0.00706 -0.00431 -0.00799
F10 0.00014 0.00129 0.00103
F11 -0.00010 -0.00118 -0.00107
F12 0.00700 -0.00268 0.00894
F13 -0.08801 0.18339 -0.03019
F14 -0.00087 -0.00028 -0.00058
F15 0.00008 -0.00099 0.00121
F16 -0.00078 -0.00041 -0.00331
F17 0.00018 0.00073 -0.00123
F18 0.00913 -0.00758 -0.00834
F19 0.00073 -0.00013 -0.00307
F20 0.00093 0.00005 0.00063
F21 -0.00122 -0.00018 0.00165
F22 0.00523 0.00791 0.00172
F23 0.00092 -0.00405 0.01015
F24 0.00099 -0.00225 0.00270
F25 -0.00071 0.00068 -0.00125
F26 0.00106 0.00021 0.00078
Mn1 -0.00067 -0.00163 -0.00527
Mn2 0.00079 -0.00038 0.00057
Mn3 0.04549 -0.10105 0.03296
Mn4 0.00019 -0.00011 0.00037
Mn5 0.00046 0.00015 -0.00167
Co1 -0.00017 0.00003 -0.00033
Co2 0.00107 0.00087 0.00216
Co3 -0.00110 -0.01071 -0.00199

F13 moved by 0.00240 0.00016 0.01481
F1 -0.00068 0.00053 -0.00041
F2 0.00084 -0.00019 0.00138
F3 0.00284 -0.00011 0.00960
F4 -0.00044 0.00103 -0.00122
F5 -0.00201 0.00184 -0.00578
F6 -0.00142 0.00020 0.00286
F7 0.00129 -0.00019 -0.00013
F8 0.00541 -0.00534 -0.00346
F9 -0.00362 0.00673 0.01224
F10 0.00015 0.00135 0.00144
F11 -0.00002 -0.00101 -0.00067
F12 0.00639 -0.00484 0.00112
F13 -0.02152 0.04375 -0.09508
F14 -0.00070 -0.00040 -0.00017
F15 0.00017 -0.00121 0.00159
F16 -0.00064 0.00002 -0.00290
F17 0.00037 0.00060 -0.00087
F18 -0.00341 0.00719 -0.00612
F19 0.00048 -0.00020 -0.00182
F20 0.00084 0.00003 0.00267
F21 -0.00147 -0.00017 0.00328
F22 0.00737 -0.00380 0.00132
F23 0.00480 -0.01500 0.01316
F24 0.00133 -0.00224 0.00271
F25 -0.00061 0.00035 -0.00081
F26 0.00114 0.00019 0.00119
Mn1 -0.00339 0.00306 -0.00381
Mn2 0.00081 -0.00037 -0.00294
Mn3 0.02594 -0.04226 0.05848
Mn4 -0.00008 -0.00032 -0.00167
Mn5 0.00073 0.00018 -0.00474
Co1 -0.00035 0.00013 -0.00224
Co2 0.00154 -0.00104 -0.00227
Co3 -0.02208 0.01154 0.02431

F13 moved by -0.00240 -0.00016 -0.01481
F1 -0.00144 -0.00022 -0.00106
F2 0.00054 -0.00032 0.00035
F3 -0.00275 -0.00273 -0.00700
F4 -0.00056 0.00131 -0.00223
F5 0.00045 -0.00080 0.00409
F6 -0.00094 0.00008 -0.00189
F7 0.00127 0.00004 -0.00343
F8 -0.00436 0.00232 0.00694
F9 0.00697 -0.00574 -0.00234
F10 0.00004 0.00107 0.00029
F11 -0.00013 -0.00132 -0.00181
F12 -0.00848 0.00465 -0.00112
F13 0.02173 -0.04305 0.09234
F14 -0.00106 -0.00022 -0.00134
F15 0.00005 -0.00085 0.00054
F16 -0.00101 -0.00023 -0.00497
F17 -0.00093 0.00225 -0.00169
F18 0.00684 -0.00698 0.00512
F19 0.00126 -0.00036 -0.00472
F20 0.00100 0.00004 -0.00327
F21 -0.00079 -0.00006 -0.00093
F22 -0.00606 0.00417 0.00197
F23 -0.00709 0.01586 -0.00675
F24 0.00046 0.00105 -0.00157
F25 -0.00079 0.00022 -0.00174
F26 0.00082 0.00037 0.00005
Mn1 0.00277 -0.00266 0.00600
Mn2 0.00020 -0.00025 0.00496
Mn3 -0.02762 0.04395 -0.06013
Mn4 0.00068 -0.00001 0.00521
Mn5 -0.00010 0.00011 0.00364
Co1 0.00033 -0.00017 0.00338
Co2 -0.00135 0.00096 0.00051
Co3 0.02006 -0.01246 -0.02718

F14 moved by 0.01500 0.00000 0.00001
F1 -0.00042 0.00064 -0.00043
F2 0.00023 -0.00056 0.00081
F3 -0.00044 -0.00100 0.00136
F4 0.00009 0.00034 -0.00149
F5 -0.00078 0.00053 -0.00065
F6 0.00280 -0.00489 0.00590
F7 0.00124 -0.00226 -0.00620
F8 0.00064 -0.00170 0.00187
F9 0.00163 0.00059 0.00548
F10 0.02858 0.00425 0.00459
F11 -0.00398 -0.00539 -0.00140
F12 -0.00090 -0.00007 -0.00015
F13 -0.00020 0.00118 -0.00086
F14 -0.20406 0.09976 -0.04213
F15 -0.00169 -0.00112 0.00372
F16 -0.00101 -0.00008 -0.00367
F17 0.00029 0.00065 -0.00042
F18 0.00165 0.00018 0.00066
F19 0.00057 -0.00031 -0.00225
F20 0.01244 -0.00493 -0.00793
F21 -0.00180 -0.00104 0.00351
F22 0.00086 0.00029 0.00180
F23 -0.00126 0.00018 0.00401
F24 0.00041 -0.00114 0.00069
F25 -0.00043 0.00059 -0.00119
F26 0.01567 -0.00574 0.00054
Mn1 -0.00163 0.00092 0.00192
Mn2 0.00064 0.00095 -0.00355
Mn3 -0.00040 0.00023 -0.00241
Mn4 0.00214 -0.00022 0.00406
Mn5 0.14152 -0.07103 0.03854
Co1 0.00844 -0.00879 0.00141
Co2 0.00014 -0.00048 -0.00316
Co3 -0.00101 -0.00049 -0.00276

F14 moved by -0.01500 0.00000 -0.00001
F1 -0.00169 -0.00033 -0.00104
F2 0.00115 0.00006 0.00091
F3 0.00039 -0.00196 0.00087
F4 -0.00112 0.00202 -0.00196
F5 -0.00083 0.00057 -0.00102
F6 -0.00513 0.00509 -0.00487
F7 0.00126 0.00218 0.00276
F8 0.00051 -0.00148 0.00156
F9 0.00150 0.00058 0.00461
F10 -0.02888 -0.00224 -0.00324
F11 0.00431 0.00330 -0.00100
F12 -0.00139 -0.00001 0.00015
F13 -0.00018 0.00120 -0.00123
F14 0.21401 -0.10760 0.04501
F15 0.00186 -0.00089 -0.00179
F16 -0.00063 -0.00014 -0.00420
F17 -0.00086 0.00223 -0.00217
F18 0.00186 -0.00003 -0.00171
F19 0.00117 -0.00025 -0.00432
F20 -0.01090 0.00519 0.00785
F21 -0.00019 0.00070 -0.00124
F22 0.00072 0.00009 0.00145
F23 -0.00097 0.00007 0.00305
F24 0.00136 0.00001 0.00036
F25 -0.00097 -0.00001 -0.00136
F26 -0.01465 0.00725 0.00036
Mn1 0.00107 -0.00058 0.00024
Mn2 0.00046 -0.00166 0.00563
Mn3 -0.00070 0.00036 0.00037
Mn4 -0.00166 -0.00007 -0.00055
Mn5 -0.15233 0.07913 -0.04349
Co1 -0.00766 0.00731 -0.00061
Co2 0.00006 0.00042 0.00145
Co3 -0.00095 -0.00047 -0.00065

F14 moved by 0.00000 0.01500 0.00000
F1 -0.00169 -0.00041 -0.00088
F2 0.00107 0.00043 0.00102
F3 0.00038 -0.00203 0.00095
F4 -0.00083 0.00177 -0.00187
F5 -0.00079 0.00059 -0.00094
F6 -0.00508 0.00448 -0.00643
F7 0.00038 0.00283 0.00625
F8 0.00051 -0.00148 0.00166
F9 0.00154 0.00059 0.00485
F10 0.00489 -0.00351 0.00547
F11 -0.00477 0.02781 -0.00265
F12 -0.00149 0.00008 0.00095
F13 -0.00016 0.00117 -0.00113
F14 0.10358 -0.14438 0.01301
F15 0.00047 -0.00297 -0.00116
F16 -0.00069 -0.00011 -0.00399
F17 -0.00097 0.00248 -0.00223
F18 0.00183 0.00000 -0.00131
F19 0.00120 -0.00030 -0.00412
F20 -0.00280 -0.00061 0.00384
F21 -0.00521 0.00048 -0.00543
F22 0.00073 0.00008 0.00156
F23 -0.00103 0.00009 0.00329
F24 0.00144 0.00012 0.00039
F25 -0.00088 0.00000 -0.00134
F26 -0.00592 0.00594 -0.00382
Mn1 0.00147 -0.00085 -0.00082
Mn2 -0.00012 -0.00121 0.00513
Mn3 -0.00064 0.00034 -0.00026
Mn4 -0.00063 0.00018 -0.00073
Mn5 -0.06414 0.07453 -0.02219
Co1 -0.02072 0.03378 0.01266
Co2 0.00013 0.00061 0.00186
Co3 -0.00105 -0.00051 -0.00138

F14 moved by 0.00000 -0.01500 0.00000
F1 -0.00042 0.00073 -0.00057
F2 0.00031 -0.00094 0.00072
F3 -0.00043 -0.00092 0.00129
F4 -0.00019 0.00058 -0.00159
F5 -0.00082 0.00051 -0.00073
F6 0.00281 -0.00427 0.00746
F7 0.00218 -0.00297 -0.00984
F8 0.00064 -0.00170 0.00178
F9 0.00160 0.00058 0.00523
F10 -0.00481 0.00573 -0.00374
F11 0.00420 -0.02934 0.00010
F12 -0.00079 -0.00016 -0.00098
F13 -0.00022 0.00121 -0.00095
F14 -0.10356 0.14558 -0.01190
F15 -0.00026 0.00096 0.00316
F16 -0.00096 -0.00011 -0.00389
F17 0.00041 0.00038 -0.00034
F18 0.00169 0.00016 0.00027
F19 0.00053 -0.00026 -0.00244
F20 0.00467 0.00056 -0.00430
F21 0.00302 -0.00080 0.00756
F22 0.00085 0.00030 0.00170
F23 -0.00120 0.00016 0.00378
F24 0.00033 -0.00126 0.00066
F25 -0.00052 0.00059 -0.00122
F26 0.00737 -0.00496 0.00490
Mn1 -0.00206 0.00120 0.00299
Mn2 0.00115 0.00054 -0.00307
Mn3 -0.00045 0.00024 -0.00180
Mn4 0.00119 -0.00048 0.00429
Mn5 0.06115 -0.07255 0.02013
Co1 0.02344 -0.03814 -0.01281
Co2 0.00006 -0.00067 -0.00359
Co3 -0.00091 -0.00046 -0.00202

F14 moved by 0.00240 0.00016 0.01481
F1 -0.00088 0.00028 -0.00025
F2 0.00061 -0.00022 0.00093
F3 0.00003 -0.00168 0.00175
F4 0.00036 0.00015 -0.00124
F5 -0.00061 0.00065 -0.00023
F6 0.00149 -0.00310 -0.00004
F7 0.00011 0.00266 0.00424
F8 0.00067 -0.00170 0.00231
F9 0.00185 0.00066 0.00649
F10 0.00928 0.00145 -0.00025
F11 -0.00193 -0.00062 -0.00556
F12 -0.00133 0.00020 0.00318
F13 -0.00009 0.00101 -0.00044
F14 -0.07501 0.02624 -0.08768
F15 0.00127 -0.00408 0.01712
F16 -0.00103 0.00004 -0.00264
F17 -0.00010 0.00119 -0.00065
F18 0.00142 0.00026 0.00200
F19 0.00074 -0.00056 -0.00178
F20 -0.00825 0.00469 -0.00344
F21 0.01059 -0.00964 0.01266
F22 0.00093 0.00024 0.00226
F23 -0.00150 0.00024 0.00506
F24 0.00095 -0.00054 0.00122
F25 -0.00059 0.00022 -0.00093
F26 0.00380 -0.00523 -0.00569
Mn1 0.00066 0.00041 -0.00407
Mn2 -0.00221 0.00373 -0.00234
Mn3 -0.00031 0.00019 -0.00518
Mn4 0.00301 -0.00125 -0.00117
Mn5 0.06549 -0.03366 0.05965
Co1 -0.00772 0.01883 0.01532
Co2 -0.00023 -0.00040 -0.00447
Co3 -0.00147 -0.00066 -0.00590

F14 moved by -0.00240 -0.00016 -0.01481
F1 -0.00123 0.00003 -0.00120
F2 0.00076 -0.00029 0.00079
F3 -0.00008 -0.00128 0.00049
F4 -0.00134 0.00217 -0.00222
F5 -0.00100 0.00045 -0.00143
F6 -0.00380 0.00330 0.00098
F7 0.00249 -0.00289 -0.00791
F8 0.00049 -0.00147 0.00113
F9 0.00130 0.00051 0.00361
F10 -0.00937 0.00084 0.00204
F11 0.00193 -0.00168 0.00308
F12 -0.00096 -0.00027 -0.00317
F13 -0.00030 0.00137 -0.00163
F14 0.07537 -0.02833 0.08500
F15 -0.00100 0.00191 -0.01431
F16 -0.00063 -0.00025 -0.00523
F17 -0.00046 0.00167 -0.00192
F18 0.00209 -0.00010 -0.00301
F19 0.00100 -0.00001 -0.00477
F20 0.01002 -0.00462 0.00287
F21 -0.01327 0.00990 -0.01108
F22 0.00066 0.00014 0.00101
F23 -0.00074 0.00001 0.00202
F24 0.00082 -0.00060 -0.00016
F25 -0.00081 0.00036 -0.00163
F26 -0.00210 0.00590 0.00694
Mn1 -0.00124 -0.00008 0.00622
Mn2 0.00318 -0.00429 0.00442
Mn3 -0.00079 0.00039 0.00308
Mn4 -0.00239 0.00092 0.00475
Mn5 -0.06618 0.03489 -0.06015
Co1 0.00765 -0.01861 -0.01373
Co2 0.00042 0.00035 0.00273
Co3 -0.00050 -0.00031 0.00246

F15 moved by 0.01500 0.00000 0.00001
F1 -0.00103 0.00019 -0.00068
F2 -0.00854 -0.00727 0.00219
F3 -0.00004 -0.00146 0.00117
F4 -0.00043 -0.00392 0.00152
F5 -0.00081 0.00051 -0.00078
F6 0.00473 -0.01099 -0.00564
F7 0.00123 -0.00005 -0.00165
F8 0.00054 -0.00176 0.00166
F9 0.00170 0.00052 0.00541
F10 0.00049 0.00161 0.00085
F11 -0.00025 -0.00132 -0.00107
F12 -0.00114 -0.00001 0.00029
F13 -0.00021 0.00122 -0.00097
F14 -0.00262 0.00004 0.00076
F15 -0.12425 0.08703 -0.00294
F16 -0.00016 -0.00265 -0.00786
F17 -0.00026 0.00139 -0.00122
F18 0.00171 0.00011 -0.00025
F19 -0.00252 0.00110 -0.00441
F20 0.01007 -0.00379 0.00531
F21 -0.00120 -0.00013 0.00164
F22 0.00073 0.00045 0.00157
F23 -0.00141 0.00021 0.00379
F24 0.00088 -0.00059 0.00060
F25 0.03598 0.00580 0.00399
F26 0.00127 -0.00017 0.00067
Mn1 -0.00024 0.00018 0.00072
Mn2 0.05177 -0.04008 0.01329
Mn3 -0.00009 0.00018 -0.00124
Mn4 0.03391 -0.02641 -0.01184
Mn5 0.00021 0.00069 -0.00432
Co1 0.00109 -0.00009 0.00312
Co2 0.00003 -0.00006 -0.00121
Co3 -0.00116 -0.00045 -0.00226

F15 moved by -0.01500 0.00000 -0.00001
F1 -0.00109 0.00012 -0.00078
F2 0.00987 0.00692 -0.00065
F3 0.00000 -0.00149 0.00106
F4 -0.00023 0.00581 -0.00492
F5 -0.00080 0.00059 -0.00088
F6 -0.00702 0.01101 0.00633
F7 0.00132 -0.00009 -0.00190
F8 0.00062 -0.00142 0.00178
F9 0.00145 0.00064 0.00468
F10 -0.00030 0.00080 0.00087
F11 0.00010 -0.00100 -0.00140
F12 -0.00115 -0.00006 -0.00027
F13 -0.00017 0.00116 -0.00110
F14 0.00092 -0.00069 -0.00213
F15 0.12598 -0.08855 0.00290
F16 -0.00124 0.00239 0.00013
F17 -0.00031 0.00146 -0.00133
F18 0.00180 0.00006 -0.00076
F19 0.00413 -0.00146 -0.00217
F20 -0.00844 0.00402 -0.00625
F21 -0.00105 -0.00011 0.00070
F22 0.00086 -0.00007 0.00170
F23 -0.00083 0.00004 0.00328
F24 0.00090 -0.00054 0.00047
F25 -0.03695 -0.00566 -0.00608
F26 0.00070 0.00072 0.00057
Mn1 -0.00034 0.00017 0.00142
Mn2 -0.04940 0.03686 -0.01030
Mn3 -0.00101 0.00041 -0.00088
Mn4 -0.03691 0.02886 0.01656
Mn5 0.00031 -0.00035 0.00330
Co1 -0.00107 0.00001 -0.00198
Co2 0.00015 -0.00001 -0.00057
Co3 -0.00081 -0.00052 -0.00119

F15 moved by 0.00000 0.01500 0.00000
F1 -0.00114 0.00009 -0.00090
F2 0.01070 0.04087 -0.00264
F3 0.00000 -0.00148 0.00094
F4 -0.00529 0.01746 -0.00293
F5 -0.00080 0.00062 -0.00100
F6 -0.00881 0.00879 0.00812
F7 0.00138 -0.00013 -0.00232
F8 0.00055 -0.00128 0.00162
F9 0.00135 0.00066 0.00429
F10 -0.00039 0.00061 0.00086
F11 0.00017 -0.00054 -0.00131
F12 -0.00112 -0.00011 -0.00089
F13 -0.00016 0.00115 -0.00122
F14 -0.00097 -0.00230 -0.00367
F15 0.08521 -0.18260 0.03766
F16 -0.00496 0.00279 0.00252
F17 -0.00033 0.00151 -0.00146
F18 0.00182 0.00003 -0.00115
F19 -0.00134 0.00402 -0.00884
F20 -0.00378 0.00169 -0.00484
F21 -0.00105 -0.00005 0.00020
F22 0.00076 -0.00017 0.00154
F23 -0.00087 0.00001 0.00321
F24 0.00088 -0.00054 0.00035
F25 -0.01055 -0.01074 -0.00171
F26 0.00048 0.00107 0.00052
Mn1 -0.00043 0.00017 0.00229
Mn2 -0.04797 0.11178 -0.03650
Mn3 -0.00085 0.00039 -0.00040
Mn4 -0.01242 0.00738 0.00561
Mn5 0.00139 -0.00106 0.00458
Co1 -0.00094 0.00039 -0.00219
Co2 0.00022 0.00003 0.00002
Co3 -0.00073 -0.00050 -0.00014

F15 moved by 0.00000 -0.01500 0.00000
F1 -0.00098 0.00022 -0.00056
F2 -0.00973 -0.04189 0.00436
F3 -0.00004 -0.00147 0.00130
F4 0.00508 -0.01596 -0.00036
F5 -0.00081 0.00047 -0.00066
F6 0.00670 -0.00861 -0.00752
F7 0.00117 -0.00001 -0.00122
F8 0.00061 -0.00190 0.00183
F9 0.00180 0.00051 0.00581
F10 0.00059 0.00181 0.00086
F11 -0.00033 -0.00180 -0.00117
F12 -0.00117 0.00004 0.00093
F13 -0.00022 0.00123 -0.00084
F14 -0.00074 0.00162 0.00232
F15 -0.09037 0.19134 -0.04036
F16 0.00343 -0.00308 -0.01016
F17 -0.00023 0.00134 -0.00109
F18 0.00169 0.00013 0.00016
F19 0.00300 -0.00442 0.00248
F20 0.00559 -0.00172 0.00413
F21 -0.00120 -0.00019 0.00216
F22 0.00082 0.00056 0.00173
F23 -0.00136 0.00024 0.00387
F24 0.00091 -0.00059 0.00072
F25 0.00939 0.01191 -0.00098
F26 0.00150 -0.00054 0.00072
Mn1 -0.00014 0.00017 -0.00018
Mn2 0.05524 -0.12334 0.04278
Mn3 -0.00025 0.00020 -0.00174
Mn4 0.01123 -0.00663 -0.00159
Mn5 -0.00085 0.00143 -0.00571
Co1 0.00096 -0.00050 0.00335
Co2 -0.00005 -0.00010 -0.00182
Co3 -0.00124 -0.00047 -0.00335

F15 moved by 0.00240 0.00016 0.01481
F1 -0.00088 0.00027 -0.00017
F2 0.00022 0.00259 -0.00442
F3 0.00001 -0.00159 0.00165
F4 0.00511 -0.00381 -0.00652
F5 -0.00065 0.00063 -0.00031
F6 -0.00698 0.00824 -0.00430
F7 0.00100 0.00009 0.00033
F8 0.00062 -0.00174 0.00220
F9 0.00190 0.00068 0.00626
F10 0.00045 0.00155 0.00109
F11 -0.00007 -0.00128 -0.00123
F12 -0.00129 0.00019 0.00269
F13 -0.00010 0.00104 -0.00052
F14 0.00151 -0.00236 0.01433
F15 -0.02211 0.05019 -0.09255
F16 -0.00868 0.00628 0.00087
F17 -0.00020 0.00125 -0.00072
F18 0.00151 0.00024 0.00172
F19 0.00618 -0.01655 0.00746
F20 0.00626 -0.00368 -0.00084
F21 -0.00096 -0.00030 0.00280
F22 0.00089 0.00028 0.00207
F23 -0.00157 0.00022 0.00486
F24 0.00103 -0.00051 0.00109
F25 0.00521 -0.00569 -0.00161
F26 0.00187 -0.00069 0.00103
Mn1 0.00013 0.00011 -0.00295
Mn2 0.02800 -0.04636 0.05852
Mn3 -0.00017 0.00021 -0.00470
Mn4 -0.01398 0.01000 0.02609
Mn5 -0.00384 0.00294 -0.00409
Co1 0.00125 -0.00160 -0.00108
Co2 -0.00023 -0.00019 -0.00356
Co3 -0.00145 -0.00065 -0.00528

F15 moved by -0.00240 -0.00016 -0.01481
F1 -0.00125 0.00004 -0.00130
F2 0.00104 -0.00316 0.00622
F3 -0.00006 -0.00135 0.00057
F4 -0.00608 0.00607 0.00302
F5 -0.00096 0.00047 -0.00136
F6 0.00473 -0.00802 0.00522
F7 0.00155 -0.00023 -0.00392
F8 0.00053 -0.00144 0.00123
F9 0.00125 0.00048 0.00381
F10 -0.00027 0.00086 0.00064
F11 -0.00008 -0.00105 -0.00124
F12 -0.00100 -0.00027 -0.00271
F13 -0.00028 0.00134 -0.00156
F14 -0.00333 0.00183 -0.01666
F15 0.02163 -0.05064 0.09560
F16 0.00687 -0.00630 -0.00853
F17 -0.00037 0.00161 -0.00185
F18 0.00201 -0.00008 -0.00275
F19 -0.00440 0.01537 -0.01336
F20 -0.00458 0.00383 0.00021
F21 -0.00130 0.00007 -0.00049
F22 0.00069 0.00011 0.00119
F23 -0.00067 0.00003 0.00220
F24 0.00075 -0.00062 -0.00003
F25 -0.00622 0.00638 -0.00097
F26 0.00007 0.00126 0.00021
Mn1 -0.00071 0.00023 0.00515
Mn2 -0.02656 0.04467 -0.05696
Mn3 -0.00092 0.00037 0.00263
Mn4 0.01476 -0.01051 -0.02307
Mn5 0.00454 -0.00270 0.00298
Co1 -0.00128 0.00156 0.00222
Co2 0.00041 0.00012 0.00181
Co3 -0.00052 -0.00032 0.00187

F16 moved by 0.01500 0.00000 0.00001
F1 -0.00099 0.00022 -0.00062
F2 -0.00078 0.00135 -0.00319
F3 -0.00005 -0.00146 0.00124
F4 0.00934 -0.00220 0.00251
F5 -0.00094 0.00056 -0.00060
F6 -0.00060 -0.00004 -0.00058
F7 0.00121 -0.00005 -0.00144
F8 0.00110 -0.00137 0.00304
F9 0.00205 -0.00149 0.00319
F10 0.00017 0.00137 0.00097
F11 -0.00020 -0.00134 -0.00135
F12 -0.00120 0.00000 0.00063
F13 -0.00014 0.00114 -0.00086
F14 -0.00106 -0.00018 -0.00093
F15 0.00069 -0.00528 -0.00688
F16 -0.07651 -0.00687 -0.11377
F17 -0.00023 0.00135 -0.00116
F18 0.00187 0.00002 -0.00056
F19 0.00367 -0.00057 -0.00608
F20 -0.00321 -0.00014 0.00410
F21 -0.00126 -0.00018 0.00183
F22 0.00094 -0.00038 0.00284
F23 0.00565 0.00002 0.00259
F24 0.00089 -0.00060 0.00067
F25 0.00408 0.00497 0.00272
F26 0.00109 0.00015 0.00068
Mn1 -0.00021 0.00017 0.00023
Mn2 -0.00722 0.00090 0.00715
Mn3 -0.00107 0.00091 -0.00247
Mn4 0.06170 0.00928 0.11187
Mn5 0.00124 0.00056 -0.00249
Co1 -0.00007 0.00000 0.00080
Co2 0.00003 -0.00007 -0.00149
Co3 0.00002 -0.00073 -0.00239

F16 moved by -0.01500 0.00000 -0.00001
F1 -0.00114 0.00009 -0.00086
F2 0.00213 -0.00184 0.00500
F3 0.00000 -0.00149 0.00097
F4 -0.01059 0.00482 -0.00621
F5 -0.00067 0.00054 -0.00108
F6 -0.00176 0.00032 0.00154
F7 0.00135 -0.00008 -0.00217
F8 0.00006 -0.00180 0.00041
F9 0.00110 0.00268 0.00689
F10 0.00001 0.00104 0.00074
F11 0.00006 -0.00098 -0.00112
F12 -0.00109 -0.00008 -0.00068
F13 -0.00024 0.00123 -0.00123
F14 -0.00069 -0.00045 -0.00059
F15 -0.00041 0.00311 0.00895
F16 0.07421 0.00689 0.10826
F17 -0.00034 0.00151 -0.00141
F18 0.00165 0.00015 -0.00048
F19 -0.00197 0.00001 -0.00041
F20 0.00507 0.00020 -0.00501
F21 -0.00098 -0.00005 0.00043
F22 0.00063 0.00076 0.00040
F23 -0.00794 0.00018 0.00465
F24 0.00089 -0.00054 0.00038
F25 -0.00553 -0.00455 -0.00535
F26 0.00086 0.00042 0.00055
Mn1 -0.00037 0.00018 0.00202
Mn2 0.00832 -0.00159 -0.00521
Mn3 -0.00007 -0.00033 0.00049
Mn4 -0.06014 -0.00977 -0.11038
Mn5 -0.00066 -0.00029 0.00149
Co1 0.00005 -0.00005 0.00037
Co2 0.00016 0.00001 -0.00022
Co3 -0.00197 -0.00023 -0.00095

F16 moved by 0.00000 0.01500 0.00000
F1 -0.00102 0.00020 -0.00065
F2 0.00255 0.00465 -0.00885
F3 -0.00004 -0.00146 0.00120
F4 -0.00360 0.00217 -0.00561
F5 -0.00104 0.00024 -0.00074
F6 -0.00106 0.00067 0.00069
F7 0.00123 -0.00005 -0.00147
F8 0.00112 -0.00161 0.00256
F9 -0.00035 0.00489 0.00902
F10 0.00013 0.00124 0.00085
F11 -0.00013 -0.00126 -0.00135
F12 -0.00117 0.00004 0.00062
F13 -0.00046 0.00149 -0.00087
F14 -0.00085 -0.00031 -0.00062
F15 -0.00239 0.00193 0.00775
F16 -0.00811 -0.03998 -0.03161
F17 -0.00025 0.00137 -0.00119
F18 0.00180 0.00005 -0.00058
F19 0.00052 0.00937 -0.00337
F20 0.00076 -0.00364 0.00114
F21 -0.00123 -0.00002 0.00153
F22 0.00052 0.00085 -0.00013
F23 -0.00053 -0.00033 0.00225
F24 0.00089 -0.00058 0.00062
F25 0.00591 0.00529 0.00402
F26 0.00103 0.00020 0.00078
Mn1 -0.00019 0.00015 0.00039
Mn2 -0.00249 -0.01028 0.00196
Mn3 -0.00050 0.00088 -0.00084
Mn4 0.00990 0.02577 0.02845
Mn5 0.00079 -0.00041 -0.00137
Co1 -0.00009 -0.00012 0.00037
Co2 0.00006 -0.00005 -0.00123
Co3 -0.00173 -0.00133 -0.00351

F16 moved by 0.00000 -0.01500 0.00000
F1 -0.00111 0.00011 -0.00082
F2 -0.00109 -0.00506 0.01034
F3 -0.00001 -0.00148 0.00103
F4 0.00256 0.00010 0.00214
F5 -0.00058 0.00085 -0.00093
F6 -0.00129 -0.00039 0.00024
F7 0.00132 -0.00009 -0.00210
F8 0.00005 -0.00157 0.00089
F9 0.00341 -0.00360 0.00120
F10 0.00006 0.00117 0.00088
F11 -0.00002 -0.00106 -0.00112
F12 -0.00112 -0.00012 -0.00062
F13 0.00007 0.00089 -0.00120
F14 -0.00091 -0.00031 -0.00089
F15 0.00266 -0.00394 -0.00574
F16 0.00559 0.03912 0.02156
F17 -0.00032 0.00148 -0.00136
F18 0.00172 0.00011 -0.00045
F19 0.00146 -0.00996 -0.00323
F20 0.00107 0.00372 -0.00181
F21 -0.00102 -0.00021 0.00078
F22 0.00108 -0.00047 0.00342
F23 -0.00169 0.00058 0.00479
F24 0.00089 -0.00055 0.00045
F25 -0.00755 -0.00488 -0.00672
F26 0.00093 0.00036 0.00046
Mn1 -0.00039 0.00020 0.00178
Mn2 0.00347 0.00968 0.00015
Mn3 -0.00059 -0.00028 -0.00124
Mn4 -0.00840 -0.02550 -0.02227
Mn5 -0.00017 0.00070 0.00027
Co1 0.00007 0.00008 0.00079
Co2 0.00012 -0.00002 -0.00053
Co3 -0.00026 0.00037 0.00007

F16 moved by 0.00240 0.00016 0.01481
F1 -0.00064 0.00042 0.00041
F2 -0.00177 -0.00560 0.00566
F3 0.00001 -0.00167 0.00222
F4 0.00285 -0.00107 -0.00218
F5 -0.00022 0.00113 0.00018
F6 -0.00071 0.00014 -0.00068
F7 0.00074 0.00009 0.00223
F8 0.00156 -0.00016 0.00473
F9 -0.00011 0.00369 0.00636
F10 0.00025 0.00168 0.00213
F11 -0.00016 -0.00101 -0.00012
F12 -0.00152 0.00038 0.00515
F13 0.00018 0.00058 -0.00006
F14 -0.00062 -0.00036 0.00045
F15 -0.00351 0.00438 0.00518
F16 -0.11586 -0.02644 -0.35962
F17 -0.00009 0.00104 -0.00014
F18 0.00134 0.00046 0.00424
F19 0.00379 -0.00045 -0.01117
F20 0.00238 0.00047 0.01388
F21 -0.00153 -0.00020 0.00459
F22 0.00192 -0.00262 0.00667
F23 -0.00159 -0.00079 0.00774
F24 0.00113 -0.00050 0.00168
F25 0.00241 0.00338 -0.00185
F26 0.00131 -0.00022 0.00187
Mn1 0.00047 0.00007 -0.00683
Mn2 0.00120 -0.00008 0.01523
Mn3 -0.00185 0.00020 -0.00962
Mn4 0.10762 0.02374 0.33161
Mn5 0.00283 0.00084 -0.01234
Co1 -0.00037 0.00005 -0.00336
Co2 -0.00057 -0.00037 -0.00640
Co3 -0.00088 -0.00118 -0.00762

F16 moved by -0.00240 -0.00016 -0.01481
F1 -0.00151 -0.00013 -0.00195
F2 0.00355 0.00563 -0.00388
F3 -0.00006 -0.00126 -0.00008
F4 -0.00427 0.00362 -0.00090
F5 -0.00142 -0.00006 -0.00192
F6 -0.00170 0.00015 0.00182
F7 0.00184 -0.00023 -0.00607
F8 -0.00038 -0.00300 -0.00129
F9 0.00324 -0.00253 0.00365
F10 -0.00010 0.00066 -0.00049
F11 0.00005 -0.00126 -0.00238
F12 -0.00075 -0.00049 -0.00550
F13 -0.00059 0.00184 -0.00208
F14 -0.00109 -0.00030 -0.00201
F15 0.00424 -0.00685 -0.00297
F16 0.12737 0.02933 0.38610
F17 -0.00050 0.00184 -0.00249
F18 0.00220 -0.00032 -0.00557
F19 -0.00235 -0.00006 0.00512
F20 -0.00085 -0.00050 -0.01659
F21 -0.00065 -0.00002 -0.00264
F22 -0.00033 0.00296 -0.00334
F23 -0.00057 0.00103 -0.00088
F24 0.00064 -0.00064 -0.00069
F25 -0.00398 -0.00318 -0.00036
F26 0.00060 0.00084 -0.00071
Mn1 -0.00110 0.00028 0.00955
Mn2 0.00000 -0.00043 -0.01432
Mn3 0.00082 0.00037 0.00817
Mn4 -0.11995 -0.02711 -0.36154
Mn5 -0.00252 -0.00064 0.01214
Co1 0.00036 -0.00010 0.00467
Co2 0.00081 0.00033 0.00503
Co3 -0.00109 0.00025 0.00460

F17 moved by 0.01500 0.00000 0.00001
F1 -0.00527 0.00517 -0.00208
F2 0.00073 -0.00022 0.00094
F3 0.00209 -0.00835 0.00438
F4 -0.00050 0.00120 -0.00164
F5 -0.00022 0.00086 -0.00038
F6 -0.00124 0.00019 0.00065
F7 0.00593 -0.01017 -0.00702
F8 0.00030 -0.00117 0.00183
F9 0.00167 0.00061 0.00555
F10 -0.00026 0.00073 0.00086
F11 0.00048 -0.00055 -0.00126
F12 -0.00334 0.00085 0.00065
F13 0.00034 0.00072 -0.00046
F14 -0.00030 -0.00100 -0.00066
F15 0.00013 -0.00108 0.00114
F16 -0.00077 -0.00007 -0.00374
F17 -0.13404 0.09855 -0.00597
F18 0.00314 -0.00286 -0.00929
F19 0.00082 -0.00028 -0.00305
F20 0.00077 -0.00001 0.00085
F21 0.00455 -0.00234 0.00680
F22 0.00049 -0.00022 0.00170
F23 -0.00071 0.00009 0.00295
F24 0.02809 -0.00482 0.00490
F25 -0.00069 0.00026 -0.00118
F26 -0.00011 0.00062 0.00235
Mn1 0.06079 -0.05192 0.01411
Mn2 0.00052 -0.00030 0.00046
Mn3 -0.00278 0.00055 0.00071
Mn4 0.00013 -0.00022 0.00108
Mn5 0.00033 0.00097 -0.00389
Co1 0.00105 -0.00032 0.00281
Co2 0.03899 -0.02479 -0.00993
Co3 -0.00107 -0.00064 -0.00395

F17 moved by -0.01500 0.00000 -0.00001
F1 0.00328 -0.00482 0.00071
F2 0.00065 -0.00029 0.00079
F3 -0.00240 0.00586 -0.00226
F4 -0.00050 0.00115 -0.00181
F5 -0.00139 0.00024 -0.00129
F6 -0.00111 0.00009 0.00030
F7 -0.00342 0.01028 0.00372
F8 0.00086 -0.00201 0.00161
F9 0.00148 0.00056 0.00455
F10 0.00044 0.00168 0.00086
F11 -0.00063 -0.00178 -0.00121
F12 0.00113 -0.00107 -0.00067
F13 -0.00072 0.00167 -0.00161
F14 -0.00145 0.00038 -0.00085
F15 0.00009 -0.00098 0.00098
F16 -0.00088 -0.00014 -0.00414
F17 0.13148 -0.09633 0.00552
F18 0.00034 0.00301 0.00829
F19 0.00092 -0.00029 -0.00350
F20 0.00106 0.00008 -0.00145
F21 -0.00676 0.00202 -0.00431
F22 0.00109 0.00061 0.00156
F23 -0.00152 0.00015 0.00412
F24 -0.02695 0.00411 -0.00438
F25 -0.00071 0.00032 -0.00137
F26 0.00202 -0.00003 -0.00119
Mn1 -0.06232 0.05477 -0.01270
Mn2 0.00048 -0.00032 0.00158
Mn3 0.00169 0.00004 -0.00284
Mn4 0.00047 -0.00010 0.00248
Mn5 0.00037 -0.00072 0.00280
Co1 -0.00110 0.00030 -0.00166
Co2 -0.03513 0.02192 0.00704
Co3 -0.00090 -0.00033 0.00053

F17 moved by 0.00000 0.01500 0.00000
F1 0.00426 0.03061 -0.00140
F2 0.00062 -0.00031 0.00071
F3 -0.00738 0.01892 0.00104
F4 -0.00051 0.00115 -0.00190
F5 -0.00136 0.00016 -0.00122
F6 -0.00107 0.00005 0.00003
F7 -0.00569 0.00791 0.00464
F8 0.00098 -0.00216 0.00147
F9 0.00134 0.00051 0.00416
F10 0.00054 0.00216 0.00095
F11 -0.00076 -0.00205 -0.00124
F12 -0.00241 0.00168 -0.00680
F13 -0.00097 0.00190 -0.00176
F14 -0.00167 0.00076 -0.00088
F15 0.00007 -0.00094 0.00088
F16 -0.00091 -0.00016 -0.00433
F17 0.10034 -0.22210 0.03866
F18 -0.00164 0.00310 0.00900
F19 0.00097 -0.00029 -0.00373
F20 0.00102 0.00009 -0.00214
F21 -0.00340 0.00120 -0.00375
F22 0.00127 0.00084 0.00136
F23 -0.00153 0.00017 0.00416
F24 -0.00240 -0.00551 0.00099
F25 -0.00072 0.00034 -0.00146
F26 0.00078 -0.00116 -0.00209
Mn1 -0.07069 0.15891 -0.03824
Mn2 0.00048 -0.00032 0.00219
Mn3 0.00140 -0.00038 -0.00283
Mn4 0.00057 -0.00006 0.00313
Mn5 0.00129 -0.00126 0.00448
Co1 -0.00089 0.00066 -0.00185
Co2 -0.01153 0.00535 -0.00411
Co3 -0.00041 0.00024 0.00208

F17 moved by 0.00000 -0.01500 0.00000
F1 -0.00588 -0.02960 -0.00004
F2 0.00076 -0.00020 0.00102
F3 0.00645 -0.02098 0.00094
F4 -0.00049 0.00119 -0.00156
F5 -0.00027 0.00094 -0.00044
F6 -0.00129 0.00023 0.00088
F7 0.00800 -0.00794 -0.00777
F8 0.00017 -0.00103 0.00197
F9 0.00178 0.00066 0.00592
F10 -0.00035 0.00025 0.00078
F11 0.00060 -0.00028 -0.00123
F12 0.00019 -0.00192 0.00659
F13 0.00058 0.00050 -0.00033
F14 -0.00011 -0.00135 -0.00064
F15 0.00015 -0.00112 0.00123
F16 -0.00075 -0.00005 -0.00355
F17 -0.09459 0.21215 -0.03660
F18 0.00507 -0.00289 -0.00996
F19 0.00077 -0.00027 -0.00284
F20 0.00081 -0.00002 0.00150
F21 0.00120 -0.00137 0.00603
F22 0.00033 -0.00046 0.00189
F23 -0.00071 0.00008 0.00290
F24 0.00393 0.00381 0.00017
F25 -0.00068 0.00024 -0.00110
F26 0.00114 0.00177 0.00321
Mn1 0.06286 -0.14575 0.03625
Mn2 0.00051 -0.00029 -0.00011
Mn3 -0.00247 0.00093 0.00074
Mn4 0.00004 -0.00026 0.00046
Mn5 -0.00059 0.00149 -0.00548
Co1 0.00082 -0.00065 0.00298
Co2 0.01351 -0.00657 0.00186
Co3 -0.00151 -0.00119 -0.00545

F17 moved by 0.00240 0.00016 0.01481
F1 -0.00194 0.00220 -0.00554
F2 0.00085 -0.00019 0.00142
F3 0.00347 -0.00240 -0.00512
F4 -0.00039 0.00103 -0.00118
F5 -0.00061 0.00060 -0.00044
F6 -0.00145 0.00032 0.00285
F7 -0.00585 0.01026 -0.00484
F8 0.00069 -0.00180 0.00223
F9 0.00188 0.00067 0.00644
F10 0.00008 0.00105 0.00105
F11 0.00032 -0.00065 -0.00081
F12 0.00296 -0.01134 0.00954
F13 -0.00001 0.00109 -0.00056
F14 0.00004 -0.00136 -0.00027
F15 0.00017 -0.00122 0.00163
F16 -0.00070 -0.00002 -0.00276
F17 -0.02565 0.05113 -0.07613
F18 -0.00200 0.00304 0.00539
F19 0.00052 -0.00018 -0.00181
F20 0.00111 -0.00005 0.00272
F21 0.00117 -0.00213 0.00329
F22 0.00088 0.00016 0.00233
F23 -0.00147 0.00019 0.00505
F24 0.00883 -0.00579 -0.00034
F25 -0.00057 0.00036 -0.00071
F26 0.00345 -0.00125 0.01172
Mn1 0.03077 -0.04881 0.05601
Mn2 0.00065 -0.00036 -0.00305
Mn3 -0.00011 0.00053 -0.00535
Mn4 -0.00008 -0.00032 -0.00205
Mn5 -0.00294 0.00262 -0.00567
Co1 0.00097 -0.00146 -0.00169
Co2 -0.01342 0.00502 0.01301
Co3 -0.00165 -0.00091 -0.00614

F17 moved by -0.00240 -0.00016 -0.01481
F1 -0.00009 -0.00195 0.00406
F2 0.00054 -0.00032 0.00031
F3 -0.00357 -0.00049 0.00745
F4 -0.00061 0.00132 -0.00228
F5 -0.00102 0.00050 -0.00120
F6 -0.00091 -0.00003 -0.00193
F7 0.00829 -0.01033 0.00132
F8 0.00045 -0.00139 0.00122
F9 0.00127 0.00050 0.00366
F10 0.00012 0.00134 0.00063
F11 -0.00049 -0.00166 -0.00163
F12 -0.00532 0.01174 -0.01011
F13 -0.00037 0.00131 -0.00152
F14 -0.00181 0.00071 -0.00127
F15 0.00005 -0.00084 0.00049
F16 -0.00095 -0.00019 -0.00512
F17 0.02595 -0.04945 0.07254
F18 0.00556 -0.00299 -0.00649
F19 0.00122 -0.00038 -0.00475
F20 0.00073 0.00012 -0.00333
F21 -0.00330 0.00185 -0.00094
F22 0.00073 0.00021 0.00092
F23 -0.00078 0.00006 0.00203
F24 -0.00739 0.00463 0.00143
F25 -0.00083 0.00022 -0.00185
F26 -0.00139 0.00175 -0.00999
Mn1 -0.03154 0.04975 -0.05325
Mn2 0.00033 -0.00025 0.00510
Mn3 -0.00099 0.00002 0.00325
Mn4 0.00068 0.00000 0.00559
Mn5 0.00353 -0.00227 0.00459
Co1 -0.00098 0.00140 0.00287
Co2 0.01317 -0.00482 -0.01442
Co3 -0.00029 -0.00005 0.00274

F18 moved by 0.01500 0.00000 0.00001
F1 -0.00144 0.00134 -0.00255
F2 0.00063 -0.00026 0.00063
F3 0.00813 -0.00458 0.00257
F4 -0.00057 0.00147 -0.00208
F5 0.01503 0.00698 -0.00963
F6 -0.00112 0.00013 -0.00052
F7 0.00158 -0.00018 -0.00268
F8 -0.00231 -0.00351 0.00720
F9 0.00215 0.00070 0.00523
F10 0.00004 0.00111 0.00058
F11 -0.00008 -0.00123 -0.00153
F12 0.00190 -0.00009 0.00079
F13 0.00630 -0.00641 -0.00728
F14 -0.00097 -0.00024 -0.00107
F15 0.00006 -0.00097 0.00081
F16 -0.00072 -0.00007 -0.00438
F17 0.00114 -0.00191 -0.00527
F18 -0.09416 0.00180 0.03042
F19 0.00086 -0.00043 -0.00361
F20 0.00093 0.00004 -0.00152
F21 -0.00317 -0.00027 0.00049
F22 0.00050 0.00518 0.01259
F23 -0.00505 -0.00016 0.00090
F24 0.00475 0.00328 0.00266
F25 -0.00074 0.00008 -0.00163
F26 0.00085 0.00037 0.00026
Mn1 -0.00584 0.00160 0.00410
Mn2 0.00069 -0.00027 0.00255
Mn3 0.05516 -0.00594 -0.06819
Mn4 0.00021 -0.00018 0.00358
Mn5 0.00024 0.00002 0.00143
Co1 0.00012 -0.00005 0.00193
Co2 0.02218 0.00426 0.04074
Co3 -0.00727 -0.00158 -0.00729

F18 moved by -0.01500 0.00000 -0.00001
F1 -0.00059 -0.00097 0.00107
F2 0.00075 -0.00025 0.00110
F3 -0.00816 0.00147 -0.00014
F4 -0.00043 0.00087 -0.00138
F5 -0.01621 -0.00555 0.00751
F6 -0.00124 0.00015 0.00147
F7 0.00098 0.00005 -0.00089
F8 0.00350 0.00032 -0.00364
F9 0.00098 0.00047 0.00483
F10 0.00014 0.00131 0.00116
F11 -0.00006 -0.00110 -0.00096
F12 -0.00418 0.00002 -0.00073
F13 -0.00658 0.00855 0.00503
F14 -0.00077 -0.00038 -0.00043
F15 0.00016 -0.00109 0.00131
F16 -0.00094 -0.00015 -0.00349
F17 -0.00165 0.00482 0.00272
F18 0.09768 -0.00152 -0.02998
F19 0.00088 -0.00013 -0.00295
F20 0.00091 0.00003 0.00089
F21 0.00094 0.00003 0.00189
F22 0.00110 -0.00488 -0.00938
F23 0.00280 0.00039 0.00600
F24 -0.00301 -0.00442 -0.00155
F25 -0.00066 0.00050 -0.00093
F26 0.00109 0.00019 0.00097
Mn1 0.00526 -0.00120 -0.00200
Mn2 0.00031 -0.00035 -0.00050
Mn3 -0.05649 0.00638 0.06440
Mn4 0.00040 -0.00014 -0.00001
Mn5 0.00041 0.00028 -0.00250
Co1 -0.00014 0.00000 -0.00078
Co2 -0.02246 -0.00423 -0.04181
Co3 0.00528 0.00056 0.00390

F18 moved by 0.00000 0.01500 0.00000
F1 0.00172 0.00366 -0.00520
F2 0.00073 -0.00025 0.00103
F3 -0.00229 -0.00008 -0.00094
F4 -0.00045 0.00102 -0.00151
F5 0.00515 0.00064 -0.00709
F6 -0.00123 0.00015 0.00116
F7 0.00136 0.00023 -0.00150
F8 0.00047 0.00308 -0.01336
F9 0.00142 0.00130 0.00517
F10 0.00005 0.00114 0.00091
F11 -0.00004 -0.00108 -0.00107
F12 -0.00151 0.00974 -0.00128
F13 -0.01044 0.00881 0.00761
F14 -0.00078 -0.00040 -0.00059
F15 0.00014 -0.00108 0.00123
F16 -0.00089 -0.00013 -0.00353
F17 -0.00323 0.00441 0.00225
F18 0.00380 -0.05133 -0.02100
F19 0.00079 -0.00021 -0.00299
F20 0.00086 0.00002 0.00077
F21 -0.00142 -0.00047 0.00231
F22 0.00278 0.00302 0.01224
F23 -0.00168 -0.00481 0.00489
F24 0.00650 0.00430 0.00313
F25 -0.00065 0.00037 -0.00111
F26 0.00102 0.00027 0.00083
Mn1 -0.00322 -0.00709 0.00204
Mn2 0.00046 -0.00028 -0.00002
Mn3 -0.00475 0.03103 0.01199
Mn4 0.00023 -0.00022 0.00051
Mn5 0.00054 0.00033 -0.00186
Co1 -0.00011 -0.00006 -0.00012
Co2 0.00297 0.00183 0.00524
Co3 0.00169 -0.00786 0.00007

F18 moved by 0.00000 -0.01500 0.00000
F1 -0.00385 -0.00335 0.00383
F2 0.00065 -0.00026 0.00071
F3 0.00223 -0.00281 0.00316
F4 -0.00055 0.00131 -0.00194
F5 -0.00671 0.00038 0.00540
F6 -0.00112 0.00013 -0.00019
F7 0.00118 -0.00036 -0.00204
F8 0.00064 -0.00619 0.01646
F9 0.00172 -0.00014 0.00489
F10 0.00014 0.00128 0.00082
F11 -0.00011 -0.00124 -0.00140
F12 -0.00103 -0.00981 0.00129
F13 0.01039 -0.00662 -0.00994
F14 -0.00098 -0.00023 -0.00092
F15 0.00009 -0.00098 0.00090
F16 -0.00076 -0.00008 -0.00434
F17 0.00265 -0.00157 -0.00474
F18 0.00051 0.05152 0.02016
F19 0.00095 -0.00035 -0.00356
F20 0.00097 0.00005 -0.00137
F21 -0.00083 0.00023 0.00006
F22 -0.00127 -0.00262 -0.00920
F23 -0.00054 0.00507 0.00214
F24 -0.00462 -0.00539 -0.00198
F25 -0.00075 0.00022 -0.00144
F26 0.00094 0.00029 0.00042
Mn1 0.00264 0.00740 0.00006
Mn2 0.00055 -0.00034 0.00203
Mn3 0.00311 -0.03022 -0.01290
Mn4 0.00037 -0.00010 0.00301
Mn5 0.00009 -0.00004 0.00076
Co1 0.00008 0.00001 0.00124
Co2 -0.00315 -0.00207 -0.00780
Co3 -0.00363 0.00692 -0.00338

F18 moved by 0.00240 0.00016 0.01481
F1 -0.00692 -0.01027 0.00674
F2 0.00125 -0.00009 0.00297
F3 0.00709 -0.00690 0.00117
F4 -0.00008 0.00002 0.00053
F5 -0.00601 -0.00388 -0.00628
F6 -0.00204 0.00036 0.00976
F7 0.00109 0.00000 0.00065
F8 0.00259 -0.01334 0.01453
F9 0.00128 0.00088 0.00437
F10 0.00009 0.00133 0.00300
F11 0.00051 0.00000 0.00103
F12 -0.00173 -0.00159 -0.02260
F13 -0.00598 0.00795 -0.00638
F14 0.00027 -0.00110 0.00149
F15 0.00035 -0.00167 0.00322
F16 -0.00085 -0.00016 0.00092
F17 -0.00881 0.01031 0.00542
F18 0.01211 -0.02057 -0.28835
F19 -0.00029 0.00035 0.00176
F20 0.00038 -0.00004 0.01294
F21 -0.00209 0.00015 0.00753
F22 0.00667 0.01224 0.01543
F23 -0.00720 0.00138 0.01158
F24 0.00689 0.00689 -0.00058
F25 -0.00022 0.00113 0.00106
F26 0.00127 0.00029 0.00286
Mn1 0.00155 0.00234 0.01606
Mn2 0.00085 -0.00060 -0.01371
Mn3 -0.03500 0.00901 0.14159
Mn4 -0.00091 -0.00060 -0.01365
Mn5 0.00196 0.00047 -0.01750
Co1 -0.00089 0.00040 -0.00961
Co2 0.03335 0.00579 0.09358
Co3 -0.00054 -0.00045 0.01868

F18 moved by -0.00240 -0.00016 -0.01481
F1 0.00480 0.01045 -0.00807
F2 0.00012 -0.00042 -0.00125
F3 -0.00713 0.00408 0.00097
F4 -0.00092 0.00233 -0.00399
F5 0.00437 0.00504 0.00501
F6 -0.00031 -0.00008 -0.00887
F7 0.00145 -0.00013 -0.00425
F8 -0.00153 0.01068 -0.01151
F9 0.00186 0.00028 0.00580
F10 0.00008 0.00103 -0.00132
F11 -0.00065 -0.00229 -0.00349
F12 -0.00041 0.00150 0.02253
F13 0.00556 -0.00560 0.00465
F14 -0.00201 0.00045 -0.00303
F15 -0.00013 -0.00040 -0.00111
F16 -0.00079 -0.00005 -0.00877
F17 0.00817 -0.00740 -0.00787
F18 -0.01737 0.02091 0.29064
F19 0.00203 -0.00092 -0.00832
F20 0.00144 0.00011 -0.01352
F21 -0.00020 -0.00038 -0.00554
F22 -0.00540 -0.01241 -0.01274
F23 0.00553 -0.00123 -0.00546
F24 -0.00520 -0.00804 0.00156
F25 -0.00118 -0.00056 -0.00362
F26 0.00066 0.00030 -0.00165
Mn1 -0.00213 -0.00203 -0.01353
Mn2 0.00015 -0.00001 0.01579
Mn3 0.03905 -0.00954 -0.15519
Mn4 0.00150 0.00027 0.01722
Mn5 -0.00134 -0.00018 0.01660
Co1 0.00088 -0.00045 0.01086
Co2 -0.02954 -0.00485 -0.08577
Co3 -0.00139 -0.00046 -0.02253

F19 moved by 0.01500 0.00000 0.00001
F1 -0.00117 0.00009 -0.00109
F2 0.00007 0.00532 0.01395
F3 -0.00006 -0.00137 0.00076
F4 0.00467 -0.00489 -0.00871
F5 -0.00096 0.00047 -0.00116
F6 -0.00503 -0.00008 -0.00539
F7 0.00140 -0.00010 -0.00323
F8 0.00029 -0.00076 0.00077
F9 0.00966 0.00053 0.00503
F10 0.00048 0.00161 0.00045
F11 -0.00031 -0.00145 -0.00125
F12 -0.00096 -0.00017 -0.00163
F13 -0.00039 0.00133 -0.00140
F14 -0.00118 0.00002 -0.00084
F15 -0.00324 -0.00316 0.00707
F16 0.00200 -0.00057 -0.00126
F17 -0.00033 0.00153 -0.00163
F18 0.00175 0.00000 -0.00169
F19 -0.09401 0.00978 0.11288
F20 0.00151 0.00019 0.00082
F21 -0.00103 -0.00009 0.00032
F22 0.00081 -0.00057 0.00020
F23 -0.00089 0.00127 0.00468
F24 0.00078 -0.00062 0.00017
F25 0.01329 0.00434 -0.01120
F26 0.00124 -0.00018 0.00016
Mn1 -0.00054 0.00023 0.00373
Mn2 0.07784 -0.01180 -0.11055
Mn3 0.00089 0.00061 0.00071
Mn4 -0.00615 -0.00069 -0.00594
Mn5 -0.00004 0.00018 0.00010
Co1 0.00096 -0.00033 0.00321
Co2 0.00025 0.00005 0.00075
Co3 -0.00160 -0.00070 0.00142

F19 moved by -0.01500 0.00000 -0.00001
F1 -0.00095 0.00022 -0.00038
F2 0.00124 -0.00598 -0.01224
F3 0.00002 -0.00157 0.00146
F4 -0.00552 0.00689 0.00512
F5 -0.00065 0.00063 -0.00051
F6 0.00273 0.00032 0.00593
F7 0.00115 -0.00003 -0.00035
F8 0.00089 -0.00241 0.00265
F9 -0.00648 0.00056 0.00526
F10 -0.00030 0.00080 0.00126
F11 0.00015 -0.00088 -0.00123
F12 -0.00132 0.00009 0.00161
F13 0.00001 0.00105 -0.00068
F14 -0.00058 -0.00064 -0.00067
F15 0.00342 0.00118 -0.00479
F16 -0.00363 0.00037 -0.00658
F17 -0.00024 0.00133 -0.00093
F18 0.00177 0.00016 0.00065
F19 0.09538 -0.00990 -0.11574
F20 0.00033 -0.00011 -0.00146
F21 -0.00122 -0.00014 0.00200
F22 0.00078 0.00096 0.00308
F23 -0.00134 -0.00102 0.00238
F24 0.00100 -0.00051 0.00089
F25 -0.01414 -0.00339 0.00820
F26 0.00071 0.00074 0.00107
Mn1 -0.00004 0.00012 -0.00153
Mn2 -0.07714 0.01091 0.10944
Mn3 -0.00201 -0.00002 -0.00275
Mn4 0.00668 0.00031 0.00947
Mn5 0.00067 0.00011 -0.00113
Co1 -0.00097 0.00027 -0.00201
Co2 -0.00006 -0.00012 -0.00249
Co3 -0.00034 -0.00026 -0.00480

F19 moved by 0.00000 0.01500 0.00000
F1 -0.00104 0.00016 -0.00063
F2 0.00128 0.00127 0.01184
F3 0.00000 -0.00151 0.00122
F4 -0.01028 0.00808 0.00866
F5 -0.00063 0.00079 -0.00069
F6 -0.00133 -0.00477 0.00175
F7 0.00124 -0.00006 -0.00140
F8 0.00066 -0.00091 0.00032
F9 0.00090 0.00008 0.00385
F10 -0.00002 0.00109 0.00104
F11 0.00000 -0.00103 -0.00095
F12 -0.00119 -0.00003 0.00033
F13 -0.00005 0.00104 -0.00098
F14 -0.00091 -0.00034 -0.00103
F15 0.00136 0.00325 -0.01557
F16 -0.00123 0.00957 -0.00420
F17 -0.00028 0.00141 -0.00118
F18 0.00160 0.00015 0.00017
F19 0.01102 -0.05276 -0.03151
F20 0.00074 0.00039 -0.00030
F21 -0.00117 -0.00011 0.00145
F22 0.00045 0.00043 0.00246
F23 0.00000 0.00291 0.00652
F24 0.00093 -0.00054 0.00064
F25 0.00498 0.00015 -0.00752
F26 0.00094 0.00037 0.00069
Mn1 -0.00024 0.00017 0.00040
Mn2 -0.01027 0.03883 0.02831
Mn3 0.00022 -0.00042 -0.00263
Mn4 0.00286 -0.00756 0.00338
Mn5 0.00051 -0.00015 -0.00082
Co1 -0.00023 0.00015 -0.00011
Co2 0.00002 -0.00007 -0.00142
Co3 -0.00085 -0.00002 -0.00191

F19 moved by 0.00000 -0.01500 0.00000
F1 -0.00108 0.00015 -0.00084
F2 -0.00001 -0.00176 -0.01032
F3 -0.00004 -0.00144 0.00101
F4 0.00971 -0.00604 -0.01241
F5 -0.00098 0.00032 -0.00097
F6 -0.00098 0.00506 -0.00086
F7 0.00131 -0.00008 -0.00215
F8 0.00049 -0.00227 0.00315
F9 0.00224 0.00110 0.00622
F10 0.00020 0.00131 0.00069
F11 -0.00015 -0.00130 -0.00152
F12 -0.00111 -0.00005 -0.00031
F13 -0.00033 0.00134 -0.00109
F14 -0.00085 -0.00029 -0.00049
F15 -0.00122 -0.00518 0.01727
F16 -0.00065 -0.00975 -0.00370
F17 -0.00029 0.00144 -0.00138
F18 0.00191 0.00002 -0.00117
F19 -0.00858 0.05162 0.02361
F20 0.00109 -0.00032 -0.00036
F21 -0.00109 -0.00012 0.00089
F22 0.00114 -0.00004 0.00081
F23 -0.00219 -0.00258 0.00065
F24 0.00085 -0.00059 0.00043
F25 -0.00627 0.00039 0.00495
F26 0.00102 0.00019 0.00055
Mn1 -0.00033 0.00018 0.00173
Mn2 0.01037 -0.03885 -0.02407
Mn3 -0.00130 0.00101 0.00050
Mn4 -0.00225 0.00724 0.00028
Mn5 0.00013 0.00043 -0.00024
Co1 0.00020 -0.00019 0.00123
Co2 0.00016 0.00000 -0.00037
Co3 -0.00112 -0.00094 -0.00155

F19 moved by 0.00240 0.00016 0.01481
F1 -0.00061 0.00044 0.00066
F2 0.00184 0.00668 0.01352
F3 0.00009 -0.00179 0.00246
F4 -0.00173 0.00253 -0.00490
F5 -0.00053 0.00052 0.00048
F6 -0.00403 0.00060 0.00756
F7 0.00071 0.00009 0.00367
F8 0.00072 -0.00484 0.00576
F9 0.00422 -0.00076 0.00973
F10 -0.00041 0.00065 0.00232
F11 0.00050 -0.00020 0.00022
F12 -0.00150 0.00053 0.00696
F13 0.00000 0.00101 0.00030
F14 0.00008 -0.00107 0.00055
F15 -0.00167 -0.00656 0.01232
F16 -0.00309 -0.00014 -0.01109
F17 -0.00007 0.00100 0.00010
F18 0.00143 0.00035 0.00434
F19 0.09342 -0.02540 -0.30824
F20 0.00025 0.00001 -0.00077
F21 -0.00152 -0.00019 0.00500
F22 0.00052 0.00238 0.00466
F23 -0.00001 0.00319 0.00605
F24 0.00125 -0.00041 0.00192
F25 -0.00088 -0.00003 -0.00502
F26 0.00076 0.00093 0.00211
Mn1 0.00077 -0.00002 -0.00910
Mn2 -0.08547 0.02157 0.27571
Mn3 -0.00126 0.00036 -0.00842
Mn4 -0.00050 -0.00091 0.01574
Mn5 0.00044 -0.00034 -0.00671
Co1 -0.00202 0.00079 -0.00830
Co2 -0.00059 -0.00040 -0.00729
Co3 -0.00112 -0.00054 -0.01209

F19 moved by -0.00240 -0.00016 -0.01481
F1 -0.00152 -0.00013 -0.00216
F2 -0.00102 -0.00782 -0.01224
F3 -0.00014 -0.00114 -0.00027
F4 0.00084 -0.00053 0.00189
F5 -0.00109 0.00057 -0.00218
F6 0.00221 -0.00044 -0.00829
F7 0.00186 -0.00023 -0.00736
F8 0.00042 0.00162 -0.00224
F9 -0.00099 0.00190 0.00028
F10 0.00061 0.00177 -0.00065
F11 -0.00067 -0.00216 -0.00273
F12 -0.00078 -0.00063 -0.00715
F13 -0.00039 0.00137 -0.00241
F14 -0.00186 0.00047 -0.00209
F15 0.00160 0.00521 -0.01051
F16 0.00161 -0.00006 0.00345
F17 -0.00050 0.00186 -0.00269
F18 0.00209 -0.00019 -0.00549
F19 -0.10294 0.02732 0.32474
F20 0.00161 0.00005 0.00025
F21 -0.00072 -0.00004 -0.00277
F22 0.00102 -0.00197 -0.00137
F23 -0.00219 -0.00289 0.00098
F24 0.00051 -0.00073 -0.00089
F25 -0.00024 0.00093 0.00295
F26 0.00120 -0.00039 -0.00092
Mn1 -0.00137 0.00037 0.01154
Mn2 0.09742 -0.02468 -0.29536
Mn3 0.00018 0.00025 0.00656
Mn4 0.00095 0.00067 -0.01288
Mn5 0.00020 0.00066 0.00577
Co1 0.00213 -0.00088 0.00981
Co2 0.00079 0.00034 0.00569
Co3 -0.00085 -0.00043 0.00896

F20 moved by 0.01500 0.00000 0.00001
F1 -0.00118 -0.00004 -0.00058
F2 0.00487 0.00467 0.00421
F3 0.00027 -0.00177 0.00102
F4 0.00106 -0.00217 -0.00630
F5 -0.00081 0.00057 -0.00091
F6 0.00166 -0.00041 -0.00089
F7 0.00146 -0.00013 -0.00148
F8 0.00059 -0.00150 0.00168
F9 0.00146 0.00064 0.00472
F10 -0.00183 0.00265 0.00521
F11 0.00325 0.00382 -0.00844
F12 -0.00114 -0.00007 -0.00020
F13 -0.00018 0.00118 -0.00112
F14 0.01100 -0.00419 -0.01209
F15 0.00945 -0.00582 0.00521
F16 -0.00494 -0.00026 -0.00159
F17 -0.00042 0.00153 -0.00106
F18 0.00177 0.00003 -0.00103
F19 0.00146 -0.00046 -0.00405
F20 -0.09277 -0.01139 0.01840
F21 -0.00560 -0.00030 0.00010
F22 0.00080 0.00007 0.00163
F23 -0.00109 0.00009 0.00323
F24 0.00113 -0.00024 0.00041
F25 -0.00056 0.00212 -0.00394
F26 0.00066 -0.00289 0.00996
Mn1 -0.00067 0.00025 0.00070
Mn2 -0.00588 0.00168 0.00472
Mn3 -0.00077 0.00033 -0.00046
Mn4 0.03076 0.00497 0.03731
Mn5 0.05031 0.00675 -0.04989
Co1 -0.00363 0.00075 -0.00261
Co2 0.00040 0.00005 -0.00049
Co3 -0.00087 -0.00049 -0.00116

F20 moved by -0.01500 0.00000 -0.00001
F1 -0.00094 0.00035 -0.00089
F2 -0.00346 -0.00508 -0.00240
F3 -0.00032 -0.00117 0.00120
F4 -0.00206 0.00454 0.00291
F5 -0.00080 0.00052 -0.00075
F6 -0.00401 0.00069 0.00187
F7 0.00110 -0.00001 -0.00213
F8 0.00057 -0.00168 0.00175
F9 0.00169 0.00053 0.00537
F10 0.00203 -0.00026 -0.00343
F11 -0.00336 -0.00595 0.00584
F12 -0.00115 -0.00001 0.00019
F13 -0.00020 0.00120 -0.00095
F14 -0.01235 0.00330 0.01013
F15 -0.00906 0.00357 -0.00288
F16 0.00333 0.00005 -0.00624
F17 -0.00014 0.00132 -0.00150
F18 0.00175 0.00014 0.00002
F19 0.00027 -0.00011 -0.00248
F20 0.09517 0.01130 -0.01842
F21 0.00336 0.00007 0.00209
F22 0.00079 0.00032 0.00162
F23 -0.00115 0.00016 0.00384
F24 0.00065 -0.00090 0.00066
F25 -0.00080 -0.00153 0.00138
F26 0.00128 0.00354 -0.00881
Mn1 0.00009 0.00010 0.00152
Mn2 0.00688 -0.00225 -0.00276
Mn3 -0.00032 0.00025 -0.00162
Mn4 -0.03081 -0.00523 -0.03302
Mn5 -0.05031 -0.00639 0.04782
Co1 0.00359 -0.00076 0.00380
Co2 -0.00022 -0.00012 -0.00126
Co3 -0.00110 -0.00047 -0.00226

F20 moved by 0.00000 0.01500 0.00000
F1 -0.00103 0.00015 -0.00052
F2 0.00724 0.00537 0.00517
F3 0.00007 -0.00157 0.00107
F4 -0.00261 0.00310 0.00165
F5 -0.00080 0.00057 -0.00084
F6 -0.00131 0.01007 0.00049
F7 0.00135 0.00010 -0.00171
F8 0.00056 -0.00157 0.00170
F9 0.00156 0.00060 0.00495
F10 -0.00060 0.00335 0.01196
F11 0.00815 0.00508 -0.01155
F12 -0.00114 -0.00004 0.00000
F13 -0.00018 0.00118 -0.00105
F14 -0.00590 -0.00088 0.00479
F15 -0.00378 0.00069 -0.00212
F16 -0.00097 -0.00377 -0.00338
F17 -0.00033 0.00149 -0.00136
F18 0.00176 0.00007 -0.00058
F19 0.00102 0.00007 -0.00332
F20 -0.01009 -0.05658 0.00416
F21 -0.00131 -0.00405 0.00094
F22 0.00080 0.00014 0.00169
F23 -0.00109 0.00011 0.00352
F24 0.00094 -0.00050 0.00055
F25 0.00167 0.00394 -0.00644
F26 0.00058 0.00042 -0.00617
Mn1 -0.00040 0.00007 0.00088
Mn2 -0.00219 -0.00711 0.00131
Mn3 -0.00062 0.00026 -0.00103
Mn4 0.00486 0.01391 0.01078
Mn5 0.00594 0.02984 -0.01274
Co1 -0.00136 -0.00409 -0.00013
Co2 0.00015 0.00005 -0.00084
Co3 -0.00095 -0.00046 -0.00161

F20 moved by 0.00000 -0.01500 0.00000
F1 -0.00109 0.00017 -0.00096
F2 -0.00570 -0.00577 -0.00333
F3 -0.00012 -0.00137 0.00116
F4 0.00159 -0.00077 -0.00506
F5 -0.00082 0.00053 -0.00083
F6 -0.00129 -0.00978 0.00051
F7 0.00121 -0.00023 -0.00189
F8 0.00059 -0.00161 0.00174
F9 0.00159 0.00056 0.00514
F10 0.00073 -0.00103 -0.01049
F11 -0.00799 -0.00717 0.00883
F12 -0.00115 -0.00004 0.00000
F13 -0.00020 0.00120 -0.00103
F14 0.00420 0.00030 -0.00629
F15 0.00402 -0.00272 0.00426
F16 -0.00063 0.00358 -0.00449
F17 -0.00024 0.00136 -0.00120
F18 0.00176 0.00010 -0.00043
F19 0.00072 -0.00063 -0.00322
F20 0.01267 0.05709 -0.00475
F21 -0.00089 0.00383 0.00129
F22 0.00078 0.00025 0.00157
F23 -0.00115 0.00014 0.00356
F24 0.00085 -0.00064 0.00052
F25 -0.00309 -0.00339 0.00400
F26 0.00132 0.00013 0.00732
Mn1 -0.00017 0.00028 0.00132
Mn2 0.00318 0.00648 0.00065
Mn3 -0.00047 0.00032 -0.00107
Mn4 -0.00470 -0.01459 -0.00789
Mn5 -0.00586 -0.02996 0.01267
Co1 0.00133 0.00403 0.00133
Co2 0.00003 -0.00012 -0.00092
Co3 -0.00103 -0.00051 -0.00181

F20 moved by 0.00240 0.00016 0.01481
F1 0.00065 0.00166 0.00191
F2 0.00619 0.00676 -0.00118
F3 -0.00095 -0.00072 0.00426
F4 -0.00600 0.00874 0.00327
F5 0.00011 0.00111 0.00212
F6 -0.00039 -0.00007 -0.02201
F7 -0.00019 0.00019 0.00454
F8 0.00124 -0.00171 0.00491
F9 0.00258 0.00133 0.01107
F10 0.00044 0.00769 0.01070
F11 -0.00525 -0.00754 -0.00443
F12 -0.00177 0.00108 0.01354
F13 0.00035 0.00025 0.00184
F14 -0.00679 0.00304 -0.00421
F15 0.00729 -0.00619 0.00021
F16 0.00318 0.00133 0.01144
F17 0.00083 -0.00036 0.00160
F18 0.00056 0.00114 0.01284
F19 0.00209 -0.00028 -0.00412
F20 0.00022 0.00092 -0.25755
F21 -0.00652 -0.00134 0.01739
F22 0.00164 -0.00018 0.00503
F23 -0.00265 0.00042 0.01100
F24 0.00060 -0.00164 0.00385
F25 -0.00523 -0.00797 0.00489
F26 0.00373 -0.00622 0.01064
Mn1 0.00193 0.00032 -0.01676
Mn2 -0.00089 0.00063 0.01805
Mn3 -0.00004 0.00005 -0.02248
Mn4 0.02516 0.00517 0.07995
Mn5 -0.01654 -0.00397 0.12061
Co1 0.00013 -0.00061 0.01545
Co2 -0.00295 -0.00143 -0.01763
Co3 -0.00275 -0.00156 -0.02056

F20 moved by -0.00240 -0.00016 -0.01481
F1 -0.00276 -0.00134 -0.00340
F2 -0.00483 -0.00724 0.00279
F3 0.00088 -0.00220 -0.00206
F4 0.00488 -0.00626 -0.00667
F5 -0.00171 -0.00001 -0.00378
F6 -0.00180 0.00034 0.02290
F7 0.00274 -0.00032 -0.00812
F8 -0.00008 -0.00145 -0.00147
F9 0.00056 -0.00016 -0.00101
F10 -0.00037 -0.00574 -0.00932
F11 0.00517 0.00538 0.00229
F12 -0.00052 -0.00116 -0.01359
F13 -0.00073 0.00213 -0.00391
F14 0.00516 -0.00380 0.00310
F15 -0.00699 0.00413 0.00179
F16 -0.00447 -0.00146 -0.01834
F17 -0.00138 0.00321 -0.00419
F18 0.00295 -0.00097 -0.01381
F19 -0.00035 -0.00028 -0.00247
F20 -0.00624 -0.00285 0.26004
F21 0.00459 0.00118 -0.01621
F22 -0.00006 0.00055 -0.00177
F23 0.00043 -0.00018 -0.00398
F24 0.00115 0.00049 -0.00281
F25 0.00375 0.00837 -0.00735
F26 -0.00210 0.00718 -0.00983
Mn1 -0.00250 0.00002 0.01903
Mn2 0.00190 -0.00130 -0.01565
Mn3 -0.00106 0.00054 0.02040
Mn4 -0.02149 -0.00464 -0.06727
Mn5 0.02140 0.00535 -0.13375
Co1 -0.00013 0.00053 -0.01459
Co2 0.00323 0.00140 0.01605
Co3 0.00080 0.00060 0.01717

F21 moved by 0.01500 0.00000 0.00001
F1 0.00204 0.00319 0.00114
F2 0.00061 -0.00038 0.00094
F3 0.00106 -0.00384 -0.00183
F4 -0.00036 0.00098 -0.00196
F5 -0.00091 0.00050 -0.00112
F6 -0.00089 0.00005 0.00001
F7 0.00380 -0.00033 -0.00267
F8 0.00054 -0.00155 0.00145
F9 0.00145 0.00053 0.00445
F10 0.00470 0.00781 -0.00705
F11 -0.00297 0.00022 0.00387
F12 -0.00094 -0.00021 -0.00136
F13 -0.00027 0.00129 -0.00137
F14 -0.00166 -0.00449 0.01156
F15 0.00004 -0.00096 0.00125
F16 -0.00097 -0.00021 -0.00435
F17 0.00537 -0.00082 0.00000
F18 -0.00031 -0.00021 -0.00112
F19 0.00096 -0.00033 -0.00369
F20 -0.00355 -0.00019 -0.00512
F21 -0.09099 -0.01039 0.04787
F22 0.00074 0.00017 0.00131
F23 -0.00102 0.00010 0.00294
F24 0.00094 0.00039 -0.00062
F25 -0.00059 0.00049 -0.00157
F26 0.01538 -0.00421 -0.01143
Mn1 -0.00479 0.00154 0.00443
Mn2 0.00008 -0.00017 0.00174
Mn3 -0.00058 0.00020 0.00086
Mn4 0.00147 0.00028 0.00399
Mn5 0.05910 0.00702 -0.06523
Co1 -0.00396 0.00071 -0.00313
Co2 0.01725 0.00320 0.02594
Co3 -0.00080 -0.00036 0.00009

F21 moved by -0.01500 0.00000 -0.00001
F1 -0.00412 -0.00288 -0.00263
F2 0.00077 -0.00013 0.00079
F3 -0.00113 0.00084 0.00406
F4 -0.00064 0.00136 -0.00150
F5 -0.00071 0.00059 -0.00055
F6 -0.00148 0.00024 0.00097
F7 -0.00125 0.00019 -0.00097
F8 0.00061 -0.00162 0.00200
F9 0.00169 0.00063 0.00565
F10 -0.00460 -0.00568 0.00895
F11 0.00283 -0.00251 -0.00646
F12 -0.00135 0.00014 0.00137
F13 -0.00012 0.00109 -0.00070
F14 -0.00004 0.00374 -0.01298
F15 0.00019 -0.00110 0.00087
F16 -0.00068 -0.00001 -0.00350
F17 -0.00594 0.00377 -0.00272
F18 0.00380 0.00037 0.00008
F19 0.00077 -0.00024 -0.00285
F20 0.00540 0.00024 0.00466
F21 0.08849 0.01034 -0.04699
F22 0.00085 0.00021 0.00196
F23 -0.00123 0.00015 0.00414
F24 0.00078 -0.00155 0.00169
F25 -0.00081 0.00010 -0.00099
F26 -0.01398 0.00512 0.01319
Mn1 0.00420 -0.00121 -0.00220
Mn2 0.00093 -0.00045 0.00027
Mn3 -0.00052 0.00038 -0.00296
Mn4 -0.00087 -0.00060 -0.00046
Mn5 -0.05793 -0.00680 0.06545
Co1 0.00397 -0.00080 0.00428
Co2 -0.01673 -0.00330 -0.02818
Co3 -0.00116 -0.00061 -0.00354

F21 moved by 0.00000 0.01500 0.00000
F1 0.00292 0.00358 0.00143
F2 0.00073 -0.00029 0.00114
F3 -0.00162 0.00003 0.00300
F4 -0.00048 0.00112 -0.00183
F5 -0.00084 0.00049 -0.00094
F6 -0.00107 0.00042 0.00034
F7 0.00159 0.00898 -0.00158
F8 0.00057 -0.00159 0.00167
F9 0.00155 0.00058 0.00491
F10 0.00999 0.00874 -0.01112
F11 -0.00124 0.00199 0.01404
F12 -0.00108 0.00009 -0.00020
F13 -0.00021 0.00125 -0.00110
F14 -0.00170 0.00034 -0.01044
F15 0.00010 -0.00096 0.00088
F16 -0.00089 -0.00001 -0.00402
F17 -0.00246 0.00270 -0.00296
F18 0.00160 -0.00026 -0.00023
F19 0.00090 -0.00028 -0.00336
F20 0.00072 -0.00390 -0.00152
F21 -0.01185 -0.05451 0.01268
F22 0.00077 0.00019 0.00156
F23 -0.00111 0.00012 0.00342
F24 0.00300 0.00215 -0.00252
F25 -0.00064 0.00037 -0.00129
F26 -0.00477 -0.00069 0.00741
Mn1 -0.00237 -0.00479 0.00139
Mn2 0.00035 -0.00050 0.00111
Mn3 -0.00047 0.00032 -0.00068
Mn4 0.00072 -0.00042 0.00231
Mn5 0.00638 0.03728 -0.01707
Co1 -0.00160 -0.00480 -0.00049
Co2 0.00349 0.00278 0.00554
Co3 -0.00097 -0.00051 -0.00126

F21 moved by 0.00000 -0.01500 0.00000
F1 -0.00511 -0.00330 -0.00296
F2 0.00064 -0.00023 0.00059
F3 0.00158 -0.00296 -0.00080
F4 -0.00052 0.00122 -0.00163
F5 -0.00077 0.00060 -0.00073
F6 -0.00128 -0.00014 0.00061
F7 0.00119 -0.00912 -0.00206
F8 0.00059 -0.00158 0.00177
F9 0.00160 0.00059 0.00516
F10 -0.01020 -0.00662 0.01318
F11 0.00115 -0.00420 -0.01615
F12 -0.00121 -0.00017 0.00017
F13 -0.00018 0.00113 -0.00098
F14 0.00002 -0.00093 0.00907
F15 0.00012 -0.00110 0.00124
F16 -0.00076 -0.00020 -0.00386
F17 0.00189 0.00013 0.00039
F18 0.00191 0.00043 -0.00082
F19 0.00085 -0.00029 -0.00320
F20 0.00109 0.00398 0.00090
F21 0.00897 0.05393 -0.01010
F22 0.00081 0.00019 0.00170
F23 -0.00113 0.00013 0.00365
F24 -0.00120 -0.00327 0.00352
F25 -0.00075 0.00022 -0.00127
F26 0.00666 0.00118 -0.00617
Mn1 0.00180 0.00513 0.00085
Mn2 0.00065 -0.00012 0.00095
Mn3 -0.00063 0.00027 -0.00138
Mn4 -0.00010 0.00011 0.00130
Mn5 -0.00520 -0.03660 0.01459
Co1 0.00157 0.00477 0.00158
Co2 -0.00306 -0.00269 -0.00677
Co3 -0.00100 -0.00046 -0.00213

F21 moved by 0.00240 0.00016 0.01481
F1 0.00486 0.00705 -0.00013
F2 0.00149 0.00034 0.00229
F3 -0.00641 0.00501 0.00729
F4 -0.00062 0.00146 0.00015
F5 -0.00033 0.00071 0.00126
F6 -0.00196 0.00021 0.00375
F7 0.00058 -0.00026 -0.01576
F8 0.00111 -0.00215 0.00358
F9 0.00237 0.00087 0.00944
F10 -0.00406 -0.00328 -0.00250
F11 -0.00111 0.00587 0.01127
F12 -0.00097 0.00039 0.00545
F13 0.00006 0.00071 0.00100
F14 0.00162 -0.00769 0.01293
F15 0.00057 -0.00200 0.00270
F16 -0.00013 0.00026 -0.00040
F17 0.00611 -0.00381 0.00019
F18 0.00071 0.00116 0.00632
F19 0.00004 -0.00001 0.00075
F20 -0.00101 -0.00026 0.01672
F21 0.03561 0.00982 -0.28580
F22 0.00143 0.00052 0.00361
F23 -0.00230 0.00047 0.00882
F24 -0.00326 -0.00787 0.00694
F25 -0.00073 -0.00020 0.00076
F26 -0.00306 0.00232 -0.00333
Mn1 0.00092 0.00208 0.00563
Mn2 0.00082 -0.00016 -0.00875
Mn3 -0.00021 0.00004 -0.01527
Mn4 -0.00371 -0.00150 -0.01277
Mn5 -0.04178 -0.01021 0.18680
Co1 -0.00067 -0.00034 0.01406
Co2 0.01591 0.00141 0.04732
Co3 -0.00188 -0.00099 -0.01412

F21 moved by -0.00240 -0.00016 -0.01481
F1 -0.00689 -0.00666 -0.00136
F2 -0.00007 -0.00083 -0.00051
F3 0.00631 -0.00784 -0.00521
F4 -0.00039 0.00088 -0.00355
F5 -0.00128 0.00039 -0.00287
F6 -0.00040 0.00007 -0.00270
F7 0.00185 0.00013 0.01200
F8 0.00007 -0.00107 -0.00008
F9 0.00085 0.00030 0.00075
F10 0.00408 0.00530 0.00367
F11 0.00119 -0.00743 -0.01331
F12 -0.00131 -0.00046 -0.00537
F13 -0.00044 0.00166 -0.00302
F14 -0.00281 0.00643 -0.01393
F15 -0.00033 -0.00010 -0.00052
F16 -0.00147 -0.00045 -0.00727
F17 -0.00664 0.00651 -0.00270
F18 0.00278 -0.00095 -0.00675
F19 0.00168 -0.00055 -0.00716
F20 0.00241 0.00023 -0.01559
F21 -0.02965 -0.00801 0.27730
F22 0.00017 -0.00012 -0.00029
F23 0.00003 -0.00021 -0.00162
F24 0.00495 0.00669 -0.00597
F25 -0.00067 0.00077 -0.00325
F26 0.00471 -0.00144 0.00400
Mn1 -0.00144 -0.00174 -0.00348
Mn2 0.00017 -0.00044 0.01045
Mn3 -0.00081 0.00053 0.01269
Mn4 0.00413 0.00112 0.01566
Mn5 0.03656 0.00906 -0.17206
Co1 0.00066 0.00033 -0.01240
Co2 -0.01786 -0.00207 -0.05575
Co3 -0.00016 0.00001 0.01039

F22 moved by 0.01500 0.00000 0.00001
F1 -0.00133 -0.00022 -0.00052
F2 0.00073 -0.00019 0.00100
F3 0.00045 -0.00214 0.00147
F4 -0.00037 0.00143 -0.00169
F5 0.01961 0.02101 0.00066
F6 -0.00121 0.00017 0.00102
F7 0.00153 -0.00016 -0.00222
F8 -0.00744 0.00510 0.00148
F9 0.00946 0.01149 0.01181
F10 0.00009 0.00121 0.00100
F11 -0.00003 -0.00108 -0.00110
F12 -0.00054 0.00297 -0.00839
F13 0.03006 -0.00346 0.00115
F14 -0.00080 -0.00037 -0.00063
F15 0.00005 -0.00106 0.00117
F16 -0.00065 -0.00040 -0.00280
F17 -0.00059 0.00190 -0.00117
F18 0.00134 0.00206 0.00563
F19 0.00087 -0.00062 -0.00351
F20 0.00092 0.00004 0.00057
F21 -0.00119 -0.00014 0.00183
F22 -0.18734 -0.11019 -0.03342
F23 0.01311 0.00640 -0.00085
F24 0.00152 0.00009 0.00120
F25 -0.00042 0.00007 -0.00112
F26 0.00099 0.00029 0.00076
Mn1 -0.00211 0.00059 0.00262
Mn2 0.00027 -0.00039 -0.00002
Mn3 0.11100 0.06144 0.02481
Mn4 -0.00028 -0.00037 0.00097
Mn5 0.00045 0.00018 -0.00167
Co1 -0.00002 -0.00001 0.00003
Co2 -0.00021 0.00001 -0.00360
Co3 0.01210 0.00437 0.00371

F22 moved by -0.01500 0.00000 -0.00001
F1 -0.00079 0.00053 -0.00095
F2 0.00065 -0.00032 0.00073
F3 -0.00049 -0.00081 0.00077
F4 -0.00063 0.00093 -0.00178
F5 -0.02067 -0.01937 -0.00209
F6 -0.00115 0.00011 -0.00004
F7 0.00102 0.00003 -0.00134
F8 0.00821 -0.00808 0.00186
F9 -0.00639 -0.01054 -0.00196
F10 0.00010 0.00121 0.00073
F11 -0.00012 -0.00125 -0.00137
F12 -0.00165 -0.00297 0.00828
F13 -0.03016 0.00556 -0.00280
F14 -0.00095 -0.00025 -0.00088
F15 0.00017 -0.00100 0.00095
F16 -0.00097 0.00017 -0.00503
F17 0.00002 0.00095 -0.00139
F18 0.00194 -0.00200 -0.00666
F19 0.00084 0.00006 -0.00301
F20 0.00092 0.00003 -0.00116
F21 -0.00107 -0.00010 0.00052
F22 0.18058 0.10549 0.03340
F23 -0.01495 -0.00589 0.00754
F24 0.00027 -0.00122 -0.00013
F25 -0.00098 0.00051 -0.00145
F26 0.00097 0.00027 0.00048
Mn1 0.00151 -0.00022 -0.00043
Mn2 0.00078 -0.00024 0.00203
Mn3 -0.10286 -0.05391 -0.02410
Mn4 0.00086 0.00004 0.00258
Mn5 0.00019 0.00011 0.00057
Co1 0.00000 -0.00003 0.00110
Co2 0.00039 -0.00008 0.00180
Co3 -0.01558 -0.00767 -0.00657

F22 moved by 0.00000 0.01500 0.00000
F1 -0.00148 -0.00042 -0.00058
F2 0.00095 0.00012 0.00092
F3 0.00059 -0.00250 0.00147
F4 -0.00068 0.00180 -0.00169
F5 0.01841 0.01713 0.00153
F6 -0.00137 0.00019 0.00134
F7 0.00167 -0.00024 -0.00291
F8 -0.00085 0.03200 0.00228
F9 0.01172 0.00992 0.01192
F10 0.00004 0.00113 0.00090
F11 0.00001 -0.00104 -0.00118
F12 0.00133 0.00417 -0.01563
F13 -0.00049 -0.00675 -0.00495
F14 -0.00077 -0.00042 -0.00072
F15 0.00038 -0.00139 0.00111
F16 -0.00138 0.00055 -0.00667
F17 -0.00070 0.00207 -0.00124
F18 0.00676 0.00285 0.01120
F19 0.00010 -0.00004 -0.00095
F20 0.00080 -0.00002 -0.00066
F21 -0.00114 -0.00012 0.00150
F22 -0.10729 -0.15577 -0.00912
F23 0.00423 0.00029 0.00079
F24 0.00172 0.00033 0.00106
F25 -0.00086 -0.00040 -0.00109
F26 0.00092 0.00036 0.00068
Mn1 -0.00269 0.00144 0.00479
Mn2 0.00084 -0.00033 -0.00094
Mn3 0.04731 0.06034 0.01164
Mn4 0.00055 0.00017 0.00251
Mn5 0.00025 0.00012 -0.00085
Co1 0.00001 -0.00003 0.00039
Co2 -0.00031 -0.00009 -0.00437
Co3 0.02142 0.03459 -0.00227

F22 moved by 0.00000 -0.01500 0.00000
F1 -0.00064 0.00073 -0.00089
F2 0.00043 -0.00063 0.00081
F3 -0.00063 -0.00043 0.00074
F4 -0.00032 0.00054 -0.00177
F5 -0.01981 -0.01594 -0.00304
F6 -0.00098 0.00009 -0.00038
F7 0.00087 0.00011 -0.00063
F8 0.00244 -0.03472 0.00120
F9 -0.00890 -0.00894 -0.00206
F10 0.00015 0.00129 0.00082
F11 -0.00016 -0.00129 -0.00129
F12 -0.00363 -0.00422 0.01588
F13 0.00006 0.00908 0.00285
F14 -0.00098 -0.00020 -0.00079
F15 -0.00015 -0.00067 0.00101
F16 -0.00026 -0.00078 -0.00120
F17 0.00013 0.00078 -0.00132
F18 -0.00327 -0.00278 -0.01207
F19 0.00164 -0.00052 -0.00560
F20 0.00104 0.00009 0.00005
F21 -0.00111 -0.00012 0.00084
F22 0.10839 0.15877 0.01006
F23 -0.00645 -0.00020 0.00614
F24 0.00005 -0.00147 0.00000
F25 -0.00053 0.00098 -0.00147
F26 0.00104 0.00020 0.00056
Mn1 0.00214 -0.00112 -0.00263
Mn2 0.00019 -0.00030 0.00297
Mn3 -0.04433 -0.05707 -0.01261
Mn4 0.00003 -0.00050 0.00101
Mn5 0.00039 0.00017 -0.00024
Co1 -0.00003 -0.00002 0.00075
Co2 0.00049 0.00003 0.00261
Co3 -0.02726 -0.04093 -0.00014

F22 moved by 0.00240 0.00016 0.01481
F1 -0.00085 0.00028 -0.00019
F2 0.00082 -0.00025 0.00137
F3 -0.00003 -0.00158 0.00150
F4 -0.00045 0.00126 -0.00163
F5 0.00468 0.00706 -0.00612
F6 -0.00154 0.00021 0.00323
F7 0.00100 0.00007 0.00045
F8 -0.00187 -0.00058 -0.00193
F9 0.00615 0.00579 0.00533
F10 0.00015 0.00136 0.00147
F11 -0.00003 -0.00102 -0.00064
F12 -0.00413 -0.00579 0.01002
F13 0.00892 0.00029 -0.00178
F14 -0.00070 -0.00039 -0.00014
F15 0.00004 -0.00114 0.00153
F16 0.00037 -0.00184 0.00096
F17 -0.00027 0.00125 -0.00057
F18 0.01278 0.01129 0.01319
F19 -0.00054 0.00046 -0.00009
F20 0.00092 0.00010 0.00321
F21 -0.00146 -0.00019 0.00328
F22 -0.06360 -0.02912 -0.07749
F23 -0.00829 -0.00541 0.00045
F24 0.00108 -0.00039 0.00107
F25 -0.00052 0.00041 -0.00119
F26 0.00115 0.00018 0.00123
Mn1 0.00057 -0.00063 -0.00397
Mn2 0.00151 -0.00033 -0.00247
Mn3 0.05375 0.03337 0.05010
Mn4 -0.00095 -0.00086 -0.00153
Mn5 0.00082 0.00022 -0.00495
Co1 -0.00040 0.00014 -0.00243
Co2 -0.00034 -0.00002 -0.00440
Co3 -0.00875 -0.01418 0.01334

F22 moved by -0.00240 -0.00016 -0.01481
F1 -0.00127 0.00003 -0.00128
F2 0.00055 -0.00027 0.00036
F3 -0.00001 -0.00137 0.00072
F4 -0.00055 0.00108 -0.00182
F5 -0.00609 -0.00584 0.00443
F6 -0.00081 0.00007 -0.00230
F7 0.00155 -0.00021 -0.00403
F8 0.00291 -0.00257 0.00536
F9 -0.00308 -0.00470 0.00472
F10 0.00003 0.00105 0.00025
F11 -0.00012 -0.00131 -0.00184
F12 0.00175 0.00550 -0.00982
F13 -0.00906 0.00198 -0.00032
F14 -0.00106 -0.00023 -0.00137
F15 0.00018 -0.00093 0.00059
F16 -0.00206 0.00174 -0.00900
F17 -0.00030 0.00161 -0.00199
F18 -0.00891 -0.01059 -0.01346
F19 0.00232 -0.00107 -0.00654
F20 0.00092 -0.00003 -0.00385
F21 -0.00080 -0.00004 -0.00095
F22 0.06334 0.02775 0.08112
F23 0.00609 0.00563 0.00655
F24 0.00071 -0.00073 -0.00001
F25 -0.00087 0.00017 -0.00136
F26 0.00080 0.00038 0.00000
Mn1 -0.00115 0.00096 0.00618
Mn2 -0.00052 -0.00029 0.00450
Mn3 -0.05381 -0.03193 -0.05270
Mn4 0.00156 0.00056 0.00506
Mn5 -0.00019 0.00007 0.00390
Co1 0.00039 -0.00019 0.00359
Co2 0.00052 -0.00004 0.00262
Co3 0.00704 0.01375 -0.01711

F23 moved by 0.01500 0.00000 0.00001
F1 -0.00081 0.00062 -0.00114
F2 0.00047 -0.00041 0.00055
F3 -0.00020 -0.00125 0.00105
F4 -0.00083 0.00204 -0.00258
F5 -0.00182 0.00549 0.01198
F6 -0.00118 0.00012 -0.00073
F7 0.00139 -0.00010 -0.00263
F8 0.00663 -0.00809 -0.00511
F9 0.00476 0.00075 0.00849
F10 0.00008 0.00116 0.00054
F11 -0.00014 -0.00130 -0.00158
F12 -0.00062 0.00013 0.00054
F13 -0.00375 -0.00086 0.00552
F14 -0.00102 -0.00023 -0.00111
F15 -0.00018 -0.00078 0.00065
F16 0.00599 0.00049 -0.00564
F17 0.00012 0.00101 -0.00168
F18 -0.00221 -0.00046 -0.00608
F19 0.00109 0.00081 -0.00221
F20 0.00095 0.00006 -0.00185
F21 -0.00102 -0.00011 -0.00002
F22 0.01456 0.00532 -0.00779
F23 -0.09498 0.00790 0.11928
F24 0.00063 -0.00080 0.00065
F25 -0.00066 -0.00043 -0.00253
F26 0.00091 0.00031 0.00029
Mn1 -0.00085 0.00005 0.00151
Mn2 0.00196 -0.00006 0.00287
Mn3 0.07706 -0.01004 -0.11134
Mn4 0.00038 -0.00046 0.00460
Mn5 0.00013 0.00013 0.00187
Co1 0.00015 -0.00009 0.00215
Co2 0.00107 0.00029 0.00138
Co3 -0.00807 -0.00117 -0.00969

F23 moved by -0.01500 0.00000 -0.00001
F1 -0.00131 -0.00030 -0.00031
F2 0.00091 -0.00010 0.00119
F3 0.00015 -0.00169 0.00118
F4 -0.00018 0.00030 -0.00086
F5 0.00028 -0.00425 -0.01363
F6 -0.00117 0.00016 0.00170
F7 0.00115 -0.00004 -0.00092
F8 -0.00565 0.00527 0.00869
F9 -0.00165 0.00040 0.00155
F10 0.00011 0.00126 0.00119
F11 -0.00002 -0.00103 -0.00089
F12 -0.00168 -0.00020 -0.00050
F13 0.00340 0.00315 -0.00774
F14 -0.00073 -0.00040 -0.00040
F15 0.00040 -0.00128 0.00148
F16 -0.00759 -0.00066 -0.00240
F17 -0.00069 0.00184 -0.00087
F18 0.00565 0.00067 0.00550
F19 0.00064 -0.00138 -0.00434
F20 0.00089 0.00001 0.00126
F21 -0.00124 -0.00013 0.00237
F22 -0.01351 -0.00535 0.01147
F23 0.09302 -0.00801 -0.11597
F24 0.00116 -0.00033 0.00042
F25 -0.00074 0.00100 -0.00004
F26 0.00105 0.00025 0.00095
Mn1 0.00028 0.00030 0.00061
Mn2 -0.00092 -0.00056 -0.00089
Mn3 -0.07779 0.01087 0.11242
Mn4 0.00018 0.00013 -0.00113
Mn5 0.00051 0.00016 -0.00298
Co1 -0.00018 0.00005 -0.00103
Co2 -0.00090 -0.00036 -0.00320
Co3 0.00619 0.00027 0.00630

F23 moved by 0.00000 0.01500 0.00000
F1 -0.00112 0.00003 -0.00057
F2 0.00086 -0.00004 0.00104
F3 -0.00006 -0.00161 0.00104
F4 -0.00039 0.00179 -0.00316
F5 0.00006 0.00258 0.01009
F6 -0.00131 0.00018 0.00116
F7 0.00124 -0.00005 -0.00146
F8 -0.00961 0.00560 0.01167
F9 0.00178 0.01028 0.00467
F10 0.00009 0.00121 0.00096
F11 -0.00005 -0.00112 -0.00113
F12 -0.00130 0.00040 0.00023
F13 0.00084 0.00524 -0.01667
F14 -0.00083 -0.00034 -0.00065
F15 0.00020 -0.00115 0.00114
F16 -0.00090 -0.00056 -0.00484
F17 -0.00031 0.00147 -0.00121
F18 0.00146 -0.00487 0.00092
F19 0.00199 0.00242 -0.00046
F20 0.00089 0.00002 -0.00002
F21 -0.00116 -0.00012 0.00151
F22 0.00688 0.00047 -0.00496
F23 0.00641 -0.05106 -0.02068
F24 0.00092 -0.00037 0.00064
F25 -0.00095 0.00053 -0.00061
F26 0.00099 0.00028 0.00072
Mn1 -0.00008 0.00008 0.00080
Mn2 0.00120 -0.00100 -0.00051
Mn3 -0.00972 0.03788 0.02228
Mn4 0.00030 0.00013 0.00140
Mn5 0.00035 0.00014 -0.00120
Co1 -0.00009 0.00001 0.00003
Co2 -0.00012 -0.00006 -0.00161
Co3 0.00154 -0.00837 -0.00036

F23 moved by 0.00000 -0.01500 0.00000
F1 -0.00100 0.00028 -0.00090
F2 0.00052 -0.00047 0.00069
F3 0.00001 -0.00133 0.00118
F4 -0.00061 0.00056 -0.00032
F5 -0.00156 -0.00150 -0.01154
F6 -0.00104 0.00010 -0.00024
F7 0.00132 -0.00008 -0.00212
F8 0.01038 -0.00852 -0.00796
F9 0.00162 -0.00910 0.00545
F10 0.00010 0.00120 0.00075
F11 -0.00010 -0.00122 -0.00135
F12 -0.00099 -0.00047 -0.00019
F13 -0.00115 -0.00297 0.01500
F14 -0.00093 -0.00028 -0.00087
F15 0.00002 -0.00092 0.00097
F16 -0.00074 0.00035 -0.00303
F17 -0.00025 0.00137 -0.00135
F18 0.00202 0.00501 -0.00191
F19 -0.00030 -0.00307 -0.00620
F20 0.00095 0.00005 -0.00063
F21 -0.00110 -0.00011 0.00081
F22 -0.00542 -0.00003 0.00824
F23 -0.00941 0.05182 0.02922
F24 0.00086 -0.00077 0.00043
F25 -0.00045 0.00004 -0.00197
F26 0.00097 0.00028 0.00051
Mn1 -0.00050 0.00026 0.00137
Mn2 -0.00021 0.00038 0.00259
Mn3 0.00959 -0.03786 -0.02666
Mn4 0.00030 -0.00046 0.00220
Mn5 0.00028 0.00015 0.00017
Co1 0.00007 -0.00006 0.00115
Co2 0.00032 0.00000 -0.00011
Co3 -0.00354 0.00738 -0.00318

F23 moved by 0.00240 0.00016 0.01481
F1 -0.00124 -0.00047 0.00079
F2 0.00094 -0.00038 0.00211
F3 0.00047 -0.00235 0.00235
F4 -0.00049 -0.00196 0.00234
F5 0.00156 0.00896 0.01123
F6 -0.00149 0.00015 0.00554
F7 0.00086 0.00006 0.00229
F8 -0.00201 0.00129 -0.00208
F9 -0.00194 0.00015 -0.00407
F10 0.00023 0.00154 0.00222
F11 0.00007 -0.00077 0.00013
F12 -0.00160 0.00018 0.00020
F13 -0.00023 -0.00608 0.00997
F14 -0.00042 -0.00054 0.00065
F15 0.00032 -0.00132 0.00230
F16 -0.00078 -0.00126 0.00034
F17 -0.00080 0.00200 0.00027
F18 -0.00168 0.00138 0.00833
F19 0.00203 0.00280 -0.00074
F20 0.00062 0.00002 0.00708
F21 -0.00172 -0.00023 0.00635
F22 -0.00116 -0.00175 -0.00258
F23 0.10613 -0.02508 -0.32896
F24 0.00176 0.00020 0.00176
F25 -0.00091 0.00223 0.00126
F26 0.00137 0.00006 0.00200
Mn1 0.00011 0.00040 -0.00498
Mn2 -0.00016 -0.00017 -0.00667
Mn3 -0.09885 0.02245 0.30036
Mn4 0.00103 -0.00028 -0.00808
Mn5 0.00133 0.00030 -0.01073
Co1 -0.00074 0.00029 -0.00598
Co2 -0.00213 -0.00090 -0.00985
Co3 -0.00048 -0.00090 0.01503

F23 moved by -0.00240 -0.00016 -0.01481
F1 -0.00089 0.00076 -0.00221
F2 0.00045 -0.00014 -0.00035
F3 -0.00051 -0.00063 -0.00009
F4 -0.00049 0.00435 -0.00589
F5 -0.00261 -0.00722 -0.01248
F6 -0.00087 0.00013 -0.00446
F7 0.00169 -0.00019 -0.00576
F8 0.00303 -0.00414 0.00508
F9 0.00492 0.00100 0.01387
F10 -0.00005 0.00088 -0.00046
F11 -0.00022 -0.00154 -0.00256
F12 -0.00071 -0.00025 -0.00028
F13 0.00017 0.00773 -0.01174
F14 -0.00132 -0.00009 -0.00213
F15 -0.00009 -0.00074 -0.00015
F16 -0.00090 0.00106 -0.00810
F17 0.00022 0.00087 -0.00278
F18 0.00462 -0.00104 -0.00765
F19 -0.00033 -0.00341 -0.00578
F20 0.00122 0.00005 -0.00749
F21 -0.00056 -0.00001 -0.00392
F22 0.00248 0.00182 0.00535
F23 -0.09697 0.02308 0.31265
F24 0.00005 -0.00131 -0.00067
F25 -0.00046 -0.00167 -0.00385
F26 0.00060 0.00050 -0.00072
Mn1 -0.00069 -0.00004 0.00703
Mn2 0.00116 -0.00046 0.00848
Mn3 0.08667 -0.01961 -0.28045
Mn4 -0.00046 -0.00004 0.01132
Mn5 -0.00067 -0.00001 0.00940
Co1 0.00070 -0.00033 0.00696
Co2 0.00218 0.00079 0.00773
Co3 -0.00134 -0.00013 -0.01772

F24 moved by 0.01500 0.00000 0.00001
F1 0.01458 0.00736 -0.00020
F2 0.00071 -0.00027 0.00102
F3 -0.00436 0.00309 0.00087
F4 -0.00046 0.00108 -0.00161
F5 -0.00209 0.00009 -0.00071
F6 -0.00123 0.00015 0.00143
F7 0.00032 0.00054 0.00077
F8 0.00127 -0.00233 0.00185
F9 0.00149 0.00056 0.00498
F10 0.00069 0.00202 0.00170
F11 -0.00053 -0.00167 -0.00095
F12 0.01235 0.00494 -0.00836
F13 -0.00085 0.00108 -0.00047
F14 -0.00140 0.00024 -0.00066
F15 0.00011 -0.00105 0.00121
F16 -0.00082 -0.00010 -0.00369
F17 0.02744 -0.00192 0.00270
F18 0.00562 0.00560 0.00486
F19 0.00077 -0.00024 -0.00289
F20 0.00116 0.00008 -0.00062
F21 -0.00103 0.00200 -0.00305
F22 0.00143 0.00104 0.00170
F23 -0.00138 0.00016 0.00446
F24 -0.21034 -0.10388 -0.04145
F25 -0.00065 0.00037 -0.00116
F26 0.00168 -0.00021 0.00099
Mn1 0.14798 0.07617 0.04231
Mn2 0.00059 -0.00035 -0.00010
Mn3 -0.00036 -0.00057 -0.00569
Mn4 0.00036 -0.00015 0.00103
Mn5 -0.00109 -0.00056 0.00021
Co1 -0.00003 0.00040 -0.00173
Co2 0.00753 0.00623 0.00048
Co3 0.00053 0.00011 0.00097

F24 moved by -0.01500 0.00000 -0.00001
F1 -0.01577 -0.00615 -0.00092
F2 0.00068 -0.00024 0.00072
F3 0.00386 -0.00582 0.00129
F4 -0.00055 0.00126 -0.00185
F5 0.00047 0.00106 -0.00084
F6 -0.00111 0.00014 -0.00049
F7 0.00198 -0.00078 -0.00429
F8 -0.00010 -0.00088 0.00159
F9 0.00167 0.00060 0.00512
F10 -0.00047 0.00039 -0.00001
F11 0.00034 -0.00066 -0.00148
F12 -0.01431 -0.00482 0.00781
F13 0.00048 0.00127 -0.00157
F14 -0.00040 -0.00086 -0.00089
F15 0.00012 -0.00102 0.00092
F16 -0.00083 -0.00011 -0.00419
F17 -0.02758 0.00441 -0.00490
F18 -0.00213 -0.00553 -0.00598
F19 0.00098 -0.00032 -0.00366
F20 0.00068 -0.00001 0.00002
F21 -0.00119 -0.00218 0.00528
F22 0.00018 -0.00064 0.00155
F23 -0.00085 0.00009 0.00263
F24 0.20066 0.09571 0.03819
F25 -0.00075 0.00021 -0.00140
F26 0.00032 0.00076 0.00029
Mn1 -0.13735 -0.06825 -0.03630
Mn2 0.00040 -0.00026 0.00214
Mn3 -0.00087 0.00112 0.00359
Mn4 0.00025 -0.00017 0.00250
Mn5 0.00171 0.00085 -0.00129
Co1 0.00000 -0.00044 0.00286
Co2 -0.00813 -0.00769 -0.00189
Co3 -0.00240 -0.00103 -0.00436

F24 moved by 0.00000 0.01500 0.00000
F1 0.00590 0.00596 0.00395
F2 0.00067 -0.00029 0.00093
F3 0.00437 0.02720 0.00234
F4 -0.00046 0.00109 -0.00169
F5 -0.00146 0.00103 0.00322
F6 -0.00122 0.00013 0.00110
F7 0.00510 0.00048 0.00473
F8 0.00091 -0.00204 0.00173
F9 0.00146 0.00044 0.00483
F10 0.00078 0.00228 0.00180
F11 -0.00050 -0.00176 -0.00107
F12 0.00293 -0.00111 -0.00403
F13 -0.00082 0.00287 -0.00263
F14 -0.00145 0.00038 -0.00064
F15 0.00009 -0.00101 0.00112
F16 -0.00085 -0.00012 -0.00386
F17 -0.00469 -0.00332 -0.00578
F18 0.00555 0.00490 0.00634
F19 0.00081 -0.00026 -0.00311
F20 0.00124 0.00011 -0.00143
F21 -0.00014 0.00259 -0.00639
F22 0.00145 0.00109 0.00169
F23 -0.00136 0.00033 0.00434
F24 -0.09972 -0.14408 -0.01191
F25 -0.00066 0.00037 -0.00124
F26 0.00164 -0.00031 0.00080
Mn1 0.06158 0.07247 0.02128
Mn2 0.00057 -0.00034 0.00047
Mn3 -0.00032 -0.00245 -0.00476
Mn4 0.00046 -0.00012 0.00166
Mn5 -0.00146 -0.00080 0.00124
Co1 -0.00010 0.00057 -0.00216
Co2 0.01992 0.03263 -0.01357
Co3 -0.00025 0.00112 0.00089

F24 moved by 0.00000 -0.01500 0.00000
F1 -0.00755 -0.00526 -0.00527
F2 0.00071 -0.00022 0.00080
F3 -0.00399 -0.02939 -0.00005
F4 -0.00054 0.00125 -0.00177
F5 -0.00014 0.00010 -0.00489
F6 -0.00113 0.00015 -0.00013
F7 -0.00260 -0.00069 -0.00811
F8 0.00025 -0.00114 0.00171
F9 0.00168 0.00073 0.00527
F10 -0.00060 0.00013 -0.00007
F11 0.00035 -0.00057 -0.00141
F12 -0.00526 0.00090 0.00387
F13 0.00043 -0.00050 0.00054
F14 -0.00030 -0.00100 -0.00087
F15 0.00013 -0.00105 0.00100
F16 -0.00080 -0.00009 -0.00400
F17 0.00421 0.00600 0.00320
F18 -0.00213 -0.00480 -0.00743
F19 0.00092 -0.00031 -0.00344
F20 0.00059 -0.00004 0.00085
F21 -0.00210 -0.00283 0.00873
F22 0.00014 -0.00071 0.00157
F23 -0.00088 -0.00008 0.00273
F24 0.09983 0.14478 0.01047
F25 -0.00074 0.00021 -0.00131
F26 0.00030 0.00088 0.00043
Mn1 -0.05867 -0.07048 -0.01810
Mn2 0.00044 -0.00028 0.00155
Mn3 -0.00080 0.00302 0.00266
Mn4 0.00013 -0.00021 0.00187
Mn5 0.00211 0.00109 -0.00229
Co1 0.00007 -0.00062 0.00329
Co2 -0.02240 -0.03691 0.01315
Co3 -0.00168 -0.00208 -0.00435

F24 moved by 0.00240 0.00016 0.01481
F1 0.00206 0.00595 -0.00686
F2 0.00085 -0.00019 0.00143
F3 -0.00182 -0.00150 -0.00306
F4 -0.00040 0.00102 -0.00118
F5 -0.00156 0.00390 0.00650
F6 -0.00146 0.00021 0.00299
F7 0.01290 0.00920 0.00916
F8 0.00125 -0.00226 0.00210
F9 0.00164 0.00056 0.00628
F10 0.00027 0.00144 0.00149
F11 -0.00003 -0.00097 -0.00060
F12 -0.01028 -0.00537 -0.00331
F13 -0.00009 -0.00089 0.00112
F14 -0.00081 -0.00035 -0.00009
F15 0.00017 -0.00122 0.00164
F16 -0.00068 -0.00002 -0.00273
F17 0.00878 0.00120 -0.00238
F18 0.00450 0.00350 -0.00100
F19 0.00050 -0.00018 -0.00176
F20 0.00084 0.00006 0.00297
F21 -0.00229 -0.00277 0.00714
F22 0.00156 0.00084 0.00207
F23 -0.00106 0.00024 0.00489
F24 -0.07346 -0.02992 -0.08006
F25 -0.00056 0.00037 -0.00071
F26 0.00116 0.00016 0.00110
Mn1 0.06686 0.03621 0.06250
Mn2 0.00069 -0.00037 -0.00312
Mn3 -0.00421 -0.00064 -0.00457
Mn4 -0.00012 -0.00033 -0.00209
Mn5 0.00122 -0.00015 -0.00565
Co1 -0.00034 0.00033 -0.00301
Co2 -0.00729 -0.01871 0.01408
Co3 0.00122 0.00065 -0.00508

F24 moved by -0.00240 -0.00016 -0.01481
F1 -0.00392 -0.00554 0.00539
F2 0.00053 -0.00032 0.00029
F3 0.00162 -0.00141 0.00529
F4 -0.00061 0.00132 -0.00228
F5 0.00000 -0.00295 -0.00844
F6 -0.00089 0.00007 -0.00207
F7 -0.00996 -0.00889 -0.01202
F8 -0.00011 -0.00091 0.00135
F9 0.00150 0.00062 0.00382
F10 -0.00007 0.00096 0.00021
F11 -0.00013 -0.00136 -0.00186
F12 0.00804 0.00528 0.00328
F13 -0.00030 0.00334 -0.00327
F14 -0.00096 -0.00027 -0.00144
F15 0.00005 -0.00084 0.00048
F16 -0.00097 -0.00019 -0.00514
F17 -0.00908 0.00151 -0.00023
F18 -0.00101 -0.00342 -0.00001
F19 0.00124 -0.00039 -0.00480
F20 0.00100 0.00001 -0.00360
F21 -0.00002 0.00245 -0.00472
F22 0.00002 -0.00048 0.00119
F23 -0.00119 0.00001 0.00218
F24 0.07282 0.02726 0.08176
F25 -0.00084 0.00021 -0.00186
F26 0.00081 0.00040 0.00014
Mn1 -0.06583 -0.03479 -0.06084
Mn2 0.00031 -0.00024 0.00518
Mn3 0.00318 0.00123 0.00247
Mn4 0.00073 0.00000 0.00566
Mn5 -0.00059 0.00042 0.00460
Co1 0.00031 -0.00036 0.00415
Co2 0.00750 0.01889 -0.01628
Co3 -0.00321 -0.00164 0.00163

F25 moved by 0.01500 0.00000 0.00001
F1 -0.00103 0.00016 -0.00059
F2 0.01337 0.00483 0.00502
F3 0.00001 -0.00153 0.00124
F4 -0.01166 0.01284 -0.00240
F5 -0.00080 0.00054 -0.00069
F6 -0.00117 0.00147 0.00548
F7 0.00120 -0.00006 -0.00113
F8 0.00067 -0.00138 0.00173
F9 0.00138 0.00006 0.00651
F10 -0.00007 0.00100 0.00100
F11 0.00034 -0.00056 -0.00039
F12 -0.00119 0.00002 0.00077
F13 -0.00025 0.00120 -0.00094
F14 -0.00061 -0.00049 -0.00070
F15 0.03641 -0.01084 0.00083
F16 0.00404 0.00670 -0.00139
F17 -0.00028 0.00141 -0.00114
F18 0.00172 0.00013 -0.00003
F19 0.01438 0.00521 -0.00569
F20 0.00099 0.00236 -0.00489
F21 -0.00102 -0.00006 0.00111
F22 0.00107 0.00002 0.00177
F23 -0.00107 -0.00013 0.00329
F24 0.00095 -0.00052 0.00066
F25 -0.18004 -0.09383 -0.03538
F26 0.00073 0.00066 0.00075
Mn1 -0.00016 0.00013 0.00000
Mn2 0.11739 0.05974 0.02605
Mn3 -0.00067 0.00019 -0.00183
Mn4 0.00770 0.01183 0.00628
Mn5 -0.00080 -0.00103 0.00060
Co1 -0.00011 0.00053 -0.00147
Co2 0.00005 -0.00006 -0.00144
Co3 -0.00146 -0.00053 -0.00279

F25 moved by -0.01500 0.00000 -0.00001
F1 -0.00109 0.00015 -0.00088
F2 -0.01273 -0.00613 -0.00353
F3 -0.00005 -0.00141 0.00098
F4 0.01119 -0.01078 -0.00099
F5 -0.00081 0.00056 -0.00098
F6 -0.00095 -0.00109 -0.00455
F7 0.00135 -0.00008 -0.00247
F8 0.00049 -0.00180 0.00173
F9 0.00173 0.00113 0.00349
F10 0.00026 0.00142 0.00071
F11 -0.00050 -0.00178 -0.00209
F12 -0.00110 -0.00010 -0.00079
F13 -0.00013 0.00118 -0.00114
F14 -0.00115 -0.00013 -0.00083
F15 -0.03653 0.00912 0.00085
F16 -0.00558 -0.00676 -0.00617
F17 -0.00029 0.00145 -0.00142
F18 0.00180 0.00003 -0.00102
F19 -0.01304 -0.00602 -0.00045
F20 0.00075 -0.00239 0.00429
F21 -0.00124 -0.00017 0.00121
F22 0.00051 0.00036 0.00150
F23 -0.00114 0.00037 0.00375
F24 0.00084 -0.00061 0.00040
F25 0.18914 0.10104 0.03637
F26 0.00123 -0.00010 0.00048
Mn1 -0.00042 0.00021 0.00222
Mn2 -0.12698 -0.06767 -0.02718
Mn3 -0.00046 0.00040 -0.00023
Mn4 -0.00632 -0.01066 -0.00313
Mn5 0.00145 0.00131 -0.00167
Co1 0.00009 -0.00058 0.00267
Co2 0.00013 -0.00001 -0.00030
Co3 -0.00047 -0.00043 -0.00061

F25 moved by 0.00000 0.01500 0.00000
F1 -0.00109 0.00010 -0.00065
F2 0.00680 0.00226 0.00659
F3 0.00004 -0.00157 0.00118
F4 -0.00714 0.03900 -0.00132
F5 -0.00050 0.00096 -0.00081
F6 0.00371 0.00141 0.00961
F7 0.00123 -0.00008 -0.00136
F8 0.00030 -0.00095 0.00176
F9 0.00084 0.00168 0.00098
F10 -0.00012 0.00089 0.00100
F11 0.00051 -0.00028 -0.00039
F12 -0.00121 -0.00003 0.00000
F13 0.00011 0.00080 -0.00102
F14 -0.00058 -0.00060 -0.00087
F15 0.00592 -0.01231 -0.00590
F16 0.00402 0.00501 -0.00128
F17 -0.00032 0.00147 -0.00120
F18 0.00155 0.00015 0.00038
F19 0.00473 -0.00032 -0.00430
F20 0.00275 0.00369 -0.00900
F21 -0.00093 -0.00004 0.00064
F22 0.00057 -0.00050 0.00180
F23 -0.00184 0.00036 0.00563
F24 0.00097 -0.00049 0.00060
F25 -0.09731 -0.14412 -0.00524
F26 0.00062 0.00081 0.00073
Mn1 -0.00029 0.00017 0.00058
Mn2 0.04817 0.05891 0.01376
Mn3 -0.00014 0.00024 -0.00300
Mn4 0.03039 0.04419 -0.00662
Mn5 -0.00105 -0.00114 0.00203
Co1 -0.00017 0.00073 -0.00206
Co2 0.00006 -0.00005 -0.00124
Co3 -0.00060 -0.00033 -0.00079

F25 moved by 0.00000 -0.01500 0.00000
F1 -0.00104 0.00021 -0.00082
F2 -0.00592 -0.00326 -0.00496
F3 -0.00008 -0.00138 0.00104
F4 0.00565 -0.03720 -0.00221
F5 -0.00110 0.00015 -0.00086
F6 -0.00602 -0.00104 -0.00883
F7 0.00133 -0.00006 -0.00222
F8 0.00086 -0.00222 0.00169
F9 0.00230 -0.00050 0.00912
F10 0.00031 0.00152 0.00072
F11 -0.00066 -0.00204 -0.00208
F12 -0.00108 -0.00005 -0.00001
F13 -0.00049 0.00158 -0.00106
F14 -0.00118 -0.00002 -0.00064
F15 -0.00558 0.01035 0.00793
F16 -0.00550 -0.00516 -0.00629
F17 -0.00025 0.00138 -0.00136
F18 0.00197 0.00001 -0.00140
F19 -0.00301 -0.00009 -0.00208
F20 -0.00091 -0.00364 0.00823
F21 -0.00132 -0.00019 0.00169
F22 0.00101 0.00088 0.00147
F23 -0.00040 -0.00012 0.00145
F24 0.00081 -0.00064 0.00046
F25 0.09753 0.14322 0.00500
F26 0.00134 -0.00025 0.00050
Mn1 -0.00029 0.00018 0.00161
Mn2 -0.05108 -0.06189 -0.01275
Mn3 -0.00098 0.00035 0.00091
Mn4 -0.02680 -0.04004 0.00891
Mn5 0.00166 0.00142 -0.00310
Co1 0.00016 -0.00078 0.00322
Co2 0.00012 -0.00002 -0.00052
Co3 -0.00135 -0.00064 -0.00260

F25 moved by 0.00240 0.00016 0.01481
F1 -0.00086 0.00028 -0.00014
F2 0.00393 0.00368 -0.00346
F3 0.00000 -0.00158 0.00167
F4 -0.00378 0.00314 -0.00514
F5 -0.00075 0.00046 -0.00030
F6 0.00957 0.00972 0.01274
F7 0.00097 0.00000 0.00034
F8 0.00067 -0.00158 0.00179
F9 0.00282 -0.00266 0.01251
F10 0.00015 0.00136 0.00140
F11 0.00008 -0.00092 -0.00064
F12 -0.00127 0.00020 0.00302
F13 -0.00024 0.00115 -0.00055
F14 -0.00075 -0.00040 -0.00041
F15 0.01083 -0.00304 -0.00012
F16 0.00405 0.00641 -0.00494
F17 -0.00019 0.00124 -0.00069
F18 0.00140 0.00025 0.00198
F19 -0.00648 -0.00552 -0.00602
F20 -0.00165 -0.00462 0.00536
F21 -0.00139 -0.00012 0.00320
F22 0.00099 0.00035 0.00171
F23 -0.00237 0.00077 0.00630
F24 0.00102 -0.00052 0.00111
F25 -0.06570 -0.02109 -0.08117
F26 0.00102 0.00031 0.00123
Mn1 0.00017 0.00010 -0.00310
Mn2 0.06014 0.03413 0.05280
Mn3 0.00056 0.00033 -0.00418
Mn4 -0.01076 -0.02083 0.02096
Mn5 0.00092 -0.00046 -0.00479
Co1 -0.00046 0.00039 -0.00296
Co2 -0.00026 -0.00020 -0.00367
Co3 -0.00239 -0.00071 -0.00563

F25 moved by -0.00240 -0.00016 -0.01481
F1 -0.00126 0.00003 -0.00133
F2 -0.00272 -0.00426 0.00520
F3 -0.00005 -0.00136 0.00055
F4 0.00296 -0.00089 0.00170
F5 -0.00086 0.00064 -0.00137
F6 -0.01230 -0.00992 -0.01249
F7 0.00158 -0.00014 -0.00391
F8 0.00049 -0.00160 0.00164
F9 0.00036 0.00365 -0.00217
F10 0.00004 0.00105 0.00033
F11 -0.00024 -0.00140 -0.00183
F12 -0.00102 -0.00027 -0.00302
F13 -0.00015 0.00123 -0.00152
F14 -0.00101 -0.00022 -0.00110
F15 -0.01090 0.00113 0.00228
F16 -0.00556 -0.00646 -0.00286
F17 -0.00038 0.00161 -0.00186
F18 0.00212 -0.00009 -0.00299
F19 0.00819 0.00498 -0.00044
F20 0.00353 0.00483 -0.00619
F21 -0.00086 -0.00012 -0.00087
F22 0.00059 0.00004 0.00154
F23 0.00010 -0.00049 0.00083
F24 0.00076 -0.00061 -0.00005
F25 0.06607 0.02334 0.07782
F26 0.00095 0.00025 0.00001
Mn1 -0.00075 0.00024 0.00527
Mn2 -0.06026 -0.03565 -0.05022
Mn3 -0.00165 0.00027 0.00211
Mn4 0.01121 0.02002 -0.01685
Mn5 -0.00030 0.00077 0.00372
Co1 0.00045 -0.00045 0.00414
Co2 0.00044 0.00014 0.00190
Co3 0.00041 -0.00026 0.00222

F26 moved by 0.01500 0.00000 0.00001
F1 -0.00180 -0.00050 -0.00073
F2 0.00105 0.00003 0.00107
F3 0.00076 -0.00247 0.00131
F4 -0.00061 0.00138 -0.00157
F5 -0.00073 0.00062 -0.00068
F6 -0.00134 -0.00282 -0.00514
F7 0.00453 -0.00414 0.00379
F8 0.00057 -0.00156 0.00190
F9 0.00167 0.00062 0.00543
F10 -0.00436 -0.00373 0.00068
F11 0.02859 0.00246 0.00281
F12 -0.00130 0.00004 0.00156
F13 -0.00013 0.00111 -0.00088
F14 0.01475 -0.00745 0.00001
F15 0.00040 -0.00155 0.00194
F16 -0.00071 -0.00006 -0.00359
F17 -0.00132 0.00124 0.00138
F18 0.00163 0.00012 -0.00019
F19 0.00114 -0.00032 -0.00355
F20 0.00051 -0.00030 0.00274
F21 0.01375 -0.00595 -0.00535
F22 0.00081 0.00013 0.00181
F23 -0.00119 0.00014 0.00394
F24 0.00154 0.00010 0.00058
F25 -0.00096 -0.00007 -0.00120
F26 -0.21278 0.10496 -0.04095
Mn1 -0.00026 0.00146 -0.00378
Mn2 -0.00107 0.00043 0.00220
Mn3 -0.00054 0.00030 -0.00207
Mn4 -0.00004 -0.00064 -0.00059
Mn5 0.14917 -0.07492 0.03765
Co1 0.00844 -0.00791 0.00156
Co2 0.00104 -0.00015 0.00107
Co3 -0.00121 -0.00056 -0.00299

F26 moved by -0.01500 0.00000 -0.00001
F1 -0.00031 0.00081 -0.00072
F2 0.00033 -0.00053 0.00067
F3 -0.00079 -0.00051 0.00092
F4 -0.00039 0.00097 -0.00188
F5 -0.00089 0.00048 -0.00099
F6 -0.00094 0.00303 0.00595
F7 -0.00198 0.00407 -0.00744
F8 0.00059 -0.00162 0.00155
F9 0.00147 0.00055 0.00467
F10 0.00406 0.00594 0.00097
F11 -0.02825 -0.00438 -0.00492
F12 -0.00098 -0.00012 -0.00155
F13 -0.00025 0.00127 -0.00119
F14 -0.01558 0.00588 -0.00119
F15 -0.00017 -0.00052 0.00019
F16 -0.00094 -0.00016 -0.00428
F17 0.00081 0.00158 -0.00384
F18 0.00188 0.00005 -0.00083
F19 0.00060 -0.00024 -0.00301
F20 0.00113 0.00045 -0.00328
F21 -0.01560 0.00548 0.00713
F22 0.00078 0.00025 0.00146
F23 -0.00105 0.00011 0.00314
F24 0.00023 -0.00123 0.00047
F25 -0.00044 0.00065 -0.00136
F26 0.20311 -0.09744 0.03782
Mn1 -0.00041 -0.00103 0.00593
Mn2 0.00204 -0.00103 -0.00014
Mn3 -0.00055 0.00029 -0.00003
Mn4 0.00062 0.00032 0.00410
Mn5 -0.13733 0.06773 -0.03477
Co1 -0.00927 0.00930 -0.00008
Co2 -0.00078 0.00006 -0.00280
Co3 -0.00075 -0.00041 -0.00046

F26 moved by 0.00000 0.01500 0.00000
F1 -0.00042 0.00112 -0.00065
F2 0.00030 -0.00069 0.00086
F3 -0.00056 -0.00069 0.00101
F4 -0.00033 0.00082 -0.00181
F5 -0.00087 0.00049 -0.00092
F6 -0.00225 0.00393 0.01051
F7 -0.00197 0.00344 -0.00858
F8 0.00060 -0.00166 0.00162
F9 0.00152 0.00055 0.00483
F10 -0.00474 0.03068 -0.00025
F11 0.00522 -0.00557 0.00344
F12 -0.00092 -0.00015 -0.00137
F13 -0.00024 0.00126 -0.00112
F14 -0.00711 0.00494 -0.00533
F15 -0.00033 -0.00023 0.00013
F16 -0.00096 -0.00019 -0.00445
F17 0.00006 -0.00006 -0.00281
F18 0.00185 0.00007 -0.00053
F19 0.00040 -0.00019 -0.00253
F20 -0.00232 0.00021 -0.00649
F21 -0.00580 -0.00099 0.00376
F22 0.00080 0.00027 0.00153
F23 -0.00109 0.00013 0.00331
F24 0.00039 -0.00117 0.00049
F25 -0.00032 0.00082 -0.00132
F26 0.10133 -0.14629 0.00567
Mn1 -0.00091 -0.00050 0.00547
Mn2 0.00247 -0.00129 -0.00141
Mn3 -0.00053 0.00028 -0.00053
Mn4 0.00064 0.00064 0.00497
Mn5 -0.05815 0.07046 -0.01756
Co1 -0.02473 0.03967 0.01413
Co2 -0.00020 0.00031 -0.00294
Co3 -0.00081 -0.00042 -0.00092

F26 moved by 0.00000 -0.01500 0.00000
F1 -0.00169 -0.00080 -0.00081
F2 0.00108 0.00017 0.00087
F3 0.00052 -0.00227 0.00123
F4 -0.00067 0.00152 -0.00165
F5 -0.00074 0.00061 -0.00075
F6 -0.00009 -0.00366 -0.00951
F7 0.00446 -0.00352 0.00492
F8 0.00056 -0.00152 0.00183
F9 0.00163 0.00062 0.00526
F10 0.00538 -0.02915 0.00205
F11 -0.00527 0.00343 -0.00592
F12 -0.00137 0.00007 0.00136
F13 -0.00014 0.00112 -0.00096
F14 0.00584 -0.00597 0.00396
F15 0.00056 -0.00184 0.00198
F16 -0.00069 -0.00002 -0.00342
F17 -0.00060 0.00287 0.00032
F18 0.00166 0.00009 -0.00048
F19 0.00133 -0.00037 -0.00402
F20 0.00411 -0.00008 0.00604
F21 0.00352 0.00089 -0.00160
F22 0.00078 0.00011 0.00174
F23 -0.00115 0.00012 0.00377
F24 0.00137 0.00003 0.00057
F25 -0.00108 -0.00024 -0.00124
F26 -0.10087 0.14493 -0.00706
Mn1 0.00030 0.00091 -0.00329
Mn2 -0.00146 0.00067 0.00347
Mn3 -0.00057 0.00030 -0.00157
Mn4 -0.00006 -0.00097 -0.00143
Mn5 0.06217 -0.07176 0.01751
Co1 0.02192 -0.03532 -0.01163
Co2 0.00042 -0.00039 0.00117
Co3 -0.00116 -0.00055 -0.00252

F26 moved by 0.00240 0.00016 0.01481
F1 -0.00119 -0.00006 -0.00031
F2 0.00077 -0.00018 0.00112
F3 0.00083 -0.00254 0.00169
F4 -0.00037 0.00099 -0.00123
F5 -0.00062 0.00065 -0.00024
F6 -0.00289 0.00399 0.00688
F7 0.00364 -0.00285 -0.00075
F8 0.00068 -0.00171 0.00231
F9 0.00185 0.00067 0.00641
F10 -0.00189 0.00153 -0.00363
F11 0.00963 -0.00076 -0.00241
F12 -0.00109 -0.00004 0.00273
F13 -0.00009 0.00102 -0.00046
F14 0.00170 -0.00568 -0.00700
F15 0.00020 -0.00120 0.00159
F16 -0.00074 0.00006 -0.00260
F17 0.00126 -0.00118 0.00944
F18 0.00139 0.00028 0.00184
F19 0.00046 -0.00022 -0.00173
F20 0.01025 -0.00686 0.00922
F21 -0.01095 0.00567 -0.00159
F22 0.00093 0.00024 0.00225
F23 -0.00146 0.00023 0.00501
F24 0.00131 -0.00028 0.00096
F25 -0.00061 0.00035 -0.00068
F26 -0.07098 0.02185 -0.07802
Mn1 -0.00248 0.00385 -0.00381
Mn2 0.00122 -0.00008 -0.00338
Mn3 -0.00037 0.00021 -0.00513
Mn4 0.00018 -0.00077 -0.00242
Mn5 0.06772 -0.03508 0.05826
Co1 -0.00831 0.01969 0.01542
Co2 0.00148 -0.00111 -0.00379
Co3 -0.00144 -0.00066 -0.00575

F26 moved by -0.00240 -0.00016 -0.01481
F1 -0.00091 0.00038 -0.00115
F2 0.00061 -0.00033 0.00060
F3 -0.00089 -0.00039 0.00055
F4 -0.00064 0.00136 -0.00223
F5 -0.00099 0.00045 -0.00143
F6 0.00049 -0.00359 -0.00584
F7 -0.00113 0.00279 -0.00283
F8 0.00047 -0.00146 0.00113
F9 0.00130 0.00050 0.00368
F10 0.00192 0.00087 0.00536
F11 -0.00950 -0.00144 -0.00014
F12 -0.00120 -0.00004 -0.00273
F13 -0.00030 0.00136 -0.00162
F14 -0.00319 0.00494 0.00547
F15 0.00003 -0.00087 0.00053
F16 -0.00090 -0.00027 -0.00526
F17 -0.00188 0.00412 -0.01253
F18 0.00213 -0.00012 -0.00287
F19 0.00128 -0.00035 -0.00484
F20 -0.00810 0.00658 -0.00922
F21 0.00874 -0.00589 0.00385
F22 0.00065 0.00014 0.00101
F23 -0.00078 0.00002 0.00206
F24 0.00046 -0.00085 0.00010
F25 -0.00080 0.00023 -0.00188
F26 0.07083 -0.01989 0.08011
Mn1 0.00194 -0.00356 0.00596
Mn2 -0.00021 -0.00053 0.00545
Mn3 -0.00072 0.00037 0.00304
Mn4 0.00041 0.00042 0.00594
Mn5 -0.06560 0.03433 -0.05978
Co1 0.00833 -0.02000 -0.01471
Co2 -0.00131 0.00105 0.00201
Co3 -0.00052 -0.00031 0.00233

Mn1 moved by 0.01500 0.00000 0.00001
F1 0.14473 0.06247 0.04563
F2 0.00080 -0.00020 0.00128
F3 0.06022 -0.06669 0.02163
F4 -0.00039 0.00109 -0.00131
F5 0.00048 0.00160 -0.00478
F6 -0.00123 0.00010 0.00223
F7 0.05933 -0.00599 -0.04742
F8 -0.00165 0.00048 0.00249
F9 0.00275 0.00078 0.00713
F10 0.00000 0.00021 -0.00232
F11 -0.00194 -0.00281 -0.00032
F12 0.05037 -0.00333 -0.03327
F13 0.00037 0.00159 -0.00422
F14 -0.00223 0.00146 0.00041
F15 0.00016 -0.00118 0.00148
F16 -0.00075 -0.00001 -0.00316
F17 0.06155 -0.06685 0.02154
F18 -0.00380 -0.00287 0.00233
F19 0.00062 -0.00024 -0.00216
F20 0.00053 -0.00008 0.00198
F21 -0.00562 -0.00218 0.00308
F22 -0.00100 -0.00220 0.00281
F23 -0.00169 0.00033 0.00403
F24 0.13739 0.05553 0.04200
F25 -0.00057 0.00029 -0.00083
F26 0.00105 -0.00032 -0.00164
Mn1 -0.56706 0.00117 -0.01964
Mn2 0.00051 -0.00033 -0.00197
Mn3 0.00766 -0.00037 0.00077
Mn4 0.00008 -0.00028 -0.00076
Mn5 0.00751 0.00187 0.00013
Co1 -0.00710 0.00101 -0.00740
Co2 0.07005 0.02836 -0.01563
Co3 -0.01115 -0.00240 -0.01391

Mn1 moved by -0.01500 0.00000 -0.00001
F1 -0.13474 -0.05416 -0.04275
F2 0.00057 -0.00031 0.00045
F3 -0.06073 0.06679 -0.02020
F4 -0.00061 0.00125 -0.00214
F5 -0.00210 -0.00049 0.00316
F6 -0.00112 0.00017 -0.00129
F7 -0.05644 0.00596 0.04520
F8 0.00285 -0.00369 0.00094
F9 0.00038 0.00038 0.00293
F10 0.00016 0.00216 0.00399
F11 0.00177 0.00047 -0.00216
F12 -0.05291 0.00311 0.03201
F13 -0.00077 0.00076 0.00221
F14 0.00047 -0.00207 -0.00191
F15 0.00006 -0.00089 0.00064
F16 -0.00091 -0.00021 -0.00471
F17 -0.06154 0.06656 -0.02320
F18 0.00730 0.00299 -0.00329
F19 0.00112 -0.00033 -0.00440
F20 0.00130 0.00015 -0.00260
F21 0.00337 0.00198 -0.00082
F22 0.00261 0.00262 0.00043
F23 -0.00055 -0.00009 0.00305
F24 -0.14792 -0.06488 -0.04510
F25 -0.00083 0.00029 -0.00172
F26 0.00090 0.00089 0.00285
Mn1 0.56647 -0.00048 0.02136
Mn2 0.00049 -0.00029 0.00402
Mn3 -0.00881 0.00099 -0.00299
Mn4 0.00052 -0.00004 0.00432
Mn5 -0.00684 -0.00155 -0.00108
Co1 0.00700 -0.00105 0.00850
Co2 -0.06987 -0.02843 0.01388
Co3 0.00931 0.00145 0.01061

Mn1 moved by 0.00000 0.01500 0.00000
F1 0.07029 0.07087 0.02407
F2 0.00068 -0.00025 0.00079
F3 -0.05814 0.16178 -0.04330
F4 -0.00053 0.00119 -0.00179
F5 -0.00192 -0.00248 -0.00174
F6 -0.00106 0.00028 0.00001
F7 -0.00579 0.03716 0.00954
F8 0.00085 -0.00232 0.00202
F9 0.00130 0.00078 0.00452
F10 -0.00077 -0.00027 -0.00143
F11 0.00054 -0.00058 -0.00199
F12 -0.00712 0.03179 0.00908
F13 0.00004 0.00297 0.00182
F14 -0.00013 -0.00132 -0.00061
F15 0.00012 -0.00103 0.00100
F16 -0.00083 -0.00013 -0.00404
F17 -0.04974 0.14671 -0.04204
F18 0.00309 -0.00717 0.00163
F19 0.00092 -0.00029 -0.00348
F20 0.00099 -0.00007 -0.00017
F21 0.00029 -0.00507 0.00286
F22 0.00121 0.00149 0.00074
F23 -0.00124 0.00003 0.00380
F24 0.07092 0.07022 0.02341
F25 -0.00074 0.00029 -0.00134
F26 0.00221 -0.00043 0.00415
Mn1 0.00089 -0.59072 0.00172
Mn2 0.00050 -0.00030 0.00157
Mn3 -0.00104 0.00385 -0.00600
Mn4 0.00026 -0.00014 0.00204
Mn5 -0.00146 0.00495 -0.00290
Co1 0.00130 -0.00348 0.00402
Co2 -0.02735 0.08410 0.00696
Co3 0.00148 -0.00239 0.00529

Mn1 moved by 0.00000 -0.01500 0.00000
F1 -0.06839 -0.06924 -0.02430
F2 0.00070 -0.00027 0.00094
F3 0.05013 -0.15013 0.04111
F4 -0.00047 0.00115 -0.00167
F5 0.00031 0.00354 0.00012
F6 -0.00129 0.00000 0.00094
F7 0.00882 -0.03763 -0.01425
F8 0.00035 -0.00091 0.00141
F9 0.00184 0.00038 0.00555
F10 0.00096 0.00271 0.00314
F11 -0.00071 -0.00177 -0.00048
F12 0.00445 -0.03165 -0.00836
F13 -0.00044 -0.00054 -0.00385
F14 -0.00163 0.00073 -0.00090
F15 0.00011 -0.00103 0.00112
F16 -0.00082 -0.00008 -0.00384
F17 0.05707 -0.15793 0.04407
F18 0.00030 0.00733 -0.00251
F19 0.00082 -0.00028 -0.00308
F20 0.00084 0.00014 -0.00046
F21 -0.00246 0.00485 -0.00068
F22 0.00040 -0.00106 0.00251
F23 -0.00100 0.00022 0.00330
F24 -0.07334 -0.07272 -0.02357
F25 -0.00066 0.00029 -0.00122
F26 -0.00027 0.00099 -0.00297
Mn1 -0.00129 0.59066 0.00059
Mn2 0.00050 -0.00032 0.00047
Mn3 -0.00007 -0.00328 0.00371
Mn4 0.00034 -0.00018 0.00152
Mn5 0.00212 -0.00469 0.00201
Co1 -0.00137 0.00347 -0.00297
Co2 0.02752 -0.08416 -0.00869
Co3 -0.00335 0.00146 -0.00853

Mn1 moved by 0.00240 0.00016 0.01481
F1 0.05920 0.02869 0.06076
F2 -0.00030 -0.00062 -0.00309
F3 0.02324 -0.04933 0.05780
F4 -0.00135 0.00222 -0.00549
F5 -0.00587 -0.00421 -0.00360
F6 0.00056 -0.00028 -0.01742
F7 -0.05505 0.01688 0.18255
F8 0.00205 -0.00390 -0.00295
F9 -0.00079 -0.00010 -0.00605
F10 -0.00319 -0.00384 -0.00426
F11 0.00131 0.00020 -0.00643
F12 -0.04387 0.01142 0.13379
F13 -0.00515 0.00755 -0.00563
F14 -0.00021 -0.00194 -0.00582
F15 -0.00022 0.00017 -0.00289
F16 -0.00168 -0.00078 -0.01182
F17 0.02240 -0.04477 0.05447
F18 0.00385 0.00050 0.01421
F19 0.00342 -0.00093 -0.01381
F20 0.00045 -0.00021 -0.01773
F21 0.00146 -0.00023 0.00555
F22 0.00201 0.00349 -0.00356
F23 -0.00075 -0.00013 -0.00250
F24 0.06210 0.02858 0.06314
F25 -0.00177 -0.00022 -0.00521
F26 -0.00385 0.00455 -0.00389
Mn1 -0.10997 -0.00591 -0.58618
Mn2 -0.00069 0.00018 0.02995
Mn3 0.00469 -0.00359 0.00855
Mn4 0.00244 0.00080 0.02680
Mn5 0.00196 0.00262 0.02094
Co1 0.00732 -0.00271 0.04590
Co2 0.02713 0.01127 -0.05198
Co3 0.00911 0.00460 0.05611

Mn1 moved by -0.00240 -0.00016 -0.01481
F1 -0.05905 -0.02695 -0.06247
F2 0.00168 0.00010 0.00481
F3 -0.02367 0.04728 -0.05490
F4 0.00035 0.00012 0.00203
F5 0.00430 0.00535 0.00198
F6 -0.00291 0.00056 0.01828
F7 0.05088 -0.01528 -0.17004
F8 -0.00086 0.00069 0.00636
F9 0.00389 0.00125 0.01604
F10 0.00327 0.00614 0.00594
F11 -0.00143 -0.00248 0.00396
F12 0.04716 -0.01317 -0.14816
F13 0.00484 -0.00526 0.00365
F14 -0.00147 0.00128 0.00432
F15 0.00044 -0.00222 0.00500
F16 0.00005 0.00057 0.00403
F17 -0.02250 0.04660 -0.05753
F18 -0.00039 -0.00036 -0.01534
F19 -0.00170 0.00037 0.00732
F20 0.00135 0.00028 0.01720
F21 -0.00367 0.00001 -0.00317
F22 -0.00043 -0.00309 0.00681
F23 -0.00146 0.00037 0.00949
F24 -0.06249 -0.03108 -0.06164
F25 0.00038 0.00080 0.00266
F26 0.00568 -0.00388 0.00506
Mn1 0.11020 0.00627 0.58626
Mn2 0.00171 -0.00080 -0.02790
Mn3 -0.00590 0.00427 -0.01058
Mn4 -0.00187 -0.00113 -0.02329
Mn5 -0.00122 -0.00230 -0.02202
Co1 -0.00739 0.00266 -0.04433
Co2 -0.02691 -0.01133 0.05017
Co3 -0.01090 -0.00562 -0.05977

Mn2 moved by 0.01500 0.00000 0.00001
F1 -0.00103 0.00015 -0.00056
F2 0.10168 0.03637 0.03780
F3 0.00004 -0.00159 0.00130
F4 0.05617 -0.06433 0.02033
F5 -0.00053 0.00088 -0.00068
F6 0.05023 -0.00508 -0.03892
F7 0.00127 -0.00011 -0.00134
F8 0.00062 -0.00252 0.00299
F9 0.00103 0.00071 0.00263
F10 -0.00194 -0.00066 0.00158
F11 -0.00010 -0.00204 -0.00483
F12 -0.00130 0.00000 0.00064
F13 0.00025 0.00090 -0.00080
F14 -0.00079 -0.00095 -0.00349
F15 0.05032 -0.05116 0.02062
F16 -0.00855 -0.00304 -0.00194
F17 -0.00026 0.00141 -0.00112
F18 0.00195 0.00004 -0.00020
F19 0.07863 -0.01050 -0.10647
F20 -0.00547 -0.00268 -0.00065
F21 -0.00155 -0.00026 0.00155
F22 0.00052 0.00051 0.00270
F23 0.00033 0.00082 0.00261
F24 0.00099 -0.00050 0.00070
F25 0.12732 0.05401 0.04125
F26 -0.00058 0.00224 0.00156
Mn1 -0.00028 0.00018 -0.00008
Mn2 -0.54371 0.00866 0.05211
Mn3 -0.00305 0.00038 -0.00273
Mn4 0.09611 0.03554 -0.01839
Mn5 0.00754 0.00189 0.00330
Co1 -0.00738 0.00102 -0.00703
Co2 0.00008 -0.00006 -0.00161
Co3 0.00147 -0.00022 -0.00262

Mn2 moved by -0.01500 0.00000 -0.00001
F1 -0.00109 0.00016 -0.00091
F2 -0.10998 -0.04359 -0.04011
F3 -0.00008 -0.00136 0.00092
F4 -0.05624 0.06333 -0.02294
F5 -0.00107 0.00023 -0.00099
F6 -0.05263 0.00523 0.03826
F7 0.00128 -0.00002 -0.00226
F8 0.00053 -0.00064 0.00045
F9 0.00209 0.00046 0.00733
F10 0.00213 0.00309 0.00013
F11 -0.00003 -0.00026 0.00239
F12 -0.00099 -0.00009 -0.00068
F13 -0.00062 0.00147 -0.00128
F14 -0.00096 0.00032 0.00199
F15 -0.05084 0.05195 -0.01950
F16 0.00699 0.00291 -0.00576
F17 -0.00030 0.00144 -0.00145
F18 0.00157 0.00013 -0.00084
F19 -0.07634 0.01021 0.10295
F20 0.00728 0.00269 0.00003
F21 -0.00070 0.00003 0.00077
F22 0.00104 -0.00014 0.00057
F23 -0.00256 -0.00059 0.00444
F24 0.00079 -0.00063 0.00035
F25 -0.11702 -0.04538 -0.04024
F26 0.00253 -0.00169 -0.00034
Mn1 -0.00030 0.00017 0.00231
Mn2 0.54202 -0.01026 -0.05083
Mn3 0.00195 0.00020 0.00067
Mn4 -0.09567 -0.03592 0.02172
Mn5 -0.00694 -0.00163 -0.00440
Co1 0.00743 -0.00107 0.00827
Co2 0.00011 0.00000 -0.00013
Co3 -0.00339 -0.00074 -0.00069

Mn2 moved by 0.00000 0.01500 0.00000
F1 -0.00107 0.00017 -0.00081
F2 0.05574 0.05670 0.02404
F3 -0.00005 -0.00142 0.00105
F4 -0.04056 0.12745 -0.04073
F5 -0.00089 0.00044 -0.00088
F6 -0.00802 0.03231 0.00988
F7 0.00138 0.00001 -0.00210
F8 0.00050 -0.00115 0.00142
F9 0.00219 0.00181 0.00508
F10 0.00057 0.00161 0.00019
F11 -0.00081 -0.00250 -0.00372
F12 -0.00110 -0.00003 -0.00027
F13 -0.00033 0.00126 -0.00108
F14 0.00043 -0.00119 0.00313
F15 -0.04180 0.12249 -0.04250
F16 0.00052 -0.01007 -0.00377
F17 -0.00028 0.00141 -0.00134
F18 0.00180 0.00011 -0.00083
F19 -0.00995 0.03823 0.02024
F20 0.00283 -0.00678 0.00045
F21 -0.00098 -0.00031 0.00129
F22 0.00072 0.00018 0.00163
F23 -0.00086 -0.00056 0.00361
F24 0.00085 -0.00060 0.00047
F25 0.06510 0.06158 0.02366
F26 0.00171 -0.00071 0.00074
Mn1 -0.00031 0.00019 0.00159
Mn2 0.00911 -0.53678 -0.01097
Mn3 -0.00037 0.00043 -0.00082
Mn4 -0.03420 0.11445 0.01239
Mn5 -0.00197 0.00595 -0.00278
Co1 0.00129 -0.00364 0.00362
Co2 0.00010 -0.00001 -0.00062
Co3 -0.00130 -0.00103 -0.00102

Mn2 moved by 0.00000 -0.01500 0.00000
F1 -0.00105 0.00014 -0.00066
F2 -0.05818 -0.05891 -0.02379
F3 0.00001 -0.00153 0.00118
F4 0.04731 -0.13858 0.04103
F5 -0.00073 0.00065 -0.00079
F6 0.00528 -0.03179 -0.00807
F7 0.00117 -0.00015 -0.00148
F8 0.00067 -0.00204 0.00202
F9 0.00094 -0.00065 0.00499
F10 -0.00037 0.00082 0.00153
F11 0.00066 0.00015 0.00125
F12 -0.00119 -0.00005 0.00026
F13 -0.00006 0.00112 -0.00100
F14 -0.00217 0.00057 -0.00460
F15 0.03524 -0.11261 0.04002
F16 -0.00196 0.00990 -0.00393
F17 -0.00029 0.00144 -0.00122
F18 0.00172 0.00005 -0.00022
F19 0.01268 -0.03945 -0.02913
F20 -0.00109 0.00682 -0.00101
F21 -0.00127 0.00007 0.00104
F22 0.00087 0.00021 0.00164
F23 -0.00136 0.00081 0.00338
F24 0.00093 -0.00053 0.00059
F25 -0.06218 -0.05922 -0.02510
F26 0.00025 0.00124 0.00049
Mn1 -0.00027 0.00016 0.00061
Mn2 -0.01021 0.53810 0.01577
Mn3 -0.00076 0.00016 -0.00119
Mn4 0.03468 -0.11487 -0.00913
Mn5 0.00258 -0.00562 0.00162
Co1 -0.00128 0.00357 -0.00236
Co2 0.00008 -0.00005 -0.00113
Co3 -0.00066 0.00007 -0.00240

Mn2 moved by 0.00240 0.00016 0.01481
F1 -0.00230 -0.00057 -0.00481
F2 0.05224 0.02426 0.06444
F3 -0.00041 -0.00044 -0.00276
F4 0.01511 -0.03586 0.04788
F5 -0.00151 0.00066 -0.00465
F6 -0.04602 0.01226 0.13430
F7 0.00312 -0.00058 -0.01720
F8 -0.00013 0.00067 -0.00168
F9 -0.00173 0.00072 -0.00594
F10 0.00163 0.00289 -0.00364
F11 -0.00329 -0.00594 -0.00513
F12 -0.00010 -0.00175 -0.02032
F13 -0.00041 0.00160 -0.00492
F14 -0.00533 0.00358 -0.00383
F15 0.01887 -0.04614 0.06028
F16 0.00414 0.00023 0.01043
F17 -0.00082 0.00255 -0.00528
F18 0.00331 -0.00095 -0.01551
F19 -0.10164 0.02576 0.29419
F20 0.00358 -0.00015 0.01585
F21 -0.00045 -0.00006 -0.00859
F22 -0.00027 -0.00172 -0.00152
F23 0.00098 -0.00133 -0.00452
F24 -0.00023 -0.00111 -0.00343
F25 0.04658 0.02256 0.05245
F26 0.00187 -0.00182 -0.00383
Mn1 -0.00328 0.00073 0.03044
Mn2 -0.03080 -0.01901 -0.64898
Mn3 -0.00281 0.00066 0.02255
Mn4 0.03497 0.01628 -0.06470
Mn5 0.00323 0.00337 0.01065
Co1 0.00677 -0.00278 0.04336
Co2 0.00204 0.00099 0.01749
Co3 0.00308 0.00045 0.02713

Mn2 moved by -0.00240 -0.00016 -0.01481
F1 0.00021 0.00090 0.00332
F2 -0.05375 -0.02662 -0.06269
F3 0.00034 -0.00247 0.00494
F4 -0.01578 0.03746 -0.05174
F5 -0.00010 0.00045 0.00295
F6 0.04954 -0.01332 -0.14683
F7 -0.00056 0.00045 0.01360
F8 0.00128 -0.00377 0.00506
F9 0.00476 0.00047 0.01583
F10 -0.00146 -0.00049 0.00532
F11 0.00322 0.00370 0.00265
F12 -0.00217 0.00164 0.02003
F13 0.00002 0.00077 0.00281
F14 0.00367 -0.00429 0.00235
F15 -0.01967 0.04589 -0.05781
F16 -0.00558 -0.00039 -0.01776
F17 0.00027 0.00029 0.00269
F18 0.00021 0.00110 0.01438
F19 0.09172 -0.02379 -0.27855
F20 -0.00179 0.00019 -0.01656
F21 -0.00178 -0.00016 0.01071
F22 0.00183 0.00204 0.00474
F23 -0.00321 0.00152 0.01149
F24 0.00196 -0.00006 0.00444
F25 -0.04625 -0.02078 -0.05531
F26 0.00002 0.00239 0.00500
Mn1 0.00267 -0.00038 -0.02798
Mn2 0.03931 0.01681 0.64301
Mn3 0.00171 -0.00007 -0.02441
Mn4 -0.03449 -0.01662 0.06757
Mn5 -0.00270 -0.00309 -0.01148
Co1 -0.00666 0.00270 -0.04232
Co2 -0.00183 -0.00105 -0.01907
Co3 -0.00500 -0.00140 -0.03018

Mn3 moved by 0.01500 0.00000 0.00001
F1 -0.00274 -0.00207 0.00023
F2 0.00092 -0.00004 0.00111
F3 -0.00042 -0.00031 -0.00180
F4 -0.00039 0.00005 -0.00041
F5 0.09910 0.04115 0.03784
F6 -0.00100 0.00007 0.00090
F7 0.00075 0.00011 -0.00119
F8 0.05348 -0.05632 0.02120
F9 -0.00873 -0.00398 0.00732
F10 0.00011 0.00119 0.00101
F11 -0.00001 -0.00101 -0.00100
F12 -0.00884 -0.00338 0.00058
F13 0.05301 -0.04944 0.01873
F14 -0.00075 -0.00041 -0.00056
F15 0.00057 -0.00133 0.00137
F16 -0.00131 -0.00007 -0.00516
F17 -0.00253 0.00335 -0.00047
F18 0.05756 -0.00378 -0.04585
F19 0.00232 0.00048 -0.00426
F20 0.00070 -0.00004 0.00026
F21 -0.00116 -0.00004 0.00146
F22 0.10253 0.04223 0.03681
F23 0.07598 -0.00969 -0.10398
F24 0.00116 -0.00034 -0.00327
F25 -0.00081 0.00071 -0.00016
F26 0.00101 0.00030 0.00081
Mn1 0.00798 -0.00034 0.00513
Mn2 -0.00200 -0.00011 -0.00084
Mn3 -0.52257 0.00882 0.06938
Mn4 0.00245 0.00024 -0.00008
Mn5 0.00026 0.00011 -0.00178
Co1 -0.00004 0.00002 -0.00030
Co2 -0.00822 -0.00165 -0.00875
Co3 0.10165 0.03552 -0.02406

Mn3 moved by -0.01500 0.00000 -0.00001
F1 0.00062 0.00238 -0.00168
F2 0.00046 -0.00048 0.00062
F3 0.00036 -0.00258 0.00397
F4 -0.00060 0.00228 -0.00305
F5 -0.09187 -0.03351 -0.03577
F6 -0.00136 0.00021 0.00004
F7 0.00178 -0.00024 -0.00233
F8 -0.05375 0.05676 -0.01867
F9 0.01175 0.00508 0.00259
F10 0.00009 0.00122 0.00070
F11 -0.00016 -0.00131 -0.00145
F12 0.00660 0.00337 -0.00051
F13 -0.05223 0.04868 -0.01966
F14 -0.00102 -0.00021 -0.00097
F15 -0.00035 -0.00073 0.00076
F16 -0.00031 -0.00015 -0.00260
F17 0.00195 -0.00050 -0.00207
F18 -0.05406 0.00411 0.04677
F19 -0.00059 -0.00104 -0.00228
F20 0.00114 0.00011 -0.00082
F21 -0.00110 -0.00019 0.00087
F22 -0.11131 -0.04953 -0.03671
F23 -0.07886 0.00969 0.10808
F24 0.00061 -0.00082 0.00430
F25 -0.00059 -0.00012 -0.00241
F26 0.00097 0.00026 0.00045
Mn1 -0.00849 0.00065 -0.00295
Mn2 0.00301 -0.00050 0.00287
Mn3 0.52397 -0.00750 -0.07122
Mn4 -0.00189 -0.00057 0.00353
Mn5 0.00038 0.00017 0.00066
Co1 0.00002 -0.00006 0.00144
Co2 0.00833 0.00157 0.00694
Co3 -0.10352 -0.03645 0.02074

Mn3 moved by 0.00000 0.01500 0.00000
F1 -0.00105 0.00066 -0.00117
F2 0.00054 -0.00041 0.00077
F3 0.00061 -0.00032 0.00343
F4 -0.00054 0.00157 -0.00205
F5 0.05522 0.06024 0.02420
F6 -0.00111 0.00018 0.00002
F7 0.00127 -0.00013 -0.00189
F8 -0.04063 0.11681 -0.03597
F9 0.00454 -0.01199 0.00463
F10 0.00011 0.00123 0.00080
F11 -0.00011 -0.00122 -0.00131
F12 0.00169 -0.00806 0.00128
F13 -0.03371 0.10202 -0.03786
F14 -0.00094 -0.00026 -0.00084
F15 0.00000 -0.00094 0.00100
F16 -0.00019 0.00047 -0.00411
F17 -0.00003 0.00078 -0.00104
F18 -0.00415 0.03058 0.00893
F19 0.00118 -0.00100 -0.00323
F20 0.00096 0.00000 -0.00055
F21 -0.00121 -0.00009 0.00095
F22 0.05611 0.05770 0.02413
F23 -0.01207 0.03830 0.02721
F24 0.00004 -0.00330 -0.00027
F25 -0.00080 0.00023 -0.00124
F26 0.00098 0.00027 0.00054
Mn1 -0.00093 0.00374 -0.00279
Mn2 0.00062 -0.00017 0.00132
Mn3 0.00868 -0.50589 -0.02048
Mn4 0.00009 -0.00010 0.00249
Mn5 0.00030 0.00010 0.00001
Co1 0.00002 -0.00002 0.00092
Co2 0.00125 -0.00242 0.00342
Co3 -0.03669 0.12144 0.00895

Mn3 moved by 0.00000 -0.01500 0.00000
F1 -0.00108 -0.00037 -0.00029
F2 0.00084 -0.00010 0.00096
F3 -0.00066 -0.00264 -0.00123
F4 -0.00047 0.00078 -0.00140
F5 -0.05270 -0.05694 -0.02425
F6 -0.00125 0.00010 0.00095
F7 0.00127 0.00000 -0.00166
F8 0.03441 -0.10809 0.03613
F9 -0.00162 0.01312 0.00525
F10 0.00007 0.00118 0.00093
F11 -0.00004 -0.00110 -0.00116
F12 -0.00387 0.00800 -0.00127
F13 0.04002 -0.11054 0.04007
F14 -0.00081 -0.00036 -0.00067
F15 0.00023 -0.00113 0.00113
F16 -0.00143 -0.00068 -0.00373
F17 -0.00055 0.00209 -0.00150
F18 0.00813 -0.03067 -0.01102
F19 0.00055 0.00043 -0.00325
F20 0.00088 0.00006 -0.00006
F21 -0.00104 -0.00014 0.00139
F22 -0.05913 -0.05970 -0.02208
F23 0.00876 -0.03744 -0.01764
F24 0.00172 0.00217 0.00130
F25 -0.00060 0.00034 -0.00133
F26 0.00097 0.00029 0.00070
Mn1 0.00041 -0.00339 0.00505
Mn2 0.00043 -0.00044 0.00063
Mn3 -0.00795 0.50524 0.01556
Mn4 0.00050 -0.00022 0.00106
Mn5 0.00034 0.00019 -0.00110
Co1 -0.00005 -0.00003 0.00022
Co2 -0.00110 0.00233 -0.00527
Co3 0.03479 -0.12233 -0.01222

Mn3 moved by 0.00240 0.00016 0.01481
F1 0.00013 0.00243 -0.00527
F2 0.00009 -0.00002 -0.00259
F3 -0.00364 0.00421 -0.00367
F4 -0.00097 0.00324 -0.00497
F5 0.04836 0.02501 0.06380
F6 0.00022 -0.00015 -0.01452
F7 0.00169 -0.00007 -0.01097
F8 0.01488 -0.03356 0.05229
F9 0.00545 0.00028 0.02314
F10 -0.00025 0.00035 -0.00297
F11 -0.00056 -0.00235 -0.00501
F12 0.00071 0.00040 0.01699
F13 0.01985 -0.04181 0.05928
F14 -0.00220 0.00042 -0.00461
F15 0.00001 -0.00042 -0.00252
F16 -0.00230 0.00009 -0.01269
F17 0.00112 -0.00004 -0.00570
F18 -0.05832 0.01286 0.15791
F19 0.00281 -0.00169 -0.01114
F20 0.00146 0.00003 -0.02160
F21 0.00076 0.00024 -0.01312
F22 0.04179 0.01955 0.05524
F23 -0.09380 0.02214 0.28363
F24 -0.00371 -0.00426 -0.00283
F25 -0.00150 -0.00155 -0.00408
F26 -0.00004 0.00080 -0.00327
Mn1 0.00293 -0.00470 0.01090
Mn2 -0.00159 -0.00009 0.02436
Mn3 -0.01731 -0.02145 -0.66036
Mn4 0.00286 0.00082 0.02775
Mn5 -0.00255 -0.00025 0.02798
Co1 0.00193 -0.00088 0.01860
Co2 0.00677 0.00437 0.04266
Co3 0.03490 0.01604 -0.07244

Mn3 moved by -0.00240 -0.00016 -0.01481
F1 -0.00219 -0.00210 0.00385
F2 0.00130 -0.00050 0.00435
F3 0.00350 -0.00704 0.00585
F4 -0.00003 -0.00096 0.00156
F5 -0.04722 -0.02201 -0.06546
F6 -0.00258 0.00043 0.01556
F7 0.00082 -0.00006 0.00762
F8 -0.01410 0.03114 -0.04848
F9 -0.00257 0.00083 -0.01352
F10 0.00044 0.00202 0.00468
F11 0.00042 0.00008 0.00260
F12 -0.00293 -0.00044 -0.01687
F13 -0.01912 0.04239 -0.06166
F14 0.00047 -0.00107 0.00313
F15 0.00022 -0.00165 0.00467
F16 0.00076 -0.00033 0.00507
F17 -0.00169 0.00287 0.00320
F18 0.05525 -0.01128 -0.14522
F19 -0.00108 0.00118 0.00467
F20 0.00036 0.00003 0.02130
F21 -0.00302 -0.00047 0.01540
F22 -0.04175 -0.02032 -0.05172
F23 0.10330 -0.02420 -0.29902
F24 0.00541 0.00305 0.00388
F25 0.00010 0.00218 0.00155
F26 0.00200 -0.00022 0.00455
Mn1 -0.00337 0.00496 -0.00894
Mn2 0.00259 -0.00053 -0.02254
Mn3 0.00935 0.02327 0.66628
Mn4 -0.00231 -0.00116 -0.02463
Mn5 0.00322 0.00055 -0.02928
Co1 -0.00198 0.00085 -0.01761
Co2 -0.00671 -0.00440 -0.04424
Co3 -0.03683 -0.01705 0.06964

Mn4 moved by 0.01500 0.00000 0.00001
F1 -0.00132 -0.00007 -0.00108
F2 0.00910 0.02699 -0.01015
F3 0.00012 -0.00159 0.00069
F4 0.03874 -0.01137 -0.02180
F5 -0.00089 0.00040 -0.00127
F6 -0.00733 0.00275 0.00231
F7 0.00145 -0.00007 -0.00244
F8 0.00009 -0.00143 0.00091
F9 0.00243 -0.00003 0.00507
F10 -0.00012 0.00060 0.00043
F11 0.00153 0.00061 0.00060
F12 -0.00102 -0.00016 -0.00170
F13 -0.00030 0.00130 -0.00141
F14 0.00104 -0.00124 0.00171
F15 0.03753 -0.01447 -0.01977
F16 0.05964 0.00917 0.10256
F17 -0.00046 0.00170 -0.00165
F18 0.00167 0.00001 -0.00176
F19 -0.00557 0.00230 -0.00294
F20 0.03187 0.00478 0.01775
F21 0.00008 0.00029 -0.00307
F22 0.00023 0.00046 0.00045
F23 -0.00101 0.00012 0.00421
F24 0.00095 -0.00040 0.00008
F25 0.00595 0.02773 -0.01367
F26 0.00064 0.00064 0.00054
Mn1 -0.00051 0.00014 0.00336
Mn2 0.09635 -0.03472 0.02088
Mn3 0.00159 0.00010 0.00131
Mn4 -0.26325 -0.01157 -0.09040
Mn5 -0.00984 -0.00250 0.00960
Co1 0.00185 -0.00038 -0.00182
Co2 0.00049 0.00015 0.00137
Co3 -0.00174 -0.00021 0.00131

Mn4 moved by -0.01500 0.00000 -0.00001
F1 -0.00081 0.00038 -0.00040
F2 -0.00713 -0.02535 0.01138
F3 -0.00016 -0.00136 0.00152
F4 -0.04444 0.01703 0.01968
F5 -0.00073 0.00069 -0.00041
F6 0.00498 -0.00251 -0.00130
F7 0.00110 -0.00006 -0.00117
F8 0.00108 -0.00175 0.00253
F9 0.00070 0.00119 0.00501
F10 0.00029 0.00179 0.00127
F11 -0.00165 -0.00290 -0.00306
F12 -0.00127 0.00008 0.00166
F13 -0.00009 0.00109 -0.00067
F14 -0.00274 0.00059 -0.00315
F15 -0.03330 0.00928 0.02055
F16 -0.06222 -0.00920 -0.10820
F17 -0.00011 0.00116 -0.00092
F18 0.00186 0.00015 0.00068
F19 0.00727 -0.00281 -0.00352
F20 -0.02973 -0.00479 -0.01944
F21 -0.00227 -0.00052 0.00528
F22 0.00137 -0.00007 0.00281
F23 -0.00121 0.00013 0.00275
F24 0.00083 -0.00073 0.00097
F25 -0.00808 -0.02939 0.01148
F26 0.00130 -0.00006 0.00068
Mn1 -0.00007 0.00021 -0.00111
Mn2 -0.09537 0.03417 -0.01909
Mn3 -0.00274 0.00050 -0.00327
Mn4 0.26562 0.01096 0.09305
Mn5 0.01013 0.00279 -0.01054
Co1 -0.00186 0.00032 0.00291
Co2 -0.00030 -0.00022 -0.00307
Co3 -0.00022 -0.00076 -0.00470

Mn4 moved by 0.00000 0.01500 0.00000
F1 -0.00116 0.00006 -0.00088
F2 0.01315 0.04130 -0.02368
F3 0.00003 -0.00152 0.00094
F4 -0.03163 0.00904 0.01260
F5 -0.00078 0.00060 -0.00102
F6 -0.00222 -0.00714 0.00094
F7 0.00131 -0.00015 -0.00214
F8 0.00054 -0.00139 0.00175
F9 0.00122 -0.00021 0.00435
F10 0.00003 0.00137 0.00121
F11 0.00052 0.00001 0.00072
F12 -0.00112 -0.00012 -0.00082
F13 -0.00011 0.00113 -0.00121
F14 -0.00094 0.00000 -0.00184
F15 -0.02626 0.00549 0.01542
F16 0.00827 0.02523 0.01867
F17 -0.00034 0.00153 -0.00143
F18 0.00174 0.00002 -0.00095
F19 0.00028 -0.00767 -0.00388
F20 0.00618 0.01439 0.00372
F21 -0.00066 -0.00037 -0.00028
F22 0.00058 0.00051 0.00094
F23 -0.00141 0.00041 0.00347
F24 0.00090 -0.00052 0.00036
F25 0.00891 0.03992 -0.02349
F26 0.00049 0.00110 0.00009
Mn1 -0.00041 0.00019 0.00209
Mn2 0.03626 0.11427 0.01060
Mn3 -0.00015 0.00035 -0.00012
Mn4 -0.01067 -0.23799 -0.01791
Mn5 -0.00239 -0.00166 0.00312
Co1 0.00038 0.00194 -0.00066
Co2 0.00023 0.00001 -0.00003
Co3 -0.00077 -0.00014 -0.00047

Mn4 moved by 0.00000 -0.01500 0.00000
F1 -0.00097 0.00024 -0.00059
F2 -0.00854 -0.03704 0.02351
F3 -0.00007 -0.00143 0.00127
F4 0.02809 -0.00580 -0.01551
F5 -0.00082 0.00051 -0.00066
F6 -0.00002 0.00739 0.00009
F7 0.00125 0.00001 -0.00144
F8 0.00061 -0.00176 0.00169
F9 0.00191 0.00138 0.00563
F10 0.00015 0.00101 0.00051
F11 -0.00064 -0.00226 -0.00312
F12 -0.00118 0.00004 0.00079
F13 -0.00027 0.00124 -0.00087
F14 -0.00078 -0.00067 0.00035
F15 0.02897 -0.00853 -0.01415
F16 -0.01072 -0.02603 -0.02897
F17 -0.00023 0.00133 -0.00113
F18 0.00178 0.00014 -0.00009
F19 0.00128 0.00713 -0.00260
F20 -0.00402 -0.01410 -0.00419
F21 -0.00155 0.00016 0.00250
F22 0.00099 -0.00016 0.00232
F23 -0.00082 -0.00017 0.00361
F24 0.00088 -0.00061 0.00070
F25 -0.01370 -0.04432 0.02254
F26 0.00144 -0.00051 0.00115
Mn1 -0.00018 0.00015 0.00012
Mn2 -0.03524 -0.11499 -0.00866
Mn3 -0.00096 0.00023 -0.00199
Mn4 0.01218 0.23853 0.02429
Mn5 0.00277 0.00178 -0.00404
Co1 -0.00040 -0.00197 0.00169
Co2 -0.00004 -0.00008 -0.00170
Co3 -0.00116 -0.00083 -0.00285

Mn4 moved by 0.00240 0.00016 0.01481
F1 -0.00250 -0.00081 -0.00452
F2 0.00348 -0.01311 0.02705
F3 -0.00003 -0.00094 -0.00263
F4 0.00062 -0.00390 0.01335
F5 -0.00214 -0.00051 -0.00441
F6 -0.00761 0.00180 0.02236
F7 0.00308 -0.00059 -0.01462
F8 0.00021 -0.00217 -0.00139
F9 0.00075 -0.00107 -0.00161
F10 -0.00175 -0.00208 -0.00318
F11 0.00292 0.00210 -0.00361
F12 -0.00014 -0.00152 -0.01754
F13 -0.00098 0.00263 -0.00446
F14 0.00174 -0.00297 -0.00365
F15 -0.00857 0.00075 0.02505
F16 0.12522 0.02833 0.35838
F17 -0.00100 0.00279 -0.00510
F18 0.00353 -0.00118 -0.01653
F19 -0.00793 0.00162 0.01260
F20 0.03882 0.00971 0.06485
F21 0.00135 0.00046 -0.01444
F22 -0.00012 0.00101 -0.00180
F23 0.00178 -0.00026 -0.00666
F24 0.00016 -0.00065 -0.00334
F25 0.00526 -0.00216 0.01467
F26 -0.00145 0.00355 -0.00326
Mn1 -0.00287 0.00043 0.02715
Mn2 -0.00346 0.00604 -0.05917
Mn3 -0.00198 0.00097 0.02610
Mn4 -0.13747 -0.02676 -0.52104
Mn5 -0.01338 -0.00424 0.05900
Co1 -0.00008 0.00047 0.00375
Co2 0.00260 0.00118 0.01792
Co3 0.00195 0.00109 0.02095

Mn4 moved by -0.00240 -0.00016 -0.01481
F1 0.00037 0.00112 0.00298
F2 -0.00198 0.01260 -0.02489
F3 -0.00003 -0.00197 0.00477
F4 -0.00126 0.00603 -0.01677
F5 0.00051 0.00159 0.00268
F6 0.00532 -0.00154 -0.02143
F7 -0.00050 0.00045 0.01086
F8 0.00092 -0.00105 0.00474
F9 0.00243 0.00216 0.01162
F10 0.00186 0.00436 0.00485
F11 -0.00302 -0.00433 0.00119
F12 -0.00213 0.00141 0.01717
F13 0.00057 -0.00023 0.00233
F14 -0.00341 0.00227 0.00220
F15 0.00876 -0.00275 -0.02246
F16 -0.11373 -0.02546 -0.33294
F17 0.00043 0.00007 0.00247
F18 0.00000 0.00132 0.01528
F19 0.00937 -0.00211 -0.01854
F20 -0.04059 -0.01063 -0.07700
F21 -0.00345 -0.00066 0.01609
F22 0.00166 -0.00056 0.00494
F23 -0.00392 0.00053 0.01343
F24 0.00158 -0.00050 0.00432
F25 -0.00650 0.00307 -0.01727
F26 0.00328 -0.00289 0.00445
Mn1 0.00225 -0.00008 -0.02447
Mn2 0.00457 -0.00666 0.06030
Mn3 0.00092 -0.00039 -0.02757
Mn4 0.12825 0.02417 0.50261
Mn5 0.01363 0.00443 -0.06001
Co1 0.00007 -0.00053 -0.00245
Co2 -0.00234 -0.00122 -0.01929
Co3 -0.00390 -0.00202 -0.02398

Mn5 moved by 0.01500 0.00000 0.00001
F1 -0.00092 0.00079 -0.00297
F2 0.00079 0.00025 -0.00214
F3 -0.00188 0.00016 0.00203
F4 -0.00203 0.00286 -0.00137
F5 -0.00068 0.00063 -0.00041
F6 -0.00679 0.00300 0.00355
F7 -0.00342 0.00213 0.00043
F8 0.00068 -0.00159 0.00217
F9 0.00167 0.00070 0.00581
F10 0.06248 0.06886 0.02280
F11 0.06272 0.07081 0.02008
F12 -0.00160 0.00025 0.00209
F13 -0.00010 0.00105 -0.00063
F14 0.15232 -0.06732 0.04502
F15 0.00006 0.00010 -0.00323
F16 0.00015 0.00037 -0.00136
F17 -0.00030 0.00235 -0.00455
F18 0.00167 0.00030 0.00116
F19 0.00052 -0.00009 -0.00311
F20 0.05137 0.00586 -0.02699
F21 0.05719 0.00568 -0.04851
F22 0.00092 0.00012 0.00212
F23 -0.00131 0.00015 0.00458
F24 -0.00051 -0.00234 0.00168
F25 -0.00183 -0.00107 -0.00046
F26 0.13803 -0.05593 0.04357
Mn1 0.00686 -0.00160 0.00151
Mn2 0.00776 -0.00260 0.00294
Mn3 -0.00060 0.00027 -0.00395
Mn4 -0.00980 -0.00274 -0.01026
Mn5 -0.57618 -0.00116 -0.02413
Co1 0.07077 -0.02849 -0.01435
Co2 -0.00689 -0.00112 -0.00874
Co3 -0.00114 -0.00064 -0.00422

Mn5 moved by -0.01500 0.00000 -0.00001
F1 -0.00121 -0.00047 0.00152
F2 0.00061 -0.00076 0.00384
F3 0.00185 -0.00311 0.00018
F4 0.00100 -0.00049 -0.00209
F5 -0.00094 0.00048 -0.00125
F6 0.00444 -0.00277 -0.00268
F7 0.00596 -0.00223 -0.00393
F8 0.00046 -0.00160 0.00128
F9 0.00147 0.00047 0.00428
F10 -0.06288 -0.06972 -0.02198
F11 -0.06239 -0.06990 -0.02175
F12 -0.00068 -0.00033 -0.00208
F13 -0.00027 0.00134 -0.00144
F14 -0.14153 0.05824 -0.04240
F15 0.00017 -0.00214 0.00528
F16 -0.00173 -0.00058 -0.00645
F17 -0.00026 0.00045 0.00206
F18 0.00185 -0.00014 -0.00216
F19 0.00122 -0.00047 -0.00346
F20 -0.04922 -0.00588 0.02754
F21 -0.05982 -0.00582 0.04946
F22 0.00067 0.00025 0.00115
F23 -0.00093 0.00009 0.00250
F24 0.00231 0.00123 -0.00062
F25 0.00042 0.00163 -0.00209
F26 -0.14841 0.06466 -0.04664
Mn1 -0.00747 0.00198 0.00054
Mn2 -0.00674 0.00196 -0.00078
Mn3 -0.00048 0.00031 0.00183
Mn4 0.01015 0.00241 0.01372
Mn5 0.57684 0.00176 0.02354
Co1 -0.07078 0.02844 0.01551
Co2 0.00714 0.00106 0.00703
Co3 -0.00082 -0.00034 0.00077

Mn5 moved by 0.00000 0.01500 0.00000
F1 -0.00234 -0.00073 -0.00426
F2 -0.00051 -0.00058 -0.00357
F3 -0.00054 -0.00104 0.00178
F4 -0.00047 0.00138 -0.00124
F5 -0.00079 0.00055 -0.00078
F6 -0.00267 -0.00733 -0.00118
F7 -0.00016 -0.00535 -0.00311
F8 0.00060 -0.00157 0.00175
F9 0.00156 0.00059 0.00503
F10 0.05152 0.14998 0.04104
F11 0.06185 0.16829 0.04191
F12 -0.00120 -0.00014 -0.00020
F13 -0.00018 0.00119 -0.00100
F14 -0.07365 0.07253 -0.02354
F15 0.00064 -0.00229 0.00384
F16 -0.00038 -0.00065 -0.00322
F17 0.00056 0.00007 0.00107
F18 0.00163 0.00027 -0.00015
F19 0.00091 -0.00057 -0.00380
F20 0.00774 0.03008 -0.00678
F21 0.00557 0.03667 -0.00952
F22 0.00082 0.00016 0.00170
F23 -0.00113 0.00012 0.00370
F24 0.00019 -0.00149 0.00037
F25 -0.00188 -0.00101 -0.00170
F26 -0.07226 0.07205 -0.02442
Mn1 0.00141 0.00497 0.00315
Mn2 0.00227 0.00550 0.00404
Mn3 -0.00057 0.00025 -0.00146
Mn4 -0.00244 -0.00194 -0.00228
Mn5 -0.00184 -0.60087 -0.00438
Co1 0.02777 0.08502 -0.00714
Co2 -0.00107 -0.00360 -0.00369
Co3 -0.00093 -0.00046 -0.00176

Mn5 moved by 0.00000 -0.01500 0.00000
F1 0.00025 0.00104 0.00285
F2 0.00187 0.00009 0.00522
F3 0.00052 -0.00194 0.00044
F4 -0.00054 0.00099 -0.00222
F5 -0.00082 0.00055 -0.00089
F6 0.00044 0.00759 0.00199
F7 0.00262 0.00523 -0.00032
F8 0.00056 -0.00160 0.00169
F9 0.00158 0.00057 0.00506
F10 -0.05944 -0.16196 -0.04376
F11 -0.05370 -0.15558 -0.04007
F12 -0.00109 0.00007 0.00022
F13 -0.00020 0.00119 -0.00107
F14 0.07623 -0.07456 0.02325
F15 -0.00040 0.00020 -0.00173
F16 -0.00123 0.00045 -0.00461
F17 -0.00113 0.00281 -0.00363
F18 0.00188 -0.00011 -0.00086
F19 0.00084 0.00000 -0.00279
F20 -0.00546 -0.02973 0.00550
F21 -0.00833 -0.03722 0.01315
F22 0.00076 0.00021 0.00156
F23 -0.00111 0.00013 0.00337
F24 0.00161 0.00039 0.00069
F25 0.00046 0.00155 -0.00086
F26 0.07012 -0.07017 0.02442
Mn1 -0.00201 -0.00467 -0.00116
Mn2 -0.00125 -0.00607 -0.00180
Mn3 -0.00052 0.00034 -0.00064
Mn4 0.00286 0.00151 0.00565
Mn5 0.00215 0.60071 0.00290
Co1 -0.02778 -0.08507 0.00827
Co2 0.00130 0.00356 0.00203
Co3 -0.00104 -0.00051 -0.00168

Mn5 moved by 0.00240 0.00016 0.01481
F1 -0.00577 -0.00394 -0.00532
F2 -0.00381 -0.00487 -0.00190
F3 0.00106 -0.00243 -0.00400
F4 0.00039 -0.00045 -0.00576
F5 -0.00197 -0.00001 -0.00493
F6 0.00112 0.00013 0.01466
F7 0.00402 -0.00009 0.00291
F8 -0.00025 -0.00080 -0.00221
F9 -0.00017 -0.00005 -0.00410
F10 0.02281 0.04782 0.05595
F11 0.02598 0.05190 0.05322
F12 -0.00109 -0.00123 -0.01661
F13 -0.00081 0.00232 -0.00506
F14 0.06312 -0.03105 0.05924
F15 -0.00367 0.00424 -0.00261
F16 -0.00258 -0.00083 -0.01534
F17 -0.00353 0.00641 -0.00638
F18 0.00369 -0.00117 -0.01752
F19 0.00142 -0.00054 -0.00956
F20 -0.04192 -0.01184 0.13730
F21 -0.05295 -0.01355 0.17497
F22 -0.00028 -0.00013 -0.00253
F23 0.00126 -0.00055 -0.00677
F24 0.00139 0.00086 -0.00454
F25 0.00023 0.00258 -0.00561
F26 0.05776 -0.02522 0.06116
Mn1 0.00142 -0.00246 0.02260
Mn2 0.00552 -0.00279 0.01179
Mn3 -0.00178 0.00085 0.02726
Mn4 0.00842 0.00292 0.05773
Mn5 -0.11545 -0.01041 -0.57735
Co1 0.02718 -0.00933 -0.04958
Co2 0.00752 0.00304 0.04442
Co3 0.00170 0.00070 0.02467

Mn5 moved by -0.00240 -0.00016 -0.01481
F1 0.00376 0.00435 0.00392
F2 0.00514 0.00432 0.00357
F3 -0.00114 -0.00047 0.00623
F4 -0.00141 0.00281 0.00232
F5 0.00037 0.00113 0.00329
F6 -0.00343 0.00013 -0.01361
F7 -0.00152 -0.00004 -0.00659
F8 0.00139 -0.00238 0.00566
F9 0.00331 0.00122 0.01418
F10 -0.02312 -0.04652 -0.05375
F11 -0.02569 -0.05320 -0.05641
F12 -0.00118 0.00114 0.01655
F13 0.00043 0.00006 0.00301
F14 -0.06295 0.02915 -0.06135
F15 0.00385 -0.00625 0.00466
F16 0.00102 0.00065 0.00767
F17 0.00307 -0.00367 0.00388
F18 -0.00019 0.00134 0.01663
F19 0.00029 -0.00002 0.00308
F20 0.03866 0.01065 -0.12413
F21 0.05768 0.01495 -0.18924
F22 0.00187 0.00050 0.00580
F23 -0.00349 0.00080 0.01380
F24 0.00033 -0.00203 0.00560
F25 -0.00163 -0.00202 0.00307
F26 -0.05779 0.02707 -0.05959
Mn1 -0.00209 0.00285 -0.02041
Mn2 -0.00441 0.00215 -0.00983
Mn3 0.00069 -0.00026 -0.02945
Mn4 -0.00813 -0.00331 -0.05405
Mn5 0.11448 0.01041 0.57961
Co1 -0.02724 0.00930 0.05085
Co2 -0.00730 -0.00311 -0.04663
Co3 -0.00365 -0.00168 -0.02815

Co1 moved by 0.01500 0.00000 0.00001
F1 -0.00003 0.00055 0.00065
F2 0.00152 0.00000 0.00238
F3 -0.00005 -0.00125 0.00057
F4 -0.00061 0.00153 -0.00235
F5 -0.00097 0.00043 -0.00116
F6 0.01888 -0.00376 0.02463
F7 0.01814 -0.00308 0.01051
F8 0.00059 -0.00158 0.00135
F9 0.00140 0.00055 0.00414
F10 0.04153 0.01670 -0.01953
F11 0.03868 0.01117 -0.01955
F12 -0.00069 -0.00037 -0.00332
F13 -0.00031 0.00135 -0.00137
F14 0.00696 -0.02161 -0.00940
F15 0.00118 -0.00197 0.00217
F16 -0.00089 -0.00019 -0.00431
F17 0.00081 0.00056 -0.00045
F18 0.00189 -0.00002 -0.00143
F19 0.00183 -0.00050 -0.00552
F20 -0.00269 -0.00132 0.00039
F21 -0.00510 -0.00169 0.00119
F22 0.00078 0.00021 0.00123
F23 -0.00095 0.00005 0.00277
F24 0.00086 -0.00067 0.00020
F25 -0.00079 0.00013 -0.00172
F26 0.01006 -0.02376 -0.00918
Mn1 -0.00743 0.00151 0.00977
Mn2 -0.00683 0.00099 0.00897
Mn3 -0.00058 0.00033 0.00096
Mn4 0.00215 0.00022 0.00146
Mn5 0.07105 0.02790 0.01523
Co1 -0.19146 -0.00230 -0.00903
Co2 0.00162 0.00025 -0.00112
Co3 -0.00055 -0.00036 0.00109

Co1 moved by -0.01500 0.00000 -0.00001
F1 -0.00202 -0.00021 -0.00206
F2 -0.00018 -0.00053 -0.00071
F3 -0.00001 -0.00168 0.00166
F4 -0.00038 0.00079 -0.00110
F5 -0.00065 0.00067 -0.00051
F6 -0.02156 0.00399 -0.02280
F7 -0.01543 0.00296 -0.01484
F8 0.00057 -0.00160 0.00209
F9 0.00175 0.00061 0.00594
F10 -0.03728 -0.01130 0.01994
F11 -0.04305 -0.01649 0.01838
F12 -0.00159 0.00029 0.00327
F13 -0.00007 0.00103 -0.00071
F14 -0.00916 0.02247 0.00828
F15 -0.00099 -0.00007 -0.00006
F16 -0.00077 -0.00002 -0.00358
F17 -0.00134 0.00227 -0.00210
F18 0.00162 0.00018 0.00041
F19 -0.00011 -0.00006 -0.00100
F20 0.00453 0.00137 -0.00110
F21 0.00284 0.00148 0.00120
F22 0.00081 0.00017 0.00203
F23 -0.00129 0.00020 0.00430
F24 0.00090 -0.00049 0.00085
F25 -0.00059 0.00046 -0.00083
F26 -0.00766 0.02281 0.01002
Mn1 0.00669 -0.00117 -0.00745
Mn2 0.00800 -0.00160 -0.00708
Mn3 -0.00051 0.00026 -0.00305
Mn4 -0.00156 -0.00056 0.00222
Mn5 -0.07044 -0.02761 -0.01628
Co1 0.19179 0.00231 0.01008
Co2 -0.00143 -0.00032 -0.00074
Co3 -0.00141 -0.00061 -0.00450

Co1 moved by 0.00000 0.01500 0.00000
F1 -0.00093 0.00058 0.00035
F2 0.00062 -0.00017 0.00210
F3 -0.00008 -0.00119 0.00105
F4 -0.00065 0.00146 -0.00175
F5 -0.00075 0.00059 -0.00070
F6 -0.00507 0.00357 -0.00277
F7 -0.00149 0.00316 -0.00200
F8 0.00058 -0.00161 0.00188
F9 0.00165 0.00060 0.00543
F10 0.02632 0.00834 -0.00829
F11 0.02473 0.00509 -0.00942
F12 -0.00127 0.00012 0.00126
F13 -0.00015 0.00113 -0.00089
F14 -0.01036 0.03788 0.01983
F15 0.00006 -0.00056 -0.00056
F16 -0.00080 -0.00021 -0.00387
F17 -0.00059 0.00206 -0.00267
F18 0.00173 0.00005 -0.00006
F19 0.00056 -0.00011 -0.00237
F20 0.00165 -0.00403 -0.00100
F21 -0.00034 -0.00489 0.00077
F22 0.00080 0.00019 0.00179
F23 -0.00119 0.00016 0.00386
F24 0.00131 0.00002 0.00081
F25 -0.00014 0.00106 -0.00095
F26 -0.00627 0.03548 0.02100
Mn1 0.00070 -0.00327 -0.00169
Mn2 0.00160 -0.00395 -0.00198
Mn3 -0.00051 0.00030 -0.00193
Mn4 -0.00006 0.00181 0.00238
Mn5 -0.02813 0.08521 -0.00627
Co1 -0.00222 -0.16972 -0.00972
Co2 -0.00018 0.00142 -0.00054
Co3 -0.00116 -0.00055 -0.00287

Co1 moved by 0.00000 -0.01500 0.00000
F1 -0.00118 -0.00025 -0.00181
F2 0.00074 -0.00037 -0.00038
F3 0.00003 -0.00174 0.00117
F4 -0.00035 0.00086 -0.00170
F5 -0.00086 0.00051 -0.00097
F6 0.00247 -0.00317 0.00325
F7 0.00421 -0.00338 -0.00135
F8 0.00058 -0.00157 0.00156
F9 0.00150 0.00057 0.00466
F10 -0.02428 -0.00518 0.00962
F11 -0.02671 -0.00812 0.00732
F12 -0.00102 -0.00021 -0.00129
F13 -0.00023 0.00125 -0.00118
F14 0.00585 -0.03404 -0.01994
F15 0.00015 -0.00146 0.00264
F16 -0.00085 -0.00001 -0.00402
F17 0.00004 0.00075 0.00015
F18 0.00178 0.00012 -0.00095
F19 0.00117 -0.00045 -0.00416
F20 0.00014 0.00409 0.00032
F21 -0.00185 0.00467 0.00159
F22 0.00078 0.00019 0.00147
F23 -0.00105 0.00009 0.00321
F24 0.00047 -0.00117 0.00026
F25 -0.00125 -0.00046 -0.00161
F26 0.01105 -0.03951 -0.02122
Mn1 -0.00137 0.00369 0.00403
Mn2 -0.00049 0.00326 0.00385
Mn3 -0.00058 0.00029 -0.00017
Mn4 0.00065 -0.00211 0.00130
Mn5 0.02874 -0.08490 0.00524
Co1 0.00218 0.16968 0.01119
Co2 0.00037 -0.00150 -0.00131
Co3 -0.00081 -0.00042 -0.00056

Co1 moved by 0.00240 0.00016 0.01481
F1 0.00101 0.00225 -0.00379
F2 0.00315 0.00236 -0.00153
F3 -0.00168 0.00144 -0.00224
F4 -0.00209 0.00417 -0.00517
F5 -0.00178 -0.00003 -0.00362
F6 0.03876 -0.00845 0.08368
F7 0.02783 -0.00551 0.03991
F8 0.00025 -0.00110 -0.00110
F9 0.00023 0.00026 -0.00179
F10 -0.00274 0.00538 0.01227
F11 -0.00298 0.00366 0.00979
F12 -0.00008 -0.00150 -0.01709
F13 -0.00078 0.00212 -0.00382
F14 0.00132 0.00901 0.01213
F15 0.00283 -0.00394 -0.00083
F16 -0.00062 -0.00033 -0.00803
F17 0.00208 -0.00108 -0.00376
F18 0.00312 -0.00061 -0.01110
F19 0.00358 -0.00097 -0.01304
F20 -0.00285 -0.00095 0.01547
F21 -0.00538 -0.00143 0.01488
F22 0.00026 0.00001 -0.00136
F23 0.00048 -0.00044 -0.00332
F24 -0.00139 -0.00327 -0.00270
F25 -0.00275 -0.00234 -0.00455
F26 0.00309 0.00975 0.01424
Mn1 -0.00930 0.00381 0.04852
Mn2 -0.00825 0.00282 0.04654
Mn3 -0.00143 0.00065 0.01753
Mn4 -0.00176 -0.00124 0.00516
Mn5 -0.00337 -0.00210 -0.04585
Co1 -0.04057 -0.01238 -0.20657
Co2 0.00023 -0.00039 0.00290
Co3 0.00157 0.00040 0.01847

Co1 moved by -0.00240 -0.00016 -0.01481
F1 -0.00315 -0.00195 0.00237
F2 -0.00173 -0.00285 0.00322
F3 0.00162 -0.00437 0.00449
F4 0.00109 -0.00182 0.00169
F5 0.00017 0.00113 0.00195
F6 -0.03776 0.00786 -0.07382
F7 -0.02770 0.00596 -0.04987
F8 0.00090 -0.00207 0.00454
F9 0.00291 0.00091 0.01185
F10 0.00265 -0.00316 -0.01037
F11 0.00313 -0.00581 -0.01244
F12 -0.00218 0.00141 0.01696
F13 0.00040 0.00026 0.00174
F14 -0.00306 -0.00983 -0.01393
F15 -0.00255 0.00183 0.00291
F16 -0.00103 0.00012 0.00018
F17 -0.00267 0.00395 0.00124
F18 0.00039 0.00077 0.01009
F19 -0.00190 0.00042 0.00660
F20 0.00463 0.00100 -0.01583
F21 0.00320 0.00121 -0.01279
F22 0.00131 0.00037 0.00461
F23 -0.00271 0.00069 0.01036
F24 0.00315 0.00213 0.00377
F25 0.00135 0.00292 0.00197
F26 -0.00115 -0.00901 -0.01272
Mn1 0.00871 -0.00347 -0.04688
Mn2 0.00927 -0.00345 -0.04404
Mn3 0.00033 -0.00006 -0.01959
Mn4 0.00233 0.00091 -0.00171
Mn5 0.00400 0.00239 0.04473
Co1 0.03959 0.01265 0.20536
Co2 -0.00003 0.00034 -0.00458
Co3 -0.00353 -0.00137 -0.02185

Co2 moved by 0.01500 0.00000 0.00001
F1 0.00734 0.02160 -0.00991
F2 0.00057 -0.00032 0.00056
F3 0.04012 -0.01509 -0.01901
F4 -0.00053 0.00125 -0.00206
F5 0.00003 0.00086 0.00091
F6 -0.00107 0.00013 -0.00049
F7 -0.00278 0.00163 -0.00179
F8 0.00036 -0.00106 0.00107
F9 0.00140 0.00051 0.00484
F10 0.00109 0.00197 0.00163
F11 -0.00004 -0.00132 -0.00179
F12 -0.00478 0.00147 0.00084
F13 0.00104 0.00017 0.00026
F14 -0.00083 -0.00028 -0.00109
F15 0.00005 -0.00090 0.00075
F16 -0.00089 -0.00013 -0.00463
F17 0.03481 -0.00971 -0.01999
F18 0.02424 0.00311 0.02717
F19 0.00103 -0.00036 -0.00401
F20 0.00123 0.00009 -0.00348
F21 0.01577 0.00318 0.01587
F22 0.00048 -0.00023 0.00124
F23 -0.00012 -0.00010 0.00117
F24 0.00893 0.02126 -0.00866
F25 -0.00074 0.00026 -0.00163
F26 0.00185 -0.00002 0.00186
Mn1 0.06966 -0.02727 0.01738
Mn2 0.00049 -0.00030 0.00299
Mn3 -0.00892 0.00149 0.00723
Mn4 0.00070 -0.00002 0.00423
Mn5 -0.00663 -0.00104 0.00809
Co1 0.00152 -0.00029 0.00051
Co2 -0.18650 -0.00024 -0.01765
Co3 0.00113 -0.00028 -0.00219

Co2 moved by -0.01500 0.00000 -0.00001
F1 -0.00993 -0.02278 0.00882
F2 0.00081 -0.00019 0.00117
F3 -0.03616 0.00931 0.01988
F4 -0.00047 0.00110 -0.00140
F5 -0.00158 0.00026 -0.00253
F6 -0.00129 0.00014 0.00143
F7 0.00533 -0.00173 -0.00184
F8 0.00079 -0.00209 0.00237
F9 0.00175 0.00065 0.00527
F10 -0.00094 0.00041 0.00008
F11 -0.00010 -0.00099 -0.00068
F12 0.00249 -0.00157 -0.00075
F13 -0.00138 0.00219 -0.00230
F14 -0.00091 -0.00035 -0.00041
F15 0.00018 -0.00117 0.00138
F16 -0.00076 -0.00008 -0.00325
F17 -0.03932 0.01541 0.01871
F18 -0.02041 -0.00303 -0.02925
F19 0.00071 -0.00021 -0.00255
F20 0.00060 -0.00003 0.00291
F21 -0.01822 -0.00338 -0.01277
F22 0.00109 0.00058 0.00201
F23 -0.00210 0.00034 0.00587
F24 -0.00672 -0.02097 0.00933
F25 -0.00066 0.00032 -0.00093
F26 0.00005 0.00061 -0.00067
Mn1 -0.07022 0.02760 -0.01523
Mn2 0.00052 -0.00032 -0.00095
Mn3 0.00764 -0.00087 -0.00916
Mn4 -0.00010 -0.00030 -0.00068
Mn5 0.00743 0.00133 -0.00930
Co1 -0.00154 0.00025 0.00074
Co2 0.18651 0.00026 0.01627
Co3 -0.00309 -0.00069 -0.00136

Co2 moved by 0.00000 0.01500 0.00000
F1 0.00526 0.03351 -0.02078
F2 0.00064 -0.00029 0.00071
F3 -0.02320 0.00427 0.00963
F4 -0.00052 0.00120 -0.00189
F5 -0.00044 0.00174 0.00022
F6 -0.00115 0.00006 -0.00007
F7 0.00052 -0.00498 -0.00132
F8 0.00038 -0.00087 0.00141
F9 0.00156 0.00043 0.00484
F10 0.00041 0.00191 0.00221
F11 -0.00003 -0.00091 -0.00120
F12 -0.00169 -0.00396 0.00092
F13 0.00034 0.00029 -0.00211
F14 -0.00132 0.00032 -0.00107
F15 0.00009 -0.00097 0.00091
F16 -0.00086 -0.00012 -0.00428
F17 -0.02448 0.00775 0.00760
F18 0.00614 0.00209 0.00441
F19 0.00096 -0.00032 -0.00366
F20 0.00100 0.00012 -0.00174
F21 0.00202 0.00256 0.00224
F22 0.00083 0.00012 0.00163
F23 -0.00079 0.00009 0.00261
F24 0.00924 0.03640 -0.02079
F25 -0.00072 0.00027 -0.00145
F26 0.00087 0.00064 -0.00046
Mn1 0.02813 0.08429 0.00700
Mn2 0.00047 -0.00029 0.00206
Mn3 -0.00222 -0.00206 0.00376
Mn4 0.00048 -0.00012 0.00296
Mn5 -0.00073 -0.00340 0.00270
Co1 0.00027 0.00143 0.00018
Co2 -0.00034 -0.16228 0.00596
Co3 -0.00113 0.00108 -0.00293

Co2 moved by 0.00000 -0.01500 0.00000
F1 -0.01013 -0.03765 0.02073
F2 0.00074 -0.00022 0.00101
F3 0.02489 -0.00788 -0.00780
F4 -0.00049 0.00114 -0.00157
F5 -0.00114 -0.00060 -0.00187
F6 -0.00121 0.00022 0.00101
F7 0.00196 0.00486 -0.00227
F8 0.00077 -0.00229 0.00203
F9 0.00159 0.00074 0.00526
F10 -0.00024 0.00047 -0.00052
F11 -0.00013 -0.00141 -0.00127
F12 -0.00055 0.00388 -0.00086
F13 -0.00071 0.00205 0.00006
F14 -0.00043 -0.00095 -0.00045
F15 0.00014 -0.00110 0.00122
F16 -0.00078 -0.00009 -0.00359
F17 0.02215 -0.00418 -0.00978
F18 -0.00235 -0.00180 -0.00489
F19 0.00078 -0.00025 -0.00290
F20 0.00083 -0.00005 0.00114
F21 -0.00446 -0.00290 -0.00014
F22 0.00074 0.00024 0.00162
F23 -0.00144 0.00015 0.00443
F24 -0.00478 -0.03316 0.02040
F25 -0.00068 0.00031 -0.00111
F26 0.00108 -0.00006 0.00170
Mn1 -0.02868 -0.08392 -0.00487
Mn2 0.00053 -0.00033 -0.00001
Mn3 0.00101 0.00268 -0.00568
Mn4 0.00011 -0.00021 0.00060
Mn5 0.00146 0.00376 -0.00394
Co1 -0.00030 -0.00149 0.00105
Co2 0.00052 0.16214 -0.00793
Co3 -0.00084 -0.00206 -0.00060

Co2 moved by 0.00240 0.00016 0.01481
F1 0.00181 -0.00770 0.01251
F2 -0.00009 -0.00061 -0.00177
F3 -0.00465 -0.00559 0.01363
F4 -0.00094 0.00188 -0.00437
F5 0.00191 0.00356 -0.00392
F6 0.00006 -0.00020 -0.01047
F7 -0.00326 0.00139 0.01311
F8 -0.00168 0.00188 -0.00146
F9 0.00083 0.00032 0.00020
F10 0.00245 0.00367 -0.00171
F11 -0.00167 -0.00409 -0.00462
F12 -0.00516 0.00197 0.01600
F13 0.00310 -0.00198 -0.00269
F14 -0.00313 0.00239 -0.00408
F15 -0.00022 -0.00010 -0.00163
F16 -0.00145 -0.00046 -0.00964
F17 -0.00287 -0.00354 0.01073
F18 0.04418 0.00654 0.08232
F19 0.00249 -0.00081 -0.01012
F20 0.00134 0.00007 -0.01767
F21 0.02962 0.00686 0.05398
F22 -0.00192 -0.00332 -0.00147
F23 0.00134 -0.00066 -0.00605
F24 0.00336 -0.01008 0.01415
F25 -0.00127 -0.00007 -0.00402
F26 0.00303 -0.00179 -0.00240
Mn1 -0.00331 0.00443 -0.04501
Mn2 -0.00024 -0.00005 0.01973
Mn3 -0.00968 0.00472 0.04474
Mn4 0.00253 0.00069 0.02040
Mn5 -0.00863 -0.00290 0.04800
Co1 0.00004 0.00034 0.00428
Co2 -0.04580 0.00507 -0.22239
Co3 -0.00213 -0.00180 0.00194

Co2 moved by -0.00240 -0.00016 -0.01481
F1 -0.00390 0.00825 -0.01424
F2 0.00147 0.00010 0.00349
F3 0.00437 0.00279 -0.01122
F4 -0.00006 0.00046 0.00092
F5 -0.00357 -0.00249 0.00230
F6 -0.00241 0.00048 0.01142
F7 0.00574 -0.00151 -0.01645
F8 0.00283 -0.00506 0.00493
F9 0.00232 0.00085 0.00988
F10 -0.00225 -0.00125 0.00339
F11 0.00154 0.00178 0.00213
F12 0.00293 -0.00208 -0.01627
F13 -0.00353 0.00439 0.00064
F14 0.00140 -0.00302 0.00256
F15 0.00044 -0.00196 0.00375
F16 -0.00018 0.00025 0.00182
F17 0.00253 0.00623 -0.01349
F18 -0.04450 -0.00741 -0.09281
F19 -0.00076 0.00025 0.00361
F20 0.00045 -0.00001 0.01718
F21 -0.02933 -0.00643 -0.04493
F22 0.00350 0.00371 0.00474
F23 -0.00352 0.00090 0.01301
F24 -0.00161 0.00873 -0.01278
F25 -0.00013 0.00066 0.00147
F26 -0.00107 0.00235 0.00359
Mn1 0.00274 -0.00407 0.04724
Mn2 0.00125 -0.00057 -0.01772
Mn3 0.00856 -0.00421 -0.04731
Mn4 -0.00195 -0.00102 -0.01690
Mn5 0.00927 0.00318 -0.04848
Co1 -0.00007 -0.00037 -0.00321
Co2 0.04730 -0.00473 0.22322
Co3 0.00018 0.00087 -0.00527

Co3 moved by 0.01500 0.00000 0.00001
F1 -0.00139 -0.00031 -0.00114
F2 0.00052 -0.00052 0.00037
F3 0.00177 -0.00318 0.00285
F4 -0.00096 0.00126 -0.00275
F5 0.00563 0.01272 -0.01439
F6 -0.00126 0.00016 -0.00099
F7 0.00226 -0.00037 -0.00584
F8 0.04398 -0.01009 -0.01696
F9 0.06005 0.01325 0.14191
F10 -0.00004 0.00100 0.00043
F11 -0.00001 -0.00115 -0.00173
F12 0.01485 0.00036 0.00816
F13 0.02099 0.00368 -0.02523
F14 -0.00094 -0.00039 -0.00128
F15 -0.00006 -0.00079 0.00062
F16 0.00014 -0.00085 -0.00400
F17 -0.00037 0.00197 -0.00195
F18 -0.00451 0.00278 0.00088
F19 0.00025 -0.00015 -0.00330
F20 0.00105 0.00008 -0.00214
F21 -0.00098 -0.00012 0.00026
F22 0.01520 0.02568 -0.00912
F23 -0.00825 0.00264 0.00510
F24 0.00237 0.00013 0.00253
F25 -0.00121 0.00067 -0.00264
F26 0.00078 0.00047 0.00022
Mn1 -0.01045 0.00258 0.01281
Mn2 0.00294 -0.00063 0.00472
Mn3 0.10205 -0.03546 0.01905
Mn4 -0.00043 0.00005 0.00488
Mn5 0.00015 0.00020 0.00221
Co1 0.00042 -0.00020 0.00309
Co2 0.00219 -0.00018 -0.00235
Co3 -0.24674 -0.01525 -0.11409

Co3 moved by -0.01500 0.00000 -0.00001
F1 -0.00073 0.00065 -0.00034
F2 0.00087 0.00001 0.00137
F3 -0.00184 0.00027 -0.00067
F4 -0.00005 0.00109 -0.00071
F5 -0.00799 -0.01313 0.01333
F6 -0.00111 0.00013 0.00198
F7 0.00027 0.00024 0.00232
F8 -0.03732 0.00302 0.01919
F9 -0.05550 -0.01235 -0.13495
F10 0.00023 0.00142 0.00129
F11 -0.00015 -0.00118 -0.00073
F12 -0.01729 -0.00037 -0.00766
F13 -0.02508 0.00151 0.02495
F14 -0.00083 -0.00023 -0.00025
F15 0.00029 -0.00128 0.00151
F16 -0.00180 0.00063 -0.00387
F17 -0.00019 0.00086 -0.00058
F18 0.00800 -0.00256 -0.00196
F19 0.00149 -0.00042 -0.00320
F20 0.00080 0.00000 0.00152
F21 -0.00130 -0.00013 0.00210
F22 -0.01249 -0.02293 0.01188
F23 0.00603 -0.00245 0.00194
F24 -0.00062 -0.00129 -0.00149
F25 -0.00021 -0.00009 0.00007
F26 0.00120 0.00010 0.00104
Mn1 0.01004 -0.00227 -0.01082
Mn2 -0.00190 0.00001 -0.00275
Mn3 -0.10306 0.03603 -0.02105
Mn4 0.00105 -0.00036 -0.00133
Mn5 0.00048 0.00009 -0.00330
Co1 -0.00045 0.00015 -0.00197
Co2 -0.00202 0.00011 0.00066
Co3 0.24115 0.01475 0.11270

Co3 moved by 0.00000 0.01500 0.00000
F1 -0.00097 0.00019 -0.00079
F2 0.00083 -0.00008 0.00069
F3 0.00024 -0.00244 -0.00003
F4 -0.00070 0.00138 -0.00206
F5 -0.00462 0.02563 -0.02514
F6 -0.00120 0.00014 0.00006
F7 0.00151 -0.00016 -0.00287
F8 -0.02044 0.00811 0.00920
F9 0.01488 0.00580 0.03687
F10 0.00004 0.00112 0.00069
F11 -0.00006 -0.00117 -0.00141
F12 0.00122 0.00545 0.00235
F13 -0.01623 0.01120 0.01383
F14 -0.00089 -0.00033 -0.00094
F15 0.00014 -0.00104 0.00089
F16 -0.00106 -0.00097 -0.00458
F17 -0.00044 0.00213 -0.00170
F18 0.00064 -0.00730 -0.00029
F19 0.00065 0.00018 -0.00330
F20 0.00091 0.00006 -0.00139
F21 -0.00101 -0.00014 0.00065
F22 0.00883 0.04080 -0.01451
F23 -0.00178 -0.00777 0.00335
F24 0.00145 0.00102 0.00158
F25 -0.00075 0.00046 -0.00151
F26 0.00090 0.00034 0.00046
Mn1 -0.00214 -0.00178 0.00646
Mn2 0.00077 -0.00086 0.00193
Mn3 0.03546 0.12221 0.00856
Mn4 0.00056 0.00019 0.00328
Mn5 0.00017 0.00017 0.00069
Co1 0.00011 -0.00009 0.00145
Co2 0.00029 0.00155 -0.00223
Co3 -0.01733 -0.20395 -0.03002

Co3 moved by 0.00000 -0.01500 0.00000
F1 -0.00114 0.00014 -0.00068
F2 0.00054 -0.00044 0.00104
F3 -0.00031 -0.00046 0.00222
F4 -0.00030 0.00095 -0.00141
F5 0.00014 -0.02918 0.02559
F6 -0.00116 0.00014 0.00088
F7 0.00103 0.00003 -0.00066
F8 0.02400 -0.01256 -0.00614
F9 -0.01060 -0.00384 -0.02377
F10 0.00014 0.00129 0.00104
F11 -0.00009 -0.00116 -0.00106
F12 -0.00372 -0.00561 -0.00264
F13 0.01378 -0.00759 -0.01513
F14 -0.00087 -0.00028 -0.00058
F15 0.00007 -0.00101 0.00123
F16 -0.00057 0.00073 -0.00323
F17 -0.00013 0.00071 -0.00086
F18 0.00277 0.00748 -0.00081
F19 0.00109 -0.00074 -0.00326
F20 0.00093 0.00001 0.00078
F21 -0.00125 -0.00009 0.00168
F22 -0.00334 -0.03474 0.01663
F23 -0.00035 0.00798 0.00373
F24 0.00030 -0.00219 -0.00053
F25 -0.00065 0.00014 -0.00107
F26 0.00106 0.00022 0.00078
Mn1 0.00171 0.00206 -0.00453
Mn2 0.00025 0.00024 0.00015
Mn3 -0.03655 -0.12151 -0.01064
Mn4 0.00002 -0.00051 0.00024
Mn5 0.00047 0.00012 -0.00176
Co1 -0.00014 0.00004 -0.00030
Co2 -0.00012 -0.00160 0.00058
Co3 0.01296 0.20124 0.02269

Co3 moved by 0.00240 0.00016 0.01481
F1 -0.00422 -0.00372 -0.00466
F2 -0.00056 -0.00130 -0.00280
F3 0.00351 -0.00512 -0.00094
F4 -0.00124 0.00071 -0.00504
F5 0.00017 -0.01149 0.02377
F6 0.00043 -0.00032 -0.01651
F7 0.00382 -0.00093 -0.01987
F8 0.00341 -0.01046 0.01454
F9 0.14113 0.03180 0.35467
F10 -0.00046 0.00001 -0.00309
F11 -0.00022 -0.00191 -0.00523
F12 0.03089 0.00317 0.04618
F13 -0.00930 0.00128 0.02274
F14 -0.00192 -0.00003 -0.00486
F15 -0.00044 0.00058 -0.00252
F16 -0.00139 -0.00198 -0.00990
F17 -0.00250 0.00520 -0.00550
F18 -0.00482 0.00216 0.02134
F19 0.00381 -0.00045 -0.01425
F20 0.00149 0.00013 -0.01951
F21 0.00069 0.00030 -0.01154
F22 0.00795 0.00314 0.01420
F23 -0.01007 0.00182 0.02122
F24 0.00377 0.00213 -0.00296
F25 -0.00184 0.00122 -0.00523
F26 -0.00029 0.00111 -0.00328
Mn1 -0.01404 0.00743 0.06310
Mn2 -0.00011 0.00032 0.03031
Mn3 -0.00587 0.00634 -0.06519
Mn4 0.00314 0.00105 0.02418
Mn5 -0.00219 0.00012 0.02667
Co1 0.00279 -0.00118 0.02066
Co2 0.00002 -0.00121 0.00248
Co3 -0.14553 -0.02991 -0.48299

Co3 moved by -0.00240 -0.00016 -0.01481
F1 0.00216 0.00407 0.00322
F2 0.00195 0.00081 0.00454
F3 -0.00355 0.00218 0.00315
F4 0.00025 0.00165 0.00161
F5 -0.00179 0.01269 -0.02579
F6 -0.00279 0.00061 0.01750
F7 -0.00133 0.00080 0.01659
F8 -0.00288 0.00763 -0.01110
F9 -0.15285 -0.03400 -0.37714
F10 0.00063 0.00237 0.00481
F11 0.00009 -0.00038 0.00279
F12 -0.03037 -0.00244 -0.03770
F13 0.00900 0.00093 -0.02514
F14 0.00020 -0.00063 0.00336
F15 0.00067 -0.00266 0.00464
F16 -0.00029 0.00181 0.00208
F17 0.00197 -0.00240 0.00295
F18 0.00826 -0.00196 -0.02209
F19 -0.00214 -0.00013 0.00783
F20 0.00034 -0.00007 0.01901
F21 -0.00296 -0.00054 0.01388
F22 -0.00675 -0.00338 -0.01092
F23 0.00804 -0.00162 -0.01457
F24 -0.00201 -0.00330 0.00397
F25 0.00047 -0.00068 0.00272
F26 0.00224 -0.00052 0.00454
Mn1 0.01357 -0.00698 -0.06045
Mn2 0.00107 -0.00094 -0.02850
Mn3 0.00463 -0.00576 0.06333
Mn4 -0.00253 -0.00138 -0.02077
Mn5 0.00284 0.00017 -0.02787
Co1 -0.00284 0.00115 -0.01962
Co2 0.00016 0.00110 -0.00438
Co3 0.15657 0.03180 0.50373
```

### The stretched cell

Its vectors, as rows in Å, are:

```
 4.9815   0.0003   0.0003
 0.0015   5.2774   0.0007
 2.4906   0.1762  15.4201
```

It returned this stress in GPa, positive in tension:

```
 0.4132  -0.0007  -0.0002
-0.0007   0.4120  -0.0014
-0.0002  -0.0014   0.4152
```

So its pressure is -0.4149 GPa from the relaxed cell's 0.0014, at a volume +1.20% from it. The largest force left on an atom is 4.9 meV/Å. Its displaced cells returned these forces in eV/Å, with the shifts in Å:

```
at rest
F1 -0.00083 0.00006 -0.00050
F2 0.00063 -0.00025 0.00073
F3 0.00018 -0.00135 0.00079
F4 -0.00052 0.00119 -0.00152
F5 -0.00069 0.00051 -0.00069
F6 -0.00065 0.00006 0.00032
F7 0.00079 0.00001 -0.00163
F8 0.00075 -0.00163 0.00143
F9 0.00113 0.00024 0.00479
F10 0.00029 0.00118 0.00065
F11 -0.00027 -0.00114 -0.00105
F12 -0.00088 -0.00007 -0.00013
F13 -0.00030 0.00106 -0.00088
F14 -0.00066 -0.00023 -0.00058
F15 0.00018 -0.00101 0.00097
F16 -0.00048 -0.00002 -0.00374
F17 -0.00048 0.00136 -0.00102
F18 0.00120 0.00011 -0.00041
F19 0.00055 -0.00015 -0.00307
F20 0.00062 -0.00004 -0.00018
F21 -0.00069 -0.00004 0.00101
F22 0.00068 0.00025 0.00135
F23 -0.00080 0.00000 0.00338
F24 0.00067 -0.00043 0.00025
F25 -0.00066 0.00032 -0.00107
F26 0.00074 0.00021 0.00040
Mn1 -0.00027 0.00018 0.00111
Mn2 0.00057 -0.00031 0.00117
Mn3 -0.00055 0.00030 -0.00114
Mn4 0.00017 -0.00015 0.00178
Mn5 0.00027 0.00013 -0.00055
Co1 -0.00002 -0.00001 0.00060
Co2 0.00009 -0.00006 -0.00091
Co3 -0.00076 -0.00027 -0.00184

F1 moved by 0.01500 0.00000 0.00000
F1 -0.19480 -0.09504 -0.03441
F2 0.00070 -0.00021 0.00089
F3 0.02735 -0.00446 0.00419
F4 -0.00051 0.00119 -0.00134
F5 -0.00020 0.00115 -0.00006
F6 -0.00079 0.00006 0.00084
F7 0.01510 0.00589 -0.00845
F8 0.00047 -0.00112 0.00151
F9 0.00130 0.00026 0.00555
F10 -0.00067 0.00131 0.00280
F11 0.00050 -0.00018 -0.00087
F12 -0.00146 0.00041 0.00272
F13 0.00024 0.00044 -0.00062
F14 0.00001 -0.00086 -0.00049
F15 0.00021 -0.00109 0.00114
F16 -0.00041 0.00002 -0.00334
F17 -0.00465 0.00604 -0.00123
F18 0.00091 0.00297 -0.00630
F19 0.00045 -0.00013 -0.00262
F20 0.00050 -0.00002 0.00154
F21 0.00237 0.00398 0.00655
F22 0.00038 -0.00017 0.00160
F23 -0.00056 -0.00006 0.00312
F24 0.01457 0.00638 0.00077
F25 -0.00063 0.00030 -0.00089
F26 -0.00004 0.00084 0.00036
Mn1 0.13194 0.06556 0.03337
Mn2 0.00060 -0.00032 -0.00003
Mn3 -0.00213 0.00029 0.00035
Mn4 -0.00007 -0.00023 0.00045
Mn5 0.00047 -0.00104 -0.00534
Co1 0.00089 0.00011 0.00257
Co2 0.00903 0.00787 0.00040
Co3 -0.00107 -0.00015 -0.00492

F1 moved by -0.01500 0.00000 0.00000
F1 0.20426 0.10190 0.03747
F2 0.00057 -0.00030 0.00056
F3 -0.02746 0.00217 -0.00302
F4 -0.00054 0.00119 -0.00169
F5 -0.00120 -0.00015 -0.00133
F6 -0.00052 0.00006 -0.00020
F7 -0.01391 -0.00611 0.00574
F8 0.00105 -0.00216 0.00134
F9 0.00096 0.00022 0.00402
F10 0.00119 0.00103 -0.00158
F11 -0.00104 -0.00212 -0.00123
F12 -0.00010 -0.00048 -0.00309
F13 -0.00085 0.00169 -0.00115
F14 -0.00132 0.00041 -0.00065
F15 0.00015 -0.00094 0.00080
F16 -0.00054 -0.00006 -0.00414
F17 0.00416 -0.00356 -0.00069
F18 0.00141 -0.00280 0.00566
F19 0.00065 -0.00017 -0.00353
F20 0.00074 -0.00007 -0.00192
F21 -0.00374 -0.00400 -0.00448
F22 0.00097 0.00068 0.00110
F23 -0.00105 0.00006 0.00364
F24 -0.01408 -0.00813 -0.00054
F25 -0.00069 0.00035 -0.00126
F26 0.00151 -0.00043 0.00042
Mn1 -0.14332 -0.07252 -0.03489
Mn2 0.00054 -0.00030 0.00237
Mn3 0.00108 0.00031 -0.00269
Mn4 0.00041 -0.00006 0.00313
Mn5 0.00015 0.00136 0.00429
Co1 -0.00101 -0.00014 -0.00142
Co2 -0.00799 -0.00653 -0.00257
Co3 -0.00044 -0.00038 0.00133

F1 moved by 0.00000 0.01500 0.00000
F1 -0.09848 -0.14194 -0.00491
F2 0.00069 -0.00021 0.00082
F3 -0.00483 -0.00570 -0.00376
F4 -0.00052 0.00122 -0.00141
F5 -0.00004 0.00140 -0.00014
F6 -0.00075 0.00006 0.00051
F7 0.00570 -0.00083 -0.00477
F8 0.00038 -0.00098 0.00150
F9 0.00131 0.00026 0.00552
F10 -0.00003 -0.00004 0.00203
F11 0.00028 -0.00032 -0.00095
F12 0.00214 0.00050 0.00584
F13 0.00032 0.00013 -0.00062
F14 -0.00016 -0.00082 -0.00053
F15 0.00021 -0.00108 0.00108
F16 -0.00042 0.00002 -0.00348
F17 0.00422 0.03111 -0.00016
F18 0.00251 0.00366 -0.01089
F19 0.00049 -0.00015 -0.00278
F20 0.00043 -0.00005 0.00137
F21 0.00233 0.00337 0.00745
F22 0.00030 -0.00031 0.00155
F23 -0.00036 -0.00012 0.00267
F24 0.00770 0.00452 0.00434
F25 -0.00065 0.00027 -0.00095
F26 0.00008 0.00116 0.00029
Mn1 0.05625 0.06974 0.01769
Mn2 0.00057 -0.00030 0.00047
Mn3 -0.00263 0.00075 0.00149
Mn4 -0.00005 -0.00023 0.00086
Mn5 0.00088 -0.00068 -0.00480
Co1 0.00032 0.00038 0.00265
Co2 0.02303 0.03541 -0.01257
Co3 -0.00121 -0.00020 -0.00561

F1 moved by 0.00000 -0.01500 0.00000
F1 0.09846 0.14051 0.00638
F2 0.00058 -0.00030 0.00063
F3 0.00512 0.00318 0.00533
F4 -0.00052 0.00116 -0.00163
F5 -0.00135 -0.00040 -0.00123
F6 -0.00055 0.00006 0.00011
F7 -0.00408 0.00099 0.00167
F8 0.00113 -0.00229 0.00137
F9 0.00095 0.00022 0.00405
F10 0.00059 0.00236 -0.00080
F11 -0.00082 -0.00195 -0.00115
F12 -0.00386 -0.00059 -0.00628
F13 -0.00093 0.00200 -0.00113
F14 -0.00115 0.00034 -0.00064
F15 0.00015 -0.00095 0.00086
F16 -0.00054 -0.00006 -0.00399
F17 -0.00563 -0.02928 -0.00194
F18 -0.00011 -0.00343 0.01002
F19 0.00061 -0.00016 -0.00336
F20 0.00081 -0.00003 -0.00172
F21 -0.00365 -0.00340 -0.00535
F22 0.00106 0.00081 0.00116
F23 -0.00123 0.00012 0.00407
F24 -0.00685 -0.00575 -0.00397
F25 -0.00067 0.00037 -0.00120
F26 0.00141 -0.00074 0.00052
Mn1 -0.06023 -0.07109 -0.01650
Mn2 0.00057 -0.00032 0.00188
Mn3 0.00153 -0.00014 -0.00380
Mn4 0.00039 -0.00007 0.00270
Mn5 -0.00031 0.00099 0.00370
Co1 -0.00040 -0.00041 -0.00145
Co2 -0.02015 -0.03144 0.00954
Co3 -0.00030 -0.00033 0.00197

F1 moved by 0.00239 0.00017 0.01481
F1 -0.06809 -0.02205 -0.07624
F2 0.00078 -0.00020 0.00128
F3 0.00935 -0.00169 -0.00051
F4 -0.00042 0.00104 -0.00097
F5 -0.00045 0.00077 -0.00020
F6 -0.00101 0.00008 0.00283
F7 -0.00939 -0.00591 -0.00462
F8 0.00086 -0.00183 0.00202
F9 0.00143 0.00032 0.00624
F10 0.00159 0.00359 0.00968
F11 0.00054 -0.00015 -0.00049
F12 0.00808 0.00661 0.00810
F13 -0.00024 0.00086 -0.00051
F14 -0.00024 -0.00049 -0.00013
F15 0.00024 -0.00118 0.00153
F16 -0.00036 0.00005 -0.00256
F17 -0.00232 0.00183 -0.00556
F18 -0.00069 -0.00367 0.00587
F19 0.00021 -0.00005 -0.00156
F20 0.00075 0.00016 0.00268
F21 0.00177 0.00287 0.00241
F22 0.00083 0.00033 0.00188
F23 -0.00114 0.00014 0.00486
F24 0.00348 0.00480 -0.00592
F25 -0.00052 0.00040 -0.00051
F26 0.00060 0.00039 0.00082
Mn1 0.06265 0.03428 0.05985
Mn2 0.00075 -0.00037 -0.00299
Mn3 0.00005 -0.00008 -0.00546
Mn4 -0.00019 -0.00029 -0.00201
Mn5 -0.00184 -0.00334 -0.00562
Co1 0.00142 0.00103 -0.00229
Co2 -0.00731 -0.01796 0.01410
Co3 -0.00117 -0.00029 -0.00615

F1 moved by -0.00239 -0.00017 -0.01481
F1 0.06857 0.02363 0.07451
F2 0.00049 -0.00031 0.00017
F3 -0.00922 -0.00089 0.00213
F4 -0.00063 0.00134 -0.00206
F5 -0.00095 0.00022 -0.00117
F6 -0.00030 0.00004 -0.00217
F7 0.01093 0.00594 0.00140
F8 0.00065 -0.00144 0.00084
F9 0.00083 0.00016 0.00333
F10 -0.00098 -0.00115 -0.00799
F11 -0.00106 -0.00211 -0.00162
F12 -0.01015 -0.00711 -0.00897
F13 -0.00037 0.00127 -0.00124
F14 -0.00106 0.00003 -0.00101
F15 0.00012 -0.00085 0.00042
F16 -0.00059 -0.00010 -0.00491
F17 0.00150 0.00086 0.00354
F18 0.00313 0.00404 -0.00674
F19 0.00090 -0.00025 -0.00458
F20 0.00050 -0.00024 -0.00305
F21 -0.00308 -0.00287 -0.00040
F22 0.00052 0.00018 0.00083
F23 -0.00047 -0.00014 0.00190
F24 -0.00237 -0.00579 0.00646
F25 -0.00080 0.00025 -0.00164
F26 0.00086 0.00002 -0.00003
Mn1 -0.06474 -0.03498 -0.05722
Mn2 0.00039 -0.00025 0.00531
Mn3 -0.00113 0.00069 0.00313
Mn4 0.00052 -0.00001 0.00557
Mn5 0.00234 0.00354 0.00455
Co1 -0.00145 -0.00104 0.00347
Co2 0.00743 0.01755 -0.01552
Co3 -0.00034 -0.00025 0.00253

F2 moved by 0.01500 0.00000 0.00000
F1 -0.00076 0.00011 -0.00036
F2 -0.17056 -0.09209 -0.03848
F3 0.00017 -0.00135 0.00093
F4 0.03446 -0.00834 0.00166
F5 -0.00068 0.00047 -0.00056
F6 0.01473 0.00661 -0.00781
F7 0.00070 0.00002 -0.00119
F8 0.00075 -0.00187 0.00151
F9 0.00118 0.00002 0.00543
F10 0.00080 0.00183 0.00076
F11 -0.00155 -0.00105 0.00115
F12 -0.00090 -0.00002 0.00058
F13 -0.00030 0.00108 -0.00074
F14 -0.00114 0.00015 -0.00057
F15 -0.00940 0.00911 0.00183
F16 -0.00164 0.00204 -0.00625
F17 -0.00045 0.00129 -0.00088
F18 0.00115 0.00015 0.00015
F19 -0.00005 0.00056 -0.00156
F20 0.00482 0.00633 0.00473
F21 -0.00076 0.00000 0.00180
F22 0.00071 0.00048 0.00145
F23 -0.00100 0.00014 0.00364
F24 0.00068 -0.00045 0.00040
F25 0.01212 0.00747 0.00022
F26 0.00112 -0.00019 0.00043
Mn1 -0.00016 0.00017 0.00013
Mn2 0.10811 0.05889 0.03687
Mn3 -0.00034 0.00020 -0.00177
Mn4 0.00795 0.00958 0.00313
Mn5 0.00033 -0.00104 -0.00511
Co1 0.00084 -0.00004 0.00301
Co2 -0.00002 -0.00011 -0.00166
Co3 -0.00092 -0.00017 -0.00303

F2 moved by -0.01500 0.00000 0.00000
F1 -0.00089 0.00001 -0.00063
F2 0.16311 0.08607 0.03618
F3 0.00020 -0.00136 0.00065
F4 -0.03503 0.01034 -0.00431
F5 -0.00071 0.00054 -0.00081
F6 -0.01564 -0.00623 0.00797
F7 0.00088 0.00000 -0.00205
F8 0.00075 -0.00140 0.00136
F9 0.00108 0.00046 0.00416
F10 -0.00021 0.00056 0.00054
F11 0.00107 -0.00118 -0.00310
F12 -0.00086 -0.00012 -0.00082
F13 -0.00029 0.00104 -0.00101
F14 -0.00018 -0.00062 -0.00058
F15 0.00928 -0.01088 0.00000
F16 0.00088 -0.00189 -0.00115
F17 -0.00052 0.00142 -0.00116
F18 0.00125 0.00008 -0.00094
F19 0.00087 -0.00098 -0.00458
F20 -0.00361 -0.00656 -0.00526
F21 -0.00061 -0.00007 0.00023
F22 0.00065 0.00002 0.00126
F23 -0.00060 -0.00014 0.00313
F24 0.00066 -0.00041 0.00011
F25 -0.01273 -0.00613 -0.00223
F26 0.00037 0.00060 0.00038
Mn1 -0.00037 0.00019 0.00204
Mn2 -0.09832 -0.05327 -0.03092
Mn3 -0.00076 0.00040 -0.00055
Mn4 -0.00859 -0.01138 0.00061
Mn5 0.00011 0.00121 0.00398
Co1 -0.00081 0.00005 -0.00181
Co2 0.00020 -0.00001 -0.00019
Co3 -0.00060 -0.00037 -0.00068

F2 moved by 0.00000 0.01500 0.00000
F1 -0.00078 0.00010 -0.00044
F2 -0.08917 -0.13627 -0.00603
F3 0.00015 -0.00132 0.00085
F4 0.00551 -0.01131 -0.00567
F5 -0.00075 0.00039 -0.00063
F6 0.00546 0.00040 -0.00432
F7 0.00074 0.00001 -0.00153
F8 0.00079 -0.00195 0.00141
F9 0.00128 -0.00004 0.00548
F10 0.00057 0.00167 0.00071
F11 -0.00063 -0.00296 0.00017
F12 -0.00087 -0.00005 0.00023
F13 -0.00037 0.00117 -0.00080
F14 -0.00099 0.00045 -0.00051
F15 -0.00636 0.04047 0.00430
F16 0.00139 0.00476 -0.00936
F17 -0.00045 0.00130 -0.00096
F18 0.00120 0.00012 -0.00025
F19 0.00608 0.00122 0.00299
F20 0.00543 0.00540 0.00595
F21 -0.00081 -0.00006 0.00163
F22 0.00074 0.00058 0.00134
F23 -0.00094 0.00018 0.00326
F24 0.00065 -0.00046 0.00032
F25 0.00558 0.00323 0.00167
F26 0.00102 -0.00021 0.00044
Mn1 -0.00021 0.00019 0.00073
Mn2 0.04202 0.05869 0.01994
Mn3 -0.00037 0.00021 -0.00096
Mn4 0.02406 0.03449 -0.01395
Mn5 0.00073 -0.00028 -0.00521
Co1 0.00026 0.00012 0.00315
Co2 0.00003 -0.00009 -0.00127
Co3 -0.00100 -0.00014 -0.00283

F2 moved by 0.00000 -0.01500 0.00000
F1 -0.00088 0.00001 -0.00055
F2 0.08901 0.13691 0.00457
F3 0.00021 -0.00139 0.00073
F4 -0.00666 0.01362 0.00260
F5 -0.00064 0.00062 -0.00075
F6 -0.00678 -0.00043 0.00485
F7 0.00084 0.00001 -0.00171
F8 0.00071 -0.00132 0.00147
F9 0.00098 0.00052 0.00409
F10 0.00001 0.00070 0.00059
F11 0.00013 0.00074 -0.00214
F12 -0.00089 -0.00009 -0.00047
F13 -0.00023 0.00095 -0.00095
F14 -0.00034 -0.00091 -0.00065
F15 0.00725 -0.04191 -0.00236
F16 -0.00223 -0.00470 0.00218
F17 -0.00052 0.00141 -0.00108
F18 0.00120 0.00011 -0.00055
F19 -0.00503 -0.00163 -0.00896
F20 -0.00433 -0.00559 -0.00657
F21 -0.00057 -0.00001 0.00040
F22 0.00062 -0.00009 0.00138
F23 -0.00066 -0.00018 0.00350
F24 0.00069 -0.00039 0.00019
F25 -0.00635 -0.00213 -0.00374
F26 0.00046 0.00064 0.00037
Mn1 -0.00032 0.00017 0.00145
Mn2 -0.03741 -0.05701 -0.01624
Mn3 -0.00075 0.00039 -0.00136
Mn4 -0.02666 -0.03894 0.01885
Mn5 -0.00026 0.00044 0.00415
Co1 -0.00027 -0.00011 -0.00201
Co2 0.00016 -0.00003 -0.00058
Co3 -0.00052 -0.00040 -0.00086

F2 moved by 0.00239 0.00017 0.01481
F1 -0.00066 0.00016 0.00005
F2 -0.06488 -0.02194 -0.09530
F3 0.00022 -0.00147 0.00131
F4 0.00704 0.00153 -0.00228
F5 -0.00056 0.00056 -0.00019
F6 -0.00770 -0.00510 -0.00441
F7 0.00046 0.00005 0.00051
F8 0.00082 -0.00178 0.00187
F9 0.00147 0.00026 0.00606
F10 0.00103 0.00204 0.00106
F11 0.00129 0.00138 0.01127
F12 -0.00102 0.00013 0.00258
F13 -0.00023 0.00095 -0.00038
F14 -0.00077 -0.00004 -0.00046
F15 -0.00025 -0.00209 -0.00418
F16 -0.00495 -0.00903 0.00117
F17 -0.00041 0.00121 -0.00049
F18 0.00097 0.00026 0.00176
F19 0.01359 0.01113 0.00786
F20 0.00463 0.00518 -0.00170
F21 -0.00063 0.00022 0.00247
F22 0.00081 0.00035 0.00183
F23 -0.00113 0.00017 0.00464
F24 0.00080 -0.00037 0.00079
F25 0.00559 0.00666 -0.00600
F26 0.00099 0.00013 0.00063
Mn1 0.00014 0.00011 -0.00289
Mn2 0.05463 0.03249 0.06236
Mn3 -0.00028 0.00021 -0.00459
Mn4 -0.00860 -0.01985 0.02881
Mn5 -0.00256 -0.00406 -0.00361
Co1 0.00158 0.00115 -0.00158
Co2 -0.00020 -0.00020 -0.00352
Co3 -0.00125 -0.00040 -0.00550

F2 moved by -0.00239 -0.00017 -0.01481
F1 -0.00101 -0.00005 -0.00105
F2 0.06392 0.01997 0.09737
F3 0.00014 -0.00124 0.00026
F4 -0.00770 0.00060 -0.00078
F5 -0.00083 0.00045 -0.00119
F6 0.00643 0.00523 0.00502
F7 0.00113 -0.00002 -0.00379
F8 0.00067 -0.00150 0.00099
F9 0.00079 0.00022 0.00350
F10 -0.00048 0.00031 0.00024
F11 -0.00188 -0.00373 -0.01386
F12 -0.00074 -0.00028 -0.00287
F13 -0.00036 0.00118 -0.00138
F14 -0.00055 -0.00043 -0.00070
F15 0.00035 0.00024 0.00615
F16 0.00391 0.00874 -0.00841
F17 -0.00056 0.00151 -0.00157
F18 0.00143 -0.00003 -0.00260
F19 -0.01210 -0.01091 -0.01326
F20 -0.00349 -0.00539 0.00133
F21 -0.00075 -0.00030 -0.00046
F22 0.00055 0.00015 0.00088
F23 -0.00047 -0.00017 0.00210
F24 0.00053 -0.00049 -0.00029
F25 -0.00677 -0.00595 0.00380
F26 0.00049 0.00029 0.00018
Mn1 -0.00068 0.00025 0.00514
Mn2 -0.05168 -0.03183 -0.06022
Mn3 -0.00083 0.00040 0.00234
Mn4 0.00890 0.01962 -0.02579
Mn5 0.00314 0.00437 0.00249
Co1 -0.00164 -0.00118 0.00277
Co2 0.00039 0.00008 0.00171
Co3 -0.00027 -0.00014 0.00186

F3 moved by 0.01500 0.00000 0.00000
F1 0.02693 -0.00513 0.00480
F2 0.00061 -0.00028 0.00077
F3 -0.13189 0.09589 -0.00859
F4 -0.00049 0.00112 -0.00149
F5 -0.00126 -0.00025 -0.00032
F6 -0.00065 0.00007 0.00080
F7 -0.00202 0.00105 -0.00174
F8 0.00132 -0.00242 0.00144
F9 0.00097 0.00026 0.00459
F10 0.00086 0.00188 0.00101
F11 -0.00063 -0.00168 -0.00101
F12 0.00248 -0.00854 -0.00627
F13 -0.00078 0.00196 0.00166
F14 -0.00109 0.00019 -0.00046
F15 0.00016 -0.00099 0.00101
F16 -0.00050 -0.00004 -0.00370
F17 0.00197 -0.00617 0.00200
F18 0.00856 -0.00234 0.00573
F19 0.00051 -0.00014 -0.00295
F20 0.00091 0.00005 -0.00119
F21 0.00052 -0.00163 -0.00563
F22 0.00116 0.00086 0.00126
F23 -0.00097 -0.00003 0.00393
F24 -0.00364 0.00370 -0.00084
F25 -0.00063 0.00038 -0.00106
F26 0.00152 -0.00034 0.00111
Mn1 0.06230 -0.05597 0.01555
Mn2 0.00063 -0.00033 0.00078
Mn3 -0.00091 0.00093 -0.00478
Mn4 0.00031 -0.00010 0.00178
Mn5 -0.00153 -0.00038 0.00097
Co1 -0.00005 -0.00006 -0.00111
Co2 0.03431 -0.02146 -0.00973
Co3 0.00100 -0.00007 0.00149

F3 moved by -0.01500 0.00000 0.00000
F1 -0.02789 0.00484 -0.00529
F2 0.00065 -0.00022 0.00068
F3 0.13418 -0.09788 0.00816
F4 -0.00055 0.00125 -0.00154
F5 -0.00012 0.00124 -0.00104
F6 -0.00066 0.00005 -0.00016
F7 0.00351 -0.00086 -0.00150
F8 0.00019 -0.00086 0.00141
F9 0.00129 0.00022 0.00499
F10 -0.00029 0.00048 0.00030
F11 0.00010 -0.00059 -0.00108
F12 -0.00421 0.00821 0.00572
F13 0.00021 0.00017 -0.00338
F14 -0.00022 -0.00065 -0.00071
F15 0.00020 -0.00104 0.00094
F16 -0.00045 -0.00001 -0.00377
F17 -0.00265 0.00838 -0.00394
F18 -0.00624 0.00267 -0.00671
F19 0.00059 -0.00017 -0.00318
F20 0.00034 -0.00013 0.00085
F21 -0.00187 0.00157 0.00760
F22 0.00019 -0.00036 0.00145
F23 -0.00062 0.00003 0.00282
F24 0.00482 -0.00461 0.00123
F25 -0.00069 0.00026 -0.00109
F26 -0.00004 0.00076 -0.00031
Mn1 -0.06182 0.05370 -0.01264
Mn2 0.00051 -0.00028 0.00154
Mn3 -0.00024 -0.00030 0.00249
Mn4 0.00002 -0.00019 0.00177
Mn5 0.00207 0.00063 -0.00204
Co1 0.00000 0.00006 0.00229
Co2 -0.03780 0.02412 0.00906
Co3 -0.00248 -0.00049 -0.00514

F3 moved by 0.00000 0.01500 0.00000
F1 -0.00405 -0.00413 -0.00037
F2 0.00064 -0.00022 0.00061
F3 0.09388 -0.20917 0.03616
F4 -0.00057 0.00129 -0.00161
F5 -0.00053 0.00218 -0.00235
F6 -0.00061 0.00004 -0.00061
F7 -0.00069 0.00293 -0.00786
F8 0.00016 -0.00077 0.00141
F9 0.00128 0.00031 0.00493
F10 -0.00032 0.00033 0.00024
F11 0.00026 -0.00040 -0.00122
F12 -0.00577 0.00645 0.00687
F13 0.00047 -0.00019 -0.00006
F14 -0.00016 -0.00080 -0.00084
F15 0.00020 -0.00103 0.00087
F16 -0.00046 -0.00001 -0.00391
F17 -0.00757 0.01941 -0.00099
F18 -0.00206 0.00153 -0.00535
F19 0.00064 -0.00018 -0.00338
F20 0.00034 -0.00013 0.00074
F21 -0.00309 0.00142 0.00781
F22 0.00005 -0.00073 0.00136
F23 -0.00060 -0.00012 0.00253
F24 0.00469 0.02778 -0.00082
F25 -0.00071 0.00024 -0.00115
F26 -0.00022 0.00101 -0.00046
Mn1 -0.06389 0.14619 -0.03419
Mn2 0.00046 -0.00027 0.00210
Mn3 0.00045 0.00124 0.00406
Mn4 0.00004 -0.00019 0.00219
Mn5 0.00180 0.00054 -0.00195
Co1 0.00016 0.00027 0.00342
Co2 -0.01184 0.00628 -0.00319
Co3 -0.00237 -0.00108 -0.00518

F3 moved by 0.00000 -0.01500 0.00000
F1 0.00258 0.00475 -0.00072
F2 0.00063 -0.00029 0.00085
F3 -0.09997 0.21939 -0.03892
F4 -0.00048 0.00109 -0.00142
F5 -0.00086 -0.00120 0.00094
F6 -0.00070 0.00008 0.00127
F7 0.00219 -0.00275 0.00487
F8 0.00138 -0.00252 0.00144
F9 0.00099 0.00017 0.00465
F10 0.00090 0.00204 0.00106
F11 -0.00080 -0.00188 -0.00087
F12 0.00418 -0.00667 -0.00759
F13 -0.00106 0.00233 -0.00159
F14 -0.00115 0.00034 -0.00032
F15 0.00016 -0.00100 0.00108
F16 -0.00049 -0.00003 -0.00355
F17 0.00751 -0.01774 -0.00072
F18 0.00449 -0.00138 0.00459
F19 0.00046 -0.00012 -0.00275
F20 0.00091 0.00005 -0.00105
F21 0.00169 -0.00153 -0.00588
F22 0.00131 0.00125 0.00135
F23 -0.00100 0.00011 0.00425
F24 -0.00378 -0.02919 0.00130
F25 -0.00060 0.00041 -0.00099
F26 0.00171 -0.00060 0.00127
Mn1 0.07076 -0.15880 0.04020
Mn2 0.00068 -0.00035 0.00018
Mn3 -0.00158 -0.00054 -0.00650
Mn4 0.00029 -0.00011 0.00132
Mn5 -0.00129 -0.00029 0.00090
Co1 -0.00022 -0.00028 -0.00229
Co2 0.01025 -0.00524 0.00185
Co3 0.00090 0.00050 0.00159

F3 moved by 0.00239 0.00017 0.01481
F1 0.00718 -0.00528 -0.00156
F2 0.00077 -0.00020 0.00123
F3 -0.02855 0.04932 -0.06967
F4 -0.00044 0.00106 -0.00102
F5 -0.00057 -0.00065 0.00058
F6 -0.00091 0.00012 0.00268
F7 0.00572 -0.01435 0.00894
F8 0.00135 -0.00240 0.00183
F9 0.00114 0.00040 0.00594
F10 0.00033 0.00127 0.00110
F11 -0.00029 -0.00104 -0.00043
F12 -0.00681 0.00862 -0.00325
F13 0.00157 0.00250 0.00646
F14 -0.00048 -0.00033 0.00001
F15 0.00023 -0.00117 0.00148
F16 -0.00035 0.00005 -0.00265
F17 0.00280 0.00026 -0.00740
F18 0.00402 -0.00219 0.00036
F19 0.00022 -0.00006 -0.00168
F20 0.00058 -0.00007 0.00275
F21 -0.00351 0.00166 0.00663
F22 0.00105 0.00067 0.00166
F23 -0.00087 -0.00008 0.00464
F24 -0.00013 0.00175 -0.00405
F25 -0.00054 0.00039 -0.00056
F26 0.00103 0.00002 0.00102
Mn1 0.02874 -0.04576 0.05464
Mn2 0.00076 -0.00037 -0.00262
Mn3 -0.00327 0.00265 -0.00578
Mn4 -0.00020 -0.00029 -0.00171
Mn5 0.00085 0.00067 -0.00544
Co1 -0.00052 -0.00008 -0.00285
Co2 -0.01200 0.00427 0.01226
Co3 0.00108 -0.00136 -0.00375

F3 moved by -0.00239 -0.00017 -0.01481
F1 -0.00859 0.00539 0.00051
F2 0.00050 -0.00031 0.00022
F3 0.02823 -0.05077 0.07210
F4 -0.00062 0.00132 -0.00202
F5 -0.00081 0.00168 -0.00200
F6 -0.00040 0.00000 -0.00205
F7 -0.00406 0.01381 -0.01158
F8 0.00015 -0.00085 0.00103
F9 0.00114 0.00008 0.00362
F10 0.00024 0.00111 0.00021
F11 -0.00025 -0.00124 -0.00168
F12 0.00516 -0.00886 0.00293
F13 -0.00227 -0.00047 -0.00853
F14 -0.00083 -0.00012 -0.00117
F15 0.00012 -0.00085 0.00046
F16 -0.00060 -0.00010 -0.00482
F17 -0.00373 0.00232 0.00535
F18 -0.00169 0.00248 -0.00117
F19 0.00088 -0.00025 -0.00447
F20 0.00067 -0.00001 -0.00313
F21 0.00204 -0.00166 -0.00454
F22 0.00029 -0.00017 0.00105
F23 -0.00073 0.00009 0.00211
F24 0.00144 -0.00253 0.00458
F25 -0.00078 0.00025 -0.00159
F26 0.00045 0.00039 -0.00022
Mn1 -0.02919 0.04580 -0.05315
Mn2 0.00038 -0.00025 0.00497
Mn3 0.00221 -0.00209 0.00348
Mn4 0.00054 -0.00001 0.00529
Mn5 -0.00032 -0.00042 0.00439
Co1 0.00046 0.00006 0.00401
Co2 0.01262 -0.00465 -0.01445
Co3 -0.00265 0.00084 0.00008

F4 moved by 0.01500 0.00000 0.00000
F1 -0.00082 0.00006 -0.00039
F2 0.03512 0.00606 0.00224
F3 0.00021 -0.00140 0.00087
F4 -0.13363 0.09377 -0.00596
F5 -0.00071 0.00049 -0.00059
F6 -0.00322 0.00028 0.00190
F7 0.00076 0.00003 -0.00111
F8 0.00088 -0.00145 0.00142
F9 0.00144 0.00075 0.00588
F10 0.00011 0.00091 0.00072
F11 0.00002 -0.00087 -0.00090
F12 -0.00091 -0.00002 0.00045
F13 -0.00035 0.00107 -0.00082
F14 -0.00005 -0.00057 0.00014
F15 0.00029 -0.00651 0.00625
F16 0.00907 -0.00368 -0.00131
F17 -0.00049 0.00135 -0.00093
F18 0.00115 0.00015 -0.00002
F19 0.00556 -0.00995 -0.00496
F20 0.00224 -0.00219 -0.00612
F21 -0.00054 -0.00002 0.00082
F22 0.00081 0.00010 0.00141
F23 -0.00102 0.00010 0.00334
F24 0.00071 -0.00039 0.00034
F25 -0.01205 -0.00577 -0.00246
F26 0.00061 0.00039 0.00054
Mn1 -0.00017 0.00015 0.00030
Mn2 0.05694 -0.04283 0.00719
Mn3 -0.00052 0.00026 -0.00159
Mn4 0.04099 -0.02978 -0.00279
Mn5 -0.00123 0.00017 0.00077
Co1 -0.00013 -0.00016 -0.00102
Co2 0.00008 -0.00007 -0.00130
Co3 -0.00115 -0.00042 -0.00250

F4 moved by -0.01500 0.00000 0.00000
F1 -0.00084 0.00006 -0.00060
F2 -0.03437 -0.00608 -0.00134
F3 0.00015 -0.00130 0.00070
F4 0.13098 -0.09238 0.00469
F5 -0.00068 0.00052 -0.00079
F6 0.00202 -0.00033 -0.00122
F7 0.00082 -0.00001 -0.00216
F8 0.00062 -0.00182 0.00145
F9 0.00080 -0.00027 0.00369
F10 0.00046 0.00145 0.00058
F11 -0.00056 -0.00141 -0.00120
F12 -0.00086 -0.00012 -0.00072
F13 -0.00025 0.00106 -0.00094
F14 -0.00126 0.00010 -0.00130
F15 -0.00028 0.00499 -0.00438
F16 -0.00980 0.00352 -0.00583
F17 -0.00048 0.00136 -0.00112
F18 0.00126 0.00008 -0.00081
F19 -0.00456 0.00990 -0.00090
F20 -0.00107 0.00211 0.00569
F21 -0.00083 -0.00006 0.00120
F22 0.00055 0.00039 0.00130
F23 -0.00056 -0.00009 0.00338
F24 0.00062 -0.00046 0.00016
F25 0.01077 0.00634 0.00037
F26 0.00087 0.00002 0.00026
Mn1 -0.00036 0.00021 0.00193
Mn2 -0.05744 0.04532 -0.00560
Mn3 -0.00062 0.00035 -0.00068
Mn4 -0.03674 0.02647 0.00536
Mn5 0.00176 0.00011 -0.00186
Co1 0.00009 0.00014 0.00221
Co2 0.00011 -0.00005 -0.00052
Co3 -0.00036 -0.00011 -0.00118

F4 moved by 0.00000 0.01500 0.00000
F1 -0.00083 0.00009 -0.00065
F2 -0.00881 -0.01300 0.00288
F3 0.00012 -0.00126 0.00066
F4 0.09575 -0.19684 0.03415
F5 -0.00094 0.00021 -0.00078
F6 -0.00237 0.00376 -0.00966
F7 0.00085 -0.00002 -0.00234
F8 0.00101 -0.00228 0.00151
F9 0.00145 0.00034 0.00598
F10 0.00063 0.00164 0.00047
F11 -0.00067 -0.00164 -0.00127
F12 -0.00082 -0.00011 -0.00061
F13 -0.00050 0.00138 -0.00097
F14 -0.00148 0.00037 -0.00141
F15 -0.00565 0.01500 -0.00344
F16 -0.00447 0.00124 -0.00540
F17 -0.00046 0.00133 -0.00117
F18 0.00146 -0.00001 -0.00155
F19 -0.00547 0.00684 -0.00060
F20 -0.00280 0.00193 0.00784
F21 -0.00087 -0.00008 0.00137
F22 0.00090 0.00079 0.00136
F23 -0.00006 0.00038 0.00074
F24 0.00058 -0.00051 0.00012
F25 0.01110 0.03878 -0.00139
F26 0.00096 -0.00014 0.00020
Mn1 -0.00035 0.00020 0.00213
Mn2 -0.06657 0.13423 -0.02602
Mn3 -0.00150 0.00065 0.00095
Mn4 -0.01189 0.00628 -0.00175
Mn5 0.00187 0.00028 -0.00259
Co1 0.00033 0.00030 0.00356
Co2 0.00016 -0.00003 -0.00026
Co3 -0.00067 -0.00012 -0.00225

F4 moved by 0.00000 -0.01500 0.00000
F1 -0.00083 0.00003 -0.00035
F2 0.00985 0.01193 -0.00137
F3 0.00025 -0.00145 0.00091
F4 -0.09045 0.18753 -0.03353
F5 -0.00044 0.00081 -0.00061
F6 0.00112 -0.00377 0.01006
F7 0.00073 0.00004 -0.00094
F8 0.00049 -0.00099 0.00136
F9 0.00078 0.00013 0.00357
F10 -0.00005 0.00073 0.00083
F11 0.00013 -0.00064 -0.00082
F12 -0.00095 -0.00003 0.00031
F13 -0.00009 0.00075 -0.00079
F14 0.00016 -0.00083 0.00024
F15 0.00526 -0.01617 0.00511
F16 0.00353 -0.00111 -0.00182
F17 -0.00051 0.00138 -0.00089
F18 0.00094 0.00023 0.00072
F19 0.00632 -0.00707 -0.00523
F20 0.00401 -0.00195 -0.00826
F21 -0.00050 0.00001 0.00063
F22 0.00046 -0.00030 0.00135
F23 -0.00153 -0.00037 0.00599
F24 0.00076 -0.00034 0.00037
F25 -0.01201 -0.03764 -0.00078
F26 0.00053 0.00056 0.00060
Mn1 -0.00019 0.00016 0.00012
Mn2 0.06049 -0.12292 0.02530
Mn3 0.00036 -0.00006 -0.00319
Mn4 0.01385 -0.00779 0.00466
Mn5 -0.00132 -0.00003 0.00148
Co1 -0.00036 -0.00031 -0.00233
Co2 0.00003 -0.00008 -0.00155
Co3 -0.00083 -0.00041 -0.00139

F4 moved by 0.00239 0.00017 0.01481
F1 -0.00066 0.00017 0.00004
F2 0.00887 -0.00352 -0.00012
F3 0.00021 -0.00146 0.00130
F4 -0.02546 0.04677 -0.06983
F5 -0.00056 0.00052 -0.00021
F6 0.00389 -0.01320 0.01152
F7 0.00053 0.00008 0.00034
F8 0.00070 -0.00152 0.00160
F9 0.00236 0.00133 0.00773
F10 0.00023 0.00123 0.00123
F11 -0.00020 -0.00105 -0.00069
F12 -0.00099 0.00015 0.00258
F13 -0.00029 0.00094 -0.00039
F14 -0.00036 -0.00041 -0.00003
F15 0.00302 -0.00303 -0.00353
F16 0.00589 -0.00450 -0.00449
F17 -0.00041 0.00120 -0.00049
F18 0.00086 0.00031 0.00196
F19 -0.00591 0.00889 -0.00542
F20 -0.00361 0.00292 0.00444
F21 -0.00088 -0.00013 0.00282
F22 0.00071 0.00024 0.00149
F23 -0.00165 -0.00097 0.00703
F24 0.00079 -0.00038 0.00077
F25 -0.00297 0.00022 -0.00466
F26 0.00087 0.00015 0.00088
Mn1 0.00013 0.00012 -0.00269
Mn2 0.02960 -0.04354 0.04798
Mn3 0.00064 0.00000 -0.00464
Mn4 -0.01325 0.00872 0.01904
Mn5 0.00039 0.00059 -0.00435
Co1 -0.00060 -0.00006 -0.00287
Co2 -0.00023 -0.00020 -0.00349
Co3 -0.00170 -0.00058 -0.00499

F4 moved by -0.00239 -0.00017 -0.01481
F1 -0.00100 -0.00005 -0.00103
F2 -0.00789 0.00299 0.00162
F3 0.00015 -0.00125 0.00028
F4 0.02514 -0.04530 0.06613
F5 -0.00083 0.00049 -0.00117
F6 -0.00528 0.01387 -0.01146
F7 0.00105 -0.00006 -0.00360
F8 0.00080 -0.00175 0.00126
F9 -0.00006 -0.00080 0.00193
F10 0.00034 0.00114 0.00007
F11 -0.00034 -0.00122 -0.00140
F12 -0.00077 -0.00030 -0.00284
F13 -0.00031 0.00119 -0.00136
F14 -0.00097 -0.00006 -0.00113
F15 -0.00270 0.00109 0.00549
F16 -0.00665 0.00437 -0.00290
F17 -0.00056 0.00151 -0.00155
F18 0.00154 -0.00009 -0.00277
F19 0.00690 -0.00915 -0.00063
F20 0.00496 -0.00310 -0.00496
F21 -0.00050 0.00005 -0.00080
F22 0.00065 0.00025 0.00121
F23 0.00004 0.00092 -0.00019
F24 0.00055 -0.00047 -0.00027
F25 0.00170 0.00039 0.00250
F26 0.00061 0.00027 -0.00007
Mn1 -0.00067 0.00024 0.00491
Mn2 -0.02850 0.04307 -0.04504
Mn3 -0.00174 0.00060 0.00237
Mn4 0.01301 -0.00866 -0.01509
Mn5 0.00015 -0.00035 0.00324
Co1 0.00057 0.00005 0.00408
Co2 0.00041 0.00009 0.00167
Co3 0.00018 0.00004 0.00133

F5 moved by 0.01500 0.00000 0.00000
F1 -0.00034 0.00070 -0.00033
F2 0.00065 -0.00031 0.00086
F3 -0.00039 -0.00116 0.00098
F4 -0.00054 0.00094 -0.00137
F5 -0.16010 -0.08854 -0.02891
F6 -0.00071 0.00007 0.00097
F7 0.00053 0.00004 -0.00037
F8 0.03025 -0.00653 0.00390
F9 0.00008 0.00537 -0.00254
F10 0.00033 0.00126 0.00082
F11 -0.00029 -0.00115 -0.00088
F12 0.00544 0.00951 0.00987
F13 -0.00665 0.00658 -0.00111
F14 -0.00065 -0.00021 -0.00040
F15 0.00018 -0.00101 0.00112
F16 -0.00058 -0.00020 -0.00316
F17 0.00010 0.00080 -0.00091
F18 0.01553 0.00613 -0.00835
F19 0.00042 0.00000 -0.00279
F20 0.00062 -0.00003 0.00069
F21 -0.00078 -0.00007 0.00147
F22 0.02031 0.01937 0.00319
F23 -0.00155 0.00104 0.00571
F24 -0.00057 -0.00103 -0.00020
F25 -0.00067 0.00058 -0.00104
F26 0.00082 0.00014 0.00057
Mn1 0.00105 -0.00084 -0.00430
Mn2 0.00082 -0.00034 0.00044
Mn3 0.08907 0.05061 0.02780
Mn4 0.00010 -0.00016 0.00054
Mn5 0.00039 0.00014 -0.00167
Co1 -0.00018 0.00004 -0.00032
Co2 0.00085 0.00025 0.00182
Co3 0.00646 -0.00202 -0.00227

F5 moved by -0.01500 0.00000 0.00000
F1 -0.00133 -0.00060 -0.00066
F2 0.00062 -0.00020 0.00059
F3 0.00074 -0.00151 0.00057
F4 -0.00051 0.00144 -0.00166
F5 0.16623 0.09449 0.03128
F6 -0.00059 0.00006 -0.00036
F7 0.00104 -0.00001 -0.00290
F8 -0.02909 0.00353 -0.00143
F9 0.00204 -0.00494 0.01220
F10 0.00024 0.00111 0.00048
F11 -0.00024 -0.00113 -0.00122
F12 -0.00714 -0.00946 -0.00990
F13 0.00638 -0.00458 -0.00054
F14 -0.00067 -0.00025 -0.00076
F15 0.00018 -0.00102 0.00082
F16 -0.00037 0.00015 -0.00432
F17 -0.00108 0.00191 -0.00114
F18 -0.01350 -0.00616 0.00794
F19 0.00069 -0.00030 -0.00336
F20 0.00063 -0.00005 -0.00108
F21 -0.00060 -0.00001 0.00053
F22 -0.01950 -0.01947 -0.00061
F23 0.00022 -0.00092 0.00105
F24 0.00189 0.00013 0.00060
F25 -0.00065 0.00006 -0.00111
F26 0.00066 0.00028 0.00023
Mn1 -0.00145 0.00123 0.00652
Mn2 0.00032 -0.00028 0.00192
Mn3 -0.09814 -0.05610 -0.03335
Mn4 0.00024 -0.00014 0.00304
Mn5 0.00015 0.00012 0.00060
Co1 0.00013 -0.00006 0.00153
Co2 -0.00073 -0.00040 -0.00365
Co3 -0.00682 0.00310 -0.00208

F5 moved by 0.00000 0.01500 0.00000
F1 -0.00017 0.00096 -0.00033
F2 0.00060 -0.00037 0.00079
F3 -0.00057 0.00034 -0.00029
F4 -0.00054 0.00089 -0.00149
F5 -0.09163 -0.14595 -0.00197
F6 -0.00068 0.00005 0.00060
F7 0.00055 0.00017 -0.00041
F8 0.00048 -0.00963 -0.00228
F9 0.00326 0.00754 -0.00942
F10 0.00033 0.00126 0.00075
F11 -0.00031 -0.00118 -0.00096
F12 0.00641 0.00848 0.01142
F13 -0.00028 0.03509 -0.00007
F14 -0.00068 -0.00019 -0.00048
F15 0.00014 -0.00094 0.00105
F16 -0.00046 -0.00026 -0.00316
F17 -0.00014 0.00092 -0.00104
F18 0.00762 0.00055 -0.00602
F19 0.00049 0.00004 -0.00311
F20 0.00065 -0.00002 0.00038
F21 -0.00073 -0.00009 0.00118
F22 0.02099 0.01645 0.00406
F23 0.00410 0.00201 0.01033
F24 0.00021 -0.00026 0.00325
F25 -0.00068 0.00067 -0.00117
F26 0.00081 0.00015 0.00049
Mn1 0.00080 -0.00249 -0.00394
Mn2 0.00085 -0.00035 0.00120
Mn3 0.03492 0.05778 0.01485
Mn4 0.00003 -0.00015 0.00080
Mn5 0.00035 0.00013 -0.00112
Co1 -0.00014 0.00003 0.00004
Co2 0.00039 0.00098 0.00216
Co3 0.01301 0.02738 -0.01629

F5 moved by 0.00000 -0.01500 0.00000
F1 -0.00149 -0.00084 -0.00066
F2 0.00067 -0.00014 0.00066
F3 0.00092 -0.00303 0.00186
F4 -0.00051 0.00149 -0.00154
F5 0.09144 0.14550 0.00393
F6 -0.00063 0.00007 0.00002
F7 0.00102 -0.00014 -0.00284
F8 0.00104 0.00640 0.00519
F9 -0.00096 -0.00704 0.01872
F10 0.00024 0.00111 0.00055
F11 -0.00023 -0.00109 -0.00114
F12 -0.00795 -0.00846 -0.01138
F13 -0.00077 -0.03357 -0.00175
F14 -0.00064 -0.00028 -0.00069
F15 0.00022 -0.00109 0.00089
F16 -0.00050 0.00021 -0.00431
F17 -0.00083 0.00178 -0.00101
F18 -0.00522 -0.00018 0.00528
F19 0.00062 -0.00035 -0.00303
F20 0.00060 -0.00006 -0.00075
F21 -0.00064 0.00001 0.00083
F22 -0.01981 -0.01605 -0.00144
F23 -0.00565 -0.00191 -0.00373
F24 0.00111 -0.00064 -0.00277
F25 -0.00064 -0.00003 -0.00099
F26 0.00068 0.00027 0.00032
Mn1 -0.00126 0.00287 0.00612
Mn2 0.00029 -0.00027 0.00116
Mn3 -0.03977 -0.05970 -0.01853
Mn4 0.00030 -0.00015 0.00277
Mn5 0.00019 0.00012 0.00004
Co1 0.00009 -0.00005 0.00117
Co2 -0.00023 -0.00112 -0.00393
Co3 -0.01169 -0.02367 0.01079

F5 moved by 0.00239 0.00017 0.01481
F1 -0.00011 0.00071 -0.00009
F2 0.00076 -0.00021 0.00123
F3 0.00044 -0.00295 0.00208
F4 -0.00043 0.00106 -0.00103
F5 -0.05634 -0.01792 -0.09526
F6 -0.00087 0.00011 0.00267
F7 0.00091 0.00007 -0.00001
F8 0.00872 -0.00258 0.00066
F9 -0.00135 -0.00721 0.01292
F10 0.00034 0.00131 0.00121
F11 -0.00021 -0.00099 -0.00049
F12 0.00406 0.00628 -0.00008
F13 -0.00230 0.00123 -0.00560
F14 -0.00048 -0.00032 0.00000
F15 0.00023 -0.00116 0.00148
F16 -0.00028 0.00002 -0.00265
F17 0.00004 0.00094 -0.00071
F18 -0.00518 -0.00508 -0.00574
F19 0.00023 -0.00001 -0.00169
F20 0.00055 -0.00004 0.00285
F21 -0.00097 -0.00014 0.00313
F22 0.00531 0.00546 -0.00383
F23 0.01157 0.01067 0.01293
F24 0.00065 0.00301 0.00712
F25 -0.00053 0.00040 -0.00058
F26 0.00089 0.00012 0.00097
Mn1 -0.00376 -0.00111 -0.00203
Mn2 0.00077 -0.00036 -0.00261
Mn3 0.04825 0.03168 0.06082
Mn4 -0.00025 -0.00030 -0.00178
Mn5 0.00069 0.00018 -0.00475
Co1 -0.00035 0.00012 -0.00220
Co2 0.00184 0.00104 -0.00369
Co3 -0.01288 -0.02402 0.02456

F5 moved by -0.00239 -0.00017 -0.01481
F1 -0.00154 -0.00059 -0.00090
F2 0.00051 -0.00030 0.00022
F3 -0.00007 0.00020 -0.00047
F4 -0.00062 0.00132 -0.00200
F5 0.05707 0.02034 0.09359
F6 -0.00044 0.00001 -0.00202
F7 0.00068 -0.00005 -0.00325
F8 -0.00747 -0.00057 0.00223
F9 0.00371 0.00795 -0.00355
F10 0.00023 0.00105 0.00009
F11 -0.00033 -0.00128 -0.00161
F12 -0.00570 -0.00628 -0.00021
F13 0.00183 0.00087 0.00385
F14 -0.00084 -0.00015 -0.00115
F15 0.00013 -0.00087 0.00046
F16 -0.00067 -0.00007 -0.00481
F17 -0.00100 0.00176 -0.00133
F18 0.00754 0.00532 0.00494
F19 0.00087 -0.00030 -0.00444
F20 0.00070 -0.00004 -0.00318
F21 -0.00041 0.00006 -0.00109
F22 -0.00419 -0.00513 0.00658
F23 -0.01352 -0.01119 -0.00690
F24 0.00065 -0.00372 -0.00636
F25 -0.00079 0.00024 -0.00156
F26 0.00059 0.00030 -0.00016
Mn1 0.00316 0.00146 0.00428
Mn2 0.00036 -0.00026 0.00493
Mn3 -0.05106 -0.03241 -0.06286
Mn4 0.00058 0.00001 0.00532
Mn5 -0.00015 0.00008 0.00362
Co1 0.00030 -0.00014 0.00337
Co2 -0.00164 -0.00114 0.00186
Co3 0.01150 0.02350 -0.02766

F6 moved by 0.01500 0.00000 0.00000
F1 -0.00096 -0.00004 -0.00083
F2 0.01559 0.00571 -0.00872
F3 0.00019 -0.00131 0.00054
F4 -0.00317 -0.00056 0.00353
F5 -0.00075 0.00048 -0.00090
F6 -0.08623 0.00888 0.02622
F7 -0.00112 0.00017 -0.00209
F8 0.00070 -0.00141 0.00112
F9 0.00110 0.00024 0.00440
F10 0.00175 0.00454 -0.00340
F11 0.00636 0.00191 0.00063
F12 -0.00085 -0.00015 -0.00113
F13 -0.00035 0.00111 -0.00110
F14 0.00336 -0.00418 0.00154
F15 0.00600 -0.00852 -0.00586
F16 0.00010 0.00010 -0.00337
F17 -0.00055 0.00146 -0.00128
F18 0.00126 0.00007 -0.00128
F19 -0.00347 -0.00029 -0.00525
F20 0.00340 -0.00006 0.00009
F21 -0.00038 0.00007 0.00022
F22 0.00065 0.00009 0.00105
F23 -0.00079 -0.00012 0.00305
F24 0.00061 -0.00047 -0.00002
F25 -0.00073 0.00519 0.01001
F26 0.00064 -0.00099 -0.00135
Mn1 -0.00033 0.00029 0.00280
Mn2 0.05088 -0.00618 -0.05292
Mn3 -0.00042 0.00033 0.00020
Mn4 -0.00602 -0.00125 -0.00359
Mn5 -0.00556 -0.00151 0.00256
Co1 0.01970 -0.00331 0.03492
Co2 0.00020 -0.00003 0.00028
Co3 -0.00081 -0.00026 -0.00026

F6 moved by -0.01500 0.00000 0.00000
F1 -0.00071 0.00015 -0.00018
F2 -0.01478 -0.00653 0.01065
F3 0.00018 -0.00139 0.00103
F4 0.00207 0.00294 -0.00665
F5 -0.00063 0.00053 -0.00048
F6 0.08474 -0.00894 -0.02681
F7 0.00272 -0.00015 -0.00121
F8 0.00080 -0.00186 0.00174
F9 0.00117 0.00024 0.00517
F10 -0.00122 -0.00217 0.00464
F11 -0.00693 -0.00425 -0.00284
F12 -0.00091 0.00000 0.00086
F13 -0.00025 0.00102 -0.00066
F14 -0.00469 0.00374 -0.00276
F15 -0.00571 0.00673 0.00798
F16 -0.00105 -0.00015 -0.00408
F17 -0.00042 0.00125 -0.00076
F18 0.00114 0.00016 0.00047
F19 0.00458 0.00000 -0.00074
F20 -0.00214 -0.00003 -0.00048
F21 -0.00099 -0.00015 0.00179
F22 0.00071 0.00040 0.00166
F23 -0.00081 0.00011 0.00371
F24 0.00074 -0.00038 0.00053
F25 -0.00060 -0.00446 -0.01209
F26 0.00080 0.00143 0.00217
Mn1 -0.00020 0.00006 -0.00058
Mn2 -0.04940 0.00563 0.05643
Mn3 -0.00068 0.00027 -0.00250
Mn4 0.00639 0.00101 0.00710
Mn5 0.00610 0.00181 -0.00358
Co1 -0.01927 0.00333 -0.03420
Co2 -0.00001 -0.00008 -0.00210
Co3 -0.00072 -0.00027 -0.00340

F6 moved by 0.00000 0.01500 0.00000
F1 -0.00083 0.00005 -0.00048
F2 0.00704 0.00021 -0.00554
F3 0.00020 -0.00138 0.00084
F4 -0.00019 0.00491 -0.01515
F5 -0.00069 0.00050 -0.00064
F6 0.00794 -0.05009 -0.00582
F7 0.00098 -0.00033 -0.00200
F8 0.00078 -0.00172 0.00153
F9 0.00110 0.00019 0.00494
F10 0.00277 0.00350 -0.00247
F11 0.00242 0.00054 0.00088
F12 -0.00089 -0.00006 0.00008
F13 -0.00029 0.00106 -0.00083
F14 -0.00571 0.00412 -0.00314
F15 -0.01076 0.00744 0.01097
F16 -0.00066 0.00052 -0.00370
F17 -0.00045 0.00128 -0.00088
F18 0.00119 0.00012 -0.00022
F19 0.00039 -0.00508 -0.00255
F20 0.00030 0.00863 -0.00041
F21 -0.00078 0.00025 0.00107
F22 0.00071 0.00028 0.00140
F23 -0.00081 0.00002 0.00338
F24 0.00067 -0.00044 0.00030
F25 0.00078 0.00153 0.00877
F26 -0.00226 0.00400 0.00456
Mn1 -0.00030 0.00031 0.00074
Mn2 -0.00377 0.03119 0.01287
Mn3 -0.00061 0.00034 -0.00137
Mn4 0.00264 -0.00735 0.00293
Mn5 0.00307 -0.00737 -0.00083
Co1 -0.00331 0.00321 -0.00597
Co2 0.00009 -0.00013 -0.00121
Co3 -0.00075 -0.00028 -0.00225

F6 moved by 0.00000 -0.01500 0.00000
F1 -0.00083 0.00006 -0.00052
F2 -0.00581 -0.00062 0.00702
F3 0.00017 -0.00133 0.00072
F4 -0.00081 -0.00262 0.01245
F5 -0.00070 0.00051 -0.00074
F6 -0.00985 0.05052 0.00622
F7 0.00059 0.00035 -0.00130
F8 0.00072 -0.00154 0.00133
F9 0.00115 0.00030 0.00463
F10 -0.00219 -0.00117 0.00372
F11 -0.00295 -0.00277 -0.00298
F12 -0.00088 -0.00008 -0.00037
F13 -0.00030 0.00107 -0.00093
F14 0.00432 -0.00456 0.00191
F15 0.01076 -0.00924 -0.00874
F16 -0.00028 -0.00056 -0.00375
F17 -0.00053 0.00143 -0.00118
F18 0.00121 0.00010 -0.00062
F19 0.00070 0.00476 -0.00355
F20 0.00117 -0.00873 0.00004
F21 -0.00059 -0.00033 0.00092
F22 0.00065 0.00020 0.00130
F23 -0.00079 -0.00003 0.00336
F24 0.00067 -0.00041 0.00019
F25 -0.00205 -0.00093 -0.01076
F26 0.00376 -0.00359 -0.00384
Mn1 -0.00024 0.00005 0.00151
Mn2 0.00537 -0.03210 -0.01159
Mn3 -0.00049 0.00026 -0.00087
Mn4 -0.00232 0.00704 0.00051
Mn5 -0.00255 0.00763 -0.00019
Co1 0.00358 -0.00341 0.00790
Co2 0.00010 0.00002 -0.00058
Co3 -0.00077 -0.00026 -0.00138

F6 moved by 0.00239 0.00017 0.01481
F1 -0.00032 0.00024 0.00188
F2 -0.00464 -0.00381 -0.00449
F3 0.00065 -0.00226 0.00305
F4 0.00064 -0.00902 0.01067
F5 -0.00004 0.00078 0.00152
F6 0.01583 -0.00590 -0.27111
F7 -0.00016 -0.00019 0.00636
F8 0.00113 -0.00261 0.00379
F9 0.00189 0.00026 0.01034
F10 -0.00796 -0.00733 0.00688
F11 0.00687 0.00401 -0.00097
F12 -0.00167 0.00088 0.01250
F13 0.00008 0.00052 0.00135
F14 0.00538 -0.00765 -0.00140
F15 -0.00502 0.00552 -0.00384
F16 -0.00133 0.00022 -0.00471
F17 -0.00033 0.00100 0.00125
F18 0.00025 0.00070 0.00897
F19 -0.00565 0.00102 0.00558
F20 -0.00030 0.00004 -0.02257
F21 -0.00113 -0.00015 0.00414
F22 0.00116 0.00095 0.00379
F23 -0.00196 0.00059 0.00853
F24 0.00156 0.00017 0.00251
F25 0.00464 0.01036 0.01255
F26 -0.00486 0.00970 0.00699
Mn1 0.00145 -0.00023 -0.01660
Mn2 -0.03047 0.00774 0.14494
Mn3 -0.00002 -0.00002 -0.01596
Mn4 0.00090 -0.00008 0.02277
Mn5 0.00238 -0.00155 0.01384
Co1 0.02411 -0.00263 0.07695
Co2 -0.00082 -0.00055 -0.01144
Co3 -0.00224 -0.00071 -0.01824

F6 moved by -0.00239 -0.00017 -0.01481
F1 -0.00130 -0.00011 -0.00284
F2 0.00593 0.00327 0.00556
F3 -0.00030 -0.00043 -0.00145
F4 -0.00161 0.01093 -0.01334
F5 -0.00134 0.00023 -0.00288
F6 -0.00953 0.00422 0.26817
F7 0.00174 0.00022 -0.00932
F8 0.00038 -0.00066 -0.00092
F9 0.00038 0.00021 -0.00076
F10 0.00860 0.00974 -0.00567
F11 -0.00742 -0.00618 -0.00104
F12 -0.00009 -0.00103 -0.01278
F13 -0.00068 0.00160 -0.00309
F14 -0.00664 0.00714 0.00030
F15 0.00542 -0.00750 0.00544
F16 0.00038 -0.00026 -0.00280
F17 -0.00062 0.00169 -0.00329
F18 0.00215 -0.00047 -0.00974
F19 0.00620 -0.00122 -0.01078
F20 0.00140 -0.00013 0.02230
F21 -0.00024 0.00008 -0.00211
F22 0.00020 -0.00045 -0.00108
F23 0.00036 -0.00059 -0.00178
F24 -0.00026 -0.00103 -0.00201
F25 -0.00565 -0.00926 -0.01419
F26 0.00638 -0.00938 -0.00628
Mn1 -0.00197 0.00059 0.01866
Mn2 0.02718 -0.00734 -0.13120
Mn3 -0.00110 0.00063 0.01364
Mn4 -0.00059 -0.00029 -0.01884
Mn5 -0.00184 0.00179 -0.01529
Co1 -0.02727 0.00338 -0.08484
Co2 0.00100 0.00043 0.00955
Co3 0.00072 0.00017 0.01451

F7 moved by 0.01500 0.00000 0.00000
F1 0.01393 0.00512 -0.01347
F2 0.00054 -0.00030 0.00040
F3 -0.00258 -0.00277 0.00623
F4 -0.00056 0.00125 -0.00177
F5 -0.00095 0.00027 -0.00053
F6 -0.00258 0.00026 -0.00033
F7 -0.08481 0.00932 0.04455
F8 0.00105 -0.00198 0.00117
F9 0.00093 0.00019 0.00402
F10 0.00539 0.00366 0.00219
F11 0.00098 0.00143 -0.00426
F12 -0.00516 -0.00043 -0.00437
F13 -0.00052 0.00126 -0.00084
F14 -0.00056 -0.00123 -0.00184
F15 0.00014 -0.00092 0.00072
F16 -0.00053 -0.00006 -0.00426
F17 0.00418 -0.00553 -0.00915
F18 0.00151 0.00021 -0.00067
F19 0.00067 -0.00019 -0.00365
F20 0.00081 0.00003 -0.00162
F21 0.00176 0.00009 0.00008
F22 0.00093 0.00062 0.00106
F23 -0.00068 -0.00004 0.00294
F24 -0.00006 0.00337 0.01199
F25 -0.00073 0.00027 -0.00135
F26 0.00398 -0.00298 0.00240
Mn1 0.05562 -0.00619 -0.05937
Mn2 0.00055 -0.00020 0.00296
Mn3 -0.00105 0.00030 -0.00063
Mn4 0.00033 -0.00013 0.00349
Mn5 -0.00452 -0.00132 0.00285
Co1 0.01585 -0.00254 0.02508
Co2 -0.00400 -0.00081 -0.00468
Co3 0.00014 -0.00006 0.00051

F7 moved by -0.01500 0.00000 0.00000
F1 -0.01505 -0.00466 0.01194
F2 0.00072 -0.00020 0.00105
F3 0.00295 0.00010 -0.00457
F4 -0.00049 0.00113 -0.00126
F5 -0.00044 0.00074 -0.00085
F6 0.00126 -0.00013 0.00098
F7 0.08665 -0.00915 -0.04647
F8 0.00044 -0.00129 0.00169
F9 0.00134 0.00029 0.00556
F10 -0.00480 -0.00125 -0.00079
F11 -0.00149 -0.00371 0.00221
F12 0.00338 0.00027 0.00394
F13 -0.00008 0.00086 -0.00092
F14 -0.00074 0.00075 0.00067
F15 0.00022 -0.00111 0.00123
F16 -0.00042 0.00001 -0.00322
F17 -0.00508 0.00797 0.00695
F18 0.00089 0.00002 -0.00018
F19 0.00044 -0.00012 -0.00249
F20 0.00044 -0.00011 0.00127
F21 -0.00314 -0.00016 0.00199
F22 0.00042 -0.00013 0.00165
F23 -0.00092 0.00004 0.00381
F24 0.00136 -0.00435 -0.01158
F25 -0.00059 0.00037 -0.00079
F26 -0.00250 0.00338 -0.00155
Mn1 -0.05669 0.00649 0.06052
Mn2 0.00059 -0.00042 -0.00061
Mn3 -0.00005 0.00031 -0.00162
Mn4 0.00001 -0.00017 0.00007
Mn5 0.00507 0.00156 -0.00400
Co1 -0.01622 0.00250 -0.02351
Co2 0.00416 0.00066 0.00288
Co3 -0.00167 -0.00048 -0.00417

F7 moved by 0.00000 0.01500 0.00000
F1 0.00521 -0.00089 -0.00746
F2 0.00064 -0.00025 0.00076
F3 0.00110 0.00154 -0.01383
F4 -0.00050 0.00116 -0.00144
F5 -0.00066 0.00066 -0.00064
F6 -0.00049 -0.00027 0.00010
F7 0.01029 -0.05300 -0.01335
F8 0.00071 -0.00157 0.00146
F9 0.00119 0.00025 0.00499
F10 0.00261 0.00258 0.00230
F11 0.00146 0.00045 -0.00320
F12 -0.00100 -0.00429 0.00110
F13 -0.00028 0.00093 -0.00100
F14 -0.00292 0.00260 0.00250
F15 0.00020 -0.00107 0.00112
F16 -0.00047 -0.00001 -0.00359
F17 -0.01030 0.00882 0.01084
F18 0.00108 0.00042 -0.00032
F19 0.00052 -0.00015 -0.00292
F20 0.00056 0.00013 0.00008
F21 -0.00100 0.00773 0.00081
F22 0.00058 0.00008 0.00150
F23 -0.00083 0.00001 0.00350
F24 0.00145 0.00015 0.00938
F25 -0.00065 0.00031 -0.00101
F26 -0.00332 0.00365 -0.00183
Mn1 -0.00569 0.03737 0.01683
Mn2 0.00052 -0.00024 0.00071
Mn3 -0.00038 0.00023 -0.00117
Mn4 0.00016 -0.00022 0.00130
Mn5 0.00238 -0.00521 -0.00088
Co1 -0.00280 0.00334 -0.00450
Co2 0.00166 -0.00490 0.00026
Co3 -0.00103 -0.00036 -0.00259

F7 moved by 0.00000 -0.01500 0.00000
F1 -0.00680 0.00094 0.00647
F2 0.00063 -0.00026 0.00070
F3 -0.00080 -0.00414 0.01506
F4 -0.00055 0.00122 -0.00158
F5 -0.00072 0.00035 -0.00074
F6 -0.00081 0.00040 0.00056
F7 -0.00816 0.05274 0.00989
F8 0.00078 -0.00169 0.00141
F9 0.00107 0.00023 0.00460
F10 -0.00204 -0.00025 -0.00099
F11 -0.00199 -0.00271 0.00113
F12 -0.00074 0.00416 -0.00138
F13 -0.00031 0.00120 -0.00076
F14 0.00159 -0.00305 -0.00359
F15 0.00016 -0.00096 0.00084
F16 -0.00049 -0.00004 -0.00387
F17 0.00973 -0.00639 -0.01322
F18 0.00132 -0.00019 -0.00051
F19 0.00058 -0.00016 -0.00321
F20 0.00069 -0.00021 -0.00040
F21 -0.00057 -0.00779 0.00127
F22 0.00077 0.00040 0.00121
F23 -0.00077 -0.00001 0.00326
F24 -0.00019 -0.00097 -0.00902
F25 -0.00066 0.00033 -0.00113
F26 0.00486 -0.00326 0.00269
Mn1 0.00465 -0.03665 -0.01330
Mn2 0.00061 -0.00038 0.00159
Mn3 -0.00072 0.00037 -0.00111
Mn4 0.00017 -0.00007 0.00222
Mn5 -0.00184 0.00546 -0.00029
Co1 0.00253 -0.00322 0.00518
Co2 -0.00147 0.00480 -0.00202
Co3 -0.00051 -0.00018 -0.00114

F7 moved by 0.00239 0.00017 0.01481
F1 -0.00531 -0.00221 -0.00417
F2 0.00104 -0.00018 0.00274
F3 -0.00048 -0.00751 0.01167
F4 -0.00002 0.00051 0.00032
F5 0.00050 0.00166 0.00072
F6 -0.00138 -0.00026 0.00789
F7 0.02839 -0.00962 -0.26537
F8 0.00005 -0.00064 0.00351
F9 0.00228 0.00054 0.01013
F10 0.00682 0.00636 0.00210
F11 -0.00720 -0.00825 0.00545
F12 -0.00341 0.00159 0.01526
F13 0.00071 -0.00013 0.00054
F14 -0.00512 0.00734 0.00579
F15 0.00030 -0.00150 0.00296
F16 -0.00015 0.00024 0.00017
F17 -0.00512 0.00618 -0.00390
F18 0.00041 0.00036 0.00205
F19 -0.00077 0.00019 0.00250
F20 0.00093 0.00005 0.00578
F21 -0.00098 0.00031 -0.01293
F22 0.00022 -0.00084 0.00351
F23 -0.00159 0.00029 0.00738
F24 0.00290 0.00611 0.01207
F25 -0.00003 0.00072 0.00081
F26 0.00682 -0.00684 0.00107
Mn1 -0.03218 0.00944 0.16686
Mn2 0.00101 -0.00058 -0.01362
Mn3 -0.00001 0.00016 -0.01005
Mn4 -0.00040 -0.00045 -0.01029
Mn5 0.00154 -0.00139 0.00471
Co1 0.01514 -0.00071 0.04974
Co2 -0.00049 0.00023 0.01308
Co3 -0.00444 -0.00119 -0.01864

F7 moved by -0.00239 -0.00017 -0.01481
F1 0.00391 0.00258 0.00372
F2 0.00022 -0.00033 -0.00133
F3 0.00062 0.00545 -0.01044
F4 -0.00104 0.00188 -0.00339
F5 -0.00191 -0.00067 -0.00214
F6 0.00008 0.00038 -0.00771
F7 -0.03447 0.01155 0.27248
F8 0.00146 -0.00264 -0.00071
F9 -0.00004 -0.00007 -0.00066
F10 -0.00628 -0.00410 -0.00082
F11 0.00669 0.00603 -0.00744
F12 0.00205 -0.00190 -0.01712
F13 -0.00133 0.00228 -0.00234
F14 0.00386 -0.00782 -0.00685
F15 0.00006 -0.00053 -0.00105
F16 -0.00081 -0.00029 -0.00770
F17 0.00431 -0.00378 0.00230
F18 0.00200 -0.00015 -0.00292
F19 0.00190 -0.00050 -0.00873
F20 0.00029 -0.00014 -0.00620
F21 -0.00029 -0.00038 0.01498
F22 0.00113 0.00134 -0.00086
F23 0.00001 -0.00030 -0.00073
F24 -0.00208 -0.00752 -0.01208
F25 -0.00130 -0.00009 -0.00299
F26 -0.00542 0.00733 -0.00028
Mn1 0.03713 -0.01044 -0.17994
Mn2 0.00008 -0.00002 0.01630
Mn3 -0.00109 0.00044 0.00802
Mn4 0.00075 0.00016 0.01404
Mn5 -0.00104 0.00164 -0.00566
Co1 -0.01320 0.00023 -0.04212
Co2 0.00068 -0.00030 -0.01532
Co3 0.00305 0.00068 0.01550

F8 moved by 0.01500 0.00000 0.00000
F1 -0.00112 -0.00032 -0.00034
F2 0.00063 -0.00021 0.00080
F3 0.00075 -0.00196 0.00130
F4 -0.00040 0.00145 -0.00159
F5 0.02922 0.00002 0.00296
F6 -0.00070 0.00009 0.00071
F7 0.00109 -0.00002 -0.00238
F8 -0.14410 0.09885 -0.00613
F9 0.01591 -0.00600 0.01286
F10 0.00027 0.00116 0.00073
F11 -0.00022 -0.00106 -0.00097
F12 0.00163 -0.00360 -0.01139
F13 0.01267 -0.01895 0.00203
F14 -0.00060 -0.00030 -0.00051
F15 0.00014 -0.00104 0.00102
F16 -0.00009 0.00034 -0.00317
F17 -0.00079 0.00178 -0.00085
F18 -0.00164 -0.00020 0.00253
F19 0.00033 -0.00008 -0.00293
F20 0.00063 -0.00005 0.00042
F21 -0.00071 -0.00004 0.00151
F22 -0.00735 -0.00143 0.00025
F23 0.00536 -0.01004 -0.00021
F24 0.00136 -0.00006 0.00077
F25 -0.00056 0.00009 -0.00097
F26 0.00073 0.00023 0.00050
Mn1 -0.00240 0.00037 0.00314
Mn2 0.00057 -0.00041 0.00052
Mn3 0.05508 -0.03928 0.00503
Mn4 -0.00025 -0.00016 0.00147
Mn5 0.00036 0.00014 -0.00131
Co1 0.00000 -0.00001 0.00032
Co2 -0.00013 -0.00026 -0.00319
Co3 0.03431 -0.01903 -0.00310

F8 moved by -0.01500 0.00000 0.00000
F1 -0.00054 0.00044 -0.00065
F2 0.00063 -0.00029 0.00065
F3 -0.00039 -0.00075 0.00027
F4 -0.00065 0.00093 -0.00145
F5 -0.03012 0.00060 -0.00388
F6 -0.00061 0.00003 -0.00007
F7 0.00049 0.00004 -0.00086
F8 0.14847 -0.10226 0.00727
F9 -0.01400 0.00671 -0.00360
F10 0.00030 0.00120 0.00057
F11 -0.00032 -0.00122 -0.00112
F12 -0.00333 0.00348 0.01120
F13 -0.01325 0.02089 -0.00367
F14 -0.00073 -0.00017 -0.00065
F15 0.00022 -0.00098 0.00093
F16 -0.00085 -0.00038 -0.00430
F17 -0.00017 0.00093 -0.00119
F18 0.00392 0.00062 -0.00343
F19 0.00075 -0.00023 -0.00318
F20 0.00062 -0.00003 -0.00076
F21 -0.00067 -0.00003 0.00052
F22 0.00869 0.00194 0.00236
F23 -0.00684 0.00977 0.00672
F24 -0.00003 -0.00079 -0.00028
F25 -0.00076 0.00056 -0.00118
F26 0.00076 0.00019 0.00031
Mn1 0.00188 -0.00002 -0.00092
Mn2 0.00059 -0.00021 0.00181
Mn3 -0.05430 0.03664 -0.00654
Mn4 0.00058 -0.00013 0.00208
Mn5 0.00018 0.00011 0.00021
Co1 -0.00005 -0.00001 0.00087
Co2 0.00032 0.00014 0.00137
Co3 -0.04082 0.02228 0.00041

F8 moved by 0.00000 0.01500 0.00000
F1 -0.00031 0.00071 -0.00078
F2 0.00039 -0.00057 0.00063
F3 -0.00059 -0.00047 0.00012
F4 -0.00034 0.00055 -0.00142
F5 -0.00564 -0.00732 -0.00085
F6 -0.00043 -0.00003 -0.00070
F7 0.00044 0.00008 -0.00055
F8 0.09887 -0.18400 0.03362
F9 -0.00889 0.00288 -0.00035
F10 0.00033 0.00124 0.00055
F11 -0.00036 -0.00127 -0.00115
F12 -0.00539 0.00332 0.01281
F13 -0.01888 0.02434 -0.00187
F14 -0.00077 -0.00012 -0.00066
F15 0.00003 -0.00073 0.00087
F16 -0.00038 -0.00009 -0.00275
F17 -0.00005 0.00078 -0.00128
F18 -0.00094 0.00482 -0.01211
F19 0.00123 0.00026 -0.00574
F20 0.00070 -0.00002 -0.00034
F21 -0.00066 -0.00004 0.00049
F22 0.00700 0.03377 0.00092
F23 -0.00736 0.00686 0.00690
F24 -0.00005 -0.00091 -0.00024
F25 -0.00048 0.00086 -0.00114
F26 0.00078 0.00014 0.00028
Mn1 0.00166 -0.00043 -0.00166
Mn2 -0.00020 0.00010 0.00328
Mn3 -0.05363 0.10416 -0.02217
Mn4 0.00030 -0.00003 0.00124
Mn5 0.00027 0.00014 0.00019
Co1 -0.00002 -0.00002 0.00102
Co2 0.00058 0.00061 0.00250
Co3 -0.00724 0.01046 -0.00984

F8 moved by 0.00000 -0.01500 0.00000
F1 -0.00134 -0.00060 -0.00020
F2 0.00087 0.00006 0.00083
F3 0.00096 -0.00224 0.00146
F4 -0.00071 0.00183 -0.00161
F5 0.00438 0.00872 -0.00062
F6 -0.00088 0.00015 0.00135
F7 0.00113 -0.00005 -0.00269
F8 -0.10225 0.19002 -0.03404
F9 0.01105 -0.00254 0.00983
F10 0.00024 0.00112 0.00076
F11 -0.00018 -0.00100 -0.00095
F12 0.00364 -0.00352 -0.01301
F13 0.01881 -0.02287 0.00038
F14 -0.00054 -0.00034 -0.00048
F15 0.00033 -0.00129 0.00108
F16 -0.00055 0.00006 -0.00471
F17 -0.00091 0.00194 -0.00077
F18 0.00329 -0.00447 0.01152
F19 -0.00014 -0.00057 -0.00040
F20 0.00055 -0.00006 0.00000
F21 -0.00072 -0.00003 0.00156
F22 -0.00598 -0.03356 0.00180
F23 0.00600 -0.00695 -0.00041
F24 0.00136 0.00005 0.00072
F25 -0.00084 -0.00022 -0.00101
F26 0.00070 0.00028 0.00052
Mn1 -0.00219 0.00080 0.00389
Mn2 0.00136 -0.00071 -0.00098
Mn3 0.05932 -0.11392 0.02262
Mn4 0.00001 -0.00027 0.00229
Mn5 0.00028 0.00012 -0.00133
Co1 -0.00003 0.00001 0.00015
Co2 -0.00040 -0.00075 -0.00435
Co3 0.00334 -0.00920 0.00662

F8 moved by 0.00239 0.00017 0.01481
F1 -0.00079 0.00007 0.00010
F2 0.00070 -0.00028 0.00117
F3 0.00028 -0.00146 0.00126
F4 -0.00052 0.00129 -0.00135
F5 0.00674 -0.00333 -0.00133
F6 -0.00096 0.00016 0.00277
F7 0.00058 0.00003 0.00041
F8 -0.02847 0.04618 -0.06793
F9 0.00771 -0.00297 0.00547
F10 0.00035 0.00132 0.00119
F11 -0.00023 -0.00102 -0.00051
F12 -0.00545 0.00400 0.00759
F13 0.00454 -0.00305 -0.00615
F14 -0.00051 -0.00030 -0.00004
F15 0.00015 -0.00114 0.00145
F16 0.00045 0.00052 -0.00168
F17 -0.00042 0.00118 -0.00054
F18 0.00645 -0.01466 0.01210
F19 -0.00034 -0.00106 0.00041
F20 0.00058 -0.00005 0.00292
F21 -0.00095 -0.00008 0.00289
F22 -0.00071 0.00091 -0.00244
F23 -0.00700 0.00833 0.00058
F24 0.00088 -0.00037 0.00067
F25 -0.00066 0.00030 -0.00093
F26 0.00090 0.00012 0.00095
Mn1 0.00012 0.00052 -0.00324
Mn2 0.00169 -0.00059 -0.00248
Mn3 0.02658 -0.03780 0.04570
Mn4 -0.00061 -0.00018 -0.00116
Mn5 0.00070 0.00015 -0.00449
Co1 -0.00037 0.00014 -0.00213
Co2 -0.00054 -0.00036 -0.00424
Co3 -0.01089 0.00347 0.01283

F8 moved by -0.00239 -0.00017 -0.01481
F1 -0.00088 0.00004 -0.00109
F2 0.00057 -0.00022 0.00029
F3 0.00009 -0.00125 0.00031
F4 -0.00054 0.00108 -0.00167
F5 -0.00787 0.00433 -0.00008
F6 -0.00034 -0.00004 -0.00215
F7 0.00101 -0.00001 -0.00367
F8 0.02912 -0.04839 0.07119
F9 -0.00559 0.00352 0.00407
F10 0.00022 0.00105 0.00011
F11 -0.00031 -0.00126 -0.00159
F12 0.00356 -0.00402 -0.00772
F13 -0.00507 0.00503 0.00439
F14 -0.00081 -0.00017 -0.00113
F15 0.00021 -0.00089 0.00050
F16 -0.00143 -0.00059 -0.00585
F17 -0.00055 0.00153 -0.00151
F18 -0.00396 0.01430 -0.01229
F19 0.00145 0.00080 -0.00663
F20 0.00067 -0.00003 -0.00329
F21 -0.00043 0.00001 -0.00088
F22 0.00203 -0.00037 0.00517
F23 0.00551 -0.00837 0.00610
F24 0.00045 -0.00048 -0.00018
F25 -0.00066 0.00034 -0.00121
F26 0.00059 0.00030 -0.00015
Mn1 -0.00066 -0.00015 0.00548
Mn2 -0.00057 -0.00002 0.00481
Mn3 -0.02763 0.03819 -0.04858
Mn4 0.00095 -0.00013 0.00471
Mn5 -0.00016 0.00010 0.00340
Co1 0.00033 -0.00015 0.00333
Co2 0.00071 0.00023 0.00240
Co3 0.00997 -0.00434 -0.01677

F9 moved by 0.01500 0.00000 0.00000
F1 -0.00064 0.00024 -0.00022
F2 0.00068 -0.00010 0.00106
F3 0.00002 -0.00121 0.00081
F4 -0.00021 0.00152 -0.00035
F5 -0.00163 0.00268 -0.00316
F6 -0.00068 0.00003 0.00109
F7 0.00058 0.00007 -0.00043
F8 0.01579 -0.01173 0.00597
F9 -0.07423 -0.00884 -0.13079
F10 0.00032 0.00125 0.00089
F11 -0.00025 -0.00108 -0.00079
F12 -0.00143 0.00021 0.00291
F13 0.00118 -0.00468 -0.00638
F14 -0.00058 -0.00026 -0.00032
F15 0.00029 -0.00121 0.00126
F16 -0.00026 -0.00129 -0.00502
F17 -0.00039 0.00116 -0.00076
F18 0.00179 -0.00005 -0.00073
F19 0.00715 -0.00062 -0.00190
F20 0.00052 -0.00005 0.00082
F21 -0.00079 -0.00005 0.00180
F22 0.00869 0.01060 0.00483
F23 0.00234 0.00005 -0.00047
F24 0.00054 -0.00053 0.00031
F25 -0.00072 -0.00026 0.00010
F26 0.00081 0.00016 0.00063
Mn1 0.00084 -0.00006 -0.00132
Mn2 0.00014 0.00012 -0.00184
Mn3 -0.01129 0.00359 0.00418
Mn4 0.00089 -0.00041 0.00079
Mn5 0.00037 0.00012 -0.00223
Co1 -0.00019 0.00006 -0.00066
Co2 -0.00008 -0.00007 -0.00161
Co3 0.05041 0.01064 0.13135

F9 moved by -0.01500 0.00000 0.00000
F1 -0.00101 -0.00012 -0.00077
F2 0.00058 -0.00041 0.00039
F3 0.00034 -0.00150 0.00077
F4 -0.00084 0.00085 -0.00269
F5 0.00037 -0.00157 0.00168
F6 -0.00063 0.00009 -0.00045
F7 0.00100 -0.00004 -0.00285
F8 -0.01410 0.00827 -0.00292
F9 0.07767 0.00909 0.13783
F10 0.00025 0.00112 0.00042
F11 -0.00028 -0.00120 -0.00131
F12 -0.00029 -0.00034 -0.00307
F13 -0.00167 0.00671 0.00466
F14 -0.00075 -0.00021 -0.00085
F15 0.00007 -0.00082 0.00068
F16 -0.00068 0.00123 -0.00245
F17 -0.00057 0.00156 -0.00129
F18 0.00063 0.00028 -0.00010
F19 -0.00610 0.00037 -0.00448
F20 0.00073 -0.00003 -0.00118
F21 -0.00060 -0.00002 0.00025
F22 -0.00730 -0.00998 -0.00206
F23 -0.00393 -0.00007 0.00724
F24 0.00080 -0.00033 0.00019
F25 -0.00059 0.00090 -0.00222
F26 0.00068 0.00026 0.00018
Mn1 -0.00136 0.00041 0.00352
Mn2 0.00100 -0.00073 0.00417
Mn3 0.01007 -0.00290 -0.00653
Mn4 -0.00057 0.00010 0.00274
Mn5 0.00017 0.00013 0.00111
Co1 0.00014 -0.00008 0.00185
Co2 0.00026 -0.00004 -0.00021
Co3 -0.05350 -0.01099 -0.13246

F9 moved by 0.00000 0.01500 0.00000
F1 -0.00081 0.00007 -0.00041
F2 0.00041 -0.00053 0.00078
F3 0.00020 -0.00129 0.00095
F4 -0.00002 0.00130 -0.00053
F5 0.00447 0.00780 -0.00919
F6 -0.00065 0.00001 0.00034
F7 0.00074 0.00002 -0.00132
F8 -0.00563 0.00113 -0.00085
F9 -0.00731 -0.02817 -0.02207
F10 0.00030 0.00122 0.00072
F11 -0.00027 -0.00113 -0.00098
F12 -0.00096 -0.00028 0.00025
F13 -0.00613 0.00593 0.00617
F14 -0.00065 -0.00023 -0.00051
F15 0.00013 -0.00096 0.00107
F16 -0.00185 0.00336 -0.00111
F17 -0.00046 0.00129 -0.00095
F18 0.00132 0.00084 -0.00014
F19 0.00057 -0.00067 -0.00401
F20 0.00067 -0.00003 0.00047
F21 -0.00073 -0.00004 0.00128
F22 0.01177 0.00962 0.00502
F23 -0.00070 0.00803 0.00288
F24 0.00064 -0.00056 0.00021
F25 -0.00112 0.00099 -0.00337
F26 0.00077 0.00018 0.00047
Mn1 -0.00009 0.00039 0.00048
Mn2 0.00069 0.00074 0.00118
Mn3 -0.00493 -0.01237 -0.00066
Mn4 -0.00031 -0.00086 0.00057
Mn5 0.00037 0.00013 -0.00114
Co1 -0.00005 0.00001 0.00030
Co2 0.00003 -0.00021 -0.00115
Co3 0.00958 0.00426 0.02509

F9 moved by 0.00000 -0.01500 0.00000
F1 -0.00084 0.00004 -0.00058
F2 0.00086 0.00003 0.00067
F3 0.00017 -0.00142 0.00063
F4 -0.00104 0.00108 -0.00252
F5 -0.00583 -0.00675 0.00799
F6 -0.00066 0.00011 0.00029
F7 0.00085 0.00000 -0.00196
F8 0.00707 -0.00431 0.00373
F9 0.01070 0.02954 0.03439
F10 0.00027 0.00115 0.00058
F11 -0.00026 -0.00114 -0.00112
F12 -0.00080 0.00013 -0.00051
F13 0.00553 -0.00385 -0.00786
F14 -0.00066 -0.00024 -0.00065
F15 0.00023 -0.00107 0.00088
F16 0.00098 -0.00352 -0.00648
F17 -0.00051 0.00142 -0.00110
F18 0.00108 -0.00062 -0.00067
F19 0.00053 0.00035 -0.00210
F20 0.00058 -0.00005 -0.00086
F21 -0.00064 -0.00003 0.00074
F22 -0.01031 -0.00910 -0.00222
F23 -0.00112 -0.00805 0.00396
F24 0.00068 -0.00029 0.00028
F25 -0.00021 -0.00035 0.00118
F26 0.00071 0.00023 0.00032
Mn1 -0.00045 -0.00003 0.00176
Mn2 0.00045 -0.00136 0.00116
Mn3 0.00385 0.01294 -0.00173
Mn4 0.00067 0.00055 0.00303
Mn5 0.00017 0.00012 0.00006
Co1 0.00001 -0.00003 0.00091
Co2 0.00016 0.00010 -0.00066
Co3 -0.01221 -0.00562 -0.03174

F9 moved by 0.00239 0.00017 0.01481
F1 -0.00004 0.00082 0.00088
F2 0.00127 0.00046 0.00196
F3 -0.00005 -0.00118 0.00199
F4 0.00059 0.00241 0.00136
F5 -0.00816 -0.01315 0.00843
F6 -0.00105 0.00021 0.00611
F7 -0.00001 0.00022 0.00416
F8 0.01130 -0.00826 0.00144
F9 -0.15085 -0.03094 -0.41483
F10 0.00044 0.00151 0.00200
F11 -0.00014 -0.00081 0.00032
F12 -0.00180 0.00075 0.00971
F13 -0.01103 0.01272 0.00685
F14 -0.00025 -0.00042 0.00081
F15 0.00054 -0.00176 0.00217
F16 -0.00179 0.00280 -0.00234
F17 0.00004 0.00048 0.00031
F18 0.00145 0.00024 -0.00115
F19 0.00133 -0.00106 0.00180
F20 0.00031 -0.00013 0.00619
F21 -0.00130 -0.00016 0.00560
F22 0.00906 0.00911 0.00120
F23 0.00313 -0.00028 -0.00672
F24 0.00055 -0.00068 0.00147
F25 0.00070 -0.00268 0.00489
F26 0.00112 -0.00001 0.00174
Mn1 0.00199 -0.00033 -0.01071
Mn2 -0.00154 -0.00039 -0.00979
Mn3 -0.00006 0.00040 0.01762
Mn4 0.00018 -0.00062 -0.00522
Mn5 0.00106 0.00013 -0.01008
Co1 -0.00093 0.00037 -0.00634
Co2 -0.00016 -0.00026 -0.00583
Co3 0.14411 0.03047 0.38382

F9 moved by -0.00239 -0.00017 -0.01481
F1 -0.00160 -0.00068 -0.00185
F2 0.00000 -0.00096 -0.00049
F3 0.00040 -0.00150 -0.00041
F4 -0.00168 -0.00008 -0.00447
F5 0.00657 0.01381 -0.00974
F6 -0.00026 -0.00009 -0.00535
F7 0.00156 -0.00019 -0.00729
F8 -0.00958 0.00490 0.00120
F9 0.13911 0.02825 0.39108
F10 0.00014 0.00086 -0.00067
F11 -0.00040 -0.00147 -0.00239
F12 0.00012 -0.00085 -0.00935
F13 0.01011 -0.01037 -0.00855
F14 -0.00107 -0.00005 -0.00195
F15 -0.00017 -0.00027 -0.00020
F16 0.00087 -0.00288 -0.00511
F17 -0.00099 0.00221 -0.00233
F18 0.00097 -0.00001 0.00023
F19 -0.00033 0.00078 -0.00788
F20 0.00094 0.00004 -0.00644
F21 -0.00009 0.00008 -0.00349
F22 -0.00764 -0.00844 0.00133
F23 -0.00456 0.00025 0.01327
F24 0.00077 -0.00019 -0.00097
F25 -0.00204 0.00344 -0.00723
F26 0.00037 0.00042 -0.00091
Mn1 -0.00243 0.00067 0.01269
Mn2 0.00268 -0.00024 0.01191
Mn3 -0.00119 0.00015 -0.01940
Mn4 0.00014 0.00033 0.00866
Mn5 -0.00050 0.00013 0.00881
Co1 0.00087 -0.00038 0.00740
Co2 0.00035 0.00014 0.00398
Co3 -0.13144 -0.02782 -0.35425

F10 moved by 0.01500 0.00000 0.00000
F1 -0.00173 -0.00024 0.00100
F2 0.00114 0.00003 0.00140
F3 0.00076 -0.00197 0.00075
F4 -0.00070 0.00153 -0.00155
F5 -0.00065 0.00055 -0.00064
F6 0.00085 0.00253 -0.00835
F7 0.00585 0.00230 0.00409
F8 0.00073 -0.00158 0.00150
F9 0.00117 0.00026 0.00493
F10 -0.13453 -0.10047 -0.00547
F11 0.00205 0.00663 0.00203
F12 -0.00104 0.00002 0.00087
F13 -0.00027 0.00101 -0.00082
F14 0.02798 0.00487 0.00425
F15 0.00059 -0.00150 0.00128
F16 -0.00039 0.00001 -0.00357
F17 -0.00087 0.00182 -0.00099
F18 0.00114 0.00007 -0.00042
F19 0.00093 -0.00026 -0.00367
F20 -0.00131 -0.00060 0.00075
F21 0.00397 0.00999 -0.00417
F22 0.00066 0.00019 0.00142
F23 -0.00082 0.00000 0.00352
F24 0.00125 0.00026 0.00031
F25 -0.00084 0.00010 -0.00098
F26 -0.00369 -0.00473 -0.00074
Mn1 -0.00035 -0.00062 -0.00225
Mn2 -0.00141 0.00015 0.00314
Mn3 -0.00055 0.00032 -0.00147
Mn4 -0.00005 -0.00021 -0.00006
Mn5 0.06504 0.05745 0.01193
Co1 0.03486 0.02215 -0.00712
Co2 0.00110 0.00026 0.00133
Co3 -0.00090 -0.00031 -0.00239

F10 moved by -0.01500 0.00000 0.00000
F1 0.00012 0.00037 -0.00191
F2 0.00012 -0.00053 0.00004
F3 -0.00040 -0.00074 0.00084
F4 -0.00035 0.00085 -0.00149
F5 -0.00073 0.00046 -0.00074
F6 -0.00212 -0.00242 0.00896
F7 -0.00432 -0.00235 -0.00750
F8 0.00078 -0.00167 0.00136
F9 0.00110 0.00022 0.00464
F10 0.13684 0.10191 0.00471
F11 -0.00227 -0.00839 -0.00403
F12 -0.00072 -0.00016 -0.00115
F13 -0.00033 0.00110 -0.00093
F14 -0.02858 -0.00494 -0.00488
F15 -0.00023 -0.00054 0.00068
F16 -0.00056 -0.00005 -0.00390
F17 -0.00008 0.00090 -0.00107
F18 0.00125 0.00015 -0.00041
F19 0.00017 -0.00005 -0.00247
F20 0.00248 0.00039 -0.00107
F21 -0.00530 -0.00982 0.00589
F22 0.00068 0.00031 0.00129
F23 -0.00078 0.00000 0.00323
F24 0.00007 -0.00111 0.00017
F25 -0.00048 0.00054 -0.00116
F26 0.00501 0.00520 0.00145
Mn1 -0.00024 0.00095 0.00450
Mn2 0.00254 -0.00075 -0.00077
Mn3 -0.00056 0.00029 -0.00080
Mn4 0.00038 -0.00010 0.00361
Mn5 -0.06339 -0.05442 -0.01225
Co1 -0.03860 -0.02502 0.00939
Co2 -0.00088 -0.00035 -0.00314
Co3 -0.00064 -0.00022 -0.00128

F10 moved by 0.00000 0.01500 0.00000
F1 -0.00068 -0.00112 0.00194
F2 0.00127 0.00024 0.00150
F3 0.00089 -0.00221 0.00076
F4 -0.00080 0.00165 -0.00144
F5 -0.00062 0.00058 -0.00057
F6 0.00270 0.00243 -0.00893
F7 0.00326 0.00146 0.00329
F8 0.00073 -0.00158 0.00157
F9 0.00120 0.00027 0.00511
F10 -0.10425 -0.22094 -0.03486
F11 0.00739 0.01809 -0.00067
F12 -0.00102 0.00007 0.00141
F13 -0.00024 0.00098 -0.00075
F14 0.00249 -0.00509 -0.00089
F15 0.00059 -0.00161 0.00124
F16 -0.00032 0.00000 -0.00328
F17 -0.00097 0.00228 -0.00107
F18 0.00111 0.00005 -0.00027
F19 0.00094 -0.00026 -0.00373
F20 0.00215 0.00212 0.00646
F21 0.00609 0.00739 -0.00464
F22 0.00067 0.00017 0.00150
F23 -0.00084 0.00000 0.00370
F24 0.00148 0.00062 0.00035
F25 -0.00088 -0.00001 -0.00089
F26 -0.00407 0.03058 0.00114
Mn1 -0.00118 -0.00119 -0.00367
Mn2 -0.00122 0.00004 0.00329
Mn3 -0.00056 0.00032 -0.00194
Mn4 -0.00042 0.00004 -0.00136
Mn5 0.07365 0.15866 0.03394
Co1 0.01156 0.00564 0.00306
Co2 0.00086 0.00063 0.00143
Co3 -0.00097 -0.00034 -0.00294

F10 moved by 0.00000 -0.01500 0.00000
F1 -0.00096 0.00128 -0.00284
F2 0.00001 -0.00073 -0.00003
F3 -0.00051 -0.00050 0.00080
F4 -0.00026 0.00074 -0.00160
F5 -0.00077 0.00043 -0.00081
F6 -0.00401 -0.00224 0.00950
F7 -0.00166 -0.00137 -0.00649
F8 0.00077 -0.00170 0.00129
F9 0.00107 0.00021 0.00447
F10 0.09831 0.21049 0.03188
F11 -0.00699 -0.01931 -0.00112
F12 -0.00074 -0.00022 -0.00166
F13 -0.00036 0.00115 -0.00100
F14 -0.00363 0.00408 -0.00037
F15 -0.00023 -0.00043 0.00071
F16 -0.00063 -0.00005 -0.00419
F17 -0.00001 0.00043 -0.00098
F18 0.00129 0.00018 -0.00052
F19 0.00016 -0.00005 -0.00240
F20 -0.00096 -0.00232 -0.00656
F21 -0.00724 -0.00739 0.00619
F22 0.00068 0.00032 0.00121
F23 -0.00076 0.00000 0.00306
F24 -0.00011 -0.00145 0.00016
F25 -0.00044 0.00064 -0.00125
F26 0.00512 -0.02949 -0.00034
Mn1 0.00060 0.00146 0.00579
Mn2 0.00231 -0.00066 -0.00091
Mn3 -0.00054 0.00029 -0.00038
Mn4 0.00074 -0.00034 0.00484
Mn5 -0.06562 -0.14569 -0.03126
Co1 -0.01346 -0.00688 -0.00142
Co2 -0.00062 -0.00069 -0.00321
Co3 -0.00056 -0.00020 -0.00076

F10 moved by 0.00239 0.00017 0.01481
F1 0.00114 0.00136 0.00802
F2 0.00083 -0.00014 0.00123
F3 0.00063 -0.00186 0.00117
F4 -0.00049 0.00107 -0.00095
F5 -0.00052 0.00061 -0.00015
F6 -0.00441 -0.00262 0.00580
F7 0.00307 0.00200 0.00055
F8 0.00083 -0.00173 0.00197
F9 0.00137 0.00031 0.00610
F10 -0.02798 -0.05088 -0.06719
F11 0.00294 0.00028 -0.00742
F12 -0.00080 0.00020 0.00266
F13 -0.00020 0.00090 -0.00034
F14 0.00779 0.00477 -0.00187
F15 0.00025 -0.00110 0.00124
F16 -0.00036 -0.00004 -0.00244
F17 -0.00053 0.00148 -0.00075
F18 0.00092 0.00015 0.00177
F19 0.00025 -0.00001 -0.00167
F20 0.00481 0.01116 0.00932
F21 -0.00791 -0.01031 -0.00133
F22 0.00080 0.00027 0.00192
F23 -0.00110 0.00009 0.00476
F24 0.00156 0.00055 0.00075
F25 -0.00055 0.00041 -0.00057
F26 -0.00015 -0.00134 -0.00418
Mn1 -0.00316 -0.00205 -0.00401
Mn2 0.00091 -0.00085 -0.00295
Mn3 -0.00038 0.00025 -0.00495
Mn4 -0.00024 0.00021 -0.00242
Mn5 0.03283 0.05033 0.05135
Co1 -0.01197 -0.00431 0.01332
Co2 0.00100 0.00127 -0.00322
Co3 -0.00120 -0.00043 -0.00569

F10 moved by -0.00239 -0.00017 -0.01481
F1 -0.00286 -0.00130 -0.00941
F2 0.00044 -0.00036 0.00022
F3 -0.00026 -0.00084 0.00040
F4 -0.00056 0.00131 -0.00208
F5 -0.00087 0.00040 -0.00123
F6 0.00299 0.00265 -0.00513
F7 -0.00157 -0.00202 -0.00381
F8 0.00067 -0.00154 0.00089
F9 0.00089 0.00017 0.00347
F10 0.02761 0.05198 0.06934
F11 -0.00342 -0.00239 0.00530
F12 -0.00097 -0.00035 -0.00294
F13 -0.00040 0.00123 -0.00142
F14 -0.00885 -0.00525 0.00064
F15 0.00012 -0.00094 0.00070
F16 -0.00059 0.00000 -0.00502
F17 -0.00044 0.00122 -0.00129
F18 0.00148 0.00008 -0.00258
F19 0.00086 -0.00030 -0.00448
F20 -0.00349 -0.01078 -0.00909
F21 0.00665 0.01031 0.00327
F22 0.00056 0.00022 0.00078
F23 -0.00050 -0.00009 0.00199
F24 -0.00024 -0.00142 -0.00025
F25 -0.00077 0.00023 -0.00158
F26 0.00161 0.00166 0.00503
Mn1 0.00269 0.00244 0.00620
Mn2 0.00020 0.00023 0.00534
Mn3 -0.00072 0.00035 0.00267
Mn4 0.00056 -0.00049 0.00593
Mn5 -0.03206 -0.04950 -0.05307
Co1 0.01241 0.00457 -0.01246
Co2 -0.00082 -0.00140 0.00140
Co3 -0.00033 -0.00011 0.00204

F11 moved by 0.01500 0.00000 0.00000
F1 -0.00006 0.00060 0.00018
F2 -0.00069 -0.00064 0.00250
F3 -0.00018 -0.00082 0.00082
F4 -0.00023 0.00079 -0.00149
F5 -0.00072 0.00047 -0.00063
F6 0.00603 0.00280 0.00653
F7 0.00202 0.00174 -0.00887
F8 0.00080 -0.00173 0.00146
F9 0.00115 0.00024 0.00491
F10 0.00228 0.00809 0.00338
F11 -0.13711 -0.10264 -0.00783
F12 -0.00058 -0.00021 -0.00106
F13 -0.00033 0.00109 -0.00082
F14 -0.00486 -0.00470 -0.00166
F15 -0.00003 -0.00076 0.00102
F16 -0.00060 -0.00007 -0.00382
F17 0.00010 0.00067 -0.00070
F18 0.00120 0.00015 0.00019
F19 0.00032 -0.00009 -0.00241
F20 0.00392 0.00782 -0.00600
F21 -0.00349 -0.00090 0.00049
F22 0.00073 0.00033 0.00138
F23 -0.00085 0.00002 0.00353
F24 0.00023 -0.00086 0.00038
F25 -0.00022 0.00090 -0.00099
F26 0.02837 0.00522 0.00496
Mn1 -0.00204 0.00076 0.00283
Mn2 0.00056 -0.00098 -0.00220
Mn3 -0.00048 0.00027 -0.00165
Mn4 0.00171 0.00037 0.00454
Mn5 0.06383 0.05690 0.01419
Co1 0.03982 0.02540 -0.00883
Co2 0.00012 0.00000 -0.00257
Co3 -0.00069 -0.00026 -0.00197

F11 moved by -0.01500 0.00000 0.00000
F1 -0.00159 -0.00049 -0.00117
F2 0.00192 0.00012 -0.00114
F3 0.00055 -0.00188 0.00076
F4 -0.00082 0.00159 -0.00155
F5 -0.00067 0.00054 -0.00075
F6 -0.00726 -0.00258 -0.00575
F7 -0.00046 -0.00171 0.00565
F8 0.00070 -0.00154 0.00140
F9 0.00112 0.00024 0.00466
F10 -0.00203 -0.00626 -0.00219
F11 0.13462 0.10118 0.00775
F12 -0.00118 0.00006 0.00077
F13 -0.00027 0.00103 -0.00094
F14 0.00370 0.00415 0.00060
F15 0.00039 -0.00127 0.00093
F16 -0.00035 0.00003 -0.00365
F17 -0.00106 0.00205 -0.00136
F18 0.00120 0.00008 -0.00102
F19 0.00078 -0.00022 -0.00372
F20 -0.00269 -0.00807 0.00593
F21 0.00222 0.00099 0.00149
F22 0.00063 0.00016 0.00132
F23 -0.00074 -0.00002 0.00322
F24 0.00110 0.00001 0.00012
F25 -0.00110 -0.00027 -0.00115
F26 -0.02761 -0.00520 -0.00466
Mn1 0.00151 -0.00041 -0.00064
Mn2 0.00063 0.00039 0.00454
Mn3 -0.00063 0.00033 -0.00062
Mn4 -0.00142 -0.00071 -0.00100
Mn5 -0.06435 -0.05941 -0.01597
Co1 -0.03606 -0.02253 0.00891
Co2 0.00008 -0.00011 0.00076
Co3 -0.00084 -0.00028 -0.00168

F11 moved by 0.00000 0.01500 0.00000
F1 0.00013 0.00087 0.00032
F2 0.00068 -0.00212 0.00325
F3 -0.00036 -0.00061 0.00096
F4 -0.00026 0.00069 -0.00147
F5 -0.00070 0.00046 -0.00055
F6 0.00243 0.00168 0.00493
F7 0.00336 0.00157 -0.00926
F8 0.00083 -0.00177 0.00154
F9 0.00119 0.00024 0.00511
F10 0.00733 0.01935 0.00042
F11 -0.09892 -0.21314 -0.03837
F12 -0.00058 -0.00020 -0.00094
F13 -0.00033 0.00109 -0.00074
F14 -0.00457 0.02826 0.00035
F15 0.00001 -0.00041 0.00092
F16 -0.00064 -0.00011 -0.00358
F17 0.00014 0.00049 -0.00063
F18 0.00114 0.00018 0.00070
F19 0.00029 -0.00004 -0.00209
F20 0.00539 0.00584 -0.00722
F21 0.00086 0.00314 0.00721
F22 0.00076 0.00036 0.00146
F23 -0.00092 0.00004 0.00375
F24 0.00015 -0.00102 0.00052
F25 -0.00009 0.00116 -0.00095
F26 0.00385 -0.00402 0.00021
Mn1 -0.00178 0.00070 0.00281
Mn2 -0.00026 -0.00147 -0.00332
Mn3 -0.00041 0.00026 -0.00228
Mn4 0.00181 0.00086 0.00466
Mn5 0.06703 0.15100 0.03531
Co1 0.01320 0.00672 0.00305
Co2 -0.00004 0.00020 -0.00376
Co3 -0.00073 -0.00027 -0.00248

F11 moved by 0.00000 -0.01500 0.00000
F1 -0.00181 -0.00076 -0.00134
F2 0.00055 0.00158 -0.00195
F3 0.00073 -0.00210 0.00060
F4 -0.00080 0.00170 -0.00157
F5 -0.00068 0.00055 -0.00084
F6 -0.00375 -0.00164 -0.00436
F7 -0.00178 -0.00159 0.00608
F8 0.00067 -0.00150 0.00132
F9 0.00108 0.00024 0.00445
F10 -0.00771 -0.01805 0.00058
F11 0.10510 0.22416 0.04062
F12 -0.00118 0.00005 0.00063
F13 -0.00027 0.00104 -0.00103
F14 0.00368 -0.02932 -0.00150
F15 0.00036 -0.00163 0.00104
F16 -0.00030 0.00007 -0.00389
F17 -0.00112 0.00222 -0.00141
F18 0.00126 0.00005 -0.00154
F19 0.00081 -0.00028 -0.00407
F20 -0.00430 -0.00596 0.00730
F21 -0.00216 -0.00307 -0.00550
F22 0.00060 0.00013 0.00124
F23 -0.00068 -0.00004 0.00299
F24 0.00119 0.00017 -0.00002
F25 -0.00126 -0.00054 -0.00119
F26 -0.00256 0.00498 0.00070
Mn1 0.00127 -0.00035 -0.00062
Mn2 0.00144 0.00094 0.00577
Mn3 -0.00069 0.00035 0.00004
Mn4 -0.00156 -0.00125 -0.00115
Mn5 -0.07419 -0.16405 -0.04013
Co1 -0.01141 -0.00554 -0.00230
Co2 0.00025 -0.00032 0.00201
Co3 -0.00079 -0.00026 -0.00113

F11 moved by 0.00239 0.00017 0.01481
F1 -0.00051 0.00025 0.00016
F2 0.00255 0.00084 0.01362
F3 0.00016 -0.00144 0.00142
F4 -0.00032 0.00090 -0.00118
F5 -0.00053 0.00059 -0.00015
F6 0.00220 0.00244 0.00107
F7 -0.00214 -0.00179 0.00408
F8 0.00083 -0.00175 0.00197
F9 0.00139 0.00031 0.00614
F10 0.00369 0.00269 -0.00574
F11 -0.03033 -0.05812 -0.07591
F12 -0.00100 0.00018 0.00273
F13 -0.00021 0.00091 -0.00034
F14 -0.00155 -0.00186 -0.00504
F15 0.00032 -0.00105 0.00100
F16 -0.00061 -0.00014 -0.00261
F17 -0.00042 0.00125 -0.00058
F18 0.00093 0.00026 0.00196
F19 0.00051 0.00012 -0.00154
F20 -0.00605 -0.00878 -0.00308
F21 0.00422 0.01431 0.01169
F22 0.00081 0.00030 0.00191
F23 -0.00113 0.00010 0.00477
F24 0.00082 -0.00033 0.00083
F25 0.00020 0.00120 -0.00063
F26 0.00876 0.00534 -0.00077
Mn1 0.00030 -0.00041 -0.00383
Mn2 -0.00285 -0.00277 -0.00261
Mn3 -0.00033 0.00023 -0.00495
Mn4 0.00221 0.00175 -0.00051
Mn5 0.03123 0.04891 0.05289
Co1 -0.01153 -0.00400 0.01330
Co2 -0.00040 0.00000 -0.00441
Co3 -0.00121 -0.00042 -0.00570

F11 moved by -0.00239 -0.00017 -0.01481
F1 -0.00116 -0.00014 -0.00116
F2 -0.00122 -0.00128 -0.01146
F3 0.00022 -0.00127 0.00015
F4 -0.00072 0.00148 -0.00185
F5 -0.00086 0.00042 -0.00123
F6 -0.00343 -0.00226 -0.00046
F7 0.00381 0.00189 -0.00740
F8 0.00067 -0.00152 0.00090
F9 0.00088 0.00017 0.00344
F10 -0.00316 -0.00048 0.00706
F11 0.03066 0.05713 0.07286
F12 -0.00077 -0.00032 -0.00299
F13 -0.00039 0.00121 -0.00141
F14 0.00026 0.00147 0.00383
F15 0.00005 -0.00098 0.00094
F16 -0.00034 0.00009 -0.00485
F17 -0.00055 0.00146 -0.00146
F18 0.00147 -0.00003 -0.00276
F19 0.00060 -0.00042 -0.00459
F20 0.00717 0.00862 0.00277
F21 -0.00569 -0.01499 -0.01034
F22 0.00055 0.00019 0.00080
F23 -0.00047 -0.00010 0.00199
F24 0.00052 -0.00052 -0.00033
F25 -0.00150 -0.00054 -0.00152
F26 -0.00753 -0.00491 0.00164
Mn1 -0.00081 0.00077 0.00600
Mn2 0.00391 0.00211 0.00499
Mn3 -0.00078 0.00037 0.00264
Mn4 -0.00185 -0.00203 0.00408
Mn5 -0.03083 -0.04908 -0.05325
Co1 0.01101 0.00370 -0.01177
Co2 0.00060 -0.00012 0.00261
Co3 -0.00032 -0.00012 0.00202

F12 moved by 0.01500 0.00000 0.00000
F1 -0.00150 0.00311 0.00885
F2 0.00061 -0.00024 0.00059
F3 0.00351 -0.00623 -0.00569
F4 -0.00055 0.00125 -0.00163
F5 0.00558 0.00764 0.00311
F6 -0.00062 0.00006 -0.00049
F7 -0.00348 -0.00011 -0.00362
F8 0.00321 -0.00615 -0.00351
F9 0.00056 0.00016 0.00390
F10 0.00013 0.00104 0.00077
F11 0.00003 -0.00084 -0.00122
F12 -0.08829 0.00323 0.03135
F13 0.01196 -0.00700 0.00458
F14 -0.00043 -0.00057 -0.00079
F15 0.00018 -0.00099 0.00084
F16 -0.00053 -0.00004 -0.00409
F17 -0.00266 -0.00006 0.00372
F18 0.00416 -0.00010 -0.00155
F19 0.00072 -0.00019 -0.00345
F20 0.00063 -0.00004 -0.00077
F21 -0.00048 0.00003 0.00115
F22 0.00137 0.00286 -0.00182
F23 -0.00026 -0.00016 0.00288
F24 0.01278 0.00362 -0.01112
F25 -0.00070 0.00026 -0.00118
F26 0.00059 0.00042 0.00049
Mn1 0.04988 -0.00465 -0.04970
Mn2 0.00042 -0.00027 0.00219
Mn3 -0.00847 0.00302 0.00188
Mn4 0.00028 -0.00012 0.00270
Mn5 -0.00017 0.00007 -0.00049
Co1 0.00039 -0.00012 0.00151
Co2 -0.00355 -0.00065 -0.00430
Co3 0.01469 0.00176 0.02474

F12 moved by -0.01500 0.00000 0.00000
F1 -0.00013 -0.00290 -0.00976
F2 0.00065 -0.00026 0.00086
F3 -0.00319 0.00372 0.00739
F4 -0.00050 0.00112 -0.00141
F5 -0.00699 -0.00672 -0.00459
F6 -0.00069 0.00007 0.00112
F7 0.00506 0.00014 0.00052
F8 -0.00175 0.00288 0.00632
F9 0.00169 0.00032 0.00565
F10 0.00044 0.00132 0.00053
F11 -0.00056 -0.00143 -0.00088
F12 0.08631 -0.00345 -0.03248
F13 -0.01278 0.00934 -0.00658
F14 -0.00089 0.00009 -0.00038
F15 0.00018 -0.00104 0.00111
F16 -0.00042 0.00000 -0.00338
F17 0.00168 0.00274 -0.00584
F18 -0.00176 0.00032 0.00069
F19 0.00039 -0.00012 -0.00269
F20 0.00062 -0.00004 0.00042
F21 -0.00090 -0.00011 0.00090
F22 -0.00008 -0.00241 0.00454
F23 -0.00134 0.00016 0.00386
F24 -0.01189 -0.00475 0.01208
F25 -0.00062 0.00038 -0.00096
F26 0.00089 0.00000 0.00032
Mn1 -0.04985 0.00508 0.05276
Mn2 0.00072 -0.00034 0.00015
Mn3 0.00737 -0.00247 -0.00411
Mn4 0.00006 -0.00018 0.00086
Mn5 0.00071 0.00019 -0.00064
Co1 -0.00044 0.00010 -0.00032
Co2 0.00375 0.00057 0.00244
Co3 -0.01576 -0.00232 -0.02871

F12 moved by 0.00000 0.01500 0.00000
F1 -0.00035 0.00060 0.00643
F2 0.00068 -0.00023 0.00093
F3 -0.00835 0.00533 0.01106
F4 -0.00048 0.00115 -0.00130
F5 0.00870 0.00892 0.00397
F6 -0.00073 0.00007 0.00129
F7 0.00042 -0.00422 0.00029
F8 -0.00278 0.00179 0.00599
F9 0.00139 0.00003 0.00553
F10 0.00037 0.00133 0.00091
F11 -0.00040 -0.00126 -0.00078
F12 0.00220 -0.05677 -0.01546
F13 -0.00607 0.00390 -0.00479
F14 -0.00068 -0.00014 -0.00038
F15 0.00020 -0.00108 0.00117
F16 -0.00044 0.00005 -0.00335
F17 0.00031 0.00315 -0.01257
F18 0.00127 0.00849 -0.00198
F19 0.00044 -0.00014 -0.00252
F20 0.00060 -0.00004 0.00084
F21 -0.00085 0.00010 0.00144
F22 0.00377 0.00444 -0.00477
F23 -0.00063 0.00045 0.00355
F24 0.00565 -0.00123 -0.00600
F25 -0.00061 0.00033 -0.00087
F26 0.00081 0.00012 0.00039
Mn1 -0.00268 0.03158 0.01162
Mn2 0.00061 -0.00030 -0.00035
Mn3 -0.00378 -0.00780 -0.00014
Mn4 0.00006 -0.00021 0.00049
Mn5 0.00053 0.00004 -0.00165
Co1 -0.00031 0.00013 -0.00065
Co2 0.00152 -0.00397 0.00074
Co3 -0.00040 0.00543 0.00074

F12 moved by 0.00000 -0.01500 0.00000
F1 -0.00125 -0.00049 -0.00731
F2 0.00058 -0.00027 0.00053
F3 0.00840 -0.00780 -0.00920
F4 -0.00057 0.00123 -0.00174
F5 -0.01028 -0.00803 -0.00549
F6 -0.00058 0.00005 -0.00067
F7 0.00112 0.00423 -0.00347
F8 0.00430 -0.00505 -0.00320
F9 0.00084 0.00045 0.00399
F10 0.00019 0.00104 0.00039
F11 -0.00013 -0.00100 -0.00132
F12 -0.00444 0.05674 0.01543
F13 0.00546 -0.00184 0.00301
F14 -0.00063 -0.00034 -0.00079
F15 0.00016 -0.00095 0.00078
F16 -0.00051 -0.00009 -0.00413
F17 -0.00121 -0.00051 0.01077
F18 0.00134 -0.00827 0.00112
F19 0.00067 -0.00016 -0.00362
F20 0.00065 -0.00004 -0.00120
F21 -0.00052 -0.00017 0.00060
F22 -0.00241 -0.00396 0.00737
F23 -0.00096 -0.00045 0.00318
F24 -0.00438 0.00042 0.00648
F25 -0.00071 0.00031 -0.00127
F26 0.00067 0.00031 0.00042
Mn1 0.00263 -0.03143 -0.01052
Mn2 0.00052 -0.00031 0.00270
Mn3 0.00269 0.00846 -0.00207
Mn4 0.00028 -0.00008 0.00309
Mn5 0.00001 0.00022 0.00054
Co1 0.00027 -0.00015 0.00186
Co2 -0.00133 0.00383 -0.00261
Co3 -0.00087 -0.00588 -0.00382

F12 moved by 0.00239 0.00017 0.01481
F1 0.00211 0.00673 0.00927
F2 0.00132 0.00009 0.00332
F3 -0.00534 0.00517 -0.00255
F4 0.00005 0.00074 0.00109
F5 0.01014 0.01294 -0.00162
F6 -0.00164 0.00028 0.01299
F7 -0.00418 0.00121 0.01554
F8 -0.00993 0.01031 0.00991
F9 0.00395 0.00060 0.01362
F10 0.00126 0.00268 0.00331
F11 -0.00112 -0.00186 0.00196
F12 0.02023 -0.01580 -0.24553
F13 0.01367 -0.00908 -0.00057
F14 -0.00085 0.00069 0.00253
F15 0.00046 -0.00185 0.00355
F16 0.00013 0.00051 0.00142
F17 0.00012 -0.00556 0.00909
F18 0.00239 -0.00102 -0.02361
F19 -0.00098 0.00017 0.00422
F20 0.00042 -0.00003 0.01336
F21 -0.00197 -0.00019 0.00661
F22 -0.00747 -0.01427 0.01151
F23 -0.00026 0.00019 0.00354
F24 -0.00542 -0.00378 -0.00360
F25 0.00010 0.00037 0.00176
F26 0.00225 -0.00112 0.00288
Mn1 -0.02465 0.00794 0.14384
Mn2 0.00125 -0.00063 -0.01881
Mn3 -0.00146 0.00177 0.01617
Mn4 -0.00144 -0.00084 -0.01512
Mn5 0.00228 -0.00004 -0.01719
Co1 -0.00320 0.00118 -0.01585
Co2 0.00036 0.00058 0.01490
Co3 0.00741 0.00189 0.03791

F12 moved by -0.00239 -0.00017 -0.01481
F1 -0.00342 -0.00620 -0.00986
F2 -0.00005 -0.00060 -0.00186
F3 0.00561 -0.00767 0.00374
F4 -0.00110 0.00163 -0.00411
F5 -0.01158 -0.01204 0.00032
F6 0.00032 -0.00016 -0.01235
F7 0.00539 -0.00110 -0.01754
F8 0.01167 -0.01382 -0.00725
F9 -0.00179 -0.00012 -0.00422
F10 -0.00069 -0.00031 -0.00198
F11 0.00060 -0.00041 -0.00402
F12 -0.01513 0.01493 0.23910
F13 -0.01444 0.01125 -0.00110
F14 -0.00045 -0.00117 -0.00366
F15 -0.00009 -0.00018 -0.00159
F16 -0.00107 -0.00055 -0.00882
F17 -0.00095 0.00778 -0.01080
F18 -0.00015 0.00126 0.02280
F19 0.00207 -0.00047 -0.01029
F20 0.00082 -0.00005 -0.01362
F21 0.00059 0.00012 -0.00457
F22 0.00896 0.01507 -0.00903
F23 -0.00133 -0.00019 0.00323
F24 0.00661 0.00275 0.00365
F25 -0.00141 0.00028 -0.00389
F26 -0.00077 0.00154 -0.00204
Mn1 0.01981 -0.00631 -0.12855
Mn2 -0.00011 0.00001 0.02106
Mn3 0.00034 -0.00112 -0.01875
Mn4 0.00176 0.00054 0.01856
Mn5 -0.00174 0.00028 0.01596
Co1 0.00305 -0.00116 0.01680
Co2 -0.00018 -0.00073 -0.01639
Co3 -0.01115 -0.00306 -0.04909

F13 moved by 0.01500 0.00000 0.00000
F1 -0.00028 0.00069 -0.00052
F2 0.00063 -0.00032 0.00079
F3 -0.00033 -0.00059 0.00278
F4 -0.00058 0.00098 -0.00150
F5 -0.00722 0.00072 -0.00168
F6 -0.00071 0.00007 0.00071
F7 0.00057 0.00003 -0.00056
F8 0.01369 -0.02042 0.00439
F9 0.00250 -0.00562 -0.00613
F10 0.00032 0.00124 0.00075
F11 -0.00030 -0.00117 -0.00095
F12 0.01165 -0.00595 0.01239
F13 -0.13096 0.09133 -0.00147
F14 -0.00067 -0.00020 -0.00047
F15 0.00017 -0.00099 0.00106
F16 -0.00044 -0.00023 -0.00337
F17 0.00007 0.00057 -0.00093
F18 0.00759 -0.00996 -0.00731
F19 0.00038 -0.00003 -0.00286
F20 0.00063 -0.00003 0.00034
F21 -0.00076 -0.00005 0.00126
F22 0.03057 0.00027 0.00514
F23 -0.00413 0.00053 0.00394
F24 -0.00002 -0.00104 0.00038
F25 -0.00073 0.00058 -0.00113
F26 0.00080 0.00016 0.00049
Mn1 0.00040 0.00041 -0.00415
Mn2 0.00097 -0.00038 0.00085
Mn3 0.05200 -0.03536 0.00994
Mn4 0.00008 -0.00011 0.00105
Mn5 0.00036 0.00014 -0.00117
Co1 -0.00015 0.00003 0.00002
Co2 0.00125 0.00041 0.00229
Co3 0.02264 -0.01571 -0.01456

F13 moved by -0.01500 0.00000 0.00000
F1 -0.00138 -0.00057 -0.00047
F2 0.00064 -0.00018 0.00066
F3 0.00066 -0.00211 -0.00126
F4 -0.00047 0.00139 -0.00153
F5 0.00582 0.00022 0.00040
F6 -0.00060 0.00006 -0.00008
F7 0.00100 0.00000 -0.00269
F8 -0.01222 0.01728 -0.00159
F9 -0.00033 0.00603 0.01560
F10 0.00026 0.00113 0.00055
F11 -0.00024 -0.00111 -0.00115
F12 -0.01309 0.00560 -0.01223
F13 0.12890 -0.08970 0.00228
F14 -0.00065 -0.00026 -0.00069
F15 0.00019 -0.00104 0.00088
F16 -0.00052 0.00018 -0.00410
F17 -0.00104 0.00214 -0.00111
F18 -0.00529 0.01046 0.00671
F19 0.00073 -0.00027 -0.00328
F20 0.00061 -0.00005 -0.00071
F21 -0.00061 -0.00002 0.00075
F22 -0.02965 0.00058 -0.00290
F23 0.00266 -0.00073 0.00285
F24 0.00134 0.00019 0.00009
F25 -0.00060 0.00007 -0.00102
F26 0.00069 0.00026 0.00031
Mn1 -0.00083 -0.00010 0.00633
Mn2 0.00017 -0.00024 0.00149
Mn3 -0.05479 0.03902 -0.01323
Mn4 0.00026 -0.00019 0.00253
Mn5 0.00018 0.00012 0.00008
Co1 0.00010 -0.00005 0.00118
Co2 -0.00110 -0.00051 -0.00410
Co3 -0.02079 0.01240 0.00928

F13 moved by 0.00000 0.01500 0.00000
F1 -0.00145 -0.00088 -0.00060
F2 0.00065 -0.00014 0.00061
F3 0.00107 -0.00263 0.00213
F4 -0.00052 0.00150 -0.00165
F5 0.00505 0.03506 -0.00182
F6 -0.00061 0.00006 -0.00025
F7 0.00099 -0.00012 -0.00289
F8 -0.01946 0.02229 0.00020
F9 -0.00457 0.00518 0.01727
F10 0.00024 0.00110 0.00049
F11 -0.00024 -0.00112 -0.00121
F12 -0.00901 0.00285 -0.00910
F13 0.09250 -0.18530 0.03065
F14 -0.00067 -0.00026 -0.00075
F15 0.00020 -0.00106 0.00083
F16 -0.00051 0.00020 -0.00435
F17 -0.00097 0.00208 -0.00107
F18 -0.00635 0.00757 0.00779
F19 0.00066 -0.00027 -0.00323
F20 0.00062 -0.00005 -0.00109
F21 -0.00060 0.00001 0.00055
F22 -0.00384 -0.00788 0.00148
F23 -0.00303 0.00404 -0.00320
F24 0.00068 0.00101 -0.00135
F25 -0.00065 -0.00001 -0.00108
F26 0.00067 0.00028 0.00025
Mn1 0.00001 0.00158 0.00741
Mn2 0.00031 -0.00030 0.00162
Mn3 -0.05270 0.10825 -0.03676
Mn4 0.00027 -0.00016 0.00314
Mn5 0.00014 0.00012 0.00054
Co1 0.00013 -0.00006 0.00148
Co2 -0.00089 -0.00076 -0.00398
Co3 0.00186 0.00784 -0.00224

F13 moved by 0.00000 -0.01500 0.00000
F1 -0.00021 0.00099 -0.00040
F2 0.00061 -0.00036 0.00084
F3 -0.00073 -0.00009 -0.00064
F4 -0.00053 0.00088 -0.00139
F5 -0.00612 -0.03360 0.00042
F6 -0.00070 0.00006 0.00086
F7 0.00059 0.00015 -0.00038
F8 0.02038 -0.02494 0.00250
F9 0.00686 -0.00461 -0.00787
F10 0.00033 0.00126 0.00081
F11 -0.00030 -0.00116 -0.00089
F12 0.00731 -0.00289 0.00891
F13 -0.08855 0.17878 -0.02796
F14 -0.00066 -0.00020 -0.00042
F15 0.00015 -0.00097 0.00111
F16 -0.00044 -0.00025 -0.00314
F17 -0.00001 0.00065 -0.00097
F18 0.00852 -0.00726 -0.00830
F19 0.00044 -0.00003 -0.00292
F20 0.00063 -0.00003 0.00070
F21 -0.00077 -0.00009 0.00145
F22 0.00508 0.00799 0.00133
F23 0.00150 -0.00419 0.00975
F24 0.00066 -0.00185 0.00187
F25 -0.00067 0.00065 -0.00107
F26 0.00082 0.00014 0.00055
Mn1 -0.00048 -0.00131 -0.00511
Mn2 0.00083 -0.00032 0.00074
Mn3 0.04544 -0.09806 0.03086
Mn4 0.00007 -0.00014 0.00047
Mn5 0.00040 0.00013 -0.00160
Co1 -0.00017 0.00005 -0.00026
Co2 0.00103 0.00068 0.00214
Co3 -0.00132 -0.01008 -0.00220

F13 moved by 0.00239 0.00017 0.01481
F1 -0.00048 0.00040 -0.00018
F2 0.00077 -0.00019 0.00122
F3 0.00266 -0.00045 0.00837
F4 -0.00047 0.00107 -0.00104
F5 -0.00193 0.00173 -0.00557
F6 -0.00088 0.00011 0.00263
F7 0.00080 -0.00011 -0.00004
F8 0.00535 -0.00541 -0.00380
F9 -0.00406 0.00621 0.01160
F10 0.00034 0.00131 0.00120
F11 -0.00021 -0.00100 -0.00050
F12 0.00660 -0.00486 0.00114
F13 -0.02154 0.04155 -0.09054
F14 -0.00049 -0.00031 -0.00002
F15 0.00024 -0.00118 0.00147
F16 -0.00030 0.00008 -0.00275
F17 0.00015 0.00055 -0.00062
F18 -0.00420 0.00731 -0.00571
F19 0.00019 -0.00008 -0.00166
F20 0.00055 -0.00005 0.00270
F21 -0.00101 -0.00008 0.00304
F22 0.00716 -0.00347 0.00076
F23 0.00549 -0.01502 0.01271
F24 0.00102 -0.00169 0.00185
F25 -0.00058 0.00038 -0.00062
F26 0.00089 0.00012 0.00095
Mn1 -0.00317 0.00301 -0.00360
Mn2 0.00086 -0.00037 -0.00264
Mn3 0.02556 -0.03994 0.05673
Mn4 -0.00019 -0.00028 -0.00153
Mn5 0.00067 0.00016 -0.00458
Co1 -0.00035 0.00013 -0.00212
Co2 0.00148 -0.00108 -0.00236
Co3 -0.02093 0.01143 0.02332

F13 moved by -0.00239 -0.00017 -0.01481
F1 -0.00117 -0.00029 -0.00081
F2 0.00050 -0.00032 0.00024
F3 -0.00218 -0.00218 -0.00647
F4 -0.00058 0.00131 -0.00199
F5 0.00059 -0.00078 0.00416
F6 -0.00043 0.00001 -0.00198
F7 0.00078 0.00013 -0.00322
F8 -0.00396 0.00230 0.00670
F9 0.00651 -0.00590 -0.00220
F10 0.00023 0.00106 0.00011
F11 -0.00032 -0.00128 -0.00159
F12 -0.00817 0.00461 -0.00141
F13 0.02156 -0.04099 0.08812
F14 -0.00083 -0.00015 -0.00114
F15 0.00012 -0.00085 0.00048
F16 -0.00065 -0.00012 -0.00472
F17 -0.00111 0.00215 -0.00142
F18 0.00651 -0.00703 0.00491
F19 0.00091 -0.00022 -0.00447
F20 0.00070 -0.00004 -0.00304
F21 -0.00037 0.00001 -0.00101
F22 -0.00606 0.00394 0.00197
F23 -0.00717 0.01562 -0.00660
F24 0.00032 0.00079 -0.00131
F25 -0.00074 0.00026 -0.00152
F26 0.00060 0.00030 -0.00014
Mn1 0.00259 -0.00260 0.00583
Mn2 0.00028 -0.00025 0.00495
Mn3 -0.02721 0.04153 -0.05855
Mn4 0.00053 -0.00001 0.00507
Mn5 -0.00012 0.00009 0.00345
Co1 0.00030 -0.00014 0.00330
Co2 -0.00127 0.00095 0.00054
Co3 0.01934 -0.01190 -0.02644

F14 moved by 0.01500 0.00000 0.00000
F1 -0.00017 0.00054 -0.00020
F2 0.00016 -0.00057 0.00069
F3 -0.00026 -0.00086 0.00104
F4 0.00007 0.00038 -0.00129
F5 -0.00067 0.00048 -0.00052
F6 0.00336 -0.00499 0.00584
F7 0.00088 -0.00222 -0.00610
F8 0.00082 -0.00174 0.00157
F9 0.00121 0.00024 0.00519
F10 0.02832 0.00400 0.00428
F11 -0.00430 -0.00511 -0.00116
F12 -0.00065 -0.00010 -0.00037
F13 -0.00031 0.00105 -0.00071
F14 -0.19894 0.09943 -0.03978
F15 -0.00142 -0.00108 0.00333
F16 -0.00065 0.00000 -0.00350
F17 0.00011 0.00060 -0.00024
F18 0.00112 0.00020 0.00070
F19 0.00027 -0.00017 -0.00206
F20 0.01144 -0.00510 -0.00781
F21 -0.00131 -0.00105 0.00337
F22 0.00074 0.00035 0.00151
F23 -0.00093 0.00004 0.00382
F24 0.00016 -0.00100 0.00039
F25 -0.00037 0.00063 -0.00100
F26 0.01442 -0.00646 0.00062
Mn1 -0.00155 0.00082 0.00206
Mn2 0.00070 0.00088 -0.00337
Mn3 -0.00042 0.00026 -0.00242
Mn4 0.00195 -0.00022 0.00415
Mn5 0.13858 -0.07034 0.03623
Co1 0.00832 -0.00816 0.00149
Co2 0.00014 -0.00048 -0.00315
Co3 -0.00080 -0.00028 -0.00278

F14 moved by -0.01500 0.00000 0.00000
F1 -0.00149 -0.00044 -0.00080
F2 0.00112 0.00008 0.00075
F3 0.00062 -0.00186 0.00055
F4 -0.00114 0.00202 -0.00173
F5 -0.00071 0.00053 -0.00087
F6 -0.00467 0.00504 -0.00517
F7 0.00067 0.00229 0.00299
F8 0.00069 -0.00152 0.00128
F9 0.00106 0.00023 0.00437
F10 -0.02825 -0.00208 -0.00338
F11 0.00425 0.00311 -0.00081
F12 -0.00112 -0.00005 0.00010
F13 -0.00029 0.00107 -0.00105
F14 0.20899 -0.10701 0.04273
F15 0.00174 -0.00091 -0.00154
F16 -0.00029 -0.00005 -0.00397
F17 -0.00109 0.00213 -0.00183
F18 0.00128 0.00002 -0.00156
F19 0.00084 -0.00013 -0.00410
F20 -0.01048 0.00520 0.00800
F21 0.00019 0.00087 -0.00143
F22 0.00060 0.00015 0.00120
F23 -0.00067 -0.00005 0.00292
F24 0.00117 0.00016 0.00009
F25 -0.00096 0.00000 -0.00115
F26 -0.01383 0.00779 -0.00009
Mn1 0.00106 -0.00048 0.00013
Mn2 0.00051 -0.00158 0.00578
Mn3 -0.00069 0.00035 0.00019
Mn4 -0.00173 -0.00006 -0.00065
Mn5 -0.14924 0.07836 -0.04101
Co1 -0.00750 0.00668 -0.00064
Co2 0.00006 0.00037 0.00138
Co3 -0.00074 -0.00025 -0.00086

F14 moved by 0.00000 0.01500 0.00000
F1 -0.00147 -0.00052 -0.00066
F2 0.00102 0.00043 0.00086
F3 0.00060 -0.00192 0.00061
F4 -0.00086 0.00180 -0.00165
F5 -0.00067 0.00055 -0.00079
F6 -0.00457 0.00438 -0.00655
F7 -0.00020 0.00284 0.00618
F8 0.00069 -0.00153 0.00137
F9 0.00111 0.00024 0.00460
F10 0.00515 -0.00350 0.00499
F11 -0.00490 0.02805 -0.00239
F12 -0.00121 0.00003 0.00084
F13 -0.00027 0.00103 -0.00096
F14 0.10341 -0.14206 0.01277
F15 0.00052 -0.00270 -0.00094
F16 -0.00035 -0.00002 -0.00379
F17 -0.00118 0.00237 -0.00190
F18 0.00127 0.00004 -0.00120
F19 0.00087 -0.00017 -0.00391
F20 -0.00317 -0.00056 0.00398
F21 -0.00472 0.00053 -0.00535
F22 0.00061 0.00015 0.00129
F23 -0.00072 -0.00003 0.00314
F24 0.00124 0.00026 0.00011
F25 -0.00085 0.00002 -0.00113
F26 -0.00679 0.00535 -0.00353
Mn1 0.00138 -0.00071 -0.00082
Mn2 0.00000 -0.00119 0.00524
Mn3 -0.00065 0.00034 -0.00039
Mn4 -0.00075 0.00020 -0.00070
Mn5 -0.06401 0.07493 -0.02143
Co1 -0.01982 0.03112 0.01166
Co2 0.00012 0.00054 0.00178
Co3 -0.00084 -0.00029 -0.00153

F14 moved by 0.00000 -0.01500 0.00000
F1 -0.00018 0.00064 -0.00033
F2 0.00025 -0.00093 0.00060
F3 -0.00024 -0.00079 0.00096
F4 -0.00020 0.00059 -0.00139
F5 -0.00072 0.00046 -0.00060
F6 0.00335 -0.00431 0.00726
F7 0.00178 -0.00282 -0.00946
F8 0.00081 -0.00174 0.00149
F9 0.00115 0.00024 0.00496
F10 -0.00468 0.00566 -0.00368
F11 0.00396 -0.02952 0.00023
F12 -0.00055 -0.00017 -0.00114
F13 -0.00033 0.00110 -0.00079
F14 -0.10280 0.14308 -0.01144
F15 -0.00017 0.00072 0.00278
F16 -0.00060 -0.00003 -0.00368
F17 0.00021 0.00034 -0.00015
F18 0.00113 0.00019 0.00036
F19 0.00023 -0.00013 -0.00224
F20 0.00445 0.00036 -0.00418
F21 0.00340 -0.00069 0.00716
F22 0.00074 0.00035 0.00141
F23 -0.00088 0.00003 0.00361
F24 0.00010 -0.00111 0.00038
F25 -0.00047 0.00063 -0.00102
F26 0.00774 -0.00452 0.00420
Mn1 -0.00192 0.00107 0.00303
Mn2 0.00115 0.00052 -0.00289
Mn3 -0.00046 0.00026 -0.00187
Mn4 0.00104 -0.00047 0.00427
Mn5 0.06083 -0.07287 0.01934
Co1 0.02246 -0.03522 -0.01169
Co2 0.00008 -0.00065 -0.00358
Co3 -0.00068 -0.00025 -0.00211

F14 moved by 0.00239 0.00017 0.01481
F1 -0.00065 0.00018 -0.00002
F2 0.00056 -0.00023 0.00084
F3 0.00023 -0.00154 0.00141
F4 0.00029 0.00024 -0.00104
F5 -0.00050 0.00060 -0.00012
F6 0.00209 -0.00322 -0.00007
F7 -0.00042 0.00264 0.00418
F8 0.00083 -0.00173 0.00199
F9 0.00140 0.00031 0.00620
F10 0.00923 0.00130 -0.00065
F11 -0.00204 -0.00054 -0.00535
F12 -0.00105 0.00013 0.00298
F13 -0.00020 0.00089 -0.00031
F14 -0.07171 0.02587 -0.08311
F15 0.00119 -0.00368 0.01466
F16 -0.00067 0.00010 -0.00248
F17 -0.00031 0.00114 -0.00043
F18 0.00089 0.00027 0.00202
F19 0.00044 -0.00041 -0.00162
F20 -0.00873 0.00470 -0.00320
F21 0.01100 -0.00960 0.01225
F22 0.00079 0.00030 0.00194
F23 -0.00115 0.00010 0.00486
F24 0.00071 -0.00039 0.00088
F25 -0.00054 0.00027 -0.00074
F26 0.00360 -0.00490 -0.00593
Mn1 0.00061 0.00042 -0.00390
Mn2 -0.00206 0.00346 -0.00223
Mn3 -0.00033 0.00022 -0.00513
Mn4 0.00278 -0.00120 -0.00111
Mn5 0.06266 -0.03267 0.05828
Co1 -0.00753 0.01779 0.01514
Co2 -0.00020 -0.00039 -0.00440
Co3 -0.00125 -0.00042 -0.00590

F14 moved by -0.00239 -0.00017 -0.01481
F1 -0.00100 -0.00007 -0.00096
F2 0.00070 -0.00028 0.00061
F3 0.00013 -0.00118 0.00019
F4 -0.00132 0.00212 -0.00199
F5 -0.00087 0.00041 -0.00126
F6 -0.00333 0.00327 0.00066
F7 0.00203 -0.00271 -0.00751
F8 0.00067 -0.00153 0.00087
F9 0.00086 0.00017 0.00339
F10 -0.00890 0.00095 0.00199
F11 0.00165 -0.00171 0.00327
F12 -0.00072 -0.00027 -0.00322
F13 -0.00040 0.00123 -0.00144
F14 0.07231 -0.02777 0.08103
F15 -0.00078 0.00155 -0.01198
F16 -0.00028 -0.00014 -0.00498
F17 -0.00066 0.00159 -0.00164
F18 0.00151 -0.00005 -0.00285
F19 0.00067 0.00009 -0.00451
F20 0.00989 -0.00477 0.00290
F21 -0.01280 0.01001 -0.01097
F22 0.00055 0.00020 0.00077
F23 -0.00045 -0.00011 0.00190
F24 0.00061 -0.00045 -0.00040
F25 -0.00078 0.00037 -0.00140
F26 -0.00233 0.00544 0.00678
Mn1 -0.00113 -0.00008 0.00607
Mn2 0.00314 -0.00401 0.00462
Mn3 -0.00078 0.00039 0.00284
Mn4 -0.00242 0.00089 0.00467
Mn5 -0.06332 0.03380 -0.05880
Co1 0.00743 -0.01752 -0.01350
Co2 0.00040 0.00028 0.00262
Co3 -0.00029 -0.00011 0.00221

F15 moved by 0.01500 0.00000 0.00000
F1 -0.00079 0.00009 -0.00044
F2 -0.00873 -0.00698 0.00192
F3 0.00016 -0.00133 0.00085
F4 -0.00006 -0.00450 0.00143
F5 -0.00069 0.00046 -0.00064
F6 0.00523 -0.01082 -0.00592
F7 0.00075 0.00003 -0.00150
F8 0.00071 -0.00179 0.00141
F9 0.00124 0.00019 0.00513
F10 0.00070 0.00159 0.00064
F11 -0.00047 -0.00131 -0.00087
F12 -0.00088 -0.00005 0.00015
F13 -0.00031 0.00109 -0.00081
F14 -0.00221 0.00010 0.00074
F15 -0.12284 0.08704 -0.00355
F16 0.00042 -0.00256 -0.00757
F17 -0.00046 0.00132 -0.00096
F18 0.00115 0.00013 -0.00014
F19 -0.00270 0.00091 -0.00402
F20 0.00927 -0.00401 0.00571
F21 -0.00076 -0.00005 0.00151
F22 0.00061 0.00046 0.00128
F23 -0.00106 0.00008 0.00362
F24 0.00066 -0.00045 0.00031
F25 0.03549 0.00556 0.00393
F26 0.00106 -0.00025 0.00045
Mn1 -0.00021 0.00018 0.00074
Mn2 0.05284 -0.04064 0.01346
Mn3 -0.00014 0.00024 -0.00137
Mn4 0.03169 -0.02498 -0.01075
Mn5 0.00017 0.00064 -0.00446
Co1 0.00105 -0.00006 0.00317
Co2 0.00003 -0.00008 -0.00126
Co3 -0.00091 -0.00027 -0.00237

F15 moved by -0.01500 0.00000 0.00000
F1 -0.00086 0.00003 -0.00055
F2 0.00995 0.00663 -0.00065
F3 0.00021 -0.00138 0.00073
F4 -0.00064 0.00640 -0.00440
F5 -0.00069 0.00055 -0.00074
F6 -0.00648 0.01070 0.00630
F7 0.00083 -0.00001 -0.00175
F8 0.00079 -0.00148 0.00146
F9 0.00101 0.00029 0.00445
F10 -0.00013 0.00077 0.00066
F11 -0.00006 -0.00096 -0.00122
F12 -0.00089 -0.00010 -0.00040
F13 -0.00028 0.00104 -0.00094
F14 0.00094 -0.00060 -0.00177
F15 0.12449 -0.08831 0.00339
F16 -0.00113 0.00246 0.00025
F17 -0.00051 0.00139 -0.00108
F18 0.00125 0.00009 -0.00067
F19 0.00366 -0.00101 -0.00214
F20 -0.00823 0.00408 -0.00637
F21 -0.00061 -0.00003 0.00051
F22 0.00075 0.00003 0.00143
F23 -0.00053 -0.00008 0.00314
F24 0.00068 -0.00040 0.00019
F25 -0.03637 -0.00533 -0.00564
F26 0.00043 0.00066 0.00035
Mn1 -0.00032 0.00018 0.00144
Mn2 -0.05019 0.03725 -0.01014
Mn3 -0.00098 0.00037 -0.00093
Mn4 -0.03486 0.02741 0.01539
Mn5 0.00026 -0.00035 0.00340
Co1 -0.00106 0.00002 -0.00200
Co2 0.00016 -0.00003 -0.00058
Co3 -0.00061 -0.00027 -0.00132

F15 moved by 0.00000 0.01500 0.00000
F1 -0.00090 -0.00001 -0.00065
F2 0.01043 0.04067 -0.00255
F3 0.00021 -0.00136 0.00063
F4 -0.00589 0.01635 -0.00278
F5 -0.00069 0.00058 -0.00084
F6 -0.00816 0.00836 0.00788
F7 0.00089 -0.00004 -0.00212
F8 0.00072 -0.00136 0.00131
F9 0.00093 0.00029 0.00407
F10 -0.00019 0.00060 0.00065
F11 -0.00001 -0.00053 -0.00114
F12 -0.00086 -0.00014 -0.00096
F13 -0.00027 0.00102 -0.00105
F14 -0.00072 -0.00197 -0.00312
F15 0.08519 -0.17803 0.03542
F16 -0.00464 0.00270 0.00236
F17 -0.00053 0.00143 -0.00119
F18 0.00125 0.00008 -0.00100
F19 -0.00189 0.00409 -0.00837
F20 -0.00426 0.00168 -0.00472
F21 -0.00062 0.00002 0.00010
F22 0.00066 -0.00006 0.00130
F23 -0.00058 -0.00010 0.00311
F24 0.00066 -0.00040 0.00008
F25 -0.01018 -0.01046 -0.00141
F26 0.00026 0.00097 0.00031
Mn1 -0.00040 0.00018 0.00221
Mn2 -0.04797 0.10866 -0.03435
Mn3 -0.00082 0.00034 -0.00055
Mn4 -0.01164 0.00725 0.00528
Mn5 0.00125 -0.00096 0.00445
Co1 -0.00090 0.00037 -0.00215
Co2 0.00022 0.00000 -0.00007
Co3 -0.00053 -0.00025 -0.00037

F15 moved by 0.00000 -0.01500 0.00000
F1 -0.00075 0.00012 -0.00034
F2 -0.00956 -0.04170 0.00398
F3 0.00016 -0.00134 0.00096
F4 0.00561 -0.01482 -0.00011
F5 -0.00070 0.00043 -0.00053
F6 0.00709 -0.00832 -0.00759
F7 0.00069 0.00006 -0.00111
F8 0.00078 -0.00192 0.00156
F9 0.00132 0.00019 0.00552
F10 0.00077 0.00177 0.00065
F11 -0.00053 -0.00175 -0.00096
F12 -0.00090 -0.00001 0.00073
F13 -0.00033 0.00111 -0.00070
F14 -0.00056 0.00145 0.00211
F15 -0.09021 0.18642 -0.03800
F16 0.00381 -0.00283 -0.00960
F17 -0.00044 0.00127 -0.00085
F18 0.00114 0.00015 0.00021
F19 0.00292 -0.00423 0.00243
F20 0.00548 -0.00187 0.00427
F21 -0.00075 -0.00010 0.00194
F22 0.00070 0.00056 0.00142
F23 -0.00102 0.00009 0.00365
F24 0.00068 -0.00045 0.00042
F25 0.00911 0.01169 -0.00086
F26 0.00125 -0.00058 0.00050
Mn1 -0.00013 0.00018 -0.00005
Mn2 0.05540 -0.11988 0.04067
Mn3 -0.00029 0.00027 -0.00178
Mn4 0.01017 -0.00643 -0.00129
Mn5 -0.00080 0.00130 -0.00561
Co1 0.00090 -0.00044 0.00334
Co2 -0.00003 -0.00011 -0.00179
Co3 -0.00099 -0.00029 -0.00336

F15 moved by 0.00239 0.00017 0.01481
F1 -0.00066 0.00017 0.00003
F2 0.00010 0.00239 -0.00443
F3 0.00022 -0.00146 0.00130
F4 0.00472 -0.00376 -0.00639
F5 -0.00054 0.00058 -0.00020
F6 -0.00659 0.00813 -0.00424
F7 0.00053 0.00015 0.00042
F8 0.00078 -0.00176 0.00190
F9 0.00143 0.00033 0.00597
F10 0.00064 0.00150 0.00087
F11 -0.00025 -0.00122 -0.00100
F12 -0.00102 0.00012 0.00248
F13 -0.00021 0.00093 -0.00039
F14 0.00147 -0.00200 0.01228
F15 -0.02231 0.04786 -0.08804
F16 -0.00817 0.00622 0.00075
F17 -0.00040 0.00120 -0.00049
F18 0.00096 0.00026 0.00176
F19 0.00628 -0.01629 0.00734
F20 0.00606 -0.00375 -0.00067
F21 -0.00053 -0.00020 0.00257
F22 0.00076 0.00032 0.00177
F23 -0.00121 0.00008 0.00466
F24 0.00079 -0.00037 0.00078
F25 0.00514 -0.00521 -0.00165
F26 0.00157 -0.00069 0.00080
Mn1 0.00013 0.00012 -0.00277
Mn2 0.02767 -0.04395 0.05738
Mn3 -0.00020 0.00024 -0.00466
Mn4 -0.01332 0.00942 0.02564
Mn5 -0.00366 0.00277 -0.00407
Co1 0.00121 -0.00150 -0.00107
Co2 -0.00021 -0.00020 -0.00349
Co3 -0.00120 -0.00041 -0.00527

F15 moved by -0.00239 -0.00017 -0.01481
F1 -0.00100 -0.00005 -0.00103
F2 0.00104 -0.00295 0.00594
F3 0.00015 -0.00125 0.00027
F4 -0.00574 0.00606 0.00332
F5 -0.00084 0.00043 -0.00118
F6 0.00538 -0.00808 0.00484
F7 0.00105 -0.00013 -0.00370
F8 0.00071 -0.00151 0.00097
F9 0.00083 0.00015 0.00360
F10 -0.00007 0.00086 0.00043
F11 -0.00028 -0.00105 -0.00110
F12 -0.00075 -0.00027 -0.00277
F13 -0.00039 0.00120 -0.00137
F14 -0.00285 0.00162 -0.01396
F15 0.02199 -0.04838 0.09100
F16 0.00706 -0.00609 -0.00802
F17 -0.00056 0.00152 -0.00156
F18 0.00144 -0.00003 -0.00260
F19 -0.00511 0.01538 -0.01284
F20 -0.00497 0.00376 0.00029
F21 -0.00085 0.00013 -0.00056
F22 0.00059 0.00017 0.00093
F23 -0.00038 -0.00008 0.00208
F24 0.00054 -0.00048 -0.00028
F25 -0.00610 0.00598 -0.00052
F26 -0.00011 0.00113 0.00001
Mn1 -0.00067 0.00023 0.00501
Mn2 -0.02613 0.04238 -0.05554
Mn3 -0.00091 0.00037 0.00241
Mn4 0.01384 -0.00991 -0.02261
Mn5 0.00426 -0.00255 0.00295
Co1 -0.00126 0.00149 0.00226
Co2 0.00040 0.00008 0.00169
Co3 -0.00032 -0.00013 0.00162

F16 moved by 0.01500 0.00000 0.00000
F1 -0.00077 0.00012 -0.00039
F2 -0.00064 0.00158 -0.00354
F3 0.00016 -0.00134 0.00091
F4 0.00878 -0.00268 0.00324
F5 -0.00080 0.00052 -0.00048
F6 -0.00007 -0.00013 -0.00064
F7 0.00073 0.00002 -0.00131
F8 0.00113 -0.00155 0.00232
F9 0.00134 -0.00117 0.00341
F10 0.00037 0.00134 0.00075
F11 -0.00039 -0.00130 -0.00116
F12 -0.00094 -0.00004 0.00046
F13 -0.00026 0.00103 -0.00071
F14 -0.00083 -0.00011 -0.00075
F15 0.00098 -0.00530 -0.00684
F16 -0.07020 -0.00611 -0.10814
F17 -0.00044 0.00129 -0.00092
F18 0.00128 0.00007 -0.00041
F19 0.00328 -0.00039 -0.00580
F20 -0.00350 -0.00021 0.00395
F21 -0.00081 -0.00009 0.00166
F22 0.00087 -0.00015 0.00235
F23 0.00459 -0.00013 0.00274
F24 0.00067 -0.00045 0.00038
F25 0.00413 0.00509 0.00310
F26 0.00085 0.00008 0.00045
Mn1 -0.00019 0.00017 0.00031
Mn2 -0.00744 0.00112 0.00704
Mn3 -0.00098 0.00073 -0.00249
Mn4 0.05798 0.00801 0.10587
Mn5 0.00108 0.00050 -0.00238
Co1 -0.00008 0.00002 0.00081
Co2 0.00003 -0.00009 -0.00150
Co3 0.00008 -0.00044 -0.00250

F16 moved by -0.01500 0.00000 0.00000
F1 -0.00090 0.00000 -0.00061
F2 0.00187 -0.00206 0.00507
F3 0.00021 -0.00137 0.00066
F4 -0.01009 0.00532 -0.00651
F5 -0.00059 0.00049 -0.00091
F6 -0.00124 0.00025 0.00128
F7 0.00085 0.00000 -0.00199
F8 0.00037 -0.00171 0.00054
F9 0.00092 0.00166 0.00615
F10 0.00020 0.00102 0.00055
F11 -0.00014 -0.00096 -0.00093
F12 -0.00083 -0.00011 -0.00078
F13 -0.00033 0.00110 -0.00106
F14 -0.00048 -0.00037 -0.00041
F15 -0.00057 0.00315 0.00873
F16 0.06849 0.00624 0.10262
F17 -0.00053 0.00143 -0.00114
F18 0.00112 0.00016 -0.00043
F19 -0.00221 0.00009 -0.00028
F20 0.00477 0.00013 -0.00458
F21 -0.00055 0.00002 0.00029
F22 0.00047 0.00064 0.00034
F23 -0.00623 0.00010 0.00414
F24 0.00067 -0.00040 0.00011
F25 -0.00550 -0.00460 -0.00532
F26 0.00062 0.00034 0.00035
Mn1 -0.00035 0.00019 0.00198
Mn2 0.00867 -0.00180 -0.00480
Mn3 -0.00016 -0.00013 0.00032
Mn4 -0.05658 -0.00842 -0.10393
Mn5 -0.00059 -0.00026 0.00135
Co1 0.00004 -0.00003 0.00040
Co2 0.00016 -0.00002 -0.00028
Co3 -0.00158 -0.00009 -0.00109

F16 moved by 0.00000 0.01500 0.00000
F1 -0.00079 0.00010 -0.00043
F2 0.00264 0.00453 -0.00876
F3 0.00017 -0.00134 0.00086
F4 -0.00415 0.00232 -0.00545
F5 -0.00087 0.00026 -0.00061
F6 -0.00052 0.00060 0.00052
F7 0.00075 0.00003 -0.00136
F8 0.00111 -0.00171 0.00194
F9 -0.00017 0.00373 0.00788
F10 0.00032 0.00121 0.00063
F11 -0.00032 -0.00122 -0.00116
F12 -0.00090 0.00000 0.00041
F13 -0.00051 0.00129 -0.00074
F14 -0.00063 -0.00023 -0.00046
F15 -0.00231 0.00178 0.00752
F16 -0.00709 -0.03727 -0.02920
F17 -0.00046 0.00131 -0.00095
F18 0.00123 0.00010 -0.00042
F19 0.00028 0.00801 -0.00318
F20 0.00046 -0.00364 0.00111
F21 -0.00077 0.00006 0.00134
F22 0.00048 0.00063 0.00017
F23 -0.00039 -0.00042 0.00248
F24 0.00067 -0.00044 0.00032
F25 0.00604 0.00544 0.00429
F26 0.00078 0.00014 0.00055
Mn1 -0.00018 0.00016 0.00050
Mn2 -0.00231 -0.01026 0.00203
Mn3 -0.00052 0.00080 -0.00103
Mn4 0.00859 0.02575 0.02635
Mn5 0.00070 -0.00048 -0.00130
Co1 -0.00010 -0.00011 0.00041
Co2 0.00007 -0.00007 -0.00123
Co3 -0.00130 -0.00104 -0.00326

F16 moved by 0.00000 -0.01500 0.00000
F1 -0.00087 0.00002 -0.00057
F2 -0.00129 -0.00494 0.00999
F3 0.00020 -0.00136 0.00071
F4 0.00305 -0.00002 0.00240
F5 -0.00052 0.00074 -0.00077
F6 -0.00078 -0.00048 0.00009
F7 0.00083 0.00000 -0.00191
F8 0.00039 -0.00156 0.00093
F9 0.00236 -0.00315 0.00180
F10 0.00025 0.00116 0.00068
F11 -0.00022 -0.00105 -0.00094
F12 -0.00086 -0.00014 -0.00068
F13 -0.00009 0.00084 -0.00101
F14 -0.00068 -0.00024 -0.00070
F15 0.00271 -0.00375 -0.00569
F16 0.00532 0.03665 0.01956
F17 -0.00051 0.00140 -0.00110
F18 0.00118 0.00013 -0.00040
F19 0.00103 -0.00833 -0.00300
F20 0.00078 0.00356 -0.00152
F21 -0.00060 -0.00014 0.00066
F22 0.00088 -0.00014 0.00255
F23 -0.00119 0.00043 0.00425
F24 0.00067 -0.00041 0.00017
F25 -0.00759 -0.00496 -0.00658
F26 0.00070 0.00029 0.00025
Mn1 -0.00035 0.00020 0.00172
Mn2 0.00342 0.00967 0.00036
Mn3 -0.00059 -0.00018 -0.00124
Mn4 -0.00740 -0.02550 -0.02015
Mn5 -0.00017 0.00074 0.00016
Co1 0.00005 0.00009 0.00078
Co2 0.00012 -0.00005 -0.00059
Co3 -0.00024 0.00050 -0.00042

F16 moved by 0.00239 0.00017 0.01481
F1 -0.00044 0.00031 0.00059
F2 -0.00185 -0.00533 0.00523
F3 0.00021 -0.00152 0.00185
F4 0.00296 -0.00110 -0.00173
F5 -0.00015 0.00106 0.00029
F6 -0.00024 0.00007 -0.00074
F7 0.00029 0.00014 0.00230
F8 0.00138 -0.00066 0.00355
F9 -0.00013 0.00270 0.00611
F10 0.00044 0.00162 0.00189
F11 -0.00035 -0.00099 0.00004
F12 -0.00123 0.00030 0.00495
F13 0.00005 0.00048 0.00005
F14 -0.00043 -0.00029 0.00059
F15 -0.00332 0.00405 0.00480
F16 -0.10950 -0.02405 -0.35686
F17 -0.00029 0.00100 0.00007
F18 0.00080 0.00045 0.00429
F19 0.00336 -0.00034 -0.01071
F20 0.00186 0.00033 0.01370
F21 -0.00106 -0.00011 0.00429
F22 0.00167 -0.00174 0.00537
F23 -0.00126 -0.00063 0.00739
F24 0.00089 -0.00037 0.00135
F25 0.00255 0.00343 -0.00139
F26 0.00105 -0.00026 0.00163
Mn1 0.00047 0.00008 -0.00659
Mn2 0.00123 -0.00004 0.01497
Mn3 -0.00170 0.00015 -0.00950
Mn4 0.10173 0.02157 0.33154
Mn5 0.00269 0.00075 -0.01211
Co1 -0.00038 0.00007 -0.00327
Co2 -0.00054 -0.00036 -0.00631
Co3 -0.00076 -0.00081 -0.00782

F16 moved by -0.00239 -0.00017 -0.01481
F1 -0.00124 -0.00022 -0.00166
F2 0.00353 0.00536 -0.00370
F3 0.00015 -0.00117 -0.00036
F4 -0.00440 0.00368 -0.00093
F5 -0.00126 -0.00008 -0.00174
F6 -0.00112 0.00006 0.00158
F7 0.00133 -0.00013 -0.00583
F8 0.00013 -0.00262 -0.00071
F9 0.00237 -0.00222 0.00338
F10 0.00009 0.00067 -0.00066
F11 -0.00014 -0.00123 -0.00217
F12 -0.00051 -0.00047 -0.00559
F13 -0.00068 0.00169 -0.00188
F14 -0.00085 -0.00022 -0.00178
F15 0.00419 -0.00647 -0.00275
F16 0.12112 0.02683 0.38429
F17 -0.00069 0.00173 -0.00219
F18 0.00163 -0.00025 -0.00543
F19 -0.00256 0.00008 0.00509
F20 -0.00090 -0.00050 -0.01617
F21 -0.00024 0.00005 -0.00266
F22 -0.00031 0.00222 -0.00265
F23 -0.00027 0.00062 -0.00085
F24 0.00043 -0.00049 -0.00093
F25 -0.00404 -0.00316 -0.00041
F26 0.00038 0.00074 -0.00090
Mn1 -0.00105 0.00028 0.00935
Mn2 0.00010 -0.00048 -0.01376
Mn3 0.00064 0.00046 0.00785
Mn4 -0.11371 -0.02467 -0.36195
Mn5 -0.00248 -0.00058 0.01189
Co1 0.00034 -0.00009 0.00462
Co2 0.00079 0.00027 0.00489
Co3 -0.00076 0.00029 0.00456

F17 moved by 0.01500 0.00000 0.00000
F1 -0.00516 0.00500 -0.00172
F2 0.00067 -0.00022 0.00080
F3 0.00235 -0.00865 0.00376
F4 -0.00053 0.00122 -0.00144
F5 -0.00009 0.00084 -0.00027
F6 -0.00072 0.00010 0.00048
F7 0.00540 -0.00988 -0.00691
F8 0.00045 -0.00120 0.00154
F9 0.00123 0.00026 0.00529
F10 -0.00011 0.00070 0.00068
F11 0.00032 -0.00050 -0.00109
F12 -0.00301 0.00062 0.00074
F13 0.00025 0.00057 -0.00032
F14 -0.00005 -0.00092 -0.00048
F15 0.00020 -0.00106 0.00105
F16 -0.00042 0.00001 -0.00354
F17 -0.13310 0.09855 -0.00579
F18 0.00272 -0.00281 -0.00926
F19 0.00051 -0.00015 -0.00286
F20 0.00048 -0.00008 0.00101
F21 0.00450 -0.00238 0.00684
F22 0.00034 -0.00018 0.00143
F23 -0.00041 -0.00002 0.00277
F24 0.02767 -0.00476 0.00442
F25 -0.00065 0.00029 -0.00098
F26 -0.00026 0.00055 0.00186
Mn1 0.06229 -0.05261 0.01358
Mn2 0.00059 -0.00031 0.00063
Mn3 -0.00270 0.00051 0.00073
Mn4 -0.00001 -0.00020 0.00109
Mn5 0.00029 0.00089 -0.00400
Co1 0.00100 -0.00029 0.00285
Co2 0.03682 -0.02347 -0.00892
Co3 -0.00087 -0.00043 -0.00414

F17 moved by -0.01500 0.00000 0.00000
F1 0.00365 -0.00484 0.00084
F2 0.00060 -0.00029 0.00066
F3 -0.00227 0.00641 -0.00227
F4 -0.00052 0.00116 -0.00160
F5 -0.00128 0.00015 -0.00111
F6 -0.00059 0.00002 0.00016
F7 -0.00386 0.01014 0.00393
F8 0.00106 -0.00207 0.00132
F9 0.00104 0.00021 0.00428
F10 0.00067 0.00167 0.00063
F11 -0.00085 -0.00177 -0.00102
F12 0.00133 -0.00090 -0.00103
F13 -0.00085 0.00155 -0.00143
F14 -0.00125 0.00046 -0.00066
F15 0.00016 -0.00097 0.00090
F16 -0.00053 -0.00005 -0.00393
F17 0.13040 -0.09673 0.00577
F18 -0.00038 0.00303 0.00847
F19 0.00059 -0.00016 -0.00328
F20 0.00076 0.00000 -0.00136
F21 -0.00581 0.00223 -0.00467
F22 0.00100 0.00068 0.00128
F23 -0.00119 0.00002 0.00399
F24 -0.02701 0.00430 -0.00445
F25 -0.00066 0.00036 -0.00116
F26 0.00169 -0.00011 -0.00113
Mn1 -0.06393 0.05567 -0.01215
Mn2 0.00055 -0.00031 0.00170
Mn3 0.00159 0.00009 -0.00304
Mn4 0.00034 -0.00010 0.00247
Mn5 0.00031 -0.00066 0.00288
Co1 -0.00108 0.00029 -0.00167
Co2 -0.03304 0.02061 0.00604
Co3 -0.00066 -0.00010 0.00047

F17 moved by 0.00000 0.01500 0.00000
F1 0.00419 0.03058 -0.00112
F2 0.00057 -0.00030 0.00058
F3 -0.00755 0.01774 0.00056
F4 -0.00053 0.00116 -0.00167
F5 -0.00125 0.00007 -0.00101
F6 -0.00055 -0.00002 -0.00006
F7 -0.00607 0.00766 0.00465
F8 0.00118 -0.00222 0.00119
F9 0.00093 0.00017 0.00393
F10 0.00075 0.00211 0.00070
F11 -0.00096 -0.00201 -0.00103
F12 -0.00225 0.00168 -0.00680
F13 -0.00109 0.00178 -0.00158
F14 -0.00144 0.00079 -0.00070
F15 0.00014 -0.00093 0.00081
F16 -0.00055 -0.00007 -0.00410
F17 0.10038 -0.21719 0.03598
F18 -0.00225 0.00305 0.00906
F19 0.00064 -0.00016 -0.00349
F20 0.00072 0.00001 -0.00193
F21 -0.00313 0.00131 -0.00378
F22 0.00117 0.00090 0.00110
F23 -0.00119 0.00004 0.00405
F24 -0.00241 -0.00530 0.00078
F25 -0.00068 0.00036 -0.00124
F26 0.00061 -0.00105 -0.00198
Mn1 -0.07132 0.15562 -0.03540
Mn2 0.00055 -0.00031 0.00223
Mn3 0.00127 -0.00031 -0.00311
Mn4 0.00042 -0.00007 0.00304
Mn5 0.00116 -0.00116 0.00430
Co1 -0.00085 0.00064 -0.00179
Co2 -0.01038 0.00498 -0.00425
Co3 -0.00023 0.00042 0.00191

F17 moved by 0.00000 -0.01500 0.00000
F1 -0.00542 -0.02981 0.00013
F2 0.00069 -0.00020 0.00087
F3 0.00702 -0.01941 0.00070
F4 -0.00052 0.00121 -0.00137
F5 -0.00014 0.00093 -0.00037
F6 -0.00075 0.00014 0.00066
F7 0.00742 -0.00755 -0.00746
F8 0.00033 -0.00106 0.00167
F9 0.00133 0.00030 0.00562
F10 -0.00017 0.00026 0.00060
F11 0.00041 -0.00028 -0.00106
F12 0.00055 -0.00198 0.00629
F13 0.00048 0.00035 -0.00019
F14 0.00009 -0.00124 -0.00047
F15 0.00022 -0.00110 0.00113
F16 -0.00040 0.00002 -0.00338
F17 -0.09498 0.20729 -0.03363
F18 0.00467 -0.00276 -0.00983
F19 0.00047 -0.00014 -0.00266
F20 0.00052 -0.00009 0.00156
F21 0.00173 -0.00131 0.00573
F22 0.00019 -0.00040 0.00160
F23 -0.00041 -0.00004 0.00269
F24 0.00357 0.00394 -0.00018
F25 -0.00064 0.00028 -0.00091
F26 0.00085 0.00151 0.00268
Mn1 0.06347 -0.14277 0.03373
Mn2 0.00058 -0.00030 0.00014
Mn3 -0.00234 0.00091 0.00078
Mn4 -0.00008 -0.00023 0.00055
Mn5 -0.00056 0.00133 -0.00529
Co1 0.00076 -0.00059 0.00296
Co2 0.01235 -0.00628 0.00200
Co3 -0.00128 -0.00095 -0.00550

F17 moved by 0.00239 0.00017 0.01481
F1 -0.00174 0.00202 -0.00525
F2 0.00077 -0.00019 0.00126
F3 0.00338 -0.00240 -0.00557
F4 -0.00043 0.00105 -0.00099
F5 -0.00050 0.00054 -0.00033
F6 -0.00091 0.00022 0.00265
F7 -0.00657 0.01042 -0.00434
F8 0.00087 -0.00183 0.00191
F9 0.00140 0.00031 0.00614
F10 0.00026 0.00107 0.00092
F11 0.00014 -0.00067 -0.00067
F12 0.00344 -0.01122 0.00895
F13 -0.00013 0.00095 -0.00041
F14 0.00023 -0.00121 -0.00007
F15 0.00024 -0.00119 0.00151
F16 -0.00036 0.00005 -0.00259
F17 -0.02568 0.04826 -0.07175
F18 -0.00252 0.00306 0.00536
F19 0.00022 -0.00006 -0.00163
F20 0.00080 -0.00012 0.00276
F21 0.00171 -0.00203 0.00310
F22 0.00074 0.00024 0.00201
F23 -0.00112 0.00005 0.00484
F24 0.00850 -0.00537 -0.00086
F25 -0.00053 0.00039 -0.00053
F26 0.00285 -0.00112 0.00963
Mn1 0.03029 -0.04626 0.05465
Mn2 0.00073 -0.00037 -0.00278
Mn3 -0.00013 0.00056 -0.00536
Mn4 -0.00020 -0.00029 -0.00191
Mn5 -0.00276 0.00242 -0.00560
Co1 0.00093 -0.00136 -0.00171
Co2 -0.01259 0.00470 0.01264
Co3 -0.00138 -0.00065 -0.00613

F17 moved by -0.00239 -0.00017 -0.01481
F1 0.00010 -0.00200 0.00422
F2 0.00049 -0.00032 0.00020
F3 -0.00306 -0.00014 0.00716
F4 -0.00062 0.00132 -0.00204
F5 -0.00089 0.00046 -0.00104
F6 -0.00040 -0.00009 -0.00200
F7 0.00803 -0.01031 0.00114
F8 0.00064 -0.00144 0.00096
F9 0.00087 0.00016 0.00343
F10 0.00030 0.00130 0.00039
F11 -0.00067 -0.00161 -0.00144
F12 -0.00528 0.01154 -0.00981
F13 -0.00048 0.00118 -0.00133
F14 -0.00152 0.00073 -0.00108
F15 0.00012 -0.00084 0.00043
F16 -0.00059 -0.00010 -0.00488
F17 0.02555 -0.04672 0.06884
F18 0.00506 -0.00292 -0.00624
F19 0.00088 -0.00024 -0.00451
F20 0.00045 0.00003 -0.00312
F21 -0.00303 0.00191 -0.00107
F22 0.00061 0.00027 0.00070
F23 -0.00048 -0.00006 0.00192
F24 -0.00741 0.00452 0.00142
F25 -0.00079 0.00025 -0.00162
F26 -0.00132 0.00148 -0.00847
Mn1 -0.03100 0.04709 -0.05180
Mn2 0.00040 -0.00025 0.00510
Mn3 -0.00096 0.00004 0.00301
Mn4 0.00053 -0.00001 0.00546
Mn5 0.00324 -0.00214 0.00453
Co1 -0.00096 0.00133 0.00290
Co2 0.01233 -0.00456 -0.01412
Co3 -0.00014 0.00013 0.00251

F18 moved by 0.01500 0.00000 0.00000
F1 -0.00107 0.00137 -0.00242
F2 0.00058 -0.00025 0.00050
F3 0.00760 -0.00465 0.00257
F4 -0.00058 0.00145 -0.00185
F5 0.01404 0.00708 -0.00977
F6 -0.00059 0.00005 -0.00066
F7 0.00110 -0.00011 -0.00247
F8 -0.00200 -0.00376 0.00723
F9 0.00172 0.00036 0.00490
F10 0.00024 0.00109 0.00037
F11 -0.00028 -0.00119 -0.00131
F12 0.00207 -0.00010 0.00069
F13 0.00619 -0.00650 -0.00734
F14 -0.00076 -0.00017 -0.00090
F15 0.00014 -0.00096 0.00074
F16 -0.00039 0.00000 -0.00417
F17 0.00109 -0.00212 -0.00502
F18 -0.08954 0.00158 0.02896
F19 0.00056 -0.00028 -0.00342
F20 0.00063 -0.00004 -0.00135
F21 -0.00273 -0.00018 0.00036
F22 0.00046 0.00517 0.01228
F23 -0.00490 -0.00024 0.00106
F24 0.00459 0.00345 0.00244
F25 -0.00070 0.00015 -0.00137
F26 0.00063 0.00030 0.00007
Mn1 -0.00603 0.00177 0.00395
Mn2 0.00071 -0.00031 0.00266
Mn3 0.05300 -0.00491 -0.06531
Mn4 0.00010 -0.00014 0.00347
Mn5 0.00018 0.00000 0.00134
Co1 0.00010 -0.00003 0.00191
Co2 0.02097 0.00352 0.03888
Co3 -0.00714 -0.00141 -0.00720

F18 moved by -0.01500 0.00000 0.00000
F1 -0.00055 -0.00124 0.00140
F2 0.00068 -0.00025 0.00095
F3 -0.00721 0.00188 -0.00087
F4 -0.00047 0.00092 -0.00118
F5 -0.01499 -0.00575 0.00795
F6 -0.00071 0.00007 0.00128
F7 0.00048 0.00013 -0.00077
F8 0.00355 0.00047 -0.00426
F9 0.00054 0.00012 0.00463
F10 0.00034 0.00128 0.00093
F11 -0.00026 -0.00108 -0.00078
F12 -0.00384 -0.00003 -0.00091
F13 -0.00668 0.00838 0.00541
F14 -0.00057 -0.00030 -0.00028
F15 0.00023 -0.00107 0.00121
F16 -0.00056 -0.00005 -0.00330
F17 -0.00201 0.00481 0.00305
F18 0.09213 -0.00124 -0.02842
F19 0.00055 -0.00003 -0.00272
F20 0.00061 -0.00004 0.00098
F21 0.00132 0.00009 0.00170
F22 0.00091 -0.00475 -0.00963
F23 0.00329 0.00022 0.00553
F24 -0.00325 -0.00426 -0.00190
F25 -0.00062 0.00049 -0.00077
F26 0.00086 0.00012 0.00074
Mn1 0.00550 -0.00137 -0.00181
Mn2 0.00042 -0.00031 -0.00031
Mn3 -0.05442 0.00541 0.06152
Mn4 0.00024 -0.00015 0.00009
Mn5 0.00036 0.00025 -0.00242
Co1 -0.00014 0.00002 -0.00071
Co2 -0.02129 -0.00357 -0.04010
Co3 0.00557 0.00082 0.00358

F18 moved by 0.00000 0.01500 0.00000
F1 0.00205 0.00360 -0.00486
F2 0.00067 -0.00025 0.00087
F3 -0.00232 0.00013 -0.00119
F4 -0.00049 0.00107 -0.00131
F5 0.00549 0.00084 -0.00697
F6 -0.00070 0.00007 0.00093
F7 0.00088 0.00032 -0.00138
F8 0.00031 0.00304 -0.01339
F9 0.00096 0.00097 0.00492
F10 0.00025 0.00112 0.00069
F11 -0.00023 -0.00107 -0.00091
F12 -0.00120 0.00832 -0.00135
F13 -0.01035 0.00839 0.00783
F14 -0.00057 -0.00031 -0.00043
F15 0.00020 -0.00105 0.00112
F16 -0.00052 -0.00004 -0.00337
F17 -0.00341 0.00426 0.00248
F18 0.00296 -0.04939 -0.01871
F19 0.00049 -0.00010 -0.00281
F20 0.00058 -0.00005 0.00080
F21 -0.00094 -0.00038 0.00207
F22 0.00280 0.00296 0.01193
F23 -0.00127 -0.00495 0.00454
F24 0.00625 0.00435 0.00291
F25 -0.00061 0.00038 -0.00093
F26 0.00077 0.00020 0.00058
Mn1 -0.00313 -0.00716 0.00198
Mn2 0.00053 -0.00027 0.00024
Mn3 -0.00415 0.03072 0.01060
Mn4 0.00010 -0.00021 0.00066
Mn5 0.00047 0.00030 -0.00173
Co1 -0.00011 -0.00004 -0.00002
Co2 0.00249 0.00187 0.00428
Co3 0.00175 -0.00761 -0.00023

F18 moved by 0.00000 -0.01500 0.00000
F1 -0.00372 -0.00349 0.00396
F2 0.00060 -0.00026 0.00059
F3 0.00268 -0.00278 0.00276
F4 -0.00056 0.00130 -0.00171
F5 -0.00681 0.00010 0.00556
F6 -0.00061 0.00005 -0.00027
F7 0.00069 -0.00029 -0.00185
F8 0.00113 -0.00625 0.01592
F9 0.00128 -0.00049 0.00463
F10 0.00033 0.00125 0.00061
F11 -0.00030 -0.00121 -0.00119
F12 -0.00078 -0.00845 0.00109
F13 0.01007 -0.00644 -0.00983
F14 -0.00075 -0.00016 -0.00073
F15 0.00016 -0.00098 0.00083
F16 -0.00043 -0.00001 -0.00409
F17 0.00243 -0.00156 -0.00446
F18 0.00019 0.04964 0.01808
F19 0.00061 -0.00020 -0.00332
F20 0.00067 -0.00003 -0.00114
F21 -0.00043 0.00030 -0.00002
F22 -0.00152 -0.00245 -0.00943
F23 -0.00031 0.00496 0.00217
F24 -0.00482 -0.00516 -0.00233
F25 -0.00071 0.00027 -0.00121
F26 0.00072 0.00022 0.00023
Mn1 0.00260 0.00749 0.00017
Mn2 0.00060 -0.00035 0.00207
Mn3 0.00251 -0.02991 -0.01169
Mn4 0.00024 -0.00009 0.00286
Mn5 0.00007 -0.00004 0.00060
Co1 0.00006 0.00003 0.00118
Co2 -0.00265 -0.00214 -0.00691
Co3 -0.00324 0.00710 -0.00332

F18 moved by 0.00239 0.00017 0.01481
F1 -0.00675 -0.01005 0.00657
F2 0.00116 -0.00011 0.00278
F3 0.00748 -0.00671 0.00082
F4 -0.00014 0.00011 0.00074
F5 -0.00635 -0.00401 -0.00596
F6 -0.00150 0.00025 0.00964
F7 0.00059 0.00009 0.00075
F8 0.00319 -0.01333 0.01383
F9 0.00091 0.00053 0.00420
F10 0.00026 0.00128 0.00277
F11 0.00034 -0.00003 0.00115
F12 -0.00145 -0.00152 -0.02308
F13 -0.00633 0.00788 -0.00591
F14 0.00047 -0.00101 0.00164
F15 0.00043 -0.00160 0.00308
F16 -0.00044 -0.00003 0.00108
F17 -0.00906 0.01019 0.00553
F18 0.01084 -0.01829 -0.28707
F19 -0.00056 0.00042 0.00200
F20 0.00011 -0.00010 0.01309
F21 -0.00160 0.00023 0.00737
F22 0.00680 0.01210 0.01485
F23 -0.00654 0.00109 0.01112
F24 0.00685 0.00703 -0.00061
F25 -0.00020 0.00105 0.00113
F26 0.00098 0.00022 0.00260
Mn1 0.00144 0.00204 0.01644
Mn2 0.00099 -0.00050 -0.01351
Mn3 -0.03314 0.00811 0.14167
Mn4 -0.00107 -0.00061 -0.01345
Mn5 0.00189 0.00045 -0.01736
Co1 -0.00089 0.00040 -0.00955
Co2 0.03166 0.00473 0.09276
Co3 -0.00037 -0.00029 0.01870

F18 moved by -0.00239 -0.00017 -0.01481
F1 0.00506 0.01008 -0.00747
F2 0.00010 -0.00040 -0.00134
F3 -0.00711 0.00411 0.00066
F4 -0.00091 0.00227 -0.00378
F5 0.00496 0.00507 0.00496
F6 0.00019 -0.00013 -0.00904
F7 0.00098 -0.00006 -0.00404
F8 -0.00178 0.01059 -0.01138
F9 0.00136 -0.00006 0.00544
F10 0.00029 0.00106 -0.00149
F11 -0.00085 -0.00222 -0.00327
F12 -0.00018 0.00136 0.02272
F13 0.00568 -0.00580 0.00450
F14 -0.00175 0.00053 -0.00280
F15 -0.00008 -0.00042 -0.00114
F16 -0.00049 -0.00001 -0.00853
F17 0.00802 -0.00742 -0.00747
F18 -0.01695 0.01870 0.28981
F19 0.00166 -0.00073 -0.00814
F20 0.00112 0.00002 -0.01343
F21 0.00023 -0.00030 -0.00570
F22 -0.00579 -0.01213 -0.01269
F23 0.00550 -0.00118 -0.00534
F24 -0.00559 -0.00794 0.00106
F25 -0.00112 -0.00042 -0.00328
F26 0.00045 0.00022 -0.00183
Mn1 -0.00198 -0.00171 -0.01385
Mn2 0.00016 -0.00011 0.01588
Mn3 0.03704 -0.00852 -0.15573
Mn4 0.00139 0.00031 0.01704
Mn5 -0.00137 -0.00020 0.01645
Co1 0.00085 -0.00042 0.01081
Co2 -0.02798 -0.00395 -0.08499
Co3 -0.00114 -0.00018 -0.02277

F19 moved by 0.01500 0.00000 0.00000
F1 -0.00093 0.00000 -0.00083
F2 0.00014 0.00523 0.01373
F3 0.00014 -0.00126 0.00046
F4 0.00461 -0.00488 -0.00883
F5 -0.00083 0.00044 -0.00099
F6 -0.00466 -0.00010 -0.00522
F7 0.00091 -0.00002 -0.00301
F8 0.00055 -0.00096 0.00055
F9 0.00777 0.00024 0.00465
F10 0.00066 0.00157 0.00027
F11 -0.00050 -0.00140 -0.00105
F12 -0.00072 -0.00019 -0.00171
F13 -0.00048 0.00117 -0.00122
F14 -0.00095 0.00008 -0.00066
F15 -0.00301 -0.00338 0.00735
F16 0.00228 -0.00039 -0.00116
F17 -0.00053 0.00144 -0.00135
F18 0.00121 0.00005 -0.00154
F19 -0.08886 0.00877 0.10881
F20 0.00121 0.00012 0.00088
F21 -0.00060 -0.00001 0.00020
F22 0.00066 -0.00028 0.00032
F23 -0.00074 0.00073 0.00412
F24 0.00057 -0.00048 -0.00009
F25 0.01259 0.00463 -0.01153
F26 0.00100 -0.00023 -0.00002
Mn1 -0.00051 0.00022 0.00361
Mn2 0.07490 -0.01030 -0.10580
Mn3 0.00065 0.00051 0.00059
Mn4 -0.00633 -0.00081 -0.00558
Mn5 -0.00008 0.00014 0.00002
Co1 0.00089 -0.00028 0.00311
Co2 0.00024 0.00002 0.00064
Co3 -0.00129 -0.00040 0.00111

F19 moved by -0.01500 0.00000 0.00000
F1 -0.00073 0.00011 -0.00017
F2 0.00105 -0.00588 -0.01231
F3 0.00022 -0.00144 0.00111
F4 -0.00551 0.00691 0.00565
F5 -0.00056 0.00057 -0.00039
F6 0.00339 0.00020 0.00546
F7 0.00068 0.00004 -0.00027
F8 0.00096 -0.00232 0.00231
F9 -0.00548 0.00020 0.00510
F10 -0.00009 0.00079 0.00102
F11 -0.00004 -0.00088 -0.00105
F12 -0.00105 0.00004 0.00143
F13 -0.00012 0.00096 -0.00054
F14 -0.00037 -0.00055 -0.00051
F15 0.00334 0.00143 -0.00526
F16 -0.00321 0.00036 -0.00628
F17 -0.00044 0.00127 -0.00070
F18 0.00120 0.00018 0.00071
F19 0.08975 -0.00871 -0.11159
F20 0.00005 -0.00019 -0.00126
F21 -0.00078 -0.00006 0.00180
F22 0.00070 0.00078 0.00239
F23 -0.00085 -0.00072 0.00262
F24 0.00077 -0.00038 0.00058
F25 -0.01335 -0.00360 0.00895
F26 0.00048 0.00065 0.00082
Mn1 -0.00003 0.00013 -0.00136
Mn2 -0.07421 0.00946 0.10537
Mn3 -0.00178 0.00010 -0.00282
Mn4 0.00659 0.00045 0.00911
Mn5 0.00062 0.00011 -0.00108
Co1 -0.00092 0.00026 -0.00187
Co2 -0.00005 -0.00013 -0.00244
Co3 -0.00020 -0.00014 -0.00473

F19 moved by 0.00000 0.01500 0.00000
F1 -0.00081 0.00006 -0.00040
F2 0.00135 0.00118 0.01165
F3 0.00020 -0.00139 0.00088
F4 -0.01024 0.00800 0.00900
F5 -0.00054 0.00070 -0.00056
F6 -0.00078 -0.00485 0.00150
F7 0.00076 0.00002 -0.00126
F8 0.00082 -0.00122 0.00048
F9 0.00063 -0.00027 0.00394
F10 0.00018 0.00107 0.00082
F11 -0.00020 -0.00101 -0.00079
F12 -0.00092 -0.00006 0.00021
F13 -0.00018 0.00094 -0.00082
F14 -0.00068 -0.00026 -0.00083
F15 0.00109 0.00322 -0.01547
F16 -0.00082 0.00816 -0.00401
F17 -0.00048 0.00134 -0.00093
F18 0.00107 0.00016 0.00021
F19 0.00963 -0.05013 -0.02897
F20 0.00044 0.00033 -0.00016
F21 -0.00073 -0.00003 0.00128
F22 0.00046 0.00036 0.00184
F23 -0.00010 0.00221 0.00568
F24 0.00070 -0.00040 0.00034
F25 0.00539 0.00032 -0.00751
F26 0.00071 0.00029 0.00046
Mn1 -0.00022 0.00017 0.00046
Mn2 -0.00891 0.03879 0.02632
Mn3 0.00003 -0.00031 -0.00243
Mn4 0.00257 -0.00746 0.00324
Mn5 0.00045 -0.00014 -0.00082
Co1 -0.00023 0.00014 -0.00005
Co2 0.00003 -0.00009 -0.00141
Co3 -0.00067 0.00014 -0.00207

F19 moved by 0.00000 -0.01500 0.00000
F1 -0.00085 0.00005 -0.00059
F2 -0.00020 -0.00167 -0.01040
F3 0.00017 -0.00132 0.00070
F4 0.00961 -0.00591 -0.01232
F5 -0.00084 0.00031 -0.00081
F6 -0.00049 0.00498 -0.00093
F7 0.00083 0.00001 -0.00198
F8 0.00067 -0.00205 0.00240
F9 0.00161 0.00076 0.00562
F10 0.00039 0.00128 0.00049
F11 -0.00033 -0.00125 -0.00131
F12 -0.00085 -0.00008 -0.00045
F13 -0.00042 0.00119 -0.00093
F14 -0.00064 -0.00022 -0.00033
F15 -0.00082 -0.00511 0.01700
F16 -0.00034 -0.00818 -0.00348
F17 -0.00049 0.00137 -0.00111
F18 0.00132 0.00007 -0.00100
F19 -0.00784 0.04933 0.02148
F20 0.00080 -0.00041 -0.00024
F21 -0.00065 -0.00004 0.00075
F22 0.00090 0.00014 0.00088
F23 -0.00146 -0.00215 0.00115
F24 0.00063 -0.00045 0.00016
F25 -0.00659 0.00028 0.00535
F26 0.00077 0.00014 0.00035
Mn1 -0.00031 0.00019 0.00172
Mn2 0.00916 -0.03886 -0.02174
Mn3 -0.00112 0.00092 0.00012
Mn4 -0.00222 0.00717 0.00042
Mn5 0.00010 0.00039 -0.00028
Co1 0.00017 -0.00015 0.00120
Co2 0.00016 -0.00003 -0.00044
Co3 -0.00085 -0.00068 -0.00163

F19 moved by 0.00239 0.00017 0.01481
F1 -0.00040 0.00033 0.00086
F2 0.00177 0.00624 0.01297
F3 0.00029 -0.00165 0.00210
F4 -0.00176 0.00243 -0.00442
F5 -0.00044 0.00046 0.00057
F6 -0.00326 0.00042 0.00713
F7 0.00025 0.00015 0.00379
F8 0.00083 -0.00417 0.00483
F9 0.00348 -0.00072 0.00934
F10 -0.00024 0.00059 0.00208
F11 0.00034 -0.00021 0.00034
F12 -0.00122 0.00044 0.00683
F13 -0.00012 0.00093 0.00042
F14 0.00029 -0.00100 0.00068
F15 -0.00141 -0.00632 0.01195
F16 -0.00268 -0.00007 -0.01068
F17 -0.00028 0.00096 0.00031
F18 0.00086 0.00035 0.00447
F19 0.08984 -0.02309 -0.30789
F20 0.00001 -0.00005 -0.00063
F21 -0.00107 -0.00011 0.00480
F22 0.00062 0.00185 0.00354
F23 -0.00009 0.00234 0.00578
F24 0.00101 -0.00028 0.00159
F25 -0.00103 0.00015 -0.00463
F26 0.00048 0.00087 0.00186
Mn1 0.00077 0.00000 -0.00893
Mn2 -0.08193 0.01987 0.27802
Mn3 -0.00106 0.00046 -0.00863
Mn4 -0.00069 -0.00086 0.01540
Mn5 0.00042 -0.00028 -0.00654
Co1 -0.00201 0.00076 -0.00824
Co2 -0.00058 -0.00039 -0.00726
Co3 -0.00098 -0.00041 -0.01205

F19 moved by -0.00239 -0.00017 -0.01481
F1 -0.00127 -0.00022 -0.00189
F2 -0.00108 -0.00737 -0.01194
F3 0.00007 -0.00105 -0.00056
F4 0.00084 -0.00040 0.00184
F5 -0.00096 0.00055 -0.00199
F6 0.00248 -0.00041 -0.00824
F7 0.00135 -0.00013 -0.00718
F8 0.00065 0.00087 -0.00192
F9 -0.00116 0.00118 0.00015
F10 0.00083 0.00179 -0.00083
F11 -0.00089 -0.00209 -0.00247
F12 -0.00053 -0.00060 -0.00730
F13 -0.00049 0.00121 -0.00221
F14 -0.00164 0.00055 -0.00187
F15 0.00145 0.00501 -0.01029
F16 0.00190 0.00004 0.00344
F17 -0.00069 0.00175 -0.00240
F18 0.00155 -0.00013 -0.00542
F19 -0.09978 0.02509 0.32559
F20 0.00126 -0.00003 0.00037
F21 -0.00030 0.00004 -0.00289
F22 0.00071 -0.00135 -0.00083
F23 -0.00147 -0.00231 0.00092
F24 0.00031 -0.00058 -0.00113
F25 0.00000 0.00081 0.00298
F26 0.00100 -0.00047 -0.00111
Mn1 -0.00133 0.00036 0.01143
Mn2 0.09383 -0.02280 -0.29813
Mn3 -0.00004 0.00016 0.00658
Mn4 0.00088 0.00065 -0.01255
Mn5 0.00012 0.00056 0.00557
Co1 0.00209 -0.00081 0.00980
Co2 0.00079 0.00028 0.00561
Co3 -0.00054 -0.00013 0.00868

F20 moved by 0.01500 0.00000 0.00000
F1 -0.00095 -0.00013 -0.00035
F2 0.00487 0.00467 0.00414
F3 0.00046 -0.00163 0.00070
F4 0.00114 -0.00220 -0.00605
F5 -0.00070 0.00053 -0.00076
F6 0.00212 -0.00037 -0.00097
F7 0.00098 -0.00006 -0.00135
F8 0.00075 -0.00156 0.00138
F9 0.00103 0.00028 0.00449
F10 -0.00161 0.00273 0.00517
F11 0.00306 0.00381 -0.00840
F12 -0.00087 -0.00010 -0.00034
F13 -0.00029 0.00106 -0.00096
F14 0.01050 -0.00419 -0.01196
F15 0.00901 -0.00598 0.00530
F16 -0.00458 -0.00019 -0.00165
F17 -0.00062 0.00146 -0.00083
F18 0.00121 0.00007 -0.00092
F19 0.00113 -0.00033 -0.00378
F20 -0.08949 -0.01015 0.01789
F21 -0.00516 -0.00022 0.00012
F22 0.00068 0.00015 0.00135
F23 -0.00078 -0.00002 0.00309
F24 0.00089 -0.00012 0.00014
F25 -0.00043 0.00225 -0.00380
F26 0.00049 -0.00296 0.00977
Mn1 -0.00064 0.00026 0.00074
Mn2 -0.00598 0.00170 0.00470
Mn3 -0.00075 0.00032 -0.00057
Mn4 0.02946 0.00443 0.03593
Mn5 0.04899 0.00598 -0.04806
Co1 -0.00367 0.00076 -0.00250
Co2 0.00039 0.00001 -0.00053
Co3 -0.00066 -0.00027 -0.00131

F20 moved by -0.01500 0.00000 0.00000
F1 -0.00071 0.00025 -0.00064
F2 -0.00357 -0.00508 -0.00261
F3 -0.00010 -0.00106 0.00087
F4 -0.00218 0.00460 0.00308
F5 -0.00069 0.00048 -0.00062
F6 -0.00342 0.00050 0.00164
F7 0.00061 0.00008 -0.00195
F8 0.00075 -0.00171 0.00148
F9 0.00123 0.00020 0.00509
F10 0.00219 -0.00039 -0.00382
F11 -0.00355 -0.00588 0.00617
F12 -0.00089 -0.00005 0.00006
F13 -0.00031 0.00107 -0.00080
F14 -0.01142 0.00345 0.01037
F15 -0.00848 0.00377 -0.00315
F16 0.00368 0.00014 -0.00578
F17 -0.00034 0.00125 -0.00122
F18 0.00119 0.00016 0.00010
F19 -0.00003 0.00003 -0.00233
F20 0.09137 0.00994 -0.01766
F21 0.00381 0.00016 0.00176
F22 0.00067 0.00035 0.00136
F23 -0.00082 0.00002 0.00366
F24 0.00043 -0.00074 0.00036
F25 -0.00085 -0.00160 0.00166
F26 0.00098 0.00347 -0.00905
Mn1 0.00010 0.00010 0.00152
Mn2 0.00710 -0.00227 -0.00244
Mn3 -0.00035 0.00028 -0.00171
Mn4 -0.02981 -0.00468 -0.03174
Mn5 -0.04912 -0.00568 0.04607
Co1 0.00360 -0.00075 0.00373
Co2 -0.00020 -0.00013 -0.00128
Co3 -0.00086 -0.00027 -0.00236

F20 moved by 0.00000 0.01500 0.00000
F1 -0.00080 0.00005 -0.00030
F2 0.00716 0.00530 0.00503
F3 0.00027 -0.00144 0.00075
F4 -0.00269 0.00312 0.00188
F5 -0.00068 0.00052 -0.00069
F6 -0.00077 0.00874 0.00033
F7 0.00086 0.00018 -0.00156
F8 0.00074 -0.00162 0.00142
F9 0.00112 0.00025 0.00471
F10 -0.00024 0.00336 0.01169
F11 0.00783 0.00488 -0.01134
F12 -0.00088 -0.00007 -0.00013
F13 -0.00029 0.00105 -0.00088
F14 -0.00577 -0.00068 0.00506
F15 -0.00385 0.00078 -0.00219
F16 -0.00062 -0.00361 -0.00324
F17 -0.00052 0.00140 -0.00109
F18 0.00120 0.00010 -0.00046
F19 0.00070 0.00022 -0.00310
F20 -0.00908 -0.05473 0.00374
F21 -0.00087 -0.00392 0.00085
F22 0.00069 0.00021 0.00140
F23 -0.00078 -0.00001 0.00337
F24 0.00070 -0.00037 0.00027
F25 0.00180 0.00395 -0.00614
F26 0.00023 0.00035 -0.00651
Mn1 -0.00037 0.00009 0.00091
Mn2 -0.00205 -0.00719 0.00143
Mn3 -0.00061 0.00027 -0.00114
Mn4 0.00422 0.01358 0.01000
Mn5 0.00525 0.02950 -0.01153
Co1 -0.00129 -0.00405 -0.00004
Co2 0.00014 0.00002 -0.00089
Co3 -0.00073 -0.00025 -0.00176

F20 moved by 0.00000 -0.01500 0.00000
F1 -0.00086 0.00007 -0.00070
F2 -0.00574 -0.00570 -0.00347
F3 0.00009 -0.00126 0.00083
F4 0.00162 -0.00076 -0.00487
F5 -0.00070 0.00049 -0.00069
F6 -0.00074 -0.00861 0.00036
F7 0.00072 -0.00016 -0.00173
F8 0.00076 -0.00166 0.00144
F9 0.00114 0.00023 0.00487
F10 0.00075 -0.00108 -0.01064
F11 -0.00806 -0.00692 0.00900
F12 -0.00089 -0.00007 -0.00014
F13 -0.00031 0.00108 -0.00087
F14 0.00452 0.00024 -0.00621
F15 0.00424 -0.00277 0.00415
F16 -0.00028 0.00359 -0.00422
F17 -0.00045 0.00130 -0.00095
F18 0.00120 0.00012 -0.00035
F19 0.00039 -0.00052 -0.00302
F20 0.01105 0.05506 -0.00406
F21 -0.00045 0.00386 0.00106
F22 0.00067 0.00029 0.00130
F23 -0.00082 0.00001 0.00339
F24 0.00063 -0.00049 0.00023
F25 -0.00314 -0.00334 0.00411
F26 0.00119 0.00006 0.00723
Mn1 -0.00016 0.00027 0.00134
Mn2 0.00318 0.00656 0.00082
Mn3 -0.00049 0.00033 -0.00114
Mn4 -0.00431 -0.01421 -0.00713
Mn5 -0.00525 -0.02962 0.01145
Co1 0.00124 0.00402 0.00127
Co2 0.00004 -0.00013 -0.00093
Co3 -0.00079 -0.00029 -0.00191

F20 moved by 0.00239 0.00017 0.01481
F1 0.00087 0.00156 0.00209
F2 0.00630 0.00678 -0.00112
F3 -0.00079 -0.00051 0.00386
F4 -0.00617 0.00868 0.00337
F5 0.00018 0.00107 0.00217
F6 0.00015 -0.00014 -0.02240
F7 -0.00061 0.00024 0.00463
F8 0.00133 -0.00178 0.00443
F9 0.00210 0.00090 0.01087
F10 0.00081 0.00765 0.01031
F11 -0.00550 -0.00738 -0.00405
F12 -0.00147 0.00093 0.01338
F13 0.00023 0.00018 0.00191
F14 -0.00671 0.00311 -0.00394
F15 0.00752 -0.00621 0.00016
F16 0.00324 0.00125 0.01136
F17 0.00067 -0.00035 0.00175
F18 0.00005 0.00106 0.01297
F19 0.00170 -0.00014 -0.00388
F20 -0.00012 0.00071 -0.25535
F21 -0.00583 -0.00113 0.01704
F22 0.00151 -0.00004 0.00465
F23 -0.00229 0.00029 0.01085
F24 0.00030 -0.00152 0.00346
F25 -0.00530 -0.00788 0.00486
F26 0.00360 -0.00620 0.01039
Mn1 0.00194 0.00026 -0.01636
Mn2 -0.00082 0.00054 0.01838
Mn3 0.00003 -0.00001 -0.02228
Mn4 0.02378 0.00468 0.07903
Mn5 -0.01544 -0.00352 0.11986
Co1 0.00015 -0.00055 0.01563
Co2 -0.00291 -0.00135 -0.01759
Co3 -0.00252 -0.00117 -0.02062

F20 moved by -0.00239 -0.00017 -0.01481
F1 -0.00251 -0.00144 -0.00309
F2 -0.00505 -0.00725 0.00246
F3 0.00113 -0.00218 -0.00230
F4 0.00500 -0.00617 -0.00635
F5 -0.00156 -0.00006 -0.00354
F6 -0.00131 0.00025 0.02297
F7 0.00220 -0.00021 -0.00789
F8 0.00017 -0.00147 -0.00157
F9 0.00017 -0.00043 -0.00133
F10 -0.00037 -0.00575 -0.00935
F11 0.00504 0.00528 0.00229
F12 -0.00029 -0.00107 -0.01370
F13 -0.00082 0.00194 -0.00366
F14 0.00552 -0.00372 0.00317
F15 -0.00709 0.00419 0.00167
F16 -0.00386 -0.00122 -0.01784
F17 -0.00162 0.00306 -0.00384
F18 0.00235 -0.00084 -0.01374
F19 -0.00060 -0.00017 -0.00230
F20 -0.00622 -0.00262 0.25824
F21 0.00477 0.00113 -0.01619
F22 -0.00017 0.00053 -0.00194
F23 0.00070 -0.00030 -0.00415
F24 0.00100 0.00066 -0.00300
F25 0.00390 0.00835 -0.00692
F26 -0.00246 0.00701 -0.01001
Mn1 -0.00247 0.00009 0.01868
Mn2 0.00196 -0.00120 -0.01569
Mn3 -0.00116 0.00062 0.02003
Mn4 -0.02049 -0.00420 -0.06639
Mn5 0.02009 0.00477 -0.13314
Co1 -0.00018 0.00051 -0.01473
Co2 0.00320 0.00126 0.01597
Co3 0.00100 0.00064 0.01699

F21 moved by 0.01500 0.00000 0.00000
F1 0.00224 0.00304 0.00141
F2 0.00056 -0.00037 0.00080
F3 0.00136 -0.00375 -0.00220
F4 -0.00038 0.00100 -0.00173
F5 -0.00079 0.00046 -0.00096
F6 -0.00035 -0.00003 -0.00017
F7 0.00324 -0.00020 -0.00241
F8 0.00072 -0.00160 0.00117
F9 0.00102 0.00020 0.00420
F10 0.00488 0.00771 -0.00745
F11 -0.00312 0.00039 0.00436
F12 -0.00067 -0.00024 -0.00146
F13 -0.00037 0.00115 -0.00119
F14 -0.00138 -0.00436 0.01169
F15 0.00010 -0.00095 0.00115
F16 -0.00061 -0.00011 -0.00412
F17 0.00466 -0.00105 0.00051
F18 -0.00082 -0.00014 -0.00102
F19 0.00064 -0.00019 -0.00347
F20 -0.00385 -0.00026 -0.00475
F21 -0.08688 -0.00896 0.04618
F22 0.00063 0.00023 0.00104
F23 -0.00070 -0.00002 0.00280
F24 0.00083 0.00062 -0.00096
F25 -0.00055 0.00051 -0.00134
F26 0.01431 -0.00440 -0.01180
Mn1 -0.00487 0.00158 0.00432
Mn2 0.00015 -0.00017 0.00186
Mn3 -0.00059 0.00022 0.00068
Mn4 0.00126 0.00025 0.00390
Mn5 0.05748 0.00618 -0.06263
Co1 -0.00401 0.00073 -0.00303
Co2 0.01644 0.00270 0.02451
Co3 -0.00060 -0.00016 -0.00008

F21 moved by -0.01500 0.00000 0.00000
F1 -0.00389 -0.00295 -0.00245
F2 0.00071 -0.00013 0.00065
F3 -0.00102 0.00105 0.00373
F4 -0.00067 0.00137 -0.00130
F5 -0.00060 0.00055 -0.00042
F6 -0.00096 0.00016 0.00082
F7 -0.00166 0.00022 -0.00090
F8 0.00078 -0.00167 0.00169
F9 0.00124 0.00028 0.00538
F10 -0.00438 -0.00563 0.00892
F11 0.00258 -0.00262 -0.00655
F12 -0.00109 0.00009 0.00119
F13 -0.00023 0.00098 -0.00056
F14 0.00009 0.00375 -0.01277
F15 0.00026 -0.00108 0.00080
F16 -0.00034 0.00007 -0.00334
F17 -0.00565 0.00380 -0.00265
F18 0.00323 0.00038 0.00018
F19 0.00046 -0.00011 -0.00266
F20 0.00511 0.00017 0.00455
F21 0.08516 0.00904 -0.04553
F22 0.00073 0.00027 0.00166
F23 -0.00090 0.00002 0.00396
F24 0.00049 -0.00148 0.00146
F25 -0.00077 0.00014 -0.00080
F26 -0.01335 0.00516 0.01312
Mn1 0.00432 -0.00124 -0.00205
Mn2 0.00099 -0.00045 0.00045
Mn3 -0.00051 0.00039 -0.00298
Mn4 -0.00093 -0.00055 -0.00036
Mn5 -0.05637 -0.00599 0.06267
Co1 0.00399 -0.00078 0.00421
Co2 -0.01590 -0.00284 -0.02672
Co3 -0.00093 -0.00038 -0.00360

F21 moved by 0.00000 0.01500 0.00000
F1 0.00313 0.00342 0.00170
F2 0.00067 -0.00028 0.00098
F3 -0.00142 0.00013 0.00270
F4 -0.00050 0.00114 -0.00161
F5 -0.00072 0.00046 -0.00079
F6 -0.00055 0.00035 0.00018
F7 0.00101 0.00777 -0.00142
F8 0.00074 -0.00164 0.00138
F9 0.00111 0.00024 0.00466
F10 0.01000 0.00844 -0.01132
F11 -0.00118 0.00202 0.01409
F12 -0.00081 0.00006 -0.00032
F13 -0.00031 0.00112 -0.00093
F14 -0.00158 0.00039 -0.01029
F15 0.00017 -0.00095 0.00081
F16 -0.00053 0.00008 -0.00381
F17 -0.00279 0.00265 -0.00266
F18 0.00106 -0.00023 -0.00013
F19 0.00057 -0.00015 -0.00315
F20 0.00042 -0.00392 -0.00124
F21 -0.01001 -0.05265 0.01143
F22 0.00066 0.00024 0.00129
F23 -0.00079 0.00000 0.00327
F24 0.00281 0.00226 -0.00273
F25 -0.00061 0.00039 -0.00108
F26 -0.00515 -0.00060 0.00730
Mn1 -0.00230 -0.00484 0.00137
Mn2 0.00043 -0.00048 0.00125
Mn3 -0.00048 0.00033 -0.00081
Mn4 0.00055 -0.00044 0.00225
Mn5 0.00561 0.03692 -0.01549
Co1 -0.00151 -0.00473 -0.00039
Co2 0.00303 0.00281 0.00474
Co3 -0.00075 -0.00030 -0.00142

F21 moved by 0.00000 -0.01500 0.00000
F1 -0.00485 -0.00334 -0.00275
F2 0.00059 -0.00023 0.00047
F3 0.00178 -0.00282 -0.00115
F4 -0.00054 0.00123 -0.00143
F5 -0.00066 0.00055 -0.00059
F6 -0.00076 -0.00023 0.00046
F7 0.00076 -0.00775 -0.00190
F8 0.00076 -0.00163 0.00147
F9 0.00115 0.00024 0.00490
F10 -0.00982 -0.00635 0.01295
F11 0.00072 -0.00418 -0.01582
F12 -0.00095 -0.00021 0.00002
F13 -0.00029 0.00102 -0.00083
F14 0.00034 -0.00083 0.00927
F15 0.00019 -0.00108 0.00114
F16 -0.00042 -0.00013 -0.00367
F17 0.00182 0.00003 0.00061
F18 0.00133 0.00046 -0.00072
F19 0.00053 -0.00016 -0.00300
F20 0.00080 0.00385 0.00089
F21 0.00804 0.05227 -0.00917
F22 0.00070 0.00025 0.00141
F23 -0.00080 0.00000 0.00347
F24 -0.00146 -0.00310 0.00317
F25 -0.00071 0.00026 -0.00107
F26 0.00656 0.00096 -0.00648
Mn1 0.00176 0.00520 0.00091
Mn2 0.00070 -0.00013 0.00110
Mn3 -0.00063 0.00028 -0.00144
Mn4 -0.00019 0.00015 0.00135
Mn5 -0.00453 -0.03631 0.01297
Co1 0.00146 0.00473 0.00152
Co2 -0.00261 -0.00278 -0.00603
Co3 -0.00077 -0.00024 -0.00221

F21 moved by 0.00239 0.00017 0.01481
F1 0.00519 0.00693 0.00029
F2 0.00141 0.00035 0.00210
F3 -0.00621 0.00509 0.00684
F4 -0.00069 0.00152 0.00032
F5 -0.00024 0.00066 0.00133
F6 -0.00140 0.00012 0.00354
F7 0.00019 -0.00016 -0.01565
F8 0.00124 -0.00217 0.00323
F9 0.00189 0.00050 0.00918
F10 -0.00392 -0.00321 -0.00248
F11 -0.00109 0.00579 0.01120
F12 -0.00072 0.00032 0.00526
F13 -0.00006 0.00063 0.00109
F14 0.00188 -0.00736 0.01282
F15 0.00067 -0.00193 0.00252
F16 0.00020 0.00031 -0.00033
F17 0.00602 -0.00378 0.00044
F18 0.00021 0.00112 0.00642
F19 -0.00024 0.00011 0.00090
F20 -0.00111 -0.00027 0.01669
F21 0.03481 0.00908 -0.28357
F22 0.00130 0.00057 0.00327
F23 -0.00193 0.00031 0.00864
F24 -0.00351 -0.00754 0.00640
F25 -0.00072 -0.00019 0.00090
F26 -0.00350 0.00223 -0.00340
Mn1 0.00081 0.00184 0.00594
Mn2 0.00094 -0.00020 -0.00836
Mn3 -0.00019 0.00008 -0.01519
Mn4 -0.00381 -0.00138 -0.01256
Mn5 -0.03976 -0.00921 0.18649
Co1 -0.00066 -0.00031 0.01414
Co2 0.01465 0.00087 0.04552
Co3 -0.00164 -0.00071 -0.01413

F21 moved by -0.00239 -0.00017 -0.01481
F1 -0.00675 -0.00671 -0.00129
F2 -0.00011 -0.00083 -0.00059
F3 0.00651 -0.00770 -0.00537
F4 -0.00036 0.00086 -0.00329
F5 -0.00114 0.00034 -0.00265
F6 0.00007 0.00000 -0.00279
F7 0.00128 0.00019 0.01218
F8 0.00027 -0.00112 -0.00031
F9 0.00039 -0.00001 0.00052
F10 0.00429 0.00518 0.00328
F11 0.00084 -0.00730 -0.01292
F12 -0.00103 -0.00046 -0.00545
F13 -0.00054 0.00149 -0.00279
F14 -0.00260 0.00626 -0.01346
F15 -0.00029 -0.00013 -0.00052
F16 -0.00111 -0.00034 -0.00692
F17 -0.00693 0.00636 -0.00248
F18 0.00217 -0.00085 -0.00663
F19 0.00131 -0.00040 -0.00690
F20 0.00193 0.00010 -0.01527
F21 -0.02825 -0.00728 0.27444
F22 0.00008 -0.00006 -0.00050
F23 0.00030 -0.00030 -0.00175
F24 0.00473 0.00662 -0.00600
F25 -0.00060 0.00082 -0.00297
F26 0.00463 -0.00149 0.00362
Mn1 -0.00129 -0.00149 -0.00373
Mn2 0.00019 -0.00041 0.01034
Mn3 -0.00084 0.00051 0.01243
Mn4 0.00398 0.00103 0.01543
Mn5 0.03461 0.00815 -0.17157
Co1 0.00063 0.00033 -0.01244
Co2 -0.01647 -0.00150 -0.05396
Co3 0.00009 0.00017 0.01014

F22 moved by 0.01500 0.00000 0.00000
F1 -0.00112 -0.00032 -0.00028
F2 0.00067 -0.00020 0.00086
F3 0.00067 -0.00199 0.00111
F4 -0.00040 0.00141 -0.00151
F5 0.01949 0.02117 0.00078
F6 -0.00069 0.00009 0.00082
F7 0.00104 -0.00008 -0.00212
F8 -0.00747 0.00496 0.00122
F9 0.00907 0.01117 0.01172
F10 0.00027 0.00118 0.00078
F11 -0.00022 -0.00106 -0.00093
F12 -0.00010 0.00305 -0.00866
F13 0.02996 -0.00353 0.00121
F14 -0.00059 -0.00030 -0.00046
F15 0.00011 -0.00103 0.00107
F16 -0.00026 -0.00023 -0.00275
F17 -0.00081 0.00185 -0.00091
F18 0.00086 0.00222 0.00597
F19 0.00052 -0.00037 -0.00310
F20 0.00063 -0.00003 0.00068
F21 -0.00075 -0.00006 0.00165
F22 -0.18313 -0.10915 -0.03159
F23 0.01260 0.00659 -0.00101
F24 0.00132 0.00022 0.00090
F25 -0.00040 0.00016 -0.00090
F26 0.00075 0.00022 0.00054
Mn1 -0.00202 0.00057 0.00277
Mn2 0.00036 -0.00042 0.00027
Mn3 0.10803 0.06037 0.02195
Mn4 -0.00037 -0.00031 0.00099
Mn5 0.00040 0.00016 -0.00163
Co1 -0.00003 0.00000 0.00010
Co2 -0.00021 0.00001 -0.00365
Co3 0.01180 0.00369 0.00394

F22 moved by -0.01500 0.00000 0.00000
F1 -0.00054 0.00043 -0.00071
F2 0.00060 -0.00031 0.00060
F3 -0.00030 -0.00072 0.00047
F4 -0.00066 0.00097 -0.00153
F5 -0.02033 -0.01962 -0.00194
F6 -0.00062 0.00003 -0.00016
F7 0.00054 0.00010 -0.00113
F8 0.00858 -0.00805 0.00155
F9 -0.00688 -0.01091 -0.00239
F10 0.00030 0.00119 0.00053
F11 -0.00032 -0.00122 -0.00117
F12 -0.00156 -0.00313 0.00829
F13 -0.03026 0.00540 -0.00256
F14 -0.00073 -0.00017 -0.00070
F15 0.00025 -0.00099 0.00088
F16 -0.00066 0.00017 -0.00469
F17 -0.00016 0.00087 -0.00113
F18 0.00130 -0.00210 -0.00679
F19 0.00056 0.00007 -0.00301
F20 0.00062 -0.00005 -0.00101
F21 -0.00063 -0.00002 0.00039
F22 0.17642 0.10468 0.03124
F23 -0.01381 -0.00633 0.00739
F24 0.00002 -0.00107 -0.00039
F25 -0.00093 0.00049 -0.00126
F26 0.00074 0.00020 0.00027
Mn1 0.00147 -0.00020 -0.00053
Mn2 0.00080 -0.00020 0.00204
Mn3 -0.10011 -0.05289 -0.02162
Mn4 0.00068 0.00001 0.00256
Mn5 0.00015 0.00009 0.00050
Co1 -0.00002 -0.00002 0.00107
Co2 0.00040 -0.00013 0.00179
Co3 -0.01493 -0.00661 -0.00707

F22 moved by 0.00000 0.01500 0.00000
F1 -0.00125 -0.00050 -0.00034
F2 0.00086 0.00008 0.00079
F3 0.00079 -0.00233 0.00112
F4 -0.00067 0.00173 -0.00151
F5 0.01884 0.01681 0.00143
F6 -0.00081 0.00010 0.00105
F7 0.00116 -0.00015 -0.00278
F8 -0.00073 0.03226 0.00199
F9 0.01127 0.00950 0.01180
F10 0.00023 0.00111 0.00069
F11 -0.00018 -0.00102 -0.00100
F12 0.00175 0.00414 -0.01535
F13 -0.00046 -0.00690 -0.00453
F14 -0.00056 -0.00034 -0.00055
F15 0.00040 -0.00132 0.00102
F16 -0.00086 0.00036 -0.00567
F17 -0.00091 0.00200 -0.00098
F18 0.00614 0.00277 0.01111
F19 0.00001 -0.00004 -0.00136
F20 0.00053 -0.00008 -0.00044
F21 -0.00070 -0.00004 0.00134
F22 -0.10659 -0.15234 -0.00985
F23 0.00473 0.00037 0.00076
F24 0.00150 0.00045 0.00074
F25 -0.00077 -0.00024 -0.00087
F26 0.00068 0.00028 0.00045
Mn1 -0.00251 0.00133 0.00484
Mn2 0.00081 -0.00039 -0.00057
Mn3 0.04697 0.06056 0.01030
Mn4 0.00033 0.00012 0.00236
Mn5 0.00022 0.00011 -0.00086
Co1 0.00001 -0.00001 0.00045
Co2 -0.00028 -0.00007 -0.00436
Co3 0.02005 0.03169 -0.00139

F22 moved by 0.00000 -0.01500 0.00000
F1 -0.00041 0.00062 -0.00065
F2 0.00040 -0.00058 0.00067
F3 -0.00043 -0.00037 0.00044
F4 -0.00038 0.00065 -0.00153
F5 -0.02000 -0.01569 -0.00266
F6 -0.00050 0.00002 -0.00041
F7 0.00041 0.00018 -0.00045
F8 0.00265 -0.03506 0.00091
F9 -0.00934 -0.00921 -0.00245
F10 0.00034 0.00126 0.00062
F11 -0.00035 -0.00126 -0.00109
F12 -0.00352 -0.00426 0.01532
F13 -0.00018 0.00897 0.00274
F14 -0.00076 -0.00013 -0.00062
F15 -0.00004 -0.00070 0.00093
F16 -0.00008 -0.00041 -0.00178
F17 -0.00005 0.00070 -0.00107
F18 -0.00377 -0.00264 -0.01178
F19 0.00108 -0.00026 -0.00478
F20 0.00072 0.00000 0.00010
F21 -0.00068 -0.00004 0.00069
F22 0.10729 0.15507 0.01039
F23 -0.00630 -0.00052 0.00585
F24 -0.00017 -0.00131 -0.00025
F25 -0.00055 0.00089 -0.00128
F26 0.00080 0.00013 0.00036
Mn1 0.00200 -0.00099 -0.00263
Mn2 0.00034 -0.00024 0.00290
Mn3 -0.04393 -0.05716 -0.01148
Mn4 -0.00001 -0.00042 0.00117
Mn5 0.00033 0.00014 -0.00026
Co1 -0.00006 0.00000 0.00073
Co2 0.00047 -0.00004 0.00254
Co3 -0.02534 -0.03733 -0.00137

F22 moved by 0.00239 0.00017 0.01481
F1 -0.00064 0.00018 0.00002
F2 0.00074 -0.00026 0.00121
F3 0.00018 -0.00146 0.00115
F4 -0.00045 0.00123 -0.00138
F5 0.00467 0.00672 -0.00600
F6 -0.00096 0.00012 0.00288
F7 0.00054 0.00014 0.00051
F8 -0.00165 -0.00064 -0.00222
F9 0.00587 0.00564 0.00531
F10 0.00035 0.00132 0.00123
F11 -0.00023 -0.00101 -0.00048
F12 -0.00392 -0.00562 0.00927
F13 0.00858 0.00029 -0.00188
F14 -0.00050 -0.00030 0.00000
F15 0.00010 -0.00108 0.00143
F16 0.00053 -0.00119 0.00020
F17 -0.00047 0.00120 -0.00036
F18 0.01222 0.01129 0.01301
F19 -0.00047 0.00028 -0.00073
F20 0.00062 0.00001 0.00324
F21 -0.00100 -0.00010 0.00305
F22 -0.06098 -0.02931 -0.07363
F23 -0.00853 -0.00568 0.00054
F24 0.00085 -0.00026 0.00077
F25 -0.00046 0.00046 -0.00091
F26 0.00091 0.00011 0.00098
Mn1 0.00049 -0.00056 -0.00372
Mn2 0.00141 -0.00039 -0.00220
Mn3 0.05100 0.03207 0.04844
Mn4 -0.00094 -0.00072 -0.00153
Mn5 0.00075 0.00020 -0.00478
Co1 -0.00039 0.00014 -0.00228
Co2 -0.00030 -0.00002 -0.00435
Co3 -0.00792 -0.01279 0.01302

F22 moved by -0.00239 -0.00017 -0.01481
F1 -0.00102 -0.00007 -0.00101
F2 0.00053 -0.00025 0.00025
F3 0.00019 -0.00125 0.00041
F4 -0.00060 0.00114 -0.00164
F5 -0.00586 -0.00558 0.00460
F6 -0.00035 0.00001 -0.00226
F7 0.00104 -0.00011 -0.00377
F8 0.00303 -0.00260 0.00508
F9 -0.00371 -0.00523 0.00422
F10 0.00022 0.00104 0.00007
F11 -0.00031 -0.00126 -0.00162
F12 0.00207 0.00528 -0.00936
F13 -0.00895 0.00175 0.00009
F14 -0.00082 -0.00016 -0.00116
F15 0.00027 -0.00095 0.00052
F16 -0.00151 0.00122 -0.00780
F17 -0.00050 0.00152 -0.00169
F18 -0.00946 -0.01054 -0.01309
F19 0.00159 -0.00060 -0.00545
F20 0.00063 -0.00009 -0.00362
F21 -0.00038 0.00003 -0.00103
F22 0.06066 0.02816 0.07665
F23 0.00698 0.00566 0.00613
F24 0.00049 -0.00059 -0.00028
F25 -0.00086 0.00018 -0.00123
F26 0.00057 0.00031 -0.00018
Mn1 -0.00103 0.00090 0.00598
Mn2 -0.00028 -0.00024 0.00452
Mn3 -0.05122 -0.03070 -0.05124
Mn4 0.00128 0.00044 0.00507
Mn5 -0.00021 0.00005 0.00369
Co1 0.00035 -0.00015 0.00348
Co2 0.00048 -0.00009 0.00250
Co3 0.00667 0.01278 -0.01700

F23 moved by 0.01500 0.00000 0.00000
F1 -0.00058 0.00049 -0.00088
F2 0.00044 -0.00039 0.00043
F3 0.00001 -0.00115 0.00074
F4 -0.00076 0.00192 -0.00234
F5 -0.00155 0.00545 0.01212
F6 -0.00065 0.00005 -0.00085
F7 0.00091 -0.00002 -0.00245
F8 0.00676 -0.00813 -0.00573
F9 0.00425 0.00044 0.00815
F10 0.00027 0.00114 0.00035
F11 -0.00032 -0.00126 -0.00137
F12 -0.00035 0.00009 0.00034
F13 -0.00368 -0.00124 0.00604
F14 -0.00079 -0.00016 -0.00091
F15 -0.00008 -0.00079 0.00060
F16 0.00495 0.00039 -0.00517
F17 -0.00009 0.00096 -0.00140
F18 -0.00293 -0.00034 -0.00563
F19 0.00060 0.00053 -0.00238
F20 0.00065 -0.00002 -0.00168
F21 -0.00059 -0.00003 -0.00013
F22 0.01362 0.00556 -0.00850
F23 -0.08905 0.00676 0.11424
F24 0.00042 -0.00065 0.00036
F25 -0.00066 -0.00019 -0.00198
F26 0.00068 0.00024 0.00010
Mn1 -0.00083 0.00009 0.00149
Mn2 0.00180 -0.00017 0.00298
Mn3 0.07391 -0.00842 -0.10678
Mn4 0.00029 -0.00033 0.00442
Mn5 0.00009 0.00011 0.00174
Co1 0.00013 -0.00007 0.00210
Co2 0.00101 0.00023 0.00124
Co3 -0.00787 -0.00107 -0.00944

F23 moved by -0.01500 0.00000 0.00000
F1 -0.00107 -0.00037 -0.00011
F2 0.00083 -0.00012 0.00103
F3 0.00036 -0.00155 0.00084
F4 -0.00030 0.00045 -0.00068
F5 0.00022 -0.00430 -0.01347
F6 -0.00066 0.00007 0.00150
F7 0.00067 0.00004 -0.00079
F8 -0.00544 0.00521 0.00875
F9 -0.00202 0.00002 0.00138
F10 0.00030 0.00123 0.00096
F11 -0.00021 -0.00102 -0.00072
F12 -0.00143 -0.00024 -0.00057
F13 0.00311 0.00328 -0.00793
F14 -0.00053 -0.00031 -0.00024
F15 0.00044 -0.00123 0.00136
F16 -0.00587 -0.00041 -0.00243
F17 -0.00087 0.00175 -0.00064
F18 0.00527 0.00061 0.00522
F19 0.00049 -0.00084 -0.00375
F20 0.00060 -0.00006 0.00135
F21 -0.00079 -0.00004 0.00216
F22 -0.01279 -0.00547 0.01162
F23 0.08758 -0.00706 -0.11088
F24 0.00092 -0.00020 0.00015
F25 -0.00066 0.00083 -0.00018
F26 0.00080 0.00018 0.00072
Mn1 0.00030 0.00027 0.00069
Mn2 -0.00063 -0.00045 -0.00070
Mn3 -0.07451 0.00922 0.10725
Mn4 0.00001 0.00004 -0.00093
Mn5 0.00046 0.00014 -0.00287
Co1 -0.00018 0.00006 -0.00093
Co2 -0.00083 -0.00034 -0.00311
Co3 0.00644 0.00060 0.00580

F23 moved by 0.00000 0.01500 0.00000
F1 -0.00088 -0.00005 -0.00035
F2 0.00078 -0.00008 0.00087
F3 0.00015 -0.00147 0.00071
F4 -0.00043 0.00157 -0.00250
F5 0.00034 0.00245 0.01031
F6 -0.00077 0.00009 0.00092
F7 0.00075 0.00002 -0.00133
F8 -0.00934 0.00539 0.01154
F9 0.00130 0.00829 0.00444
F10 0.00028 0.00119 0.00074
F11 -0.00025 -0.00110 -0.00095
F12 -0.00104 0.00038 0.00009
F13 0.00037 0.00513 -0.01634
F14 -0.00062 -0.00026 -0.00048
F15 0.00026 -0.00111 0.00104
F16 -0.00058 -0.00045 -0.00434
F17 -0.00050 0.00139 -0.00097
F18 0.00095 -0.00485 0.00085
F19 0.00126 0.00200 -0.00090
F20 0.00060 -0.00005 0.00011
F21 -0.00071 -0.00004 0.00132
F22 0.00708 0.00072 -0.00543
F23 0.00574 -0.04874 -0.01828
F24 0.00069 -0.00025 0.00036
F25 -0.00082 0.00045 -0.00069
F26 0.00075 0.00021 0.00049
Mn1 -0.00007 0.00007 0.00084
Mn2 0.00110 -0.00089 -0.00006
Mn3 -0.00828 0.03796 0.01962
Mn4 0.00015 0.00009 0.00143
Mn5 0.00030 0.00012 -0.00115
Co1 -0.00009 0.00002 0.00011
Co2 -0.00009 -0.00007 -0.00156
Co3 0.00159 -0.00813 -0.00065

F23 moved by 0.00000 -0.01500 0.00000
F1 -0.00077 0.00018 -0.00065
F2 0.00049 -0.00043 0.00058
F3 0.00021 -0.00123 0.00087
F4 -0.00062 0.00082 -0.00055
F5 -0.00162 -0.00146 -0.01147
F6 -0.00054 0.00004 -0.00031
F7 0.00083 0.00000 -0.00194
F8 0.01046 -0.00842 -0.00841
F9 0.00117 -0.00780 0.00518
F10 0.00029 0.00118 0.00056
F11 -0.00029 -0.00118 -0.00115
F12 -0.00072 -0.00052 -0.00033
F13 -0.00089 -0.00310 0.01498
F14 -0.00071 -0.00020 -0.00068
F15 0.00010 -0.00092 0.00090
F16 -0.00036 0.00040 -0.00312
F17 -0.00046 0.00131 -0.00109
F18 0.00141 0.00506 -0.00164
F19 -0.00019 -0.00237 -0.00533
F20 0.00065 -0.00003 -0.00049
F21 -0.00066 -0.00004 0.00068
F22 -0.00585 -0.00017 0.00816
F23 -0.00806 0.04916 0.02650
F24 0.00064 -0.00061 0.00014
F25 -0.00050 0.00019 -0.00147
F26 0.00073 0.00021 0.00031
Mn1 -0.00047 0.00028 0.00137
Mn2 0.00002 0.00027 0.00243
Mn3 0.00809 -0.03786 -0.02422
Mn4 0.00018 -0.00040 0.00217
Mn5 0.00024 0.00013 0.00009
Co1 0.00005 -0.00003 0.00111
Co2 0.00030 -0.00004 -0.00022
Co3 -0.00315 0.00758 -0.00314

F23 moved by 0.00239 0.00017 0.01481
F1 -0.00105 -0.00058 0.00100
F2 0.00086 -0.00039 0.00193
F3 0.00071 -0.00218 0.00198
F4 -0.00057 -0.00127 0.00195
F5 0.00176 0.00857 0.01113
F6 -0.00099 0.00007 0.00541
F7 0.00038 0.00013 0.00241
F8 -0.00188 0.00115 -0.00209
F9 -0.00226 -0.00018 -0.00419
F10 0.00043 0.00149 0.00198
F11 -0.00012 -0.00078 0.00028
F12 -0.00129 0.00014 0.00013
F13 -0.00012 -0.00601 0.00984
F14 -0.00023 -0.00046 0.00079
F15 0.00038 -0.00125 0.00219
F16 -0.00031 -0.00084 0.00034
F17 -0.00103 0.00197 0.00049
F18 -0.00194 0.00123 0.00819
F19 0.00129 0.00220 -0.00063
F20 0.00034 -0.00005 0.00723
F21 -0.00125 -0.00014 0.00618
F22 -0.00143 -0.00154 -0.00267
F23 0.10206 -0.02260 -0.33023
F24 0.00153 0.00034 0.00144
F25 -0.00071 0.00177 0.00080
F26 0.00111 -0.00001 0.00175
Mn1 0.00019 0.00034 -0.00480
Mn2 0.00011 -0.00007 -0.00663
Mn3 -0.09472 0.02025 0.30326
Mn4 0.00072 -0.00035 -0.00785
Mn5 0.00128 0.00028 -0.01063
Co1 -0.00074 0.00029 -0.00591
Co2 -0.00210 -0.00085 -0.00986
Co3 -0.00042 -0.00070 0.01460

F23 moved by -0.00239 -0.00017 -0.01481
F1 -0.00061 0.00067 -0.00194
F2 0.00042 -0.00011 -0.00044
F3 -0.00033 -0.00055 -0.00037
F4 -0.00046 0.00367 -0.00504
F5 -0.00257 -0.00691 -0.01213
F6 -0.00033 0.00005 -0.00463
F7 0.00120 -0.00010 -0.00557
F8 0.00323 -0.00408 0.00450
F9 0.00434 0.00064 0.01348
F10 0.00014 0.00088 -0.00064
F11 -0.00041 -0.00148 -0.00234
F12 -0.00049 -0.00028 -0.00048
F13 -0.00012 0.00740 -0.01131
F14 -0.00108 -0.00002 -0.00192
F15 -0.00001 -0.00078 -0.00021
F16 -0.00066 0.00080 -0.00770
F17 0.00005 0.00076 -0.00249
F18 0.00377 -0.00084 -0.00723
F19 -0.00022 -0.00254 -0.00547
F20 0.00090 -0.00003 -0.00737
F21 -0.00014 0.00006 -0.00405
F22 0.00250 0.00171 0.00488
F23 -0.09250 0.02055 0.31273
F24 -0.00017 -0.00118 -0.00091
F25 -0.00058 -0.00113 -0.00294
F26 0.00038 0.00043 -0.00091
Mn1 -0.00072 0.00003 0.00689
Mn2 0.00102 -0.00055 0.00873
Mn3 0.08273 -0.01759 -0.28272
Mn4 -0.00042 0.00005 0.01109
Mn5 -0.00071 -0.00003 0.00926
Co1 0.00068 -0.00030 0.00692
Co2 0.00215 0.00070 0.00766
Co3 -0.00096 0.00011 -0.01751

F24 moved by 0.01500 0.00000 0.00000
F1 0.01392 0.00779 0.00021
F2 0.00064 -0.00027 0.00086
F3 -0.00428 0.00300 0.00057
F4 -0.00048 0.00110 -0.00140
F5 -0.00193 0.00008 -0.00043
F6 -0.00071 0.00006 0.00126
F7 -0.00006 0.00078 0.00104
F8 0.00146 -0.00235 0.00154
F9 0.00101 0.00021 0.00470
F10 0.00088 0.00198 0.00146
F11 -0.00071 -0.00166 -0.00082
F12 0.01161 0.00503 -0.00857
F13 -0.00098 0.00106 -0.00039
F14 -0.00116 0.00034 -0.00045
F15 0.00017 -0.00102 0.00110
F16 -0.00048 -0.00002 -0.00350
F17 0.02709 -0.00185 0.00286
F18 0.00510 0.00561 0.00518
F19 0.00045 -0.00012 -0.00270
F20 0.00085 0.00000 -0.00057
F21 -0.00049 0.00212 -0.00330
F22 0.00133 0.00110 0.00141
F23 -0.00104 0.00003 0.00429
F24 -0.20645 -0.10386 -0.03964
F25 -0.00061 0.00040 -0.00096
F26 0.00142 -0.00029 0.00072
Mn1 0.14590 0.07586 0.03985
Mn2 0.00067 -0.00035 0.00009
Mn3 -0.00036 -0.00054 -0.00583
Mn4 0.00023 -0.00014 0.00111
Mn5 -0.00110 -0.00050 0.00036
Co1 -0.00004 0.00039 -0.00170
Co2 0.00736 0.00571 0.00046
Co3 0.00074 0.00031 0.00098

F24 moved by -0.01500 0.00000 0.00000
F1 -0.01472 -0.00678 -0.00093
F2 0.00062 -0.00023 0.00059
F3 0.00418 -0.00544 0.00088
F4 -0.00057 0.00128 -0.00163
F5 0.00054 0.00096 -0.00084
F6 -0.00061 0.00006 -0.00059
F7 0.00140 -0.00086 -0.00423
F8 0.00007 -0.00093 0.00132
F9 0.00124 0.00026 0.00489
F10 -0.00031 0.00040 -0.00013
F11 0.00017 -0.00062 -0.00129
F12 -0.01305 -0.00499 0.00773
F13 0.00037 0.00104 -0.00133
F14 -0.00015 -0.00079 -0.00069
F15 0.00019 -0.00101 0.00084
F16 -0.00047 -0.00002 -0.00397
F17 -0.02760 0.00414 -0.00450
F18 -0.00272 -0.00546 -0.00604
F19 0.00065 -0.00019 -0.00343
F20 0.00039 -0.00008 0.00021
F21 -0.00085 -0.00215 0.00517
F22 0.00003 -0.00058 0.00129
F23 -0.00055 -0.00003 0.00248
F24 0.19659 0.09603 0.03611
F25 -0.00071 0.00025 -0.00118
F26 0.00006 0.00070 0.00008
Mn1 -0.13538 -0.06792 -0.03396
Mn2 0.00047 -0.00027 0.00220
Mn3 -0.00085 0.00111 0.00349
Mn4 0.00011 -0.00016 0.00243
Mn5 0.00161 0.00073 -0.00142
Co1 -0.00001 -0.00041 0.00283
Co2 -0.00801 -0.00726 -0.00195
Co3 -0.00216 -0.00079 -0.00459

F24 moved by 0.00000 0.01500 0.00000
F1 0.00667 0.00539 0.00370
F2 0.00061 -0.00029 0.00079
F3 0.00455 0.02753 0.00198
F4 -0.00048 0.00111 -0.00147
F5 -0.00127 0.00071 0.00281
F6 -0.00070 0.00005 0.00093
F7 0.00463 0.00053 0.00475
F8 0.00112 -0.00212 0.00143
F9 0.00103 0.00011 0.00457
F10 0.00097 0.00221 0.00152
F11 -0.00070 -0.00173 -0.00087
F12 0.00329 -0.00096 -0.00420
F13 -0.00091 0.00249 -0.00206
F14 -0.00124 0.00045 -0.00046
F15 0.00016 -0.00099 0.00103
F16 -0.00051 -0.00004 -0.00366
F17 -0.00496 -0.00335 -0.00525
F18 0.00501 0.00484 0.00647
F19 0.00050 -0.00013 -0.00290
F20 0.00093 0.00002 -0.00131
F21 0.00036 0.00264 -0.00637
F22 0.00132 0.00113 0.00141
F23 -0.00102 0.00018 0.00418
F24 -0.10018 -0.14162 -0.01209
F25 -0.00062 0.00040 -0.00104
F26 0.00142 -0.00039 0.00060
Mn1 0.06175 0.07303 0.02045
Mn2 0.00063 -0.00033 0.00063
Mn3 -0.00034 -0.00216 -0.00488
Mn4 0.00033 -0.00011 0.00169
Mn5 -0.00140 -0.00070 0.00126
Co1 -0.00010 0.00056 -0.00210
Co2 0.01919 0.03035 -0.01252
Co3 -0.00003 0.00121 0.00083

F24 moved by 0.00000 -0.01500 0.00000
F1 -0.00783 -0.00489 -0.00456
F2 0.00065 -0.00021 0.00066
F3 -0.00377 -0.02944 -0.00035
F4 -0.00056 0.00127 -0.00155
F5 -0.00011 0.00033 -0.00419
F6 -0.00061 0.00008 -0.00028
F7 -0.00310 -0.00059 -0.00781
F8 0.00039 -0.00116 0.00143
F9 0.00123 0.00038 0.00502
F10 -0.00040 0.00015 -0.00022
F11 0.00017 -0.00054 -0.00122
F12 -0.00509 0.00068 0.00376
F13 0.00031 -0.00037 0.00029
F14 -0.00007 -0.00092 -0.00070
F15 0.00020 -0.00104 0.00092
F16 -0.00045 -0.00001 -0.00380
F17 0.00408 0.00587 0.00320
F18 -0.00270 -0.00467 -0.00736
F19 0.00060 -0.00017 -0.00323
F20 0.00031 -0.00010 0.00099
F21 -0.00174 -0.00272 0.00839
F22 0.00004 -0.00063 0.00130
F23 -0.00057 -0.00018 0.00257
F24 0.09969 0.14232 0.01021
F25 -0.00070 0.00025 -0.00110
F26 0.00006 0.00082 0.00021
Mn1 -0.05868 -0.07093 -0.01723
Mn2 0.00050 -0.00028 0.00168
Mn3 -0.00079 0.00276 0.00258
Mn4 0.00000 -0.00019 0.00184
Mn5 0.00195 0.00095 -0.00234
Co1 0.00004 -0.00057 0.00327
Co2 -0.02163 -0.03450 0.01195
Co3 -0.00146 -0.00173 -0.00452

F24 moved by 0.00239 0.00017 0.01481
F1 0.00228 0.00545 -0.00672
F2 0.00078 -0.00019 0.00126
F3 -0.00153 -0.00140 -0.00337
F4 -0.00043 0.00105 -0.00099
F5 -0.00127 0.00335 0.00603
F6 -0.00093 0.00012 0.00277
F7 0.01254 0.00946 0.00931
F8 0.00138 -0.00222 0.00179
F9 0.00118 0.00020 0.00598
F10 0.00045 0.00142 0.00127
F11 -0.00022 -0.00097 -0.00046
F12 -0.01028 -0.00544 -0.00321
F13 -0.00027 -0.00048 0.00073
F14 -0.00059 -0.00027 0.00006
F15 0.00024 -0.00118 0.00151
F16 -0.00034 0.00005 -0.00258
F17 0.00832 0.00124 -0.00236
F18 0.00396 0.00359 -0.00062
F19 0.00021 -0.00005 -0.00160
F20 0.00055 -0.00001 0.00298
F21 -0.00185 -0.00263 0.00671
F22 0.00142 0.00088 0.00178
F23 -0.00074 0.00012 0.00468
F24 -0.07101 -0.02970 -0.07683
F25 -0.00053 0.00039 -0.00053
F26 0.00091 0.00008 0.00086
Mn1 0.06404 0.03505 0.06065
Mn2 0.00076 -0.00037 -0.00281
Mn3 -0.00395 -0.00081 -0.00472
Mn4 -0.00024 -0.00029 -0.00193
Mn5 0.00109 -0.00015 -0.00546
Co1 -0.00032 0.00031 -0.00292
Co2 -0.00696 -0.01748 0.01357
Co3 0.00133 0.00088 -0.00505

F24 moved by -0.00239 -0.00017 -0.01481
F1 -0.00373 -0.00520 0.00569
F2 0.00049 -0.00031 0.00019
F3 0.00176 -0.00129 0.00492
F4 -0.00062 0.00133 -0.00205
F5 -0.00007 -0.00247 -0.00767
F6 -0.00039 0.00000 -0.00213
F7 -0.01056 -0.00897 -0.01186
F8 0.00012 -0.00104 0.00107
F9 0.00109 0.00028 0.00359
F10 0.00012 0.00096 0.00004
F11 -0.00032 -0.00132 -0.00166
F12 0.00859 0.00529 0.00289
F13 -0.00034 0.00265 -0.00254
F14 -0.00072 -0.00018 -0.00121
F15 0.00012 -0.00084 0.00043
F16 -0.00061 -0.00010 -0.00490
F17 -0.00905 0.00135 0.00027
F18 -0.00165 -0.00344 -0.00015
F19 0.00090 -0.00025 -0.00455
F20 0.00070 -0.00007 -0.00337
F21 0.00045 0.00246 -0.00463
F22 -0.00008 -0.00039 0.00093
F23 -0.00086 -0.00012 0.00207
F24 0.07014 0.02735 0.07799
F25 -0.00079 0.00025 -0.00162
F26 0.00057 0.00033 -0.00008
Mn1 -0.06316 -0.03371 -0.05896
Mn2 0.00038 -0.00025 0.00515
Mn3 0.00291 0.00142 0.00241
Mn4 0.00058 0.00000 0.00552
Mn5 -0.00056 0.00039 0.00440
Co1 0.00027 -0.00032 0.00407
Co2 0.00721 0.01765 -0.01585
Co3 -0.00288 -0.00143 0.00139

F25 moved by 0.01500 0.00000 0.00000
F1 -0.00080 0.00006 -0.00036
F2 0.01269 0.00533 0.00480
F3 0.00021 -0.00141 0.00091
F4 -0.01166 0.01260 -0.00214
F5 -0.00070 0.00049 -0.00056
F6 -0.00060 0.00153 0.00551
F7 0.00072 0.00002 -0.00099
F8 0.00085 -0.00146 0.00142
F9 0.00104 -0.00020 0.00616
F10 0.00011 0.00096 0.00079
F11 0.00017 -0.00055 -0.00027
F12 -0.00093 -0.00002 0.00062
F13 -0.00036 0.00108 -0.00079
F14 -0.00037 -0.00042 -0.00051
F15 0.03593 -0.01051 0.00077
F16 0.00439 0.00686 -0.00109
F17 -0.00048 0.00134 -0.00090
F18 0.00116 0.00016 0.00005
F19 0.01332 0.00572 -0.00556
F20 0.00079 0.00238 -0.00489
F21 -0.00058 0.00001 0.00093
F22 0.00094 0.00013 0.00151
F23 -0.00079 -0.00016 0.00330
F24 0.00072 -0.00039 0.00037
F25 -0.17566 -0.09347 -0.03309
F26 0.00048 0.00059 0.00053
Mn1 -0.00015 0.00014 0.00006
Mn2 0.11451 0.05870 0.02369
Mn3 -0.00066 0.00018 -0.00182
Mn4 0.00779 0.01109 0.00651
Mn5 -0.00084 -0.00096 0.00068
Co1 -0.00012 0.00052 -0.00147
Co2 0.00006 -0.00008 -0.00144
Co3 -0.00120 -0.00029 -0.00289

F25 moved by -0.01500 0.00000 0.00000
F1 -0.00086 0.00005 -0.00063
F2 -0.01216 -0.00661 -0.00358
F3 0.00015 -0.00130 0.00066
F4 0.01115 -0.01051 -0.00082
F5 -0.00068 0.00052 -0.00083
F6 -0.00047 -0.00131 -0.00490
F7 0.00086 0.00001 -0.00230
F8 0.00065 -0.00182 0.00146
F9 0.00118 0.00071 0.00335
F10 0.00047 0.00141 0.00050
F11 -0.00071 -0.00173 -0.00184
F12 -0.00084 -0.00012 -0.00092
F13 -0.00023 0.00105 -0.00097
F14 -0.00096 -0.00004 -0.00066
F15 -0.03592 0.00881 0.00076
F16 -0.00524 -0.00676 -0.00607
F17 -0.00049 0.00137 -0.00116
F18 0.00124 0.00007 -0.00089
F19 -0.01262 -0.00626 -0.00017
F20 0.00036 -0.00255 0.00455
F21 -0.00080 -0.00009 0.00109
F22 0.00041 0.00036 0.00120
F23 -0.00079 0.00015 0.00342
F24 0.00062 -0.00047 0.00012
F25 0.18459 0.10063 0.03427
F26 0.00101 -0.00017 0.00027
Mn1 -0.00039 0.00021 0.00220
Mn2 -0.12377 -0.06658 -0.02433
Mn3 -0.00048 0.00043 -0.00043
Mn4 -0.00660 -0.00984 -0.00337
Mn5 0.00140 0.00120 -0.00178
Co1 0.00008 -0.00054 0.00270
Co2 0.00013 -0.00004 -0.00036
Co3 -0.00029 -0.00025 -0.00075

F25 moved by 0.00000 0.01500 0.00000
F1 -0.00085 0.00001 -0.00042
F2 0.00717 0.00219 0.00594
F3 0.00024 -0.00144 0.00085
F4 -0.00681 0.03913 -0.00109
F5 -0.00043 0.00086 -0.00065
F6 0.00419 0.00134 0.00938
F7 0.00074 0.00000 -0.00122
F8 0.00051 -0.00109 0.00145
F9 0.00054 0.00092 0.00177
F10 0.00006 0.00086 0.00079
F11 0.00032 -0.00029 -0.00027
F12 -0.00094 -0.00007 -0.00009
F13 -0.00004 0.00073 -0.00086
F14 -0.00034 -0.00054 -0.00067
F15 0.00569 -0.01204 -0.00549
F16 0.00446 0.00521 -0.00108
F17 -0.00052 0.00140 -0.00095
F18 0.00103 0.00017 0.00036
F19 0.00466 -0.00005 -0.00398
F20 0.00255 0.00359 -0.00882
F21 -0.00050 0.00003 0.00046
F22 0.00051 -0.00032 0.00153
F23 -0.00131 0.00012 0.00493
F24 0.00074 -0.00035 0.00031
F25 -0.09684 -0.14083 -0.00593
F26 0.00038 0.00073 0.00051
Mn1 -0.00026 0.00017 0.00061
Mn2 0.04783 0.05903 0.01276
Mn3 -0.00024 0.00021 -0.00288
Mn4 0.02907 0.04084 -0.00511
Mn5 -0.00105 -0.00103 0.00206
Co1 -0.00017 0.00070 -0.00203
Co2 0.00007 -0.00007 -0.00123
Co3 -0.00048 -0.00012 -0.00111

F25 moved by 0.00000 -0.01500 0.00000
F1 -0.00081 0.00010 -0.00058
F2 -0.00643 -0.00317 -0.00458
F3 0.00012 -0.00126 0.00072
F4 0.00530 -0.03730 -0.00200
F5 -0.00095 0.00016 -0.00073
F6 -0.00545 -0.00112 -0.00890
F7 0.00084 0.00002 -0.00205
F8 0.00098 -0.00218 0.00142
F9 0.00170 -0.00042 0.00780
F10 0.00051 0.00151 0.00051
F11 -0.00085 -0.00198 -0.00182
F12 -0.00082 -0.00008 -0.00019
F13 -0.00055 0.00139 -0.00090
F14 -0.00098 0.00007 -0.00049
F15 -0.00523 0.01012 0.00735
F16 -0.00525 -0.00520 -0.00609
F17 -0.00045 0.00131 -0.00110
F18 0.00137 0.00006 -0.00118
F19 -0.00357 -0.00010 -0.00198
F20 -0.00130 -0.00370 0.00832
F21 -0.00087 -0.00010 0.00155
F22 0.00084 0.00081 0.00118
F23 -0.00028 -0.00013 0.00183
F24 0.00059 -0.00050 0.00019
F25 0.09727 0.14029 0.00599
F26 0.00110 -0.00031 0.00030
Mn1 -0.00028 0.00018 0.00162
Mn2 -0.05069 -0.06210 -0.01144
Mn3 -0.00089 0.00040 0.00060
Mn4 -0.02580 -0.03688 0.00752
Mn5 0.00158 0.00128 -0.00316
Co1 0.00013 -0.00072 0.00322
Co2 0.00012 -0.00004 -0.00059
Co3 -0.00102 -0.00042 -0.00252

F25 moved by 0.00239 0.00017 0.01481
F1 -0.00064 0.00018 0.00006
F2 0.00381 0.00336 -0.00367
F3 0.00020 -0.00145 0.00132
F4 -0.00372 0.00311 -0.00496
F5 -0.00066 0.00042 -0.00019
F6 0.01012 0.00970 0.01241
F7 0.00050 0.00007 0.00042
F8 0.00087 -0.00166 0.00155
F9 0.00227 -0.00213 0.01098
F10 0.00034 0.00132 0.00116
F11 -0.00011 -0.00092 -0.00048
F12 -0.00100 0.00013 0.00283
F13 -0.00036 0.00106 -0.00041
F14 -0.00054 -0.00032 -0.00025
F15 0.01056 -0.00288 -0.00041
F16 0.00457 0.00657 -0.00450
F17 -0.00039 0.00119 -0.00047
F18 0.00090 0.00026 0.00193
F19 -0.00746 -0.00553 -0.00556
F20 -0.00199 -0.00459 0.00525
F21 -0.00093 -0.00003 0.00297
F22 0.00090 0.00042 0.00150
F23 -0.00170 0.00037 0.00541
F24 0.00079 -0.00039 0.00079
F25 -0.06284 -0.02180 -0.07693
F26 0.00077 0.00023 0.00098
Mn1 0.00017 0.00011 -0.00292
Mn2 0.05751 0.03299 0.05140
Mn3 0.00037 0.00028 -0.00416
Mn4 -0.01042 -0.01935 0.02052
Mn5 0.00081 -0.00046 -0.00463
Co1 -0.00044 0.00038 -0.00286
Co2 -0.00023 -0.00021 -0.00359
Co3 -0.00202 -0.00044 -0.00570

F25 moved by -0.00239 -0.00017 -0.01481
F1 -0.00102 -0.00006 -0.00106
F2 -0.00271 -0.00394 0.00513
F3 0.00016 -0.00126 0.00025
F4 0.00285 -0.00082 0.00195
F5 -0.00073 0.00059 -0.00119
F6 -0.01180 -0.01006 -0.01246
F7 0.00108 -0.00005 -0.00368
F8 0.00063 -0.00161 0.00131
F9 0.00001 0.00249 -0.00120
F10 0.00023 0.00104 0.00014
F11 -0.00043 -0.00136 -0.00161
F12 -0.00077 -0.00028 -0.00309
F13 -0.00024 0.00108 -0.00135
F14 -0.00078 -0.00015 -0.00091
F15 -0.01046 0.00099 0.00240
F16 -0.00538 -0.00645 -0.00290
F17 -0.00058 0.00153 -0.00158
F18 0.00150 -0.00003 -0.00274
F19 0.00852 0.00525 -0.00048
F20 0.00329 0.00465 -0.00581
F21 -0.00044 -0.00004 -0.00096
F22 0.00046 0.00007 0.00120
F23 0.00009 -0.00035 0.00138
F24 0.00055 -0.00046 -0.00030
F25 0.06316 0.02402 0.07408
F26 0.00071 0.00019 -0.00017
Mn1 -0.00071 0.00024 0.00514
Mn2 -0.05736 -0.03442 -0.04853
Mn3 -0.00147 0.00033 0.00190
Mn4 0.01059 0.01856 -0.01644
Mn5 -0.00028 0.00073 0.00352
Co1 0.00040 -0.00041 0.00407
Co2 0.00042 0.00009 0.00177
Co3 0.00049 -0.00010 0.00205

F26 moved by 0.01500 0.00000 0.00000
F1 -0.00159 -0.00061 -0.00049
F2 0.00101 0.00003 0.00092
F3 0.00098 -0.00233 0.00097
F4 -0.00066 0.00141 -0.00136
F5 -0.00061 0.00057 -0.00055
F6 -0.00069 -0.00298 -0.00541
F7 0.00402 -0.00405 0.00408
F8 0.00074 -0.00159 0.00159
F9 0.00121 0.00027 0.00515
F10 -0.00431 -0.00352 0.00046
F11 0.02797 0.00228 0.00285
F12 -0.00103 0.00000 0.00142
F13 -0.00024 0.00098 -0.00073
F14 0.01391 -0.00798 0.00036
F15 0.00050 -0.00152 0.00178
F16 -0.00036 0.00002 -0.00341
F17 -0.00144 0.00122 0.00129
F18 0.00108 0.00014 -0.00011
F19 0.00082 -0.00019 -0.00338
F20 0.00028 -0.00048 0.00298
F21 0.01335 -0.00601 -0.00557
F22 0.00068 0.00019 0.00152
F23 -0.00086 0.00001 0.00376
F24 0.00134 0.00025 0.00030
F25 -0.00092 -0.00004 -0.00099
F26 -0.20773 0.10459 -0.03847
Mn1 -0.00021 0.00137 -0.00376
Mn2 -0.00097 0.00035 0.00246
Mn3 -0.00054 0.00030 -0.00210
Mn4 -0.00018 -0.00060 -0.00057
Mn5 0.14618 -0.07432 0.03507
Co1 0.00826 -0.00725 0.00171
Co2 0.00101 -0.00018 0.00110
Co3 -0.00098 -0.00033 -0.00306

F26 moved by -0.01500 0.00000 0.00000
F1 -0.00005 0.00071 -0.00048
F2 0.00027 -0.00053 0.00054
F3 -0.00060 -0.00041 0.00062
F4 -0.00039 0.00098 -0.00167
F5 -0.00076 0.00044 -0.00083
F6 -0.00056 0.00304 0.00588
F7 -0.00243 0.00414 -0.00739
F8 0.00077 -0.00167 0.00127
F9 0.00106 0.00021 0.00443
F10 0.00440 0.00564 0.00072
F11 -0.02801 -0.00411 -0.00455
F12 -0.00073 -0.00015 -0.00168
F13 -0.00036 0.00113 -0.00101
F14 -0.01435 0.00659 -0.00125
F15 -0.00013 -0.00053 0.00017
F16 -0.00059 -0.00007 -0.00406
F17 0.00052 0.00147 -0.00326
F18 0.00132 0.00008 -0.00071
F19 0.00029 -0.00012 -0.00277
F20 0.00077 0.00048 -0.00324
F21 -0.01434 0.00570 0.00703
F22 0.00067 0.00031 0.00119
F23 -0.00074 -0.00001 0.00300
F24 -0.00001 -0.00109 0.00018
F25 -0.00040 0.00068 -0.00115
F26 0.19791 -0.09731 0.03520
Mn1 -0.00040 -0.00095 0.00594
Mn2 0.00205 -0.00095 -0.00007
Mn3 -0.00057 0.00030 -0.00019
Mn4 0.00050 0.00031 0.00407
Mn5 -0.13464 0.06712 -0.03244
Co1 -0.00916 0.00871 -0.00016
Co2 -0.00074 0.00004 -0.00288
Co3 -0.00056 -0.00020 -0.00062

F26 moved by 0.00000 0.01500 0.00000
F1 -0.00019 0.00101 -0.00042
F2 0.00024 -0.00068 0.00071
F3 -0.00036 -0.00056 0.00069
F4 -0.00034 0.00084 -0.00160
F5 -0.00076 0.00044 -0.00077
F6 -0.00187 0.00385 0.01016
F7 -0.00242 0.00349 -0.00838
F8 0.00077 -0.00170 0.00134
F9 0.00108 0.00022 0.00458
F10 -0.00447 0.03077 -0.00038
F11 0.00499 -0.00553 0.00335
F12 -0.00067 -0.00017 -0.00152
F13 -0.00035 0.00113 -0.00096
F14 -0.00751 0.00450 -0.00466
F15 -0.00027 -0.00024 0.00011
F16 -0.00060 -0.00010 -0.00422
F17 -0.00014 0.00006 -0.00234
F18 0.00129 0.00011 -0.00042
F19 0.00011 -0.00007 -0.00232
F20 -0.00261 0.00014 -0.00626
F21 -0.00547 -0.00075 0.00359
F22 0.00069 0.00032 0.00125
F23 -0.00077 0.00000 0.00316
F24 0.00017 -0.00103 0.00021
F25 -0.00028 0.00084 -0.00112
F26 0.10074 -0.14378 0.00535
Mn1 -0.00085 -0.00049 0.00545
Mn2 0.00242 -0.00118 -0.00125
Mn3 -0.00053 0.00030 -0.00065
Mn4 0.00050 0.00061 0.00490
Mn5 -0.05793 0.07074 -0.01672
Co1 -0.02382 0.03687 0.01297
Co2 -0.00020 0.00029 -0.00295
Co3 -0.00059 -0.00022 -0.00104

F26 moved by 0.00000 -0.01500 0.00000
F1 -0.00148 -0.00089 -0.00058
F2 0.00103 0.00017 0.00074
F3 0.00073 -0.00215 0.00089
F4 -0.00071 0.00154 -0.00143
F5 -0.00063 0.00057 -0.00061
F6 0.00056 -0.00373 -0.00948
F7 0.00394 -0.00342 0.00504
F8 0.00073 -0.00157 0.00153
F9 0.00119 0.00027 0.00500
F10 0.00548 -0.02929 0.00175
F11 -0.00543 0.00345 -0.00545
F12 -0.00109 0.00002 0.00124
F13 -0.00025 0.00099 -0.00080
F14 0.00670 -0.00537 0.00362
F15 0.00064 -0.00179 0.00183
F16 -0.00035 0.00005 -0.00324
F17 -0.00081 0.00261 0.00037
F18 0.00111 0.00012 -0.00038
F19 0.00099 -0.00023 -0.00381
F20 0.00381 -0.00015 0.00608
F21 0.00407 0.00081 -0.00176
F22 0.00067 0.00017 0.00146
F23 -0.00083 0.00000 0.00360
F24 0.00117 0.00017 0.00029
F25 -0.00104 -0.00020 -0.00103
F26 -0.10092 0.14260 -0.00702
Mn1 0.00029 0.00090 -0.00322
Mn2 -0.00129 0.00056 0.00361
Mn3 -0.00057 0.00031 -0.00165
Mn4 -0.00018 -0.00091 -0.00137
Mn5 0.06196 -0.07219 0.01665
Co1 0.02103 -0.03270 -0.01053
Co2 0.00041 -0.00042 0.00112
Co3 -0.00094 -0.00032 -0.00263

F26 moved by 0.00239 0.00017 0.01481
F1 -0.00096 -0.00015 -0.00006
F2 0.00071 -0.00017 0.00097
F3 0.00100 -0.00235 0.00134
F4 -0.00041 0.00102 -0.00104
F5 -0.00052 0.00060 -0.00013
F6 -0.00243 0.00383 0.00642
F7 0.00318 -0.00280 -0.00040
F8 0.00084 -0.00174 0.00199
F9 0.00137 0.00032 0.00613
F10 -0.00162 0.00152 -0.00384
F11 0.00911 -0.00086 -0.00240
F12 -0.00083 -0.00007 0.00255
F13 -0.00020 0.00091 -0.00032
F14 0.00197 -0.00522 -0.00689
F15 0.00028 -0.00118 0.00148
F16 -0.00040 0.00013 -0.00243
F17 0.00082 -0.00094 0.00793
F18 0.00084 0.00029 0.00190
F19 0.00018 -0.00010 -0.00156
F20 0.00999 -0.00708 0.00934
F21 -0.01079 0.00583 -0.00160
F22 0.00081 0.00029 0.00194
F23 -0.00111 0.00009 0.00481
F24 0.00108 -0.00014 0.00066
F25 -0.00057 0.00037 -0.00051
F26 -0.06770 0.02149 -0.07447
Mn1 -0.00236 0.00357 -0.00383
Mn2 0.00122 -0.00008 -0.00307
Mn3 -0.00038 0.00023 -0.00509
Mn4 0.00007 -0.00073 -0.00236
Mn5 0.06464 -0.03396 0.05668
Co1 -0.00808 0.01858 0.01519
Co2 0.00144 -0.00108 -0.00376
Co3 -0.00119 -0.00042 -0.00577

F26 moved by -0.00239 -0.00017 -0.01481
F1 -0.00068 0.00027 -0.00092
F2 0.00056 -0.00033 0.00047
F3 -0.00066 -0.00035 0.00026
F4 -0.00065 0.00136 -0.00200
F5 -0.00086 0.00041 -0.00125
F6 0.00108 -0.00358 -0.00574
F7 -0.00165 0.00289 -0.00285
F8 0.00066 -0.00152 0.00087
F9 0.00089 0.00016 0.00344
F10 0.00205 0.00083 0.00511
F11 -0.00941 -0.00128 0.00026
F12 -0.00095 -0.00007 -0.00281
F13 -0.00040 0.00121 -0.00143
F14 -0.00308 0.00463 0.00568
F15 0.00009 -0.00085 0.00046
F16 -0.00054 -0.00018 -0.00503
F17 -0.00183 0.00373 -0.01044
F18 0.00156 -0.00007 -0.00273
F19 0.00093 -0.00021 -0.00459
F20 -0.00844 0.00665 -0.00907
F21 0.00948 -0.00589 0.00355
F22 0.00054 0.00021 0.00077
F23 -0.00048 -0.00009 0.00194
F24 0.00024 -0.00071 -0.00018
F25 -0.00075 0.00026 -0.00164
F26 0.06727 -0.01972 0.07607
Mn1 0.00187 -0.00327 0.00602
Mn2 -0.00010 -0.00052 0.00546
Mn3 -0.00074 0.00038 0.00283
Mn4 0.00026 0.00041 0.00586
Mn5 -0.06276 0.03327 -0.05827
Co1 0.00808 -0.01887 -0.01441
Co2 -0.00126 0.00097 0.00194
Co3 -0.00034 -0.00011 0.00210

Mn1 moved by 0.01500 0.00000 0.00000
F1 0.14278 0.06235 0.04328
F2 0.00074 -0.00020 0.00112
F3 0.06193 -0.06696 0.02048
F4 -0.00043 0.00111 -0.00113
F5 0.00055 0.00154 -0.00439
F6 -0.00071 0.00003 0.00205
F7 0.05713 -0.00512 -0.04504
F8 -0.00137 0.00027 0.00214
F9 0.00222 0.00042 0.00683
F10 0.00022 0.00027 -0.00232
F11 -0.00205 -0.00267 -0.00018
F12 0.04883 -0.00279 -0.03113
F13 0.00031 0.00129 -0.00386
F14 -0.00197 0.00142 0.00050
F15 0.00023 -0.00115 0.00137
F16 -0.00040 0.00006 -0.00298
F17 0.06299 -0.06763 0.02107
F18 -0.00457 -0.00277 0.00231
F19 0.00031 -0.00010 -0.00197
F20 0.00025 -0.00014 0.00212
F21 -0.00528 -0.00205 0.00280
F22 -0.00106 -0.00199 0.00242
F23 -0.00136 0.00019 0.00393
F24 0.13521 0.05571 0.03938
F25 -0.00054 0.00033 -0.00065
F26 0.00084 -0.00035 -0.00176
Mn1 -0.56419 0.00127 -0.01854
Mn2 0.00059 -0.00034 -0.00174
Mn3 0.00728 -0.00023 0.00059
Mn4 -0.00005 -0.00025 -0.00071
Mn5 0.00718 0.00169 0.00016
Co1 -0.00669 0.00092 -0.00734
Co2 0.07130 0.02781 -0.01527
Co3 -0.01025 -0.00196 -0.01373

Mn1 moved by -0.01500 0.00000 0.00000
F1 -0.13248 -0.05422 -0.04016
F2 0.00053 -0.00030 0.00033
F3 -0.06219 0.06752 -0.01972
F4 -0.00062 0.00127 -0.00191
F5 -0.00195 -0.00052 0.00305
F6 -0.00059 0.00010 -0.00143
F7 -0.05517 0.00523 0.04296
F8 0.00291 -0.00358 0.00071
F9 0.00002 0.00006 0.00271
F10 0.00034 0.00205 0.00357
F11 0.00150 0.00038 -0.00191
F12 -0.05089 0.00254 0.02976
F13 -0.00092 0.00080 0.00217
F14 0.00064 -0.00188 -0.00165
F15 0.00013 -0.00088 0.00057
F16 -0.00055 -0.00011 -0.00449
F17 -0.06322 0.06699 -0.02218
F18 0.00696 0.00296 -0.00308
F19 0.00079 -0.00020 -0.00417
F20 0.00099 0.00006 -0.00247
F21 0.00391 0.00201 -0.00085
F22 0.00244 0.00252 0.00027
F23 -0.00023 -0.00020 0.00283
F24 -0.14603 -0.06480 -0.04282
F25 -0.00078 0.00031 -0.00150
F26 0.00065 0.00078 0.00255
Mn1 0.56362 -0.00058 0.02032
Mn2 0.00055 -0.00028 0.00408
Mn3 -0.00844 0.00086 -0.00300
Mn4 0.00039 -0.00005 0.00428
Mn5 -0.00660 -0.00141 -0.00114
Co1 0.00657 -0.00093 0.00848
Co2 -0.07111 -0.02794 0.01346
Co3 0.00885 0.00144 0.01020

Mn1 moved by 0.00000 0.01500 0.00000
F1 0.07023 0.07118 0.02329
F2 0.00062 -0.00025 0.00066
F3 -0.05877 0.15826 -0.04059
F4 -0.00055 0.00121 -0.00157
F5 -0.00173 -0.00219 -0.00178
F6 -0.00054 0.00019 -0.00012
F7 -0.00531 0.03687 0.00844
F8 0.00096 -0.00228 0.00174
F9 0.00089 0.00045 0.00431
F10 -0.00050 -0.00013 -0.00149
F11 0.00031 -0.00062 -0.00174
F12 -0.00593 0.03153 0.00787
F13 -0.00005 0.00253 0.00192
F14 -0.00002 -0.00111 -0.00042
F15 0.00018 -0.00101 0.00092
F16 -0.00048 -0.00004 -0.00383
F17 -0.05072 0.14367 -0.03916
F18 0.00271 -0.00722 0.00139
F19 0.00060 -0.00016 -0.00326
F20 0.00070 -0.00013 -0.00011
F21 0.00076 -0.00505 0.00246
F22 0.00108 0.00143 0.00054
F23 -0.00089 -0.00010 0.00356
F24 0.07036 0.07080 0.02208
F25 -0.00069 0.00032 -0.00113
F26 0.00189 -0.00049 0.00366
Mn1 0.00100 -0.58392 0.00204
Mn2 0.00057 -0.00030 0.00168
Mn3 -0.00104 0.00401 -0.00547
Mn4 0.00014 -0.00013 0.00205
Mn5 -0.00135 0.00465 -0.00263
Co1 0.00114 -0.00321 0.00373
Co2 -0.02698 0.08347 0.00642
Co3 0.00142 -0.00226 0.00438

Mn1 moved by 0.00000 -0.01500 0.00000
F1 -0.06776 -0.06963 -0.02305
F2 0.00064 -0.00026 0.00080
F3 0.05108 -0.14672 0.03804
F4 -0.00050 0.00116 -0.00146
F5 0.00034 0.00316 0.00044
F6 -0.00077 -0.00007 0.00075
F7 0.00735 -0.03715 -0.01287
F8 0.00057 -0.00105 0.00111
F9 0.00136 0.00003 0.00525
F10 0.00107 0.00252 0.00278
F11 -0.00086 -0.00167 -0.00035
F12 0.00379 -0.03148 -0.00740
F13 -0.00056 -0.00036 -0.00364
F14 -0.00131 0.00067 -0.00074
F15 0.00018 -0.00101 0.00103
F16 -0.00047 0.00000 -0.00364
F17 0.05773 -0.15470 0.04143
F18 -0.00043 0.00744 -0.00208
F19 0.00050 -0.00014 -0.00288
F20 0.00054 0.00005 -0.00025
F21 -0.00205 0.00499 -0.00059
F22 0.00031 -0.00089 0.00217
F23 -0.00071 0.00010 0.00322
F24 -0.07334 -0.07315 -0.02280
F25 -0.00063 0.00033 -0.00101
F26 -0.00043 0.00090 -0.00291
Mn1 -0.00135 0.58388 0.00030
Mn2 0.00057 -0.00032 0.00066
Mn3 -0.00009 -0.00342 0.00300
Mn4 0.00020 -0.00017 0.00151
Mn5 0.00192 -0.00443 0.00170
Co1 -0.00123 0.00322 -0.00264
Co2 0.02716 -0.08358 -0.00821
Co3 -0.00284 0.00175 -0.00787

Mn1 moved by 0.00239 0.00017 0.01481
F1 0.05653 0.02765 0.05917
F2 -0.00029 -0.00060 -0.00308
F3 0.02319 -0.04664 0.05595
F4 -0.00131 0.00217 -0.00513
F5 -0.00583 -0.00430 -0.00351
F6 0.00101 -0.00032 -0.01736
F7 -0.05288 0.01528 0.18245
F8 0.00243 -0.00409 -0.00311
F9 -0.00110 -0.00036 -0.00625
F10 -0.00311 -0.00370 -0.00439
F11 0.00119 0.00035 -0.00613
F12 -0.04099 0.01006 0.13207
F13 -0.00534 0.00726 -0.00523
F14 0.00012 -0.00190 -0.00553
F15 -0.00016 0.00008 -0.00282
F16 -0.00128 -0.00061 -0.01141
F17 0.02186 -0.04221 0.05328
F18 0.00312 0.00046 0.01467
F19 0.00296 -0.00076 -0.01344
F20 0.00016 -0.00027 -0.01723
F21 0.00175 -0.00018 0.00567
F22 0.00204 0.00359 -0.00364
F23 -0.00048 -0.00024 -0.00249
F24 0.05928 0.02792 0.06101
F25 -0.00169 -0.00017 -0.00486
F26 -0.00407 0.00445 -0.00413
Mn1 -0.10852 -0.00546 -0.57869
Mn2 -0.00063 0.00017 0.02947
Mn3 0.00456 -0.00307 0.00747
Mn4 0.00223 0.00070 0.02621
Mn5 0.00191 0.00235 0.01991
Co1 0.00715 -0.00254 0.04562
Co2 0.02701 0.01079 -0.05042
Co3 0.00917 0.00417 0.05572

Mn1 moved by -0.00239 -0.00017 -0.01481
F1 -0.05613 -0.02621 -0.06045
F2 0.00155 0.00009 0.00452
F3 -0.02316 0.04469 -0.05370
F4 0.00027 0.00020 0.00210
F5 0.00449 0.00536 0.00217
F6 -0.00231 0.00044 0.01790
F7 0.04794 -0.01368 -0.16936
F8 -0.00090 0.00079 0.00595
F9 0.00332 0.00084 0.01572
F10 0.00359 0.00595 0.00563
F11 -0.00169 -0.00257 0.00404
F12 0.04458 -0.01170 -0.14689
F13 0.00481 -0.00521 0.00357
F14 -0.00139 0.00139 0.00436
F15 0.00052 -0.00211 0.00475
F16 0.00034 0.00056 0.00402
F17 -0.02242 0.04403 -0.05584
F18 -0.00077 -0.00025 -0.01559
F19 -0.00188 0.00046 0.00737
F20 0.00105 0.00018 0.01696
F21 -0.00309 0.00012 -0.00362
F22 -0.00068 -0.00308 0.00634
F23 -0.00109 0.00023 0.00916
F24 -0.05991 -0.03004 -0.06003
F25 0.00038 0.00082 0.00271
F26 0.00545 -0.00392 0.00488
Mn1 0.10884 0.00581 0.57874
Mn2 0.00178 -0.00078 -0.02711
Mn3 -0.00578 0.00376 -0.00970
Mn4 -0.00191 -0.00100 -0.02271
Mn5 -0.00127 -0.00207 -0.02102
Co1 -0.00725 0.00253 -0.04401
Co2 -0.02678 -0.01090 0.04855
Co3 -0.01053 -0.00476 -0.05962

Mn2 moved by 0.01500 0.00000 0.00000
F1 -0.00080 0.00005 -0.00032
F2 0.09910 0.03616 0.03560
F3 0.00024 -0.00146 0.00097
F4 0.05722 -0.06403 0.01984
F5 -0.00044 0.00079 -0.00053
F6 0.04943 -0.00457 -0.03758
F7 0.00078 -0.00003 -0.00117
F8 0.00073 -0.00241 0.00258
F9 0.00068 0.00037 0.00266
F10 -0.00168 -0.00058 0.00134
F11 -0.00029 -0.00197 -0.00444
F12 -0.00103 -0.00003 0.00056
F13 0.00010 0.00081 -0.00065
F14 -0.00057 -0.00081 -0.00322
F15 0.05124 -0.05112 0.01998
F16 -0.00848 -0.00285 -0.00174
F17 -0.00047 0.00134 -0.00086
F18 0.00135 0.00008 -0.00003
F19 0.07546 -0.00909 -0.10254
F20 -0.00593 -0.00268 -0.00050
F21 -0.00111 -0.00017 0.00145
F22 0.00045 0.00048 0.00225
F23 0.00042 0.00053 0.00271
F24 0.00077 -0.00036 0.00042
F25 0.12420 0.05362 0.03906
F26 -0.00077 0.00206 0.00128
Mn1 -0.00025 0.00018 -0.00009
Mn2 -0.53678 0.00821 0.05208
Mn3 -0.00267 0.00048 -0.00284
Mn4 0.09745 0.03451 -0.01829
Mn5 0.00734 0.00175 0.00320
Co1 -0.00706 0.00092 -0.00699
Co2 0.00007 -0.00009 -0.00166
Co3 0.00131 -0.00011 -0.00273

Mn2 moved by -0.01500 0.00000 0.00000
F1 -0.00086 0.00006 -0.00068
F2 -0.10732 -0.04335 -0.03799
F3 0.00012 -0.00125 0.00060
F4 -0.05715 0.06288 -0.02201
F5 -0.00094 0.00023 -0.00086
F6 -0.05084 0.00459 0.03674
F7 0.00081 0.00006 -0.00211
F8 0.00075 -0.00085 0.00028
F9 0.00155 0.00012 0.00680
F10 0.00227 0.00296 -0.00006
F11 -0.00022 -0.00027 0.00238
F12 -0.00073 -0.00012 -0.00087
F13 -0.00069 0.00132 -0.00111
F14 -0.00075 0.00033 0.00207
F15 -0.05179 0.05213 -0.01908
F16 0.00763 0.00288 -0.00555
F17 -0.00050 0.00137 -0.00119
F18 0.00105 0.00015 -0.00081
F19 -0.07366 0.00900 0.09903
F20 0.00714 0.00255 0.00014
F21 -0.00026 0.00010 0.00055
F22 0.00089 0.00000 0.00046
F23 -0.00201 -0.00054 0.00403
F24 0.00056 -0.00049 0.00007
F25 -0.11407 -0.04499 -0.03785
F26 0.00225 -0.00165 -0.00049
Mn1 -0.00029 0.00018 0.00236
Mn2 0.53519 -0.00973 -0.05020
Mn3 0.00156 0.00012 0.00058
Mn4 -0.09728 -0.03486 0.02162
Mn5 -0.00684 -0.00153 -0.00433
Co1 0.00709 -0.00094 0.00826
Co2 0.00012 -0.00002 -0.00013
Co3 -0.00278 -0.00042 -0.00083

Mn2 moved by 0.00000 0.01500 0.00000
F1 -0.00084 0.00007 -0.00056
F2 0.05473 0.05669 0.02289
F3 0.00016 -0.00131 0.00073
F4 -0.04080 0.12325 -0.03804
F5 -0.00072 0.00046 -0.00074
F6 -0.00674 0.03182 0.00898
F7 0.00090 0.00008 -0.00194
F8 0.00065 -0.00123 0.00115
F9 0.00155 0.00129 0.00462
F10 0.00074 0.00154 0.00002
F11 -0.00096 -0.00235 -0.00339
F12 -0.00085 -0.00007 -0.00047
F13 -0.00037 0.00107 -0.00093
F14 0.00058 -0.00109 0.00303
F15 -0.04225 0.11904 -0.04000
F16 0.00109 -0.00997 -0.00354
F17 -0.00048 0.00135 -0.00108
F18 0.00121 0.00015 -0.00062
F19 -0.00884 0.03837 0.01848
F20 0.00256 -0.00693 0.00049
F21 -0.00055 -0.00021 0.00109
F22 0.00057 0.00018 0.00130
F23 -0.00065 -0.00058 0.00356
F24 0.00063 -0.00045 0.00019
F25 0.06414 0.06184 0.02285
F26 0.00140 -0.00068 0.00053
Mn1 -0.00030 0.00019 0.00161
Mn2 0.00871 -0.52796 -0.01008
Mn3 -0.00030 0.00035 -0.00108
Mn4 -0.03345 0.11357 0.01165
Mn5 -0.00185 0.00569 -0.00258
Co1 0.00116 -0.00340 0.00344
Co2 0.00010 -0.00004 -0.00067
Co3 -0.00096 -0.00071 -0.00107

Mn2 moved by 0.00000 -0.01500 0.00000
F1 -0.00082 0.00005 -0.00043
F2 -0.05736 -0.05900 -0.02291
F3 0.00021 -0.00139 0.00084
F4 0.04751 -0.13389 0.03849
F5 -0.00067 0.00054 -0.00065
F6 0.00505 -0.03147 -0.00746
F7 0.00068 -0.00006 -0.00134
F8 0.00085 -0.00205 0.00171
F9 0.00069 -0.00082 0.00494
F10 -0.00016 0.00084 0.00127
F11 0.00042 0.00006 0.00130
F12 -0.00092 -0.00008 0.00019
F13 -0.00023 0.00106 -0.00083
F14 -0.00188 0.00062 -0.00415
F15 0.03578 -0.10949 0.03760
F16 -0.00183 0.00997 -0.00375
F17 -0.00049 0.00136 -0.00097
F18 0.00120 0.00007 -0.00022
F19 0.01091 -0.03928 -0.02701
F20 -0.00141 0.00683 -0.00079
F21 -0.00083 0.00014 0.00092
F22 0.00079 0.00033 0.00141
F23 -0.00093 0.00058 0.00311
F24 0.00070 -0.00040 0.00030
F25 -0.06105 -0.05928 -0.02391
F26 0.00009 0.00107 0.00027
Mn1 -0.00024 0.00017 0.00063
Mn2 -0.00963 0.52918 0.01521
Mn3 -0.00085 0.00026 -0.00112
Mn4 0.03367 -0.11396 -0.00839
Mn5 0.00236 -0.00540 0.00140
Co1 -0.00117 0.00336 -0.00215
Co2 0.00009 -0.00008 -0.00113
Co3 -0.00055 0.00018 -0.00260

Mn2 moved by 0.00239 0.00017 0.01481
F1 -0.00200 -0.00063 -0.00443
F2 0.04976 0.02368 0.06258
F3 -0.00019 -0.00041 -0.00295
F4 0.01456 -0.03309 0.04698
F5 -0.00139 0.00058 -0.00433
F6 -0.04392 0.01117 0.13428
F7 0.00255 -0.00043 -0.01682
F8 0.00010 0.00038 -0.00198
F9 -0.00195 0.00029 -0.00602
F10 0.00190 0.00297 -0.00375
F11 -0.00357 -0.00573 -0.00482
F12 0.00011 -0.00158 -0.02026
F13 -0.00055 0.00145 -0.00461
F14 -0.00511 0.00363 -0.00370
F15 0.01910 -0.04410 0.05884
F16 0.00421 0.00026 0.01026
F17 -0.00100 0.00238 -0.00488
F18 0.00269 -0.00080 -0.01533
F19 -0.09781 0.02378 0.29724
F20 0.00310 -0.00025 0.01620
F21 -0.00004 0.00002 -0.00850
F22 -0.00024 -0.00145 -0.00172
F23 0.00122 -0.00117 -0.00474
F24 -0.00038 -0.00095 -0.00356
F25 0.04346 0.02133 0.05117
F26 0.00174 -0.00190 -0.00392
Mn1 -0.00315 0.00069 0.02981
Mn2 -0.03018 -0.01812 -0.64725
Mn3 -0.00273 0.00049 0.02215
Mn4 0.03491 0.01555 -0.06229
Mn5 0.00310 0.00300 0.00962
Co1 0.00668 -0.00256 0.04311
Co2 0.00199 0.00088 0.01716
Co3 0.00303 0.00065 0.02627

Mn2 moved by -0.00239 -0.00017 -0.01481
F1 0.00035 0.00076 0.00341
F2 -0.05121 -0.02595 -0.06103
F3 0.00054 -0.00226 0.00448
F4 -0.01530 0.03482 -0.05038
F5 0.00000 0.00044 0.00292
F6 0.04836 -0.01227 -0.14739
F7 -0.00096 0.00045 0.01354
F8 0.00138 -0.00359 0.00479
F9 0.00411 0.00021 0.01540
F10 -0.00134 -0.00063 0.00500
F11 0.00312 0.00354 0.00274
F12 -0.00186 0.00141 0.01968
F13 -0.00005 0.00067 0.00281
F14 0.00386 -0.00419 0.00255
F15 -0.01974 0.04375 -0.05651
F16 -0.00495 -0.00025 -0.01719
F17 0.00005 0.00032 0.00280
F18 -0.00028 0.00102 0.01439
F19 0.08747 -0.02172 -0.28042
F20 -0.00190 0.00014 -0.01664
F21 -0.00131 -0.00008 0.01029
F22 0.00159 0.00190 0.00439
F23 -0.00281 0.00113 0.01139
F24 0.00168 0.00007 0.00401
F25 -0.04321 -0.01957 -0.05360
F26 -0.00029 0.00233 0.00467
Mn1 0.00259 -0.00032 -0.02731
Mn2 0.03868 0.01603 0.64092
Mn3 0.00161 0.00011 -0.02419
Mn4 -0.03469 -0.01586 0.06514
Mn5 -0.00267 -0.00276 -0.01049
Co1 -0.00659 0.00251 -0.04201
Co2 -0.00177 -0.00098 -0.01878
Co3 -0.00451 -0.00118 -0.02954

Mn3 moved by 0.01500 0.00000 0.00000
F1 -0.00244 -0.00202 0.00039
F2 0.00084 -0.00007 0.00097
F3 -0.00016 -0.00032 -0.00197
F4 -0.00047 0.00025 -0.00031
F5 0.09727 0.04115 0.03591
F6 -0.00052 0.00000 0.00085
F7 0.00028 0.00018 -0.00098
F8 0.05463 -0.05614 0.02025
F9 -0.00961 -0.00418 0.00703
F10 0.00029 0.00118 0.00083
F11 -0.00019 -0.00100 -0.00083
F12 -0.00878 -0.00328 0.00030
F13 0.05377 -0.04962 0.01839
F14 -0.00053 -0.00033 -0.00037
F15 0.00060 -0.00127 0.00127
F16 -0.00088 0.00001 -0.00481
F17 -0.00263 0.00316 -0.00028
F18 0.05494 -0.00316 -0.04364
F19 0.00176 0.00043 -0.00378
F20 0.00043 -0.00010 0.00048
F21 -0.00073 0.00003 0.00135
F22 0.09967 0.04193 0.03439
F23 0.07302 -0.00828 -0.09948
F24 0.00091 -0.00022 -0.00328
F25 -0.00074 0.00065 -0.00013
F26 0.00075 0.00023 0.00059
Mn1 0.00763 -0.00031 0.00509
Mn2 -0.00154 -0.00003 -0.00070
Mn3 -0.51588 0.00775 0.06717
Mn4 0.00197 0.00013 0.00006
Mn5 0.00024 0.00011 -0.00183
Co1 -0.00007 0.00003 -0.00033
Co2 -0.00771 -0.00147 -0.00874
Co3 0.10385 0.03458 -0.02404

Mn3 moved by -0.01500 0.00000 0.00000
F1 0.00079 0.00213 -0.00136
F2 0.00042 -0.00044 0.00049
F3 0.00050 -0.00234 0.00350
F4 -0.00057 0.00212 -0.00273
F5 -0.08991 -0.03361 -0.03375
F6 -0.00079 0.00012 -0.00018
F7 0.00128 -0.00015 -0.00226
F8 -0.05474 0.05670 -0.01832
F9 0.01175 0.00459 0.00236
F10 0.00028 0.00120 0.00048
F11 -0.00035 -0.00128 -0.00126
F12 0.00706 0.00319 -0.00050
F13 -0.05302 0.04839 -0.01896
F14 -0.00079 -0.00013 -0.00078
F15 -0.00024 -0.00075 0.00068
F16 -0.00005 -0.00006 -0.00257
F17 0.00166 -0.00044 -0.00176
F18 -0.05249 0.00351 0.04453
F19 -0.00067 -0.00072 -0.00235
F20 0.00082 0.00002 -0.00080
F21 -0.00065 -0.00011 0.00070
F22 -0.10846 -0.04904 -0.03464
F23 -0.07540 0.00810 0.10371
F24 0.00041 -0.00065 0.00374
F25 -0.00057 0.00000 -0.00202
F26 0.00072 0.00018 0.00022
Mn1 -0.00810 0.00064 -0.00284
Mn2 0.00269 -0.00059 0.00301
Mn3 0.51719 -0.00651 -0.06947
Mn4 -0.00168 -0.00044 0.00341
Mn5 0.00031 0.00015 0.00069
Co1 0.00002 -0.00005 0.00148
Co2 0.00783 0.00134 0.00686
Co3 -0.10529 -0.03506 0.02049

Mn3 moved by 0.00000 0.01500 0.00000
F1 -0.00084 0.00049 -0.00089
F2 0.00054 -0.00034 0.00065
F3 0.00079 -0.00046 0.00306
F4 -0.00058 0.00155 -0.00182
F5 0.05475 0.06040 0.02332
F6 -0.00062 0.00010 -0.00001
F7 0.00078 -0.00006 -0.00176
F8 -0.04098 0.11315 -0.03373
F9 0.00426 -0.01243 0.00442
F10 0.00030 0.00120 0.00059
F11 -0.00030 -0.00118 -0.00111
F12 0.00192 -0.00819 0.00099
F13 -0.03418 0.09893 -0.03536
F14 -0.00071 -0.00019 -0.00066
F15 0.00012 -0.00098 0.00092
F16 -0.00003 0.00047 -0.00396
F17 -0.00028 0.00075 -0.00078
F18 -0.00373 0.03032 0.00795
F19 0.00075 -0.00076 -0.00290
F20 0.00065 -0.00007 -0.00049
F21 -0.00077 -0.00001 0.00080
F22 0.05493 0.05784 0.02278
F23 -0.01013 0.03818 0.02479
F24 -0.00017 -0.00289 -0.00074
F25 -0.00078 0.00022 -0.00108
F26 0.00074 0.00021 0.00033
Mn1 -0.00078 0.00390 -0.00226
Mn2 0.00077 -0.00026 0.00129
Mn3 0.00762 -0.49869 -0.01870
Mn4 0.00004 -0.00007 0.00247
Mn5 0.00023 0.00008 -0.00003
Co1 0.00000 0.00000 0.00089
Co2 0.00113 -0.00245 0.00282
Co3 -0.03544 0.12126 0.00800

Mn3 moved by 0.00000 -0.01500 0.00000
F1 -0.00082 -0.00039 -0.00010
F2 0.00073 -0.00016 0.00081
F3 -0.00044 -0.00225 -0.00152
F4 -0.00048 0.00084 -0.00122
F5 -0.05191 -0.05707 -0.02310
F6 -0.00069 0.00002 0.00067
F7 0.00079 0.00009 -0.00147
F8 0.03508 -0.10490 0.03356
F9 -0.00222 0.01288 0.00493
F10 0.00027 0.00117 0.00071
F11 -0.00024 -0.00109 -0.00098
F12 -0.00357 0.00807 -0.00124
F13 0.04032 -0.10737 0.03761
F14 -0.00061 -0.00028 -0.00050
F15 0.00025 -0.00105 0.00103
F16 -0.00090 -0.00051 -0.00349
F17 -0.00070 0.00197 -0.00126
F18 0.00659 -0.03031 -0.00986
F19 0.00034 0.00046 -0.00316
F20 0.00060 -0.00001 0.00015
F21 -0.00061 -0.00007 0.00122
F22 -0.05826 -0.05987 -0.02126
F23 0.00750 -0.03764 -0.01549
F24 0.00148 0.00204 0.00120
F25 -0.00054 0.00041 -0.00107
F26 0.00074 0.00021 0.00048
Mn1 0.00030 -0.00354 0.00456
Mn2 0.00041 -0.00036 0.00096
Mn3 -0.00697 0.49818 0.01358
Mn4 0.00028 -0.00023 0.00108
Mn5 0.00031 0.00017 -0.00110
Co1 -0.00005 -0.00001 0.00028
Co2 -0.00097 0.00232 -0.00472
Co3 0.03398 -0.12173 -0.01152

Mn3 moved by 0.00239 0.00017 0.01481
F1 0.00045 0.00235 -0.00490
F2 0.00006 -0.00003 -0.00259
F3 -0.00351 0.00409 -0.00375
F4 -0.00096 0.00306 -0.00475
F5 0.04625 0.02445 0.06185
F6 0.00069 -0.00019 -0.01455
F7 0.00120 0.00002 -0.01055
F8 0.01459 -0.03113 0.05075
F9 0.00463 -0.00012 0.02257
F10 -0.00006 0.00041 -0.00305
F11 -0.00075 -0.00224 -0.00471
F12 0.00088 0.00029 0.01697
F13 0.01976 -0.03977 0.05769
F14 -0.00190 0.00048 -0.00430
F15 0.00003 -0.00044 -0.00247
F16 -0.00187 0.00009 -0.01225
F17 0.00105 -0.00030 -0.00534
F18 -0.05620 0.01158 0.15839
F19 0.00242 -0.00130 -0.01100
F20 0.00114 -0.00005 -0.02118
F21 0.00109 0.00028 -0.01307
F22 0.03865 0.01836 0.05347
F23 -0.08915 0.01974 0.28558
F24 -0.00394 -0.00414 -0.00312
F25 -0.00136 -0.00132 -0.00381
F26 -0.00022 0.00071 -0.00338
Mn1 0.00281 -0.00408 0.00996
Mn2 -0.00145 -0.00024 0.02419
Mn3 -0.01833 -0.01959 -0.65788
Mn4 0.00263 0.00081 0.02696
Mn5 -0.00251 -0.00026 0.02733
Co1 0.00186 -0.00082 0.01829
Co2 0.00670 0.00383 0.04237
Co3 0.03533 0.01547 -0.06993

Mn3 moved by -0.00239 -0.00017 -0.01481
F1 -0.00205 -0.00221 0.00395
F2 0.00121 -0.00048 0.00407
F3 0.00377 -0.00668 0.00529
F4 -0.00009 -0.00074 0.00178
F5 -0.04506 -0.02166 -0.06332
F6 -0.00201 0.00032 0.01531
F7 0.00035 0.00002 0.00749
F8 -0.01340 0.02852 -0.04756
F9 -0.00260 0.00054 -0.01348
F10 0.00060 0.00194 0.00438
F11 0.00024 0.00001 0.00264
F12 -0.00257 -0.00040 -0.01714
F13 -0.01929 0.04022 -0.05978
F14 0.00063 -0.00097 0.00320
F15 0.00033 -0.00158 0.00445
F16 0.00103 -0.00015 0.00503
F17 -0.00200 0.00299 0.00335
F18 0.05219 -0.01008 -0.14516
F19 -0.00133 0.00104 0.00496
F20 0.00008 -0.00004 0.02113
F21 -0.00249 -0.00036 0.01505
F22 -0.03869 -0.01891 -0.05051
F23 0.09904 -0.02184 -0.30211
F24 0.00520 0.00320 0.00360
F25 0.00005 0.00201 0.00170
F26 0.00167 -0.00028 0.00420
Mn1 -0.00322 0.00436 -0.00793
Mn2 0.00260 -0.00037 -0.02211
Mn3 0.01045 0.02133 0.66425
Mn4 -0.00234 -0.00112 -0.02383
Mn5 0.00308 0.00052 -0.02866
Co1 -0.00193 0.00081 -0.01729
Co2 -0.00664 -0.00392 -0.04403
Co3 -0.03684 -0.01604 0.06691

Mn4 moved by 0.01500 0.00000 0.00000
F1 -0.00107 -0.00016 -0.00082
F2 0.00923 0.02617 -0.01002
F3 0.00033 -0.00148 0.00038
F4 0.03606 -0.01010 -0.02034
F5 -0.00077 0.00037 -0.00110
F6 -0.00685 0.00253 0.00207
F7 0.00095 0.00001 -0.00226
F8 0.00034 -0.00150 0.00071
F9 0.00185 -0.00025 0.00469
F10 0.00006 0.00059 0.00028
F11 0.00132 0.00057 0.00075
F12 -0.00077 -0.00018 -0.00180
F13 -0.00039 0.00117 -0.00124
F14 0.00121 -0.00115 0.00180
F15 0.03541 -0.01351 -0.01869
F16 0.05629 0.00801 0.09677
F17 -0.00066 0.00161 -0.00137
F18 0.00114 0.00004 -0.00168
F19 -0.00593 0.00227 -0.00279
F20 0.03043 0.00419 0.01687
F21 0.00044 0.00034 -0.00318
F22 0.00016 0.00042 0.00031
F23 -0.00065 -0.00001 0.00387
F24 0.00073 -0.00026 -0.00018
F25 0.00613 0.02660 -0.01301
F26 0.00039 0.00056 0.00035
Mn1 -0.00049 0.00015 0.00328
Mn2 0.09791 -0.03386 0.02096
Mn3 0.00124 0.00019 0.00115
Mn4 -0.25567 -0.01075 -0.08589
Mn5 -0.00929 -0.00225 0.00934
Co1 0.00181 -0.00035 -0.00175
Co2 0.00049 0.00011 0.00129
Co3 -0.00137 -0.00008 0.00106

Mn4 moved by -0.01500 0.00000 0.00000
F1 -0.00059 0.00027 -0.00018
F2 -0.00730 -0.02449 0.01097
F3 0.00004 -0.00123 0.00118
F4 -0.04167 0.01574 0.01855
F5 -0.00063 0.00063 -0.00029
F6 0.00556 -0.00244 -0.00138
F7 0.00063 0.00001 -0.00104
F8 0.00117 -0.00178 0.00215
F9 0.00039 0.00073 0.00487
F10 0.00049 0.00175 0.00100
F11 -0.00182 -0.00280 -0.00282
F12 -0.00099 0.00003 0.00149
F13 -0.00021 0.00097 -0.00053
F14 -0.00247 0.00064 -0.00289
F15 -0.03114 0.00839 0.01935
F16 -0.05827 -0.00792 -0.10247
F17 -0.00031 0.00111 -0.00068
F18 0.00127 0.00018 0.00080
F19 0.00698 -0.00252 -0.00324
F20 -0.02885 -0.00433 -0.01821
F21 -0.00175 -0.00040 0.00508
F22 0.00121 0.00008 0.00240
F23 -0.00093 0.00001 0.00277
F24 0.00060 -0.00059 0.00066
F25 -0.00825 -0.02823 0.01124
F26 0.00107 -0.00012 0.00044
Mn1 -0.00005 0.00021 -0.00099
Mn2 -0.09680 0.03331 -0.01887
Mn3 -0.00241 0.00043 -0.00330
Mn4 0.25780 0.01022 0.08894
Mn5 0.00948 0.00251 -0.01031
Co1 -0.00185 0.00032 0.00288
Co2 -0.00029 -0.00023 -0.00305
Co3 -0.00014 -0.00045 -0.00470

Mn4 moved by 0.00000 0.01500 0.00000
F1 -0.00092 -0.00003 -0.00063
F2 0.01276 0.03876 -0.02229
F3 0.00023 -0.00140 0.00063
F4 -0.02988 0.00869 0.01201
F5 -0.00070 0.00051 -0.00085
F6 -0.00174 -0.00715 0.00073
F7 0.00082 -0.00006 -0.00195
F8 0.00073 -0.00151 0.00141
F9 0.00086 -0.00046 0.00431
F10 0.00022 0.00136 0.00101
F11 0.00029 -0.00005 0.00081
F12 -0.00085 -0.00014 -0.00085
F13 -0.00026 0.00105 -0.00102
F14 -0.00072 0.00008 -0.00162
F15 -0.02475 0.00532 0.01451
F16 0.00738 0.02534 0.01686
F17 -0.00054 0.00144 -0.00116
F18 0.00120 0.00005 -0.00089
F19 -0.00017 -0.00745 -0.00361
F20 0.00535 0.01395 0.00350
F21 -0.00027 -0.00033 -0.00034
F22 0.00052 0.00050 0.00079
F23 -0.00098 0.00024 0.00321
F24 0.00068 -0.00038 0.00009
F25 0.00819 0.03681 -0.02169
F26 0.00027 0.00099 -0.00011
Mn1 -0.00037 0.00020 0.00201
Mn2 0.03527 0.11338 0.01013
Mn3 -0.00028 0.00038 -0.00021
Mn4 -0.01011 -0.23070 -0.01631
Mn5 -0.00220 -0.00129 0.00285
Co1 0.00035 0.00190 -0.00055
Co2 0.00023 -0.00002 -0.00011
Co3 -0.00064 0.00000 -0.00084

Mn4 moved by 0.00000 -0.01500 0.00000
F1 -0.00075 0.00014 -0.00037
F2 -0.00828 -0.03468 0.02196
F3 0.00014 -0.00131 0.00093
F4 0.02631 -0.00538 -0.01452
F5 -0.00068 0.00051 -0.00054
F6 0.00053 0.00725 -0.00002
F7 0.00077 0.00009 -0.00132
F8 0.00076 -0.00174 0.00146
F9 0.00137 0.00095 0.00517
F10 0.00034 0.00098 0.00029
F11 -0.00079 -0.00216 -0.00283
F12 -0.00091 -0.00001 0.00055
F13 -0.00033 0.00107 -0.00074
F14 -0.00056 -0.00059 0.00048
F15 0.02759 -0.00836 -0.01338
F16 -0.00910 -0.02592 -0.02679
F17 -0.00043 0.00128 -0.00089
F18 0.00119 0.00017 0.00005
F19 0.00110 0.00718 -0.00245
F20 -0.00378 -0.01383 -0.00370
F21 -0.00106 0.00027 0.00224
F22 0.00083 -0.00004 0.00192
F23 -0.00061 -0.00025 0.00355
F24 0.00066 -0.00046 0.00039
F25 -0.01285 -0.04093 0.02103
F26 0.00119 -0.00053 0.00091
Mn1 -0.00017 0.00016 0.00025
Mn2 -0.03413 -0.11410 -0.00789
Mn3 -0.00084 0.00022 -0.00208
Mn4 0.01128 0.23115 0.02270
Mn5 0.00249 0.00139 -0.00379
Co1 -0.00040 -0.00190 0.00162
Co2 -0.00003 -0.00009 -0.00168
Co3 -0.00085 -0.00053 -0.00272

Mn4 moved by 0.00239 0.00017 0.01481
F1 -0.00220 -0.00089 -0.00415
F2 0.00337 -0.01198 0.02631
F3 0.00020 -0.00093 -0.00283
F4 0.00152 -0.00406 0.01332
F5 -0.00195 -0.00051 -0.00412
F6 -0.00691 0.00156 0.02223
F7 0.00252 -0.00045 -0.01426
F8 0.00037 -0.00215 -0.00160
F9 0.00029 -0.00109 -0.00204
F10 -0.00160 -0.00203 -0.00327
F11 0.00275 0.00206 -0.00349
F12 0.00006 -0.00138 -0.01757
F13 -0.00105 0.00242 -0.00416
F14 0.00204 -0.00286 -0.00344
F15 -0.00772 0.00060 0.02450
F16 0.11872 0.02588 0.35907
F17 -0.00120 0.00263 -0.00470
F18 0.00287 -0.00099 -0.01623
F19 -0.00789 0.00157 0.01240
F20 0.03712 0.00880 0.06414
F21 0.00167 0.00048 -0.01436
F22 -0.00020 0.00089 -0.00206
F23 0.00191 -0.00036 -0.00659
F24 0.00001 -0.00048 -0.00348
F25 0.00557 -0.00092 0.01451
F26 -0.00167 0.00342 -0.00341
Mn1 -0.00279 0.00044 0.02657
Mn2 -0.00317 0.00552 -0.05666
Mn3 -0.00190 0.00097 0.02518
Mn4 -0.13208 -0.02474 -0.52001
Mn5 -0.01316 -0.00386 0.05835
Co1 -0.00012 0.00042 0.00339
Co2 0.00254 0.00105 0.01760
Co3 0.00206 0.00098 0.02067

Mn4 moved by -0.00239 -0.00017 -0.01481
F1 0.00053 0.00100 0.00309
F2 -0.00200 0.01146 -0.02442
F3 0.00015 -0.00175 0.00432
F4 -0.00220 0.00623 -0.01628
F5 0.00054 0.00149 0.00268
F6 0.00565 -0.00146 -0.02161
F7 -0.00091 0.00047 0.01080
F8 0.00110 -0.00116 0.00438
F9 0.00199 0.00151 0.01153
F10 0.00209 0.00427 0.00453
F11 -0.00323 -0.00423 0.00144
F12 -0.00180 0.00121 0.01691
F13 0.00044 -0.00026 0.00235
F14 -0.00328 0.00231 0.00233
F15 0.00805 -0.00256 -0.02209
F16 -0.10718 -0.02310 -0.33273
F17 0.00023 0.00009 0.00258
F18 -0.00045 0.00120 0.01517
F19 0.00869 -0.00182 -0.01792
F20 -0.03934 -0.00978 -0.07603
F21 -0.00289 -0.00052 0.01567
F22 0.00152 -0.00035 0.00465
F23 -0.00341 0.00037 0.01303
F24 0.00128 -0.00039 0.00389
F25 -0.00671 0.00191 -0.01666
F26 0.00303 -0.00290 0.00417
Mn1 0.00221 -0.00008 -0.02383
Mn2 0.00439 -0.00614 0.05807
Mn3 0.00082 -0.00036 -0.02684
Mn4 0.12310 0.02237 0.50100
Mn5 0.01332 0.00403 -0.05936
Co1 0.00008 -0.00044 -0.00205
Co2 -0.00227 -0.00114 -0.01901
Co3 -0.00356 -0.00149 -0.02393

Mn5 moved by 0.01500 0.00000 0.00000
F1 -0.00067 0.00066 -0.00264
F2 0.00075 0.00024 -0.00220
F3 -0.00161 0.00019 0.00165
F4 -0.00203 0.00280 -0.00117
F5 -0.00058 0.00058 -0.00029
F6 -0.00648 0.00285 0.00334
F7 -0.00401 0.00214 0.00046
F8 0.00084 -0.00164 0.00185
F9 0.00122 0.00034 0.00557
F10 0.06412 0.06897 0.02191
F11 0.06415 0.07108 0.01966
F12 -0.00132 0.00018 0.00197
F13 -0.00021 0.00093 -0.00049
F14 0.14938 -0.06700 0.04274
F15 0.00014 0.00003 -0.00308
F16 0.00039 0.00041 -0.00122
F17 -0.00049 0.00219 -0.00405
F18 0.00111 0.00032 0.00126
F19 0.00020 0.00003 -0.00287
F20 0.04985 0.00517 -0.02554
F21 0.05603 0.00506 -0.04639
F22 0.00080 0.00019 0.00182
F23 -0.00098 0.00003 0.00441
F24 -0.00068 -0.00209 0.00132
F25 -0.00179 -0.00100 -0.00032
F26 0.13508 -0.05579 0.04097
Mn1 0.00661 -0.00144 0.00157
Mn2 0.00768 -0.00243 0.00303
Mn3 -0.00059 0.00026 -0.00398
Mn4 -0.00934 -0.00249 -0.01014
Mn5 -0.57205 -0.00159 -0.02223
Co1 0.07190 -0.02776 -0.01404
Co2 -0.00651 -0.00102 -0.00876
Co3 -0.00093 -0.00040 -0.00432

Mn5 moved by -0.01500 0.00000 0.00000
F1 -0.00099 -0.00053 0.00166
F2 0.00053 -0.00074 0.00362
F3 0.00199 -0.00291 -0.00008
F4 0.00096 -0.00039 -0.00185
F5 -0.00081 0.00043 -0.00109
F6 0.00518 -0.00277 -0.00276
F7 0.00558 -0.00208 -0.00366
F8 0.00066 -0.00163 0.00101
F9 0.00103 0.00014 0.00401
F10 -0.06431 -0.07007 -0.02152
F11 -0.06402 -0.06991 -0.02093
F12 -0.00044 -0.00033 -0.00224
F13 -0.00039 0.00120 -0.00126
F14 -0.13841 0.05810 -0.03997
F15 0.00022 -0.00203 0.00495
F16 -0.00128 -0.00045 -0.00619
F17 -0.00047 0.00048 0.00205
F18 0.00128 -0.00009 -0.00206
F19 0.00090 -0.00033 -0.00328
F20 -0.04826 -0.00531 0.02624
F21 -0.05781 -0.00506 0.04721
F22 0.00055 0.00030 0.00089
F23 -0.00061 -0.00003 0.00234
F24 0.00203 0.00126 -0.00083
F25 0.00045 0.00163 -0.00182
F26 -0.14572 0.06437 -0.04426
Mn1 -0.00718 0.00183 0.00053
Mn2 -0.00651 0.00178 -0.00058
Mn3 -0.00052 0.00034 0.00168
Mn4 0.00943 0.00218 0.01360
Mn5 0.57267 0.00214 0.02153
Co1 -0.07194 0.02775 0.01523
Co2 0.00677 0.00091 0.00699
Co3 -0.00059 -0.00014 0.00064

Mn5 moved by 0.00000 0.01500 0.00000
F1 -0.00202 -0.00078 -0.00375
F2 -0.00050 -0.00060 -0.00339
F3 -0.00031 -0.00095 0.00141
F4 -0.00050 0.00136 -0.00105
F5 -0.00068 0.00051 -0.00064
F6 -0.00226 -0.00745 -0.00108
F7 -0.00069 -0.00531 -0.00280
F8 0.00076 -0.00162 0.00146
F9 0.00112 0.00025 0.00479
F10 0.05225 0.14636 0.03843
F11 0.06218 0.16367 0.03950
F12 -0.00094 -0.00016 -0.00028
F13 -0.00029 0.00106 -0.00085
F14 -0.07266 0.07290 -0.02248
F15 0.00068 -0.00216 0.00359
F16 -0.00008 -0.00062 -0.00309
F17 0.00029 0.00012 0.00118
F18 0.00108 0.00028 -0.00007
F19 0.00057 -0.00042 -0.00350
F20 0.00668 0.02964 -0.00596
F21 0.00515 0.03643 -0.00849
F22 0.00071 0.00023 0.00142
F23 -0.00081 0.00000 0.00354
F24 0.00006 -0.00123 0.00008
F25 -0.00175 -0.00085 -0.00149
F26 -0.07196 0.07240 -0.02366
Mn1 0.00127 0.00470 0.00296
Mn2 0.00222 0.00525 0.00385
Mn3 -0.00058 0.00026 -0.00153
Mn4 -0.00230 -0.00154 -0.00191
Mn5 -0.00229 -0.59245 -0.00439
Co1 0.02725 0.08434 -0.00655
Co2 -0.00094 -0.00335 -0.00353
Co3 -0.00072 -0.00024 -0.00191

Mn5 moved by 0.00000 -0.01500 0.00000
F1 0.00038 0.00089 0.00281
F2 0.00175 0.00012 0.00477
F3 0.00070 -0.00178 0.00015
F4 -0.00056 0.00105 -0.00199
F5 -0.00070 0.00050 -0.00074
F6 0.00107 0.00755 0.00159
F7 0.00218 0.00535 -0.00032
F8 0.00073 -0.00164 0.00141
F9 0.00113 0.00024 0.00479
F10 -0.05983 -0.15798 -0.04132
F11 -0.05436 -0.15138 -0.03755
F12 -0.00082 0.00002 0.00002
F13 -0.00031 0.00107 -0.00091
F14 0.07578 -0.07491 0.02254
F15 -0.00031 0.00010 -0.00166
F16 -0.00083 0.00060 -0.00434
F17 -0.00126 0.00261 -0.00322
F18 0.00132 -0.00006 -0.00075
F19 0.00054 0.00011 -0.00266
F20 -0.00500 -0.02947 0.00493
F21 -0.00703 -0.03679 0.01182
F22 0.00065 0.00026 0.00129
F23 -0.00079 0.00000 0.00322
F24 0.00129 0.00042 0.00041
F25 0.00041 0.00146 -0.00066
F26 0.06923 -0.07054 0.02324
Mn1 -0.00183 -0.00438 -0.00092
Mn2 -0.00107 -0.00583 -0.00132
Mn3 -0.00053 0.00035 -0.00076
Mn4 0.00246 0.00114 0.00528
Mn5 0.00251 0.59229 0.00289
Co1 -0.02729 -0.08435 0.00771
Co2 0.00118 0.00327 0.00182
Co3 -0.00081 -0.00030 -0.00177

Mn5 moved by 0.00239 0.00017 0.01481
F1 -0.00552 -0.00399 -0.00512
F2 -0.00387 -0.00482 -0.00209
F3 0.00136 -0.00249 -0.00420
F4 0.00052 -0.00055 -0.00543
F5 -0.00179 -0.00005 -0.00461
F6 0.00146 0.00010 0.01493
F7 0.00336 0.00001 0.00327
F8 0.00001 -0.00088 -0.00233
F9 -0.00050 -0.00034 -0.00427
F10 0.02284 0.04559 0.05472
F11 0.02570 0.04950 0.05249
F12 -0.00086 -0.00112 -0.01642
F13 -0.00090 0.00209 -0.00473
F14 0.06039 -0.03009 0.05807
F15 -0.00372 0.00413 -0.00261
F16 -0.00214 -0.00067 -0.01493
F17 -0.00382 0.00616 -0.00603
F18 0.00303 -0.00100 -0.01726
F19 0.00103 -0.00039 -0.00915
F20 -0.04053 -0.01081 0.13672
F21 -0.05011 -0.01214 0.17422
F22 -0.00036 -0.00006 -0.00263
F23 0.00146 -0.00061 -0.00678
F24 0.00130 0.00105 -0.00467
F25 0.00036 0.00266 -0.00525
F26 0.05467 -0.02443 0.05938
Mn1 0.00144 -0.00215 0.02161
Mn2 0.00549 -0.00257 0.01092
Mn3 -0.00181 0.00082 0.02655
Mn4 0.00819 0.00270 0.05716
Mn5 -0.11300 -0.01036 -0.57155
Co1 0.02716 -0.00877 -0.04825
Co2 0.00735 0.00271 0.04401
Co3 0.00181 0.00077 0.02408

Mn5 moved by -0.00239 -0.00017 -0.01481
F1 0.00397 0.00422 0.00418
F2 0.00509 0.00427 0.00348
F3 -0.00103 -0.00016 0.00578
F4 -0.00159 0.00295 0.00242
F5 0.00041 0.00107 0.00326
F6 -0.00272 0.00001 -0.01418
F7 -0.00183 0.00003 -0.00665
F8 0.00148 -0.00238 0.00520
F9 0.00276 0.00082 0.01384
F10 -0.02274 -0.04422 -0.05292
F11 -0.02580 -0.05084 -0.05532
F12 -0.00088 0.00096 0.01608
F13 0.00031 0.00002 0.00300
F14 -0.05993 0.02843 -0.05982
F15 0.00404 -0.00610 0.00449
F16 0.00128 0.00065 0.00767
F17 0.00295 -0.00357 0.00404
F18 -0.00064 0.00123 0.01659
F19 0.00005 0.00010 0.00309
F20 0.03681 0.00958 -0.12317
F21 0.05553 0.01357 -0.18902
F22 0.00171 0.00055 0.00535
F23 -0.00304 0.00061 0.01350
F24 -0.00001 -0.00195 0.00517
F25 -0.00168 -0.00204 0.00312
F26 -0.05500 0.02604 -0.05824
Mn1 -0.00207 0.00255 -0.01936
Mn2 -0.00424 0.00192 -0.00867
Mn3 0.00070 -0.00022 -0.02893
Mn4 -0.00815 -0.00306 -0.05349
Mn5 0.11196 0.01033 0.57389
Co1 -0.02725 0.00877 0.04954
Co2 -0.00712 -0.00283 -0.04629
Co3 -0.00333 -0.00131 -0.02780

Co1 moved by 0.01500 0.00000 0.00000
F1 0.00015 0.00043 0.00082
F2 0.00144 0.00000 0.00219
F3 0.00016 -0.00115 0.00028
F4 -0.00063 0.00152 -0.00209
F5 -0.00085 0.00039 -0.00099
F6 0.01866 -0.00341 0.02359
F7 0.01691 -0.00265 0.00979
F8 0.00077 -0.00163 0.00107
F9 0.00096 0.00021 0.00390
F10 0.03898 0.01517 -0.01840
F11 0.03565 0.00975 -0.01814
F12 -0.00046 -0.00036 -0.00339
F13 -0.00042 0.00121 -0.00119
F14 0.00699 -0.02059 -0.00901
F15 0.00122 -0.00190 0.00206
F16 -0.00054 -0.00010 -0.00410
F17 0.00057 0.00053 -0.00021
F18 0.00132 0.00003 -0.00131
F19 0.00145 -0.00035 -0.00528
F20 -0.00301 -0.00132 0.00055
F21 -0.00468 -0.00151 0.00105
F22 0.00067 0.00028 0.00098
F23 -0.00064 -0.00007 0.00263
F24 0.00065 -0.00051 -0.00005
F25 -0.00076 0.00018 -0.00148
F26 0.00970 -0.02296 -0.00913
Mn1 -0.00698 0.00136 0.00953
Mn2 -0.00643 0.00085 0.00894
Mn3 -0.00060 0.00033 0.00079
Mn4 0.00199 0.00022 0.00144
Mn5 0.07217 0.02737 0.01510
Co1 -0.18566 -0.00139 -0.00988
Co2 0.00159 0.00021 -0.00115
Co3 -0.00034 -0.00015 0.00089

Co1 moved by -0.01500 0.00000 0.00000
F1 -0.00175 -0.00029 -0.00177
F2 -0.00022 -0.00053 -0.00079
F3 0.00020 -0.00153 0.00128
F4 -0.00041 0.00083 -0.00093
F5 -0.00054 0.00062 -0.00038
F6 -0.02031 0.00350 -0.02214
F7 -0.01515 0.00269 -0.01375
F8 0.00073 -0.00164 0.00179
F9 0.00129 0.00027 0.00567
F10 -0.03448 -0.00991 0.01848
F11 -0.04023 -0.01492 0.01726
F12 -0.00129 0.00021 0.00307
F13 -0.00018 0.00092 -0.00057
F14 -0.00882 0.02164 0.00823
F15 -0.00089 -0.00010 -0.00013
F16 -0.00042 0.00005 -0.00339
F17 -0.00151 0.00214 -0.00182
F18 0.00108 0.00020 0.00049
F19 -0.00037 0.00005 -0.00083
F20 0.00426 0.00121 -0.00099
F21 0.00331 0.00146 0.00103
F22 0.00069 0.00022 0.00172
F23 -0.00096 0.00007 0.00412
F24 0.00067 -0.00036 0.00054
F25 -0.00055 0.00048 -0.00066
F26 -0.00772 0.02183 0.00954
Mn1 0.00628 -0.00101 -0.00717
Mn2 0.00773 -0.00147 -0.00676
Mn3 -0.00051 0.00028 -0.00307
Mn4 -0.00166 -0.00053 0.00224
Mn5 -0.07165 -0.02712 -0.01617
Co1 0.18593 0.00143 0.01097
Co2 -0.00140 -0.00032 -0.00077
Co3 -0.00118 -0.00038 -0.00455

Co1 moved by 0.00000 0.01500 0.00000
F1 -0.00069 0.00047 0.00053
F2 0.00058 -0.00015 0.00191
F3 0.00012 -0.00107 0.00072
F4 -0.00068 0.00149 -0.00155
F5 -0.00064 0.00054 -0.00057
F6 -0.00408 0.00342 -0.00244
F7 -0.00164 0.00325 -0.00161
F8 0.00075 -0.00165 0.00158
F9 0.00119 0.00026 0.00515
F10 0.02477 0.00782 -0.00792
F11 0.02277 0.00463 -0.00871
F12 -0.00099 0.00006 0.00105
F13 -0.00026 0.00101 -0.00074
F14 -0.00947 0.03505 0.01880
F15 0.00013 -0.00059 -0.00056
F16 -0.00045 -0.00012 -0.00367
F17 -0.00077 0.00195 -0.00233
F18 0.00117 0.00008 0.00001
F19 0.00028 0.00000 -0.00222
F20 0.00135 -0.00408 -0.00082
F21 0.00011 -0.00476 0.00063
F22 0.00069 0.00024 0.00150
F23 -0.00087 0.00003 0.00368
F24 0.00106 0.00013 0.00050
F25 -0.00012 0.00104 -0.00077
F26 -0.00589 0.03281 0.01960
Mn1 0.00061 -0.00300 -0.00148
Mn2 0.00155 -0.00372 -0.00158
Mn3 -0.00051 0.00031 -0.00197
Mn4 -0.00017 0.00176 0.00230
Mn5 -0.02748 0.08449 -0.00590
Co1 -0.00135 -0.16271 -0.00980
Co2 -0.00016 0.00135 -0.00060
Co3 -0.00092 -0.00033 -0.00292

Co1 moved by 0.00000 -0.01500 0.00000
F1 -0.00095 -0.00033 -0.00152
F2 0.00067 -0.00038 -0.00046
F3 0.00024 -0.00162 0.00085
F4 -0.00037 0.00087 -0.00147
F5 -0.00075 0.00047 -0.00081
F6 0.00253 -0.00319 0.00259
F7 0.00339 -0.00330 -0.00143
F8 0.00075 -0.00162 0.00129
F9 0.00106 0.00022 0.00442
F10 -0.02237 -0.00469 0.00884
F11 -0.02511 -0.00762 0.00697
F12 -0.00077 -0.00021 -0.00135
F13 -0.00034 0.00112 -0.00101
F14 0.00544 -0.03129 -0.01866
F15 0.00021 -0.00140 0.00247
F16 -0.00050 0.00007 -0.00382
F17 -0.00019 0.00072 0.00032
F18 0.00122 0.00015 -0.00082
F19 0.00081 -0.00030 -0.00389
F20 -0.00015 0.00399 0.00041
F21 -0.00141 0.00470 0.00141
F22 0.00067 0.00025 0.00121
F23 -0.00073 -0.00003 0.00307
F24 0.00027 -0.00100 0.00000
F25 -0.00119 -0.00038 -0.00137
F26 0.01015 -0.03675 -0.02015
Mn1 -0.00124 0.00342 0.00386
Mn2 -0.00031 0.00304 0.00376
Mn3 -0.00059 0.00030 -0.00032
Mn4 0.00050 -0.00204 0.00137
Mn5 0.02799 -0.08422 0.00484
Co1 0.00129 0.16273 0.01131
Co2 0.00035 -0.00148 -0.00130
Co3 -0.00060 -0.00021 -0.00075

Co1 moved by 0.00239 0.00017 0.01481
F1 0.00129 0.00214 -0.00348
F2 0.00316 0.00235 -0.00163
F3 -0.00150 0.00150 -0.00247
F4 -0.00214 0.00415 -0.00487
F5 -0.00163 -0.00007 -0.00337
F6 0.03822 -0.00773 0.08391
F7 0.02618 -0.00491 0.03917
F8 0.00048 -0.00120 -0.00132
F9 -0.00014 -0.00007 -0.00203
F10 -0.00187 0.00537 0.01188
F11 -0.00255 0.00362 0.00988
F12 0.00011 -0.00137 -0.01716
F13 -0.00089 0.00194 -0.00356
F14 0.00158 0.00817 0.01214
F15 0.00292 -0.00388 -0.00094
F16 -0.00028 -0.00022 -0.00775
F17 0.00190 -0.00110 -0.00353
F18 0.00251 -0.00049 -0.01093
F19 0.00312 -0.00080 -0.01277
F20 -0.00305 -0.00095 0.01575
F21 -0.00486 -0.00126 0.01477
F22 0.00020 0.00011 -0.00150
F23 0.00073 -0.00051 -0.00342
F24 -0.00158 -0.00308 -0.00290
F25 -0.00273 -0.00229 -0.00425
F26 0.00295 0.00871 0.01379
Mn1 -0.00913 0.00347 0.04819
Mn2 -0.00807 0.00259 0.04636
Mn3 -0.00146 0.00061 0.01711
Mn4 -0.00184 -0.00115 0.00477
Mn5 -0.00302 -0.00160 -0.04462
Co1 -0.04055 -0.01223 -0.20610
Co2 0.00022 -0.00037 0.00260
Co3 0.00173 0.00054 0.01813

Co1 moved by -0.00239 -0.00017 -0.01481
F1 -0.00297 -0.00203 0.00252
F2 -0.00185 -0.00283 0.00305
F3 0.00186 -0.00420 0.00406
F4 0.00109 -0.00177 0.00182
F5 0.00025 0.00108 0.00199
F6 -0.03626 0.00706 -0.07427
F7 -0.02691 0.00547 -0.04882
F8 0.00101 -0.00206 0.00417
F9 0.00240 0.00055 0.01158
F10 0.00217 -0.00319 -0.01041
F11 0.00231 -0.00572 -0.01213
F12 -0.00184 0.00121 0.01676
F13 0.00030 0.00018 0.00180
F14 -0.00288 -0.00885 -0.01357
F15 -0.00251 0.00181 0.00285
F16 -0.00066 0.00018 0.00031
F17 -0.00290 0.00383 0.00153
F18 -0.00011 0.00072 0.01012
F19 -0.00208 0.00051 0.00674
F20 0.00424 0.00085 -0.01585
F21 0.00355 0.00120 -0.01299
F22 0.00116 0.00038 0.00420
F23 -0.00231 0.00050 0.01013
F24 0.00290 0.00222 0.00341
F25 0.00142 0.00292 0.00208
F26 -0.00149 -0.00809 -0.01272
Mn1 0.00859 -0.00312 -0.04650
Mn2 0.00922 -0.00321 -0.04357
Mn3 0.00035 0.00000 -0.01936
Mn4 0.00215 0.00083 -0.00132
Mn5 0.00355 0.00186 0.04348
Co1 0.03953 0.01251 0.20485
Co2 -0.00002 0.00027 -0.00434
Co3 -0.00324 -0.00108 -0.02176

Co2 moved by 0.01500 0.00000 0.00000
F1 0.00742 0.02084 -0.00939
F2 0.00052 -0.00032 0.00044
F3 0.03818 -0.01382 -0.01803
F4 -0.00054 0.00125 -0.00184
F5 0.00012 0.00083 0.00096
F6 -0.00055 0.00006 -0.00063
F7 -0.00329 0.00159 -0.00162
F8 0.00051 -0.00113 0.00083
F9 0.00095 0.00018 0.00457
F10 0.00126 0.00191 0.00140
F11 -0.00024 -0.00127 -0.00156
F12 -0.00453 0.00134 0.00076
F13 0.00089 0.00009 0.00035
F14 -0.00061 -0.00022 -0.00089
F15 0.00011 -0.00089 0.00068
F16 -0.00054 -0.00005 -0.00440
F17 0.03253 -0.00866 -0.01858
F18 0.02250 0.00264 0.02583
F19 0.00070 -0.00022 -0.00378
F20 0.00091 0.00001 -0.00330
F21 0.01537 0.00279 0.01445
F22 0.00036 -0.00015 0.00100
F23 0.00013 -0.00020 0.00106
F24 0.00859 0.02069 -0.00860
F25 -0.00069 0.00030 -0.00140
F26 0.00159 -0.00008 0.00161
Mn1 0.07095 -0.02692 0.01715
Mn2 0.00054 -0.00030 0.00307
Mn3 -0.00841 0.00137 0.00694
Mn4 0.00056 -0.00002 0.00415
Mn5 -0.00629 -0.00093 0.00779
Co1 0.00147 -0.00026 0.00053
Co2 -0.18173 -0.00038 -0.01742
Co3 0.00128 -0.00010 -0.00233

Co2 moved by -0.01500 0.00000 0.00000
F1 -0.00959 -0.02227 0.00878
F2 0.00074 -0.00019 0.00101
F3 -0.03392 0.00834 0.01833
F4 -0.00051 0.00113 -0.00120
F5 -0.00146 0.00021 -0.00230
F6 -0.00076 0.00006 0.00125
F7 0.00487 -0.00154 -0.00171
F8 0.00097 -0.00211 0.00203
F9 0.00130 0.00031 0.00502
F10 -0.00072 0.00042 -0.00012
F11 -0.00028 -0.00098 -0.00054
F12 0.00277 -0.00151 -0.00094
F13 -0.00145 0.00201 -0.00207
F14 -0.00069 -0.00027 -0.00027
F15 0.00025 -0.00114 0.00127
F16 -0.00041 0.00001 -0.00307
F17 -0.03732 0.01415 0.01772
F18 -0.01975 -0.00247 -0.02760
F19 0.00040 -0.00009 -0.00236
F20 0.00032 -0.00009 0.00299
F21 -0.01696 -0.00284 -0.01173
F22 0.00097 0.00061 0.00169
F23 -0.00171 0.00019 0.00566
F24 -0.00677 -0.02007 0.00871
F25 -0.00063 0.00034 -0.00075
F26 -0.00016 0.00053 -0.00085
Mn1 -0.07146 0.02726 -0.01496
Mn2 0.00059 -0.00031 -0.00074
Mn3 0.00712 -0.00073 -0.00906
Mn4 -0.00023 -0.00028 -0.00060
Mn5 0.00699 0.00118 -0.00904
Co1 -0.00152 0.00025 0.00076
Co2 0.18177 0.00035 0.01593
Co3 -0.00280 -0.00045 -0.00147

Co2 moved by 0.00000 0.01500 0.00000
F1 0.00505 0.03135 -0.01939
F2 0.00058 -0.00028 0.00059
F3 -0.02171 0.00406 0.00873
F4 -0.00054 0.00121 -0.00166
F5 -0.00036 0.00157 0.00036
F6 -0.00063 -0.00001 -0.00019
F7 0.00002 -0.00483 -0.00120
F8 0.00055 -0.00095 0.00115
F9 0.00111 0.00009 0.00459
F10 0.00058 0.00183 0.00193
F11 -0.00021 -0.00087 -0.00100
F12 -0.00147 -0.00398 0.00071
F13 0.00017 0.00032 -0.00195
F14 -0.00108 0.00036 -0.00086
F15 0.00015 -0.00096 0.00083
F16 -0.00051 -0.00003 -0.00405
F17 -0.02337 0.00735 0.00734
F18 0.00489 0.00217 0.00366
F19 0.00063 -0.00018 -0.00343
F20 0.00070 0.00003 -0.00151
F21 0.00200 0.00271 0.00162
F22 0.00074 0.00022 0.00137
F23 -0.00051 -0.00002 0.00253
F24 0.00850 0.03410 -0.01966
F25 -0.00068 0.00031 -0.00122
F26 0.00063 0.00057 -0.00063
Mn1 0.02763 0.08369 0.00662
Mn2 0.00053 -0.00029 0.00212
Mn3 -0.00202 -0.00207 0.00314
Mn4 0.00034 -0.00011 0.00286
Mn5 -0.00065 -0.00315 0.00237
Co1 0.00024 0.00140 0.00025
Co2 -0.00044 -0.15691 0.00669
Co3 -0.00088 0.00132 -0.00289

Co2 moved by 0.00000 -0.01500 0.00000
F1 -0.00943 -0.03551 0.01971
F2 0.00068 -0.00022 0.00086
F3 0.02381 -0.00746 -0.00753
F4 -0.00051 0.00116 -0.00137
F5 -0.00101 -0.00053 -0.00172
F6 -0.00068 0.00014 0.00081
F7 0.00149 0.00486 -0.00208
F8 0.00095 -0.00231 0.00171
F9 0.00114 0.00040 0.00499
F10 -0.00002 0.00050 -0.00066
F11 -0.00033 -0.00139 -0.00109
F12 -0.00024 0.00383 -0.00092
F13 -0.00075 0.00177 0.00023
F14 -0.00024 -0.00084 -0.00030
F15 0.00021 -0.00107 0.00111
F16 -0.00044 -0.00001 -0.00342
F17 0.02065 -0.00391 -0.00902
F18 -0.00222 -0.00183 -0.00394
F19 0.00047 -0.00012 -0.00271
F20 0.00055 -0.00012 0.00117
F21 -0.00356 -0.00287 0.00017
F22 0.00060 0.00025 0.00133
F23 -0.00108 0.00001 0.00420
F24 -0.00453 -0.03076 0.01881
F25 -0.00064 0.00033 -0.00092
F26 0.00085 -0.00013 0.00143
Mn1 -0.02813 -0.08332 -0.00445
Mn2 0.00060 -0.00033 0.00022
Mn3 0.00080 0.00270 -0.00525
Mn4 0.00000 -0.00019 0.00070
Mn5 0.00128 0.00347 -0.00364
Co1 -0.00029 -0.00142 0.00102
Co2 0.00063 0.15677 -0.00874
Co3 -0.00064 -0.00187 -0.00088

Co2 moved by 0.00239 0.00017 0.01481
F1 0.00210 -0.00690 0.01240
F2 -0.00011 -0.00060 -0.00182
F3 -0.00372 -0.00546 0.01294
F4 -0.00091 0.00183 -0.00409
F5 0.00211 0.00356 -0.00364
F6 0.00054 -0.00024 -0.01053
F7 -0.00364 0.00134 0.01330
F8 -0.00154 0.00183 -0.00165
F9 0.00042 -0.00001 -0.00005
F10 0.00267 0.00360 -0.00194
F11 -0.00190 -0.00400 -0.00435
F12 -0.00477 0.00175 0.01604
F13 0.00303 -0.00211 -0.00261
F14 -0.00289 0.00241 -0.00383
F15 -0.00016 -0.00015 -0.00162
F16 -0.00108 -0.00034 -0.00932
F17 -0.00242 -0.00356 0.01070
F18 0.04181 0.00561 0.08166
F19 0.00209 -0.00064 -0.00985
F20 0.00102 -0.00002 -0.01746
F21 0.02845 0.00605 0.05202
F22 -0.00206 -0.00321 -0.00165
F23 0.00153 -0.00070 -0.00616
F24 0.00314 -0.00898 0.01345
F25 -0.00120 0.00000 -0.00371
F26 0.00286 -0.00184 -0.00257
Mn1 -0.00277 0.00403 -0.04352
Mn2 -0.00019 -0.00008 0.01956
Mn3 -0.00952 0.00413 0.04434
Mn4 0.00236 0.00064 0.02009
Mn5 -0.00858 -0.00273 0.04755
Co1 0.00003 0.00032 0.00404
Co2 -0.04482 0.00587 -0.21937
Co3 -0.00188 -0.00141 0.00146

Co2 moved by -0.00239 -0.00017 -0.01481
F1 -0.00371 0.00726 -0.01365
F2 0.00137 0.00009 0.00327
F3 0.00383 0.00290 -0.01120
F4 -0.00013 0.00054 0.00107
F5 -0.00354 -0.00258 0.00231
F6 -0.00185 0.00037 0.01116
F7 0.00515 -0.00130 -0.01632
F8 0.00304 -0.00510 0.00454
F9 0.00184 0.00049 0.00961
F10 -0.00207 -0.00123 0.00319
F11 0.00138 0.00174 0.00223
F12 0.00307 -0.00192 -0.01658
F13 -0.00367 0.00427 0.00088
F14 0.00159 -0.00290 0.00265
F15 0.00052 -0.00188 0.00357
F16 0.00014 0.00030 0.00191
F17 0.00169 0.00611 -0.01292
F18 -0.04307 -0.00629 -0.09200
F19 -0.00100 0.00034 0.00375
F20 0.00018 -0.00007 0.01724
F21 -0.02742 -0.00554 -0.04338
F22 0.00341 0.00371 0.00437
F23 -0.00307 0.00069 0.01279
F24 -0.00185 0.00790 -0.01267
F25 -0.00012 0.00065 0.00157
F26 -0.00136 0.00226 0.00333
Mn1 0.00225 -0.00366 0.04580
Mn2 0.00133 -0.00054 -0.01725
Mn3 0.00839 -0.00359 -0.04710
Mn4 -0.00205 -0.00094 -0.01660
Mn5 0.00912 0.00297 -0.04807
Co1 -0.00008 -0.00033 -0.00292
Co2 0.04630 -0.00563 0.22025
Co3 0.00037 0.00090 -0.00502

Co3 moved by 0.01500 0.00000 0.00000
F1 -0.00115 -0.00039 -0.00086
F2 0.00048 -0.00049 0.00026
F3 0.00191 -0.00298 0.00241
F4 -0.00093 0.00127 -0.00241
F5 0.00556 0.01199 -0.01396
F6 -0.00071 0.00007 -0.00115
F7 0.00169 -0.00025 -0.00555
F8 0.04100 -0.00883 -0.01572
F9 0.05386 0.01099 0.13442
F10 0.00015 0.00099 0.00024
F11 -0.00019 -0.00112 -0.00152
F12 0.01427 0.00018 0.00699
F13 0.01956 0.00398 -0.02395
F14 -0.00070 -0.00031 -0.00106
F15 0.00003 -0.00079 0.00055
F16 0.00036 -0.00055 -0.00386
F17 -0.00058 0.00187 -0.00165
F18 -0.00516 0.00264 0.00094
F19 0.00001 -0.00006 -0.00319
F20 0.00072 -0.00001 -0.00199
F21 -0.00054 -0.00003 0.00012
F22 0.01461 0.02413 -0.00870
F23 -0.00794 0.00235 0.00477
F24 0.00211 0.00028 0.00212
F25 -0.00112 0.00059 -0.00228
F26 0.00054 0.00038 0.00001
Mn1 -0.00974 0.00229 0.01252
Mn2 0.00263 -0.00051 0.00463
Mn3 0.10405 -0.03443 0.01897
Mn4 -0.00045 -0.00004 0.00472
Mn5 0.00010 0.00017 0.00207
Co1 0.00039 -0.00017 0.00303
Co2 0.00212 -0.00019 -0.00234
Co3 -0.23697 -0.01305 -0.10879

Co3 moved by -0.01500 0.00000 0.00000
F1 -0.00049 0.00052 -0.00012
F2 0.00079 -0.00001 0.00120
F3 -0.00158 0.00030 -0.00086
F4 -0.00013 0.00111 -0.00063
F5 -0.00773 -0.01262 0.01319
F6 -0.00061 0.00005 0.00183
F7 -0.00013 0.00028 0.00234
F8 -0.03415 0.00181 0.01746
F9 -0.05005 -0.01073 -0.12731
F10 0.00042 0.00139 0.00107
F11 -0.00034 -0.00117 -0.00058
F12 -0.01618 -0.00027 -0.00683
F13 -0.02385 0.00090 0.02393
F14 -0.00062 -0.00016 -0.00010
F15 0.00033 -0.00124 0.00140
F16 -0.00130 0.00051 -0.00361
F17 -0.00037 0.00083 -0.00040
F18 0.00753 -0.00236 -0.00182
F19 0.00109 -0.00024 -0.00290
F20 0.00052 -0.00007 0.00163
F21 -0.00085 -0.00004 0.00193
F22 -0.01208 -0.02120 0.01092
F23 0.00638 -0.00240 0.00196
F24 -0.00082 -0.00115 -0.00167
F25 -0.00021 0.00005 0.00013
F26 0.00095 0.00003 0.00080
Mn1 0.00937 -0.00197 -0.01048
Mn2 -0.00145 -0.00011 -0.00236
Mn3 -0.10509 0.03503 -0.02116
Mn4 0.00078 -0.00026 -0.00116
Mn5 0.00045 0.00008 -0.00320
Co1 -0.00044 0.00015 -0.00187
Co2 -0.00195 0.00007 0.00059
Co3 0.23181 0.01288 0.10649

Co3 moved by 0.00000 0.01500 0.00000
F1 -0.00071 0.00013 -0.00053
F2 0.00073 -0.00013 0.00057
F3 0.00038 -0.00211 -0.00037
F4 -0.00068 0.00133 -0.00181
F5 -0.00465 0.02380 -0.02367
F6 -0.00065 0.00005 -0.00014
F7 0.00100 -0.00007 -0.00260
F8 -0.01866 0.00753 0.00842
F9 0.01250 0.00554 0.03407
F10 0.00024 0.00111 0.00050
F11 -0.00026 -0.00115 -0.00121
F12 0.00107 0.00555 0.00183
F13 -0.01537 0.01067 0.01348
F14 -0.00067 -0.00025 -0.00074
F15 0.00018 -0.00099 0.00083
F16 -0.00064 -0.00080 -0.00423
F17 -0.00064 0.00203 -0.00140
F18 0.00003 -0.00724 -0.00024
F19 0.00041 0.00026 -0.00320
F20 0.00063 -0.00002 -0.00109
F21 -0.00058 -0.00007 0.00054
F22 0.00779 0.03745 -0.01336
F23 -0.00158 -0.00787 0.00319
F24 0.00120 0.00103 0.00130
F25 -0.00068 0.00048 -0.00125
F26 0.00067 0.00026 0.00025
Mn1 -0.00190 -0.00185 0.00582
Mn2 0.00074 -0.00075 0.00210
Mn3 0.03428 0.12182 0.00781
Mn4 0.00034 0.00012 0.00299
Mn5 0.00015 0.00016 0.00053
Co1 0.00009 -0.00007 0.00140
Co2 0.00027 0.00154 -0.00207
Co3 -0.01506 -0.19748 -0.02790

Co3 moved by 0.00000 -0.01500 0.00000
F1 -0.00093 0.00000 -0.00045
F2 0.00053 -0.00038 0.00088
F3 -0.00004 -0.00054 0.00191
F4 -0.00037 0.00104 -0.00123
F5 0.00038 -0.02728 0.02428
F6 -0.00066 0.00007 0.00076
F7 0.00057 0.00010 -0.00063
F8 0.02255 -0.01211 -0.00592
F9 -0.00920 -0.00433 -0.02142
F10 0.00033 0.00125 0.00081
F11 -0.00028 -0.00113 -0.00089
F12 -0.00303 -0.00576 -0.00238
F13 0.01268 -0.00725 -0.01448
F14 -0.00065 -0.00021 -0.00042
F15 0.00017 -0.00103 0.00112
F16 -0.00029 0.00074 -0.00319
F17 -0.00032 0.00066 -0.00065
F18 0.00227 0.00747 -0.00066
F19 0.00068 -0.00056 -0.00295
F20 0.00062 -0.00006 0.00075
F21 -0.00080 -0.00001 0.00147
F22 -0.00260 -0.03157 0.01503
F23 0.00009 0.00784 0.00356
F24 0.00010 -0.00191 -0.00083
F25 -0.00064 0.00018 -0.00090
F26 0.00080 0.00016 0.00055
Mn1 0.00151 0.00215 -0.00385
Mn2 0.00042 0.00014 0.00028
Mn3 -0.03539 -0.12112 -0.01007
Mn4 -0.00003 -0.00041 0.00054
Mn5 0.00040 0.00010 -0.00163
Co1 -0.00014 0.00006 -0.00021
Co2 -0.00009 -0.00165 0.00036
Co3 0.01132 0.19537 0.02027

Co3 moved by 0.00239 0.00017 0.01481
F1 -0.00394 -0.00374 -0.00434
F2 -0.00055 -0.00126 -0.00283
F3 0.00374 -0.00496 -0.00139
F4 -0.00123 0.00078 -0.00470
F5 0.00026 -0.01051 0.02298
F6 0.00090 -0.00036 -0.01652
F7 0.00321 -0.00074 -0.01958
F8 0.00447 -0.01032 0.01402
F9 0.13288 0.02852 0.35704
F10 -0.00029 0.00006 -0.00319
F11 -0.00039 -0.00179 -0.00493
F12 0.02931 0.00263 0.04444
F13 -0.00869 0.00130 0.02208
F14 -0.00160 0.00003 -0.00455
F15 -0.00036 0.00050 -0.00247
F16 -0.00105 -0.00150 -0.00983
F17 -0.00276 0.00508 -0.00511
F18 -0.00520 0.00197 0.02152
F19 0.00332 -0.00036 -0.01386
F20 0.00115 0.00004 -0.01931
F21 0.00109 0.00035 -0.01154
F22 0.00810 0.00394 0.01375
F23 -0.00937 0.00150 0.02065
F24 0.00365 0.00234 -0.00316
F25 -0.00177 0.00105 -0.00495
F26 -0.00051 0.00103 -0.00341
Mn1 -0.01357 0.00659 0.06273
Mn2 -0.00006 0.00040 0.02967
Mn3 -0.00554 0.00577 -0.06270
Mn4 0.00292 0.00079 0.02405
Mn5 -0.00220 0.00006 0.02615
Co1 0.00271 -0.00110 0.02045
Co2 -0.00001 -0.00107 0.00209
Co3 -0.13863 -0.02703 -0.48346

Co3 moved by -0.00239 -0.00017 -0.01481
F1 0.00232 0.00388 0.00337
F2 0.00182 0.00077 0.00429
F3 -0.00337 0.00227 0.00294
F4 0.00020 0.00161 0.00169
F5 -0.00160 0.01165 -0.02471
F6 -0.00221 0.00049 0.01721
F7 -0.00169 0.00077 0.01661
F8 -0.00357 0.00742 -0.01121
F9 -0.14472 -0.03112 -0.38071
F10 0.00085 0.00229 0.00450
F11 -0.00012 -0.00046 0.00286
F12 -0.02843 -0.00207 -0.03627
F13 0.00819 0.00062 -0.02415
F14 0.00030 -0.00052 0.00341
F15 0.00073 -0.00253 0.00442
F16 0.00009 0.00149 0.00238
F17 0.00183 -0.00242 0.00307
F18 0.00752 -0.00171 -0.02207
F19 -0.00228 0.00004 0.00785
F20 0.00008 -0.00012 0.01908
F21 -0.00247 -0.00043 0.01359
F22 -0.00717 -0.00405 -0.01106
F23 0.00797 -0.00154 -0.01432
F24 -0.00232 -0.00321 0.00360
F25 0.00048 -0.00044 0.00286
F26 0.00198 -0.00059 0.00423
Mn1 0.01314 -0.00614 -0.06005
Mn2 0.00116 -0.00103 -0.02756
Mn3 0.00429 -0.00518 0.06065
Mn4 -0.00258 -0.00109 -0.02060
Mn5 0.00275 0.00019 -0.02738
Co1 -0.00279 0.00110 -0.01939
Co2 0.00019 0.00092 -0.00405
Co3 0.14943 0.02914 0.50475
```

### The modes' shifts

Each relaxed mode's eigenvector was applied to the two cells' dynamical matrices, which gives its frequency in each to first order and keeps the modes paired. The bulk modulus from the two cells is 0.8378/0.02400 = 34.9 GPa. For the highest mode the slope is (762.82 − 759.18)/0.8378 = 4.34 cm⁻¹ per GPa, and its Grüneisen parameter, the modulus times the slope over the frequency, is 34.9 × 4.34/761.3 = 0.20. An error bar is half the difference between the slopes from squeezing and from stretching, so it holds both the noise and the curvature.

| cm⁻¹ | Symmetry | Squeezed | Stretched | Slope (cm⁻¹ per GPa) | Grüneisen parameter | Kinetic energy and motion |
| --- | --- | --- | --- | --- | --- | --- |
| 36.59 | A | 38.31 | 35.15 | 3.78 ± 0.31 | 3.60 | F 52%, Mn 32%, Co 17% |
| 44.08 | A | 45.15 | 43.17 | 2.37 ± 0.18 | 1.88 | F 51%, Mn 31%, Co 18% |
| 50.44 | A | 50.44 | 50.47 | -0.03 ± 0.05 | -0.02 | F 52%, Mn 28%, Co 20% |
| 54.43 | A | 54.55 | 54.29 | 0.31 ± 0.05 | 0.20 | F 53%, Mn 28%, Co 19% |
| 69.16 | A | 69.90 | 68.57 | 1.58 ± 0.17 | 0.80 | F 47%, Co 27%, Mn 26% |
| 79.58 | A | 80.94 | 78.45 | 2.97 ± 0.24 | 1.30 | F 51%, Mn 28%, Co 21% |
| 85.08 | A | 88.00 | 82.48 | 6.58 ± 0.33 | 2.70 | F 59%, Mn 26% |
| 101.99 | A | 105.13 | 99.56 | 6.64 ± 0.78 | 2.27 | F 82% |
| 108.68 | A | 112.75 | 105.13 | 9.10 ± 0.52 | 2.92 | F 91% |
| 126.30 | A | 127.65 | 125.18 | 2.95 ± 0.27 | 0.82 | F 60%, Mn 22%, Co 18% |
| 129.18 | A | 132.28 | 126.49 | 6.91 ± 0.44 | 1.87 | F 76%, Co 18% |
| 132.89 | A | 135.51 | 130.53 | 5.95 ± 0.26 | 1.56 | F 95% |
| 134.60 | A | 137.09 | 132.30 | 5.72 ± 0.18 | 1.48 | F 87% |
| 138.49 | A | 141.88 | 135.42 | 7.71 ± 0.32 | 1.94 | F 94% |
| 140.40 | A | 142.11 | 138.87 | 3.87 ± 0.18 | 0.96 | F 85% |
| 144.29 | A | 147.70 | 141.01 | 7.98 ± 0.08 | 1.93 | F 96% |
| 148.03 | A | 151.02 | 145.39 | 6.71 ± 0.36 | 1.58 | F 89% |
| 150.73 | A | 154.17 | 147.47 | 7.99 ± 0.13 | 1.85 | F 93% |
| 157.47 | A | 159.20 | 155.87 | 3.98 ± 0.12 | 0.88 | F 94% |
| 161.73 | A | 164.35 | 159.43 | 5.87 ± 0.33 | 1.27 | F 87% |
| 167.18 | A | 169.80 | 164.86 | 5.90 ± 0.31 | 1.23 | F 71%, Mn 17% |
| 172.67 | A | 174.86 | 170.76 | 4.90 ± 0.29 | 0.99 | F 80% |
| 180.46 | A | 183.83 | 177.22 | 7.88 ± 0.09 | 1.53 | F 89% |
| 182.96 | A | 184.53 | 181.57 | 3.54 ± 0.18 | 0.67 | F 68%, Mn 16%, Co 16% |
| 185.60 | A | 188.36 | 183.07 | 6.31 ± 0.21 | 1.19 | F 84% |
| 189.84 | A | 191.27 | 188.58 | 3.21 ± 0.19 | 0.59 | F 69%, Co 24% |
| 193.17 | A | 194.49 | 192.00 | 2.98 ± 0.16 | 0.54 | F 73%, Co 22% |
| 194.97 | A | 196.31 | 193.78 | 3.02 ± 0.16 | 0.54 | F 73%, Co 21% |
| 197.36 | A | 199.12 | 195.76 | 4.01 ± 0.15 | 0.71 | F 74%, Co 23% |
| 201.16 | A | 202.38 | 200.09 | 2.73 ± 0.15 | 0.47 | F 69%, Co 28% |
| 201.94 | A | 203.35 | 200.61 | 3.26 ± 0.08 | 0.56 | F 68%, Co 26% |
| 206.08 | A | 207.60 | 204.71 | 3.44 ± 0.14 | 0.58 | F 86% |
| 210.86 | A | 213.68 | 208.28 | 6.45 ± 0.22 | 1.07 | F 80% |
| 214.94 | A | 216.72 | 213.19 | 4.22 ± 0.01 | 0.68 | F 77%, Co 17% |
| 219.93 | A | 221.10 | 218.92 | 2.61 ± 0.18 | 0.41 | F 69%, Co 27% |
| 224.30 | A | 226.78 | 222.07 | 5.62 ± 0.24 | 0.87 | F 90% |
| 229.49 | A | 230.94 | 228.26 | 3.20 ± 0.22 | 0.49 | F 70%, Mn 21% |
| 232.91 | A | 234.61 | 231.37 | 3.86 ± 0.14 | 0.58 | F 68%, Mn 20% |
| 235.78 | A | 237.72 | 234.04 | 4.39 ± 0.20 | 0.65 | F 87% |
| 240.57 | A | 241.97 | 239.27 | 3.23 ± 0.09 | 0.47 | F 69%, Mn 17% |
| 245.43 | A | 246.98 | 243.99 | 3.58 ± 0.10 | 0.51 | F 72%, Co 19% |
| 248.82 | A | 250.55 | 247.19 | 4.00 ± 0.10 | 0.56 | F 64%, Co 22% |
| 254.98 | A | 256.87 | 253.24 | 4.34 ± 0.14 | 0.59 | F 71%, Co 18% |
| 256.62 | A | 258.53 | 254.81 | 4.44 ± 0.08 | 0.60 | F 64%, Co 24% |
| 265.74 | A | 267.39 | 264.15 | 3.87 ± 0.04 | 0.51 | F 67%, Mn 21% |
| 268.64 | A | 270.56 | 266.70 | 4.61 ± 0.08 | 0.60 | F 92% |
| 280.07 | A | 282.47 | 277.80 | 5.58 ± 0.10 | 0.69 | F 90% |
| 286.62 | A | 289.22 | 284.14 | 6.07 ± 0.10 | 0.74 | F 88% |
| 287.70 | A | 290.22 | 285.29 | 5.89 ± 0.08 | 0.71 | F 92% |
| 290.70 | A | 293.24 | 288.31 | 5.89 ± 0.12 | 0.71 | F 92% |
| 293.49 | A | 296.46 | 290.68 | 6.89 ± 0.12 | 0.82 | F 95% |
| 294.46 | A | 297.17 | 291.87 | 6.33 ± 0.09 | 0.75 | F 90% |
| 299.67 | A | 302.65 | 296.83 | 6.95 ± 0.11 | 0.81 | F 96% |
| 304.76 | A | 307.40 | 302.25 | 6.15 ± 0.12 | 0.70 | F 94% |
| 315.07 | A | 317.69 | 312.47 | 6.23 ± 0.04 | 0.69 | F 98% |
| 316.28 | A | 318.71 | 313.88 | 5.77 ± 0.04 | 0.64 | F 89% |
| 318.40 | A | 320.76 | 316.07 | 5.60 ± 0.03 | 0.61 | F 94% |
| 322.12 | A | 324.70 | 319.42 | 6.29 ± 0.21 | 0.68 | F 97% |
| 326.07 | A | 328.82 | 323.35 | 6.54 ± 0.04 | 0.70 | F 95% |
| 326.87 | A | 330.01 | 323.78 | 7.44 ± 0.01 | 0.79 | F 96% |
| 328.69 | A | 331.72 | 325.64 | 7.26 ± 0.11 | 0.77 | F 97% |
| 340.28 | A | 342.21 | 338.40 | 4.54 ± 0.02 | 0.47 | F 73%, Mn 24% |
| 354.47 | A | 356.51 | 352.40 | 4.91 ± 0.10 | 0.48 | F 64%, Mn 24% |
| 364.06 | A | 366.50 | 361.61 | 5.83 ± 0.08 | 0.56 | F 60%, Co 21%, Mn 19% |
| 366.88 | A | 369.47 | 364.24 | 6.25 ± 0.13 | 0.59 | F 56%, Mn 23%, Co 22%; stretches Co–F |
| 372.63 | A | 375.02 | 370.21 | 5.74 ± 0.10 | 0.54 | F 63%, Mn 21%, Co 16%; stretches Co–F |
| 379.01 | A | 381.39 | 376.55 | 5.77 ± 0.16 | 0.53 | F 61%, Mn 23%, Co 16%; stretches Co–F |
| 384.75 | A | 387.21 | 382.24 | 5.94 ± 0.11 | 0.54 | F 62%, Mn 22%, Co 16%; stretches Co–F |
| 387.31 | A | 389.97 | 384.60 | 6.40 ± 0.13 | 0.58 | F 62%, Mn 21%, Co 17%; stretches Co–F |
| 391.28 | A | 394.10 | 388.47 | 6.72 ± 0.07 | 0.60 | F 65%, Co 18%, Mn 17%; stretches Co–F |
| 397.16 | A | 399.99 | 394.23 | 6.88 ± 0.19 | 0.60 | F 65%, Co 18%, Mn 16%; stretches Co–F |
| 399.90 | A | 402.99 | 396.75 | 7.45 ± 0.15 | 0.65 | F 51%, Mn 48%; stretches Mn–F |
| 412.32 | A | 415.32 | 409.27 | 7.23 ± 0.14 | 0.61 | F 58%, Mn 41%; stretches Mn–F |
| 456.35 | A | 458.93 | 453.51 | 6.48 ± 0.38 | 0.50 | F 100%; stretches Mn–F |
| 492.48 | A | 494.34 | 490.09 | 5.08 ± 0.67 | 0.36 | F 97%; stretches Mn–F |
| 497.19 | A | 499.10 | 494.98 | 4.92 ± 0.40 | 0.35 | F 98%; stretches Mn–F and Co–F |
| 501.52 | A | 503.26 | 499.37 | 4.64 ± 0.52 | 0.32 | F 92%; stretches Mn–F |
| 509.07 | A | 510.95 | 506.75 | 5.02 ± 0.58 | 0.34 | F 100%; stretches Mn–F and Co–F |
| 515.43 | A | 517.85 | 512.59 | 6.28 ± 0.57 | 0.43 | F 100%; stretches Mn–F and Co–F |
| 543.40 | A | 544.45 | 542.13 | 2.76 ± 0.30 | 0.18 | F 93%; stretches Mn–F |
| 550.79 | A | 552.29 | 549.01 | 3.92 ± 0.37 | 0.25 | F 84%; stretches Mn–F |
| 555.90 | A | 558.27 | 553.20 | 6.05 ± 0.45 | 0.38 | F 61%, Mn 38%; stretches Mn–F |
| 561.38 | A | 563.42 | 559.09 | 5.16 ± 0.37 | 0.32 | F 74%, Mn 26%; stretches Mn–F |
| 571.48 | A | 573.68 | 569.05 | 5.53 ± 0.33 | 0.34 | F 80%, Mn 20%; stretches Mn–F |
| 574.84 | A | 577.48 | 571.94 | 6.62 ± 0.36 | 0.40 | F 67%, Mn 33%; stretches Mn–F |
| 578.66 | A | 580.59 | 576.44 | 4.95 ± 0.40 | 0.30 | F 87%; stretches Mn–F |
| 581.66 | A | 583.90 | 579.16 | 5.66 ± 0.37 | 0.34 | F 94%; stretches Mn–F |
| 588.20 | A | 590.29 | 585.83 | 5.33 ± 0.39 | 0.32 | F 89%; stretches Mn–F |
| 598.18 | A | 599.68 | 596.36 | 3.96 ± 0.44 | 0.23 | F 91%; stretches Mn–F and Co–F |
| 606.66 | A | 608.14 | 604.91 | 3.85 ± 0.36 | 0.22 | F 72%, Mn 28%; stretches Mn–F |
| 613.59 | A | 615.60 | 611.37 | 5.05 ± 0.32 | 0.29 | F 62%, Mn 38%; stretches Mn–F |
| 616.64 | A | 618.44 | 614.55 | 4.64 ± 0.40 | 0.26 | F 63%, Mn 37%; stretches Mn–F |
| 621.71 | A | 624.09 | 619.14 | 5.91 ± 0.28 | 0.33 | F 62%, Mn 38%; stretches Mn–F |
| 624.30 | A | 626.84 | 621.49 | 6.39 ± 0.38 | 0.36 | F 60%, Mn 40%; stretches Mn–F |
| 639.80 | A | 642.09 | 637.28 | 5.75 ± 0.34 | 0.31 | F 62%, Mn 37%; stretches Mn–F |
| 702.12 | A | 703.61 | 700.25 | 4.01 ± 0.51 | 0.20 | F 70%, Mn 30%; stretches Mn–F |
| 716.65 | A | 718.15 | 714.67 | 4.15 ± 0.62 | 0.20 | F 68%, Mn 27%; stretches Mn–F |
| 733.21 | A | 735.03 | 730.97 | 4.85 ± 0.57 | 0.23 | F 68%, Mn 26%; stretches Mn–F |
| 761.25 | A | 762.82 | 759.18 | 4.34 ± 0.64 | 0.20 | F 67%, Mn 20%; stretches Mn–F and Co–F |

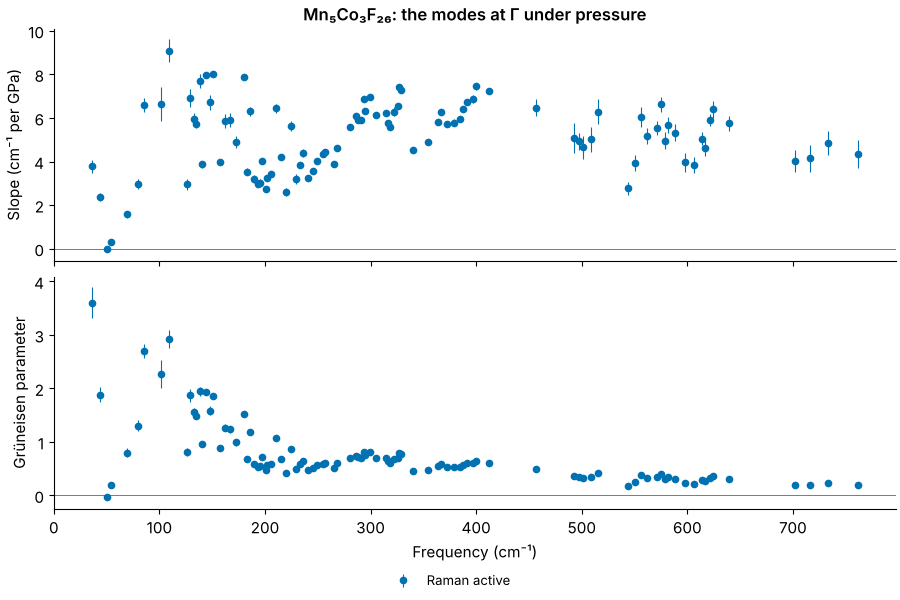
The slope with pressure (top) and the Grüneisen parameter (bottom) of each mode at Γ of polymorph F2 of Mn5Co3F26. An error bar is half the difference between the slopes from squeezing and from stretching.

The error bars are numerical, and rounded up. They leave out the functional's own error, which is usually the larger, and all effects of temperature.

```
Our DFT code, r²SCAN+rVV10+U with spin, the forces in the squeezed cell: 34 atoms (P1 at rest), 6×6×2 k-points, 500 eV, 25 s (median of 205 runs) on one NVIDIA GB200 GPU
Our DFT code, r²SCAN+rVV10+U with spin, the forces in the stretched cell: 34 atoms (P1 at rest), 6×6×2 k-points, 500 eV, 25 s (median of 205 runs) on one NVIDIA GB200 GPU
```

## The linear electro-optic effect: polymorph F2 of Mn5Co3F26

The state of this polymorph that was run is F2-14.

The modes are from r²SCAN+rVV10 with a Hubbard U of 5.87 eV on Co and 5.44 eV on Mn, and the response to a field from HSE06, in our DFT code. The log of the vibrations tells of the spins and the U.

A field changes the inverse of ε∞ by r times the field, which is the linear electro-optic effect. In a field too fast for the crystal to change its shape, r has two parts. The electrons' is −4d/n⁴ along a principal axis, from the second-harmonic tensor d that was calculated for the second harmonics, in HSE06. In pm/V, with the light's pairs xx, yy, zz, yz, xz and xy as rows and the field along x, y and z as columns, it is:

```
-0.377   0.059  -0.085
-0.218   0.131  -0.130
-0.080   0.046   0.817
 0.028  -0.131   0.035
-0.082   0.028  -0.092
 0.059  -0.220   0.027
```

The ions' part comes from modes that both carry a dipole p and have a Raman tensor R. A field E moves the mode by p·E/ω², which changes ε∞ by 4πR/V times that. The dipoles and tensors are those calculated for the infrared and Raman spectra. The tensors are from frozen modes in HSE06, in version 0.2.0. Each mode gives the following to r₁₁, the largest entry of the whole, and to its own largest entry, in pm/V:

| cm⁻¹ | Symmetry | Size of p (e/√amu) | Size of R (Å²/√amu) | To r₁₁ | Its largest |
| --- | --- | --- | --- | --- | --- |
| 36.6 | A | 0.0156 | 0.136 | -0.0033 | 0.1046 |
| 44.1 | A | 0.0186 | 0.145 | -0.0240 | 0.0901 |
| 50.4 | A | 0.0287 | 0.081 | -0.0020 | 0.0631 |
| 54.4 | A | 0.0184 | 0.036 | 0.0042 | 0.0077 |
| 69.2 | A | 0.0233 | 0.187 | -0.0043 | 0.0528 |
| 79.6 | A | 0.0285 | 0.349 | 0.0100 | 0.1296 |
| 85.1 | A | 0.0250 | 0.567 | -0.0012 | 0.1362 |
| 102.0 | A | 0.0477 | 0.270 | -0.0841 | 0.0841 |
| 108.7 | A | 0.0599 | 0.085 | -0.0011 | 0.0234 |
| 126.3 | A | 0.0527 | 0.192 | -0.0180 | 0.0212 |
| 129.2 | A | 0.0461 | 0.151 | -0.0083 | 0.0148 |
| 132.9 | A | 0.0421 | 0.190 | 0.0049 | 0.0199 |
| 134.6 | A | 0.0803 | 0.289 | -0.0068 | 0.0742 |
| 138.5 | A | 0.0316 | 0.306 | -0.0203 | 0.0203 |
| 140.4 | A | 0.0932 | 0.375 | -0.0234 | 0.0977 |
| 144.3 | A | 0.0347 | 0.457 | -0.0137 | 0.0410 |
| 148.0 | A | 0.1593 | 0.546 | 0.0149 | 0.1672 |
| 150.7 | A | 0.0856 | 0.493 | 0.0033 | 0.0775 |
| 157.5 | A | 0.1403 | 0.430 | -0.0360 | 0.1171 |
| 161.7 | A | 0.0382 | 0.293 | 0.0010 | 0.0248 |
| 167.2 | A | 0.1233 | 0.269 | 0.0266 | 0.0433 |
| 172.7 | A | 0.0614 | 0.432 | -0.0089 | 0.0387 |
| 180.5 | A | 0.2508 | 0.819 | -0.0413 | 0.3297 |
| 183.0 | A | 0.1669 | 0.535 | -0.0149 | 0.1444 |
| 185.6 | A | 0.0743 | 0.252 | 0.0015 | 0.0202 |
| 189.8 | A | 0.2157 | 0.463 | 0.0150 | 0.1621 |
| 193.2 | A | 0.2637 | 0.625 | -0.0522 | 0.2022 |
| 195.0 | A | 0.1155 | 0.453 | -0.0817 | 0.0817 |
| 197.4 | A | 0.1360 | 0.348 | 0.0159 | 0.0627 |
| 201.2 | A | 0.2359 | 0.190 | -0.0141 | 0.0535 |
| 201.9 | A | 0.3919 | 0.325 | -0.0138 | 0.2009 |
| 206.1 | A | 0.2353 | 0.253 | -0.0288 | 0.0678 |
| 210.9 | A | 0.1933 | 0.582 | 0.0280 | 0.0999 |
| 214.9 | A | 0.2861 | 0.368 | -0.0104 | 0.1061 |
| 219.9 | A | 0.3797 | 0.286 | -0.0510 | 0.1296 |
| 224.3 | A | 0.1190 | 1.056 | 0.0404 | 0.1405 |
| 229.5 | A | 0.2637 | 0.621 | 0.0484 | 0.0984 |
| 232.9 | A | 0.2269 | 0.659 | -0.0636 | 0.1810 |
| 235.8 | A | 0.1326 | 0.304 | 0.0051 | 0.0373 |
| 240.6 | A | 0.2380 | 0.381 | 0.0262 | 0.0855 |
| 245.4 | A | 0.2306 | 0.256 | 0.0127 | 0.0429 |
| 248.8 | A | 0.2604 | 0.371 | -0.0339 | 0.0951 |
| 255.0 | A | 0.2796 | 0.359 | 0.0053 | 0.0670 |
| 256.6 | A | 0.4172 | 0.388 | 0.0278 | 0.1543 |
| 265.7 | A | 0.3965 | 0.411 | 0.0486 | 0.1658 |
| 268.6 | A | 0.2103 | 0.666 | -0.0060 | 0.1601 |
| 280.1 | A | 0.1835 | 0.334 | -0.0442 | 0.0442 |
| 286.6 | A | 0.4200 | 0.490 | 0.0115 | 0.2183 |
| 287.7 | A | 0.0500 | 0.592 | 0.0191 | 0.0191 |
| 290.7 | A | 0.1798 | 0.543 | -0.0034 | 0.0749 |
| 293.5 | A | 0.0877 | 0.609 | 0.0106 | 0.0346 |
| 294.5 | A | 0.0701 | 0.472 | -0.0141 | 0.0207 |
| 299.7 | A | 0.0897 | 1.091 | 0.0398 | 0.0403 |
| 304.8 | A | 0.1790 | 0.853 | 0.0375 | 0.0818 |
| 315.1 | A | 0.0632 | 1.284 | -0.0125 | 0.0439 |
| 316.3 | A | 0.0972 | 0.662 | 0.0169 | 0.0243 |
| 318.4 | A | 0.0375 | 1.643 | 0.0167 | 0.0327 |
| 322.1 | A | 0.0375 | 1.349 | 0.0028 | 0.0240 |
| 326.1 | A | 0.0482 | 1.780 | -0.0338 | 0.0338 |
| 326.9 | A | 0.0553 | 1.625 | 0.0154 | 0.0311 |
| 328.7 | A | 0.0430 | 2.474 | -0.0208 | 0.0543 |
| 340.3 | A | 0.0350 | 0.715 | -0.0034 | 0.0101 |
| 354.5 | A | 0.1480 | 0.289 | 0.0081 | 0.0237 |
| 364.1 | A | 0.2938 | 0.436 | 0.0238 | 0.0659 |
| 366.9 | A | 0.1161 | 0.499 | -0.0015 | 0.0356 |
| 372.6 | A | 0.3111 | 0.325 | 0.0284 | 0.0448 |
| 379.0 | A | 0.2671 | 1.066 | 0.0011 | 0.1841 |
| 384.7 | A | 0.3687 | 0.826 | -0.0263 | 0.1614 |
| 387.3 | A | 0.2932 | 1.006 | -0.0024 | 0.1594 |
| 391.3 | A | 0.1898 | 0.343 | -0.0094 | 0.0225 |
| 397.2 | A | 0.3219 | 0.556 | -0.0421 | 0.0807 |
| 399.9 | A | 0.3381 | 0.590 | 0.0016 | 0.1026 |
| 412.3 | A | 0.3197 | 0.582 | 0.0285 | 0.0713 |
| 456.4 | A | 0.0232 | 1.967 | -0.0002 | 0.0143 |
| 492.5 | A | 0.0888 | 5.072 | -0.0190 | 0.1384 |
| 497.2 | A | 0.1229 | 2.199 | -0.0054 | 0.0592 |
| 501.5 | A | 0.2328 | 1.331 | -0.0054 | 0.0764 |
| 509.1 | A | 0.0386 | 3.692 | 0.0033 | 0.0315 |
| 515.4 | A | 0.0283 | 4.447 | -0.0010 | 0.0315 |
| 543.4 | A | 0.9315 | 0.618 | -0.0100 | 0.1200 |
| 550.8 | A | 0.5764 | 0.341 | -0.0333 | 0.0333 |
| 555.9 | A | 0.9870 | 0.831 | -0.0047 | 0.1499 |
| 561.4 | A | 1.0099 | 1.533 | 0.1698 | 0.2987 |
| 571.5 | A | 0.5332 | 8.614 | -0.6412 | 0.6993 |
| 574.8 | A | 0.9428 | 4.171 | 0.0829 | 0.8032 |
| 578.7 | A | 0.4916 | 2.354 | 0.1022 | 0.1288 |
| 581.7 | A | 0.5413 | 3.753 | -0.2840 | 0.3522 |
| 588.2 | A | 0.4450 | 12.402 | 0.9448 | 1.0289 |
| 598.2 | A | 0.7734 | 4.682 | -0.5155 | 0.5319 |
| 606.7 | A | 0.9535 | 0.935 | 0.0449 | 0.1703 |
| 613.6 | A | 0.9743 | 2.478 | 0.0335 | 0.4146 |
| 616.6 | A | 0.6972 | 3.367 | -0.0396 | 0.3361 |
| 621.7 | A | 0.9853 | 1.154 | 0.1177 | 0.1406 |
| 624.3 | A | 0.7330 | 1.527 | 0.0576 | 0.1387 |
| 639.8 | A | 0.1415 | 3.581 | -0.0307 | 0.0719 |
| 702.1 | A | 0.2387 | 1.783 | 0.0042 | 0.0609 |
| 716.6 | A | 0.5251 | 1.497 | -0.0123 | 0.0926 |
| 733.2 | A | 0.6293 | 1.944 | 0.0000 | 0.2214 |
| 761.3 | A | 0.2123 | 3.639 | -0.0010 | 0.1282 |

Together with the electrons' part, the tensor at zero strain is:

```
-0.699   0.211   0.027
-0.198   0.024  -0.076
-0.096   0.007   0.573
-0.045  -0.516   0.080
-0.409   0.089  -0.095
-0.050  -0.409   0.084
```

So r₁₁ is -0.377 from the electrons plus -0.322 from the ions, or -0.699 pm/V. The estimate for d gives an error of 0.014, an error of 0.414 Å² in each atom's Raman slopes 0.161, the tests of the frequencies 0.001 and the error of ε∞ 0.005, which is 0.161 in quadrature. A slow field also strains the crystal, which adds a part that isn't included. The light's frequency is taken as zero.

The entries depend on the axes, which are the Cartesian ones of the relaxed cell. Over all directions the largest coefficient is 0.988, with the light polarised along (-0.80, 0.40, -0.45) and the field along (-0.75, 0.66, -0.03).

### A check with other Raman tensors

The tensors above were kept so that r agrees with the Raman spectrum. Averaged over the symmetry, they are these slopes of the cell's polarisability in Å², for a shift of one atom of each site along each axis, as xx, yy, zz, yz, xz and xy:

```
F1 x 10.010 8.327 4.221 0.467 0.604 3.955
F1 y 7.131 9.581 3.758 0.554 0.153 4.996
F1 z 0.319 0.479 1.093 0.835 1.249 -0.210
F2 x -9.201 -8.956 -0.953 0.684 -0.157 -2.089
F2 y -6.819 -10.474 -0.297 0.636 0.441 -2.636
F2 z -0.576 -0.404 -1.968 -0.730 -0.884 -0.197
F3 x -8.258 -7.774 -3.365 -0.250 -0.292 4.944
F3 y 7.985 11.734 4.515 -0.105 -0.104 -3.912
F3 z -0.366 -0.705 -1.500 1.266 -0.734 -0.205
F4 x 10.099 8.777 0.465 0.249 0.593 -3.371
F4 y -9.468 -11.887 -1.131 0.083 -0.282 1.921
F4 z 0.027 0.254 0.661 -0.918 0.446 0.353
F5 x 4.151 3.412 1.200 -0.657 -0.066 2.162
F5 y 1.748 3.710 0.808 -0.310 -0.563 2.086
F5 z 0.899 0.956 1.981 0.522 0.855 0.280
F6 x 1.579 0.736 -0.756 -0.052 -0.933 -0.061
F6 y -0.185 -0.503 0.236 -0.951 0.064 0.646
F6 z -5.720 -6.535 -8.299 -0.242 -0.361 -0.051
F7 x -1.849 -1.081 0.521 -0.015 1.506 0.135
F7 y 0.374 0.712 0.100 1.402 -0.124 -0.599
F7 z 6.579 7.476 15.213 0.690 -0.284 0.090
F8 x -3.972 -2.276 -0.574 0.195 -0.554 2.586
F8 y 3.830 4.770 0.951 -0.446 0.201 -2.419
F8 z -0.572 -0.751 -0.635 0.877 -0.467 0.257
F9 x -1.984 -0.628 -1.266 0.052 -2.456 -0.052
F9 y -0.242 -0.651 -0.470 -1.975 -0.076 -0.878
F9 z -1.827 -1.369 -9.047 -0.406 -1.561 0.021
F10 x -8.772 -8.219 -3.290 -0.136 -0.500 -5.158
F10 y -8.244 -12.066 -4.718 -0.568 -0.296 -4.175
F10 z -0.257 -0.438 -1.649 -1.307 -0.821 0.299
F11 x 8.761 8.365 3.215 -0.107 0.436 5.289
F11 y 8.445 12.327 4.417 0.242 -0.012 4.276
F11 z 0.383 0.638 1.344 1.270 0.823 -0.179
F12 x 1.840 0.847 0.989 0.102 -1.230 -0.114
F12 y -0.410 -0.604 -0.992 -1.209 -0.245 0.471
F12 z -3.897 -4.380 -11.658 -0.576 -0.866 -0.221
F13 x 2.648 1.999 0.513 0.686 -0.182 -1.955
F13 y -3.055 -5.052 -1.259 -0.405 0.612 2.206
F13 z 0.719 0.956 1.926 -0.848 0.410 -0.222
F14 x 10.688 8.988 4.287 -0.005 0.487 -4.250
F14 y -7.869 -10.484 -3.554 0.243 -0.019 5.446
F14 z 0.427 0.439 1.412 -0.912 1.349 0.238
F15 x -8.635 -7.594 -0.110 -0.880 -0.115 2.294
F15 y 8.955 11.410 0.960 0.356 -0.186 -1.746
F15 z -0.214 -0.556 -1.870 0.993 -0.397 0.070
F16 x 1.057 0.068 2.042 -0.008 2.217 -0.008
F16 y 0.060 0.250 0.582 1.674 0.125 0.448
F16 z 0.508 -0.008 12.320 0.521 1.473 0.043
F17 x 8.274 7.680 3.337 0.032 0.541 -4.884
F17 y -7.802 -11.506 -4.377 0.355 -0.183 3.942
F17 z 0.332 0.427 1.115 -1.219 0.741 0.263
F18 x -1.502 -0.511 0.641 -0.006 0.859 -0.030
F18 y 0.354 0.420 0.785 0.917 0.210 -0.627
F18 z 4.161 4.719 10.203 0.414 0.374 0.086
F19 x -2.927 -1.631 -2.869 0.015 2.256 0.063
F19 y 0.313 0.606 0.763 1.790 -0.139 -0.743
F19 z 3.928 3.822 11.717 0.363 -1.499 0.023
F20 x -1.583 -0.605 -2.490 -0.031 0.979 -0.085
F20 y -0.290 -0.356 -0.578 0.838 0.139 -0.539
F20 z 4.701 5.408 9.963 0.124 0.953 -0.001
F21 x 2.023 1.282 -1.184 -0.023 -1.496 0.058
F21 y 0.332 0.564 -0.153 -1.445 -0.118 0.628
F21 z -6.601 -7.514 -21.162 -0.017 0.174 0.103
F22 x -4.871 -3.782 -1.092 -0.238 -0.553 -2.543
F22 y -2.526 -4.276 -0.332 -0.553 -0.108 -2.783
F22 z -0.496 -0.604 -0.657 -0.351 -0.873 -0.190
F23 x 2.265 0.863 2.343 0.039 -2.243 -0.038
F23 y -0.045 -0.325 -0.470 -1.769 0.101 0.732
F23 z -2.664 -2.318 -10.208 -0.467 1.536 0.006
F24 x -10.230 -8.590 -4.341 -0.093 -0.386 -3.980
F24 y -7.317 -9.977 -3.857 -0.325 0.073 -5.284
F24 z -0.472 -0.460 -1.547 -0.807 -1.318 0.297
F25 x 10.406 10.331 1.117 -0.366 0.489 2.248
F25 y 8.151 12.020 0.311 -0.061 0.089 3.739
F25 z -0.064 0.166 0.766 0.358 0.920 -0.397
F26 x -10.411 -8.791 -4.531 0.331 -0.688 4.149
F26 y 7.559 10.127 3.834 -0.339 0.225 -5.242
F26 z -0.281 -0.398 -1.673 0.903 -1.343 -0.272
Mn1 x 0.957 1.100 -0.414 -0.227 -0.543 0.012
Mn1 y -0.223 -0.397 0.140 -0.324 0.193 0.268
Mn1 z -1.200 -1.290 -0.191 -0.058 0.672 0.027
Mn2 x -0.871 -1.403 1.718 0.066 -1.105 0.289
Mn2 y 0.129 0.040 -0.412 -0.573 0.308 -0.432
Mn2 z 1.262 1.852 -2.373 -0.138 1.115 0.099
Mn3 x 1.037 0.749 -1.132 0.211 1.368 -0.002
Mn3 y -0.316 0.356 -0.039 0.976 -0.398 0.484
Mn3 z -0.294 -1.275 -0.260 0.101 -0.962 -0.192
Mn4 x -2.400 -1.958 -2.501 0.151 -1.973 0.563
Mn4 y -1.165 -1.396 -0.584 -1.456 -0.488 -0.918
Mn4 z -2.229 -2.587 -8.941 -0.535 -1.814 -0.035
Mn5 x -1.123 -1.127 0.665 -0.107 0.548 0.067
Mn5 y -0.163 -0.303 0.013 0.481 0.160 -0.420
Mn5 z 0.973 1.162 5.568 -0.065 -0.652 -0.064
Co1 x -0.018 -0.028 -0.959 0.044 0.258 -0.062
Co1 y 0.092 0.161 0.089 0.272 -0.061 -0.094
Co1 z -0.144 -0.158 -0.825 -0.026 -0.067 -0.055
Co2 x 0.071 0.075 1.878 0.104 -0.416 -0.083
Co2 y 0.069 0.403 0.376 -0.360 -0.111 0.080
Co2 z 0.453 0.540 2.568 -0.031 0.076 -0.085
Co3 x 2.742 1.355 2.672 -0.225 2.747 -0.050
Co3 y 0.610 1.065 0.589 2.356 0.418 1.079
Co3 z 2.205 2.459 6.610 0.417 1.737 0.020
```

With them the tensor at zero strain, in pm/V, is:

```
-0.700   0.222   0.016
-0.203   0.038  -0.089
-0.094   0.029   0.551
-0.047  -0.518   0.079
-0.411   0.089  -0.096
-0.050  -0.409   0.080
```

So they differ from the spectrum's by 4.2% in root mean square, have an estimated error of 13.7% of their largest entry, and give r₁₁ = -0.700, which is 0.2% from the first value.

The error bars are numerical, and rounded up. They leave out the functional's own error, which is usually the larger, and all effects of temperature.

For polymorph F2 of Mn5Co3F26, the program warns that its third-order run isn't converged in its k-points, as a finer mesh didn't fit in the GPU's memory, and that the Raman and second-harmonic tensors of that run may each be off by about 14%.

## Thermal expansion and heat capacity of polymorph F2

The phonons here are calculated in the learned interatomic potential that was used for the structure search.

A harmonic crystal doesn't expand. A real one does because its frequencies change with strain, so that straining it can lower the phonons' free energy at the cost of some elastic energy. Two routes are taken. The first expands to first order about the static structure, which gives every direction. The second finds the least of the free energy over several volumes, which also gives the bulk modulus against temperature, but it keeps the static shape of the cell at each volume. Neither includes the change of frequency that the phonons' own amplitudes bring.

Polymorph F2's values are those of ordering F2-14 (P1, 34 atoms) alone. It stands for 100% of the weight at 300 K, which is its own and that of any other orderings that weren't calculated and are assigned to it. It is periodic, so disorder among the sites isn't included.

### Polymorph F2

The ordering (P1, 34 atoms) was taken from DFT and relaxed again in the learned potential, since phonons need a structure at rest in the forces that are used. Its volume went from 11.656 to 11.819 Å³ per atom, a change of 1.4%, and the furthest that an atom moved within the cell was 0.077 Å. The conventional cell is then a = 4.973, b = 5.236 and c = 15.627 Å, with α = 89.3°, β = 81.0° and γ = 90.0°.

The force constants come from moving each of the 34 atoms of the primitive cell by ±0.02 Å along three axes, in a supercell of 2992 atoms. On a mesh of 12×12×4 wave vectors, which avoids Γ, the frequencies reach 23.50 THz and average 9.77 THz. The lowest is 0.28 THz, so none is imaginary.

The mesh's modes are spread as follows, per atom of the crystal. Each mode is divided among the elements by their shares of its kinetic energy.

| Frequency (THz) | All | F | Mn | Co |
| --- | --- | --- | --- | --- |
| 0.00 to 0.78 | 0.0031 | 0.0016 | 0.0009 | 0.0006 |
| 0.78 to 1.57 | 0.0236 | 0.0129 | 0.0068 | 0.0040 |
| 1.57 to 2.35 | 0.0729 | 0.0433 | 0.0188 | 0.0109 |
| 2.35 to 3.13 | 0.1569 | 0.1038 | 0.0295 | 0.0236 |
| 3.13 to 3.92 | 0.1894 | 0.1451 | 0.0239 | 0.0205 |
| 3.92 to 4.70 | 0.1991 | 0.1650 | 0.0223 | 0.0118 |
| 4.70 to 5.48 | 0.1642 | 0.1325 | 0.0193 | 0.0124 |
| 5.48 to 6.27 | 0.1775 | 0.1164 | 0.0150 | 0.0462 |
| 6.27 to 7.05 | 0.1727 | 0.1325 | 0.0108 | 0.0294 |
| 7.05 to 7.83 | 0.1955 | 0.1520 | 0.0171 | 0.0264 |
| 7.83 to 8.62 | 0.1571 | 0.1325 | 0.0111 | 0.0134 |
| 8.62 to 9.40 | 0.1547 | 0.1360 | 0.0106 | 0.0081 |
| 9.40 to 10.18 | 0.1913 | 0.1696 | 0.0144 | 0.0073 |
| 10.18 to 10.97 | 0.1281 | 0.0937 | 0.0246 | 0.0098 |
| 10.97 to 11.75 | 0.1652 | 0.1092 | 0.0354 | 0.0206 |
| 11.75 to 12.53 | 0.0808 | 0.0508 | 0.0218 | 0.0081 |
| 12.53 to 13.32 | 0.0033 | 0.0019 | 0.0014 | 0.0000 |
| 13.32 to 14.10 | 0.0008 | 0.0008 | 0.0000 | 0.0000 |
| 14.10 to 14.88 | 0.0110 | 0.0091 | 0.0019 | 0.0000 |
| 14.88 to 15.67 | 0.0956 | 0.0860 | 0.0087 | 0.0008 |
| 15.67 to 16.45 | 0.1016 | 0.0923 | 0.0083 | 0.0010 |
| 16.45 to 17.23 | 0.0982 | 0.0723 | 0.0254 | 0.0005 |
| 17.23 to 18.02 | 0.0675 | 0.0464 | 0.0208 | 0.0003 |
| 18.02 to 18.80 | 0.1578 | 0.1294 | 0.0271 | 0.0013 |
| 18.80 to 19.58 | 0.0765 | 0.0523 | 0.0237 | 0.0005 |
| 19.58 to 20.37 | 0.0379 | 0.0238 | 0.0140 | 0.0001 |
| 20.37 to 21.15 | 0.0001 | 0.0001 | 0.0000 | 0.0000 |
| 21.93 to 22.72 | 0.0882 | 0.0624 | 0.0191 | 0.0067 |
| 22.72 to 23.50 | 0.0294 | 0.0206 | 0.0084 | 0.0004 |

#### Heat capacity and entropy

With x = hν/kT, a mode adds k·x²eˣ/(eˣ − 1)² to the heat capacity, k[x/(eˣ − 1) − ln(1 − e⁻ˣ)] to the entropy, and hν/2 + kT ln(1 − e⁻ˣ) to the free energy. These are averaged over the mesh, and given per atom. The mean square frequency is 127.31 THz², which corresponds to a Debye temperature of (h/k)·√(5⟨ν²⟩/3) = 699 K.

| T (K) | Free energy (meV) | Energy (meV) | Entropy (k) | Cv (k) | Cv (J/(g K)) |
| --- | --- | --- | --- | --- | --- |
| 0 | 60.59 | 60.59 | 0.0000 | 0.0000 | 0.0000 |
| 30 | 60.56 | 60.67 | 0.0455 | 0.1280 | 0.0383 |
| 40 | 60.50 | 60.83 | 0.0982 | 0.2473 | 0.0739 |
| 50 | 60.38 | 61.10 | 0.1677 | 0.3826 | 0.1144 |
| 75 | 59.79 | 62.31 | 0.3897 | 0.7356 | 0.2199 |
| 100 | 58.68 | 64.25 | 0.6471 | 1.0625 | 0.3177 |
| 125 | 57.00 | 66.86 | 0.9153 | 1.3448 | 0.4021 |
| 150 | 54.74 | 70.02 | 1.1822 | 1.5835 | 0.4735 |
| 200 | 48.53 | 77.68 | 1.6913 | 1.9519 | 0.5836 |
| 250 | 40.22 | 86.68 | 2.1563 | 2.2100 | 0.6608 |
| 300 | 30.01 | 96.62 | 2.5763 | 2.3916 | 0.7151 |
| 350 | 18.08 | 107.21 | 2.9552 | 2.5212 | 0.7539 |
| 400 | 4.60 | 118.29 | 3.2983 | 2.6156 | 0.7821 |
| 450 | −10.30 | 129.72 | 3.6107 | 2.6857 | 0.8030 |
| 500 | −26.48 | 141.41 | 3.8965 | 2.7389 | 0.8189 |
| 600 | −62.29 | 165.35 | 4.4029 | 2.8124 | 0.8409 |
| 700 | −102.16 | 189.81 | 4.8402 | 2.8593 | 0.8549 |
| 800 | −145.56 | 214.59 | 5.2242 | 2.8907 | 0.8643 |
| 900 | −192.08 | 239.60 | 5.5660 | 2.9128 | 0.8709 |
| 1000 | −241.39 | 264.77 | 5.8738 | 2.9289 | 0.8757 |

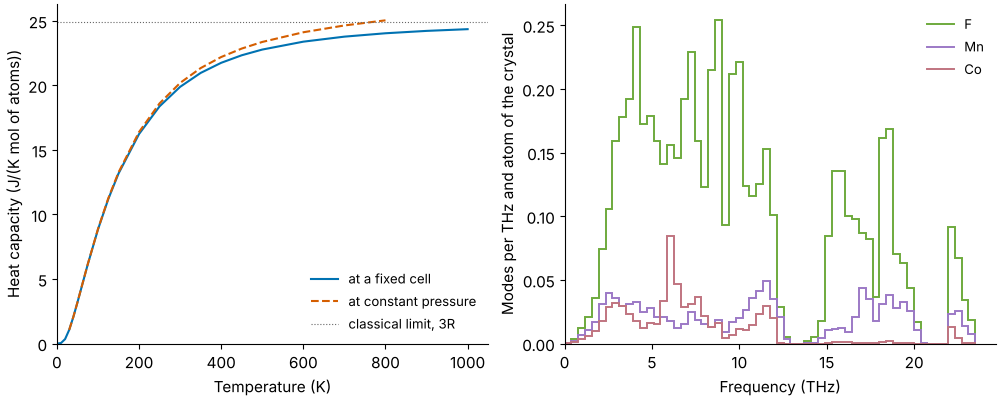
The lattice's heat capacity in F2 (left), and the density of the phonons from which it comes, divided among the elements by their shares of each mode's kinetic energy (right). The curve at constant pressure ends before the strain from warming passes 1.7% in the mean or 3% in one direction.

#### Stiffness

The cell was strained by ±0.6% in each of the six Voigt directions, with shears as engineering strains, and its atoms were relaxed each time. x, y and z are the Cartesian axes in which the conventional cell's unit vectors are a = (−1.000, 0.000, 0.000), b = (0.000, −1.000, 0.003), c = (−0.157, −0.010, 0.988). Stresses are in GPa, and positive in tension.

| Strain | xx | yy | zz | yz | xz | xy | Energy (meV/atom) | Largest shift (Å) |
| --- | --- | --- | --- | --- | --- | --- | --- | --- |
| +xx | 0.363 | 0.217 | 0.001 | −0.004 | 0.007 | −0.005 | 0.082 | 0.024 |
| −xx | −0.378 | −0.232 | −0.001 | 0.004 | −0.009 | 0.006 | 0.085 | 0.024 |
| +yy | 0.216 | 0.568 | 0.028 | −0.024 | 0.017 | 0.012 | 0.128 | 0.020 |
| −yy | −0.233 | −0.591 | −0.030 | 0.025 | −0.017 | −0.014 | 0.131 | 0.019 |
| +zz | 0.001 | 0.025 | 0.338 | 0.022 | −0.018 | 0.002 | 0.077 | 0.031 |
| −zz | −0.001 | −0.033 | −0.409 | −0.025 | 0.024 | −0.002 | 0.088 | 0.029 |
| +yz | −0.003 | −0.025 | 0.018 | 0.089 | −0.002 | 0.008 | 0.021 | 0.019 |
| −yz | 0.004 | 0.023 | −0.030 | −0.083 | 0.002 | −0.007 | 0.019 | 0.021 |
| +xz | 0.008 | 0.017 | −0.024 | −0.002 | 0.131 | 0.009 | 0.031 | 0.010 |
| −xz | −0.007 | −0.017 | 0.018 | 0.002 | −0.131 | −0.009 | 0.031 | 0.010 |
| +xy | −0.008 | 0.008 | 0.002 | 0.008 | 0.008 | 0.416 | 0.094 | 0.012 |
| −xy | 0.003 | −0.017 | −0.002 | −0.007 | −0.009 | −0.416 | 0.094 | 0.012 |

Each column of the stiffness is the difference between two such stresses over 0.012. So C₁₁ = (0.363 − (−0.378))/0.012 = 61.7 GPa. Making the matrix symmetric and giving it the relaxed structure's symmetry changes no entry by more than 0.1 GPa.

| C (GPa) | xx | yy | zz | yz | xz | xy |
| --- | --- | --- | --- | --- | --- | --- |
| xx | 61.7 | 37.4 | 0.2 | −0.6 | 1.3 | −0.9 |
| yy | 37.4 | 96.6 | 4.8 | −4.1 | 2.8 | 2.1 |
| zz | 0.2 | 4.8 | 62.3 | 4.0 | −3.5 | 0.3 |
| yz | −0.6 | −4.1 | 4.0 | 14.4 | −0.4 | 1.3 |
| xz | 1.3 | 2.8 | −3.5 | −0.4 | 21.9 | 1.4 |
| xy | −0.9 | 2.1 | 0.3 | 1.3 | 1.4 | 69.3 |

Its least eigenvalue is 13.7 GPa, so it resists every strain. Its inverse is the compliance S, and one over the sum of S's upper left nine entries is the static bulk modulus under even pressure, 29.7 GPa.

#### Grüneisen parameters

The force constants were calculated again in each of the twelve strained cells. A mode with eigenvector e and angular frequency ω then has γᵢ = −⟨e|∂D/∂εᵢ|e⟩/(2ω²) = −∂ln ω/∂εᵢ, where D is the dynamical matrix, and its volume parameter is the mean of γ along x, y and z. The optical modes at Γ are these. Modes within 0.005 THz share their mean. No separate long-range electric term is added to the phonons, so the splitting of longitudinal from transverse optical modes is missing at Γ and rough near it.

| Mode | THz | Mostly | γ xx | γ yy | γ zz | γ volume |
| --- | --- | --- | --- | --- | --- | --- |
| 4 | 1.02 | F 53% | −0.42 | 1.75 | 7.35 | 2.89 |
| 5 | 1.30 | F 51% | −0.14 | 0.04 | 5.52 | 1.81 |
| 6 | 1.64 | F 52% | 0.52 | 0.00 | −0.27 | 0.08 |
| 7 | 1.70 | F 53% | 0.04 | 0.78 | −0.48 | 0.11 |
| 8 | 2.20 | F 51% | 1.01 | 0.11 | 1.42 | 0.85 |
| 9 | 2.31 | F 56% | 1.65 | 1.56 | 3.22 | 2.14 |
| 10 | 2.47 | F 53% | 0.86 | 1.45 | 1.24 | 1.18 |
| 11 | 2.90 | F 87% | 2.67 | 4.51 | 1.52 | 2.90 |
| 12 | 2.99 | F 92% | 3.53 | 4.52 | 3.13 | 3.72 |
| 13 | 3.51 | F 98% | 4.14 | 2.21 | 2.35 | 2.90 |
| 14 | 3.69 | F 96% | 4.42 | 2.61 | 2.02 | 3.01 |
| 15 | 3.90 | F 67% | 1.71 | 2.11 | 0.93 | 1.58 |
| 16 | 3.96 | F 88% | 2.51 | 2.74 | 0.53 | 1.93 |
| 17 | 4.01 | F 82% | 2.23 | 1.67 | 0.60 | 1.50 |
| 18 | 4.10 | F 85% | 2.48 | 2.63 | 0.76 | 1.96 |
| 19 | 4.30 | F 84% | 1.73 | 2.23 | 0.18 | 1.38 |
| 20 | 4.38 | F 96% | 2.29 | 2.02 | 0.58 | 1.63 |
| 21 | 4.47 | F 88% | 1.27 | 1.65 | 0.38 | 1.10 |
| 22 | 4.82 | F 82% | 0.56 | 1.11 | 0.74 | 0.80 |
| 23 | 4.90 | F 90% | 1.46 | 1.40 | 0.41 | 1.09 |
| 24 | 4.99 | F 72% | 0.66 | 0.91 | 1.31 | 0.96 |
| 25 | 5.25 | F 81% | 0.30 | 0.96 | 0.92 | 0.73 |
| 26 | 5.36 | F 94% | 1.72 | 1.75 | 1.24 | 1.57 |
| 27 | 5.48 | F 89% | 1.69 | 1.54 | 0.88 | 1.37 |
| 28 | 5.59 | F 73% | 0.73 | 0.87 | 0.74 | 0.78 |
| 29 | 5.77 | F 82% | 1.14 | 1.31 | 0.66 | 1.04 |
| 30 | 5.86 | F 72% | 0.70 | 0.55 | 0.45 | 0.57 |
| 31 | 5.95 | F 66% | 0.50 | 0.53 | 0.12 | 0.38 |
| 32 | 6.04 | F 67% | 0.75 | 0.63 | 0.20 | 0.53 |
| 33 | 6.13 | F 65% | 0.70 | 0.18 | 0.21 | 0.36 |
| 34 | 6.19 | F 66% | 0.86 | 0.59 | −0.07 | 0.46 |
| 35 | 6.25 | F 83% | 1.48 | 0.95 | 0.60 | 1.01 |
| 36 | 6.35 | F 81% | 0.72 | 0.30 | 0.36 | 0.46 |
| 37 | 6.46 | F 71% | 0.70 | 0.49 | 0.53 | 0.57 |
| 38 | 6.58 | F 74% | 0.38 | 0.81 | 0.36 | 0.51 |
| 39 | 6.75 | F 88% | 0.81 | 1.10 | 0.59 | 0.83 |
| 40 | 7.04 | F 73% | 0.43 | 0.27 | 0.48 | 0.39 |
| 41 | 7.08 | F 68% | 0.37 | 0.43 | 0.53 | 0.44 |
| 42 | 7.14 | F 83% | 0.59 | 0.55 | 0.53 | 0.55 |
| 43 | 7.33 | F 68% | 0.67 | 1.04 | 0.10 | 0.60 |
| 44 | 7.46 | F 64% | 0.83 | 1.16 | −0.03 | 0.65 |
| 45 | 7.49 | F 69% | 0.30 | 0.35 | 0.72 | 0.46 |
| 46 | 7.67 | F 75% | 1.05 | 1.16 | 0.09 | 0.77 |
| 47 | 7.74 | F 57% | 0.25 | 0.37 | 0.59 | 0.40 |
| 48 | 8.08 | F 69% | 0.68 | 0.93 | 0.28 | 0.63 |
| 49 | 8.20 | F 90% | 0.79 | 0.44 | 0.14 | 0.45 |
| 50 | 8.47 | F 87% | 0.93 | 0.64 | 0.40 | 0.66 |
| 51 | 8.58 | F 87% | 1.17 | 0.82 | 0.28 | 0.76 |
| 52 | 8.68 | F 92% | 0.98 | 0.64 | 0.47 | 0.70 |
| 53 | 8.74 | F 90% | 1.05 | 0.62 | 0.50 | 0.72 |
| 54 | 8.85 | F 93% | 1.00 | 0.74 | 0.40 | 0.71 |
| 55 | 8.96 | F 97% | 0.94 | 0.68 | 0.19 | 0.60 |
| 56 | 9.11 | F 98% | 0.97 | 0.80 | 0.29 | 0.69 |
| 57 | 9.24 | F 95% | 0.82 | 0.74 | 0.49 | 0.68 |
| 58 | 9.51 | F 98% | 0.80 | 0.90 | 0.29 | 0.66 |
| 59 | 9.62 | F 90% | 0.64 | 0.77 | 0.41 | 0.60 |
| 60 | 9.73 | F 93% | 0.59 | 0.66 | 0.47 | 0.57 |
| 61 | 9.84 | F 97% | 0.99 | 1.17 | 0.08 | 0.75 |
| 62 | 9.92 | F 96% | 0.72 | 0.75 | 0.49 | 0.65 |
| 63 | 9.95 | F 97% | 1.09 | 1.11 | 0.16 | 0.79 |
| 64 | 10.00 | F 98% | 0.98 | 1.10 | 0.29 | 0.79 |
| 65 | 10.39 | F 72% | 0.01 | 0.02 | 0.74 | 0.26 |
| 66 | 10.83 | F 63% | 0.32 | 0.18 | 0.55 | 0.35 |
| 67 | 11.14 | F 57% | 0.19 | 0.20 | 0.80 | 0.40 |
| 68 | 11.18 | F 55% | 1.11 | 0.76 | −0.06 | 0.60 |
| 69 | 11.40 | F 62% | 0.94 | 0.88 | −0.04 | 0.59 |
| 70 | 11.53 | F 62% | 0.78 | 1.02 | 0.08 | 0.63 |
| 71 | 11.74 | F 63% | 0.77 | 1.40 | −0.04 | 0.71 |
| 72 | 11.76 | F 63% | 0.76 | 1.45 | 0.14 | 0.79 |
| 73 | 11.90 | F 65% | 0.54 | 0.75 | 0.45 | 0.58 |
| 74 | 11.98 | F 67% | 0.88 | 1.12 | 0.11 | 0.70 |
| 75 | 12.22 | F 50% | 1.11 | 0.74 | 0.04 | 0.63 |
| 76 | 12.58 | F 58% | 0.74 | 1.65 | 0.09 | 0.83 |
| 77 | 13.85 | F 100% | 0.70 | 0.92 | 0.05 | 0.55 |
| 78 | 15.07 | F 97% | −0.13 | 0.17 | 0.60 | 0.21 |
| 79 | 15.36 | F 98% | 0.44 | 0.77 | −0.07 | 0.38 |
| 80 | 15.42 | F 89% | −0.20 | 0.15 | 0.65 | 0.20 |
| 81 | 15.46 | F 100% | 0.43 | 0.68 | −0.07 | 0.35 |
| 82 | 15.67 | F 100% | 0.51 | 0.64 | 0.03 | 0.39 |
| 83 | 16.56 | F 92% | −0.34 | 0.02 | 0.52 | 0.06 |
| 84 | 16.73 | F 90% | −0.04 | 0.29 | 0.34 | 0.19 |
| 85 | 16.82 | F 59% | 0.61 | 0.57 | 0.02 | 0.40 |
| 86 | 17.02 | F 66% | 0.38 | 0.88 | 0.06 | 0.44 |
| 87 | 17.23 | F 61% | 0.69 | 0.41 | 0.00 | 0.36 |
| 88 | 17.40 | F 63% | 0.36 | 0.97 | 0.08 | 0.47 |
| 89 | 17.80 | F 82% | 0.02 | 0.31 | 0.33 | 0.22 |
| 90 | 17.84 | F 84% | 0.16 | 0.29 | 0.25 | 0.24 |
| 91 | 18.12 | F 82% | 0.00 | 0.20 | 0.31 | 0.17 |
| 92 | 18.37 | F 59% | 0.55 | 0.36 | −0.08 | 0.28 |
| 93 | 18.40 | F 82% | 0.03 | 0.19 | 0.34 | 0.19 |
| 94 | 18.53 | F 66% | 0.24 | 0.66 | 0.09 | 0.33 |
| 95 | 18.57 | F 88% | 0.12 | 0.42 | 0.15 | 0.23 |
| 96 | 18.65 | F 59% | 0.64 | 0.33 | 0.02 | 0.33 |
| 97 | 18.89 | F 65% | 0.31 | 0.69 | 0.11 | 0.37 |
| 98 | 19.01 | F 86% | 0.07 | 0.39 | 0.15 | 0.20 |
| 99 | 22.00 | F 75% | −0.04 | 0.00 | 0.39 | 0.12 |
| 100 | 22.23 | F 70% | 0.02 | 0.00 | 0.30 | 0.11 |
| 101 | 22.53 | F 71% | 0.02 | 0.04 | 0.36 | 0.14 |
| 102 | 23.51 | F 67% | 0.02 | 0.04 | 0.34 | 0.14 |

Over the whole mesh, with the branches numbered by frequency at each wave vector:

| Branch | Range (THz) | Mean γ | Its standard deviation | Heat capacity at 300 K (k) | Mostly |
| --- | --- | --- | --- | --- | --- |
| 1 | 0.28 to 2.40 | 1.29 | 0.86 | 0.994 | F 56% |
| 2 | 0.36 to 2.51 | 1.20 | 0.74 | 0.992 | F 59% |
| 3 | 0.66 to 2.62 | 1.18 | 0.58 | 0.990 | F 60% |
| 4 | 0.94 to 2.74 | 1.28 | 0.45 | 0.988 | F 62% |
| 5 | 1.08 to 2.88 | 1.28 | 0.42 | 0.987 | F 62% |
| 6 | 1.69 to 3.12 | 1.21 | 0.49 | 0.985 | F 64% |
| 7 | 1.78 to 3.20 | 1.33 | 0.38 | 0.983 | F 67% |
| 8 | 2.11 to 3.27 | 1.35 | 0.41 | 0.981 | F 70% |
| 9 | 2.27 to 3.34 | 1.33 | 0.44 | 0.980 | F 70% |
| 10 | 2.41 to 3.50 | 1.43 | 0.43 | 0.979 | F 73% |
| 11 | 2.75 to 3.60 | 1.47 | 0.57 | 0.977 | F 74% |
| 12 | 3.03 to 3.67 | 1.44 | 0.56 | 0.975 | F 75% |
| 13 | 3.30 to 3.78 | 1.41 | 0.53 | 0.973 | F 77% |
| 14 | 3.49 to 3.88 | 1.35 | 0.52 | 0.971 | F 77% |
| 15 | 3.74 to 3.99 | 1.27 | 0.27 | 0.969 | F 82% |
| 16 | 3.83 to 4.08 | 1.30 | 0.30 | 0.967 | F 84% |
| 17 | 3.93 to 4.15 | 1.28 | 0.29 | 0.966 | F 83% |
| 18 | 4.00 to 4.26 | 1.32 | 0.26 | 0.964 | F 84% |
| 19 | 4.11 to 4.36 | 1.26 | 0.23 | 0.963 | F 83% |
| 20 | 4.19 to 4.52 | 1.17 | 0.19 | 0.961 | F 83% |
| 21 | 4.33 to 4.67 | 1.16 | 0.15 | 0.958 | F 83% |
| 22 | 4.41 to 4.90 | 0.94 | 0.14 | 0.955 | F 82% |
| 23 | 4.56 to 4.99 | 0.89 | 0.15 | 0.953 | F 80% |
| 24 | 4.75 to 5.08 | 0.91 | 0.12 | 0.950 | F 80% |
| 25 | 4.87 to 5.26 | 0.88 | 0.15 | 0.948 | F 80% |
| 26 | 5.01 to 5.39 | 0.85 | 0.13 | 0.945 | F 82% |
| 27 | 5.13 to 5.52 | 0.90 | 0.18 | 0.942 | F 81% |
| 28 | 5.34 to 5.60 | 0.82 | 0.19 | 0.938 | F 79% |
| 29 | 5.45 to 5.77 | 0.80 | 0.14 | 0.936 | F 76% |
| 30 | 5.61 to 5.95 | 0.54 | 0.13 | 0.932 | F 65% |
| 31 | 5.74 to 6.09 | 0.50 | 0.10 | 0.928 | F 59% |
| 32 | 5.80 to 6.16 | 0.49 | 0.10 | 0.926 | F 59% |
| 33 | 5.97 to 6.41 | 0.51 | 0.08 | 0.923 | F 61% |
| 34 | 6.02 to 6.48 | 0.50 | 0.08 | 0.920 | F 65% |
| 35 | 6.08 to 6.53 | 0.51 | 0.08 | 0.917 | F 67% |
| 36 | 6.16 to 6.82 | 0.58 | 0.10 | 0.913 | F 79% |
| 37 | 6.40 to 6.90 | 0.61 | 0.07 | 0.910 | F 79% |
| 38 | 6.50 to 6.98 | 0.61 | 0.09 | 0.907 | F 80% |
| 39 | 6.69 to 7.06 | 0.64 | 0.09 | 0.904 | F 82% |
| 40 | 6.91 to 7.15 | 0.56 | 0.09 | 0.900 | F 82% |
| 41 | 7.07 to 7.30 | 0.65 | 0.10 | 0.897 | F 82% |
| 42 | 7.15 to 7.44 | 0.65 | 0.07 | 0.894 | F 80% |
| 43 | 7.26 to 7.48 | 0.64 | 0.07 | 0.892 | F 78% |
| 44 | 7.36 to 7.58 | 0.63 | 0.06 | 0.889 | F 76% |
| 45 | 7.45 to 7.86 | 0.65 | 0.07 | 0.884 | F 74% |
| 46 | 7.60 to 8.00 | 0.64 | 0.07 | 0.881 | F 73% |
| 47 | 7.71 to 8.13 | 0.61 | 0.08 | 0.877 | F 73% |
| 48 | 7.78 to 8.28 | 0.61 | 0.09 | 0.872 | F 78% |
| 49 | 8.07 to 8.45 | 0.61 | 0.11 | 0.866 | F 89% |
| 50 | 8.15 to 8.58 | 0.64 | 0.07 | 0.862 | F 90% |
| 51 | 8.22 to 8.68 | 0.67 | 0.08 | 0.858 | F 90% |
| 52 | 8.28 to 8.87 | 0.65 | 0.07 | 0.856 | F 89% |
| 53 | 8.54 to 8.92 | 0.68 | 0.08 | 0.852 | F 89% |
| 54 | 8.68 to 9.00 | 0.68 | 0.04 | 0.849 | F 88% |
| 55 | 8.75 to 9.13 | 0.72 | 0.07 | 0.846 | F 87% |
| 56 | 8.80 to 9.23 | 0.65 | 0.10 | 0.843 | F 83% |
| 57 | 9.17 to 9.60 | 0.63 | 0.10 | 0.831 | F 92% |
| 58 | 9.26 to 9.75 | 0.62 | 0.07 | 0.827 | F 90% |
| 59 | 9.56 to 9.84 | 0.62 | 0.05 | 0.822 | F 89% |
| 60 | 9.66 to 9.94 | 0.62 | 0.06 | 0.819 | F 89% |
| 61 | 9.71 to 10.04 | 0.73 | 0.08 | 0.816 | F 88% |
| 62 | 9.77 to 10.19 | 0.71 | 0.08 | 0.813 | F 87% |
| 63 | 9.93 to 10.29 | 0.70 | 0.06 | 0.808 | F 85% |
| 64 | 10.00 to 10.43 | 0.73 | 0.07 | 0.804 | F 85% |
| 65 | 10.27 to 10.53 | 0.54 | 0.18 | 0.798 | F 75% |
| 66 | 10.46 to 10.84 | 0.56 | 0.11 | 0.789 | F 70% |
| 67 | 10.56 to 11.14 | 0.59 | 0.11 | 0.783 | F 67% |
| 68 | 10.65 to 11.24 | 0.61 | 0.08 | 0.779 | F 66% |
| 69 | 10.77 to 11.54 | 0.63 | 0.13 | 0.773 | F 68% |
| 70 | 10.90 to 11.66 | 0.58 | 0.09 | 0.768 | F 67% |
| 71 | 11.00 to 11.79 | 0.61 | 0.10 | 0.763 | F 67% |
| 72 | 11.08 to 11.85 | 0.66 | 0.08 | 0.759 | F 67% |
| 73 | 11.16 to 11.92 | 0.68 | 0.07 | 0.756 | F 67% |
| 74 | 11.38 to 12.02 | 0.61 | 0.10 | 0.750 | F 66% |
| 75 | 11.53 to 12.36 | 0.61 | 0.08 | 0.744 | F 64% |
| 76 | 11.83 to 12.66 | 0.69 | 0.14 | 0.732 | F 59% |
| 77 | 13.94 to 15.21 | 0.41 | 0.14 | 0.638 | F 83% |
| 78 | 15.07 to 15.39 | 0.29 | 0.05 | 0.624 | F 90% |
| 79 | 15.36 to 15.64 | 0.24 | 0.04 | 0.614 | F 91% |
| 80 | 15.43 to 15.75 | 0.28 | 0.06 | 0.609 | F 92% |
| 81 | 15.49 to 16.49 | 0.32 | 0.06 | 0.599 | F 91% |
| 82 | 15.69 to 16.62 | 0.33 | 0.07 | 0.594 | F 90% |
| 83 | 16.03 to 16.92 | 0.30 | 0.07 | 0.583 | F 92% |
| 84 | 16.14 to 17.03 | 0.33 | 0.07 | 0.578 | F 92% |
| 85 | 16.44 to 17.25 | 0.44 | 0.05 | 0.564 | F 66% |
| 86 | 16.57 to 17.36 | 0.41 | 0.07 | 0.560 | F 68% |
| 87 | 17.08 to 17.55 | 0.31 | 0.05 | 0.550 | F 69% |
| 88 | 17.36 to 17.71 | 0.32 | 0.07 | 0.542 | F 70% |
| 89 | 17.47 to 18.18 | 0.29 | 0.06 | 0.525 | F 75% |
| 90 | 17.69 to 18.32 | 0.28 | 0.08 | 0.519 | F 78% |
| 91 | 18.12 to 18.43 | 0.24 | 0.03 | 0.512 | F 86% |
| 92 | 18.23 to 18.61 | 0.25 | 0.03 | 0.507 | F 81% |
| 93 | 18.37 to 18.75 | 0.25 | 0.04 | 0.503 | F 80% |
| 94 | 18.51 to 18.87 | 0.24 | 0.05 | 0.498 | F 82% |
| 95 | 18.60 to 19.72 | 0.27 | 0.04 | 0.486 | F 72% |
| 96 | 18.69 to 19.86 | 0.27 | 0.04 | 0.479 | F 68% |
| 97 | 18.91 to 20.14 | 0.27 | 0.04 | 0.471 | F 65% |
| 98 | 19.02 to 20.37 | 0.31 | 0.03 | 0.462 | F 62% |
| 99 | 22.00 to 22.19 | 0.13 | 0.01 | 0.386 | F 74% |
| 100 | 22.24 to 22.36 | 0.12 | 0.01 | 0.380 | F 69% |
| 101 | 22.43 to 22.61 | 0.14 | 0.01 | 0.374 | F 70% |
| 102 | 22.82 to 23.50 | 0.14 | 0.00 | 0.357 | F 70% |

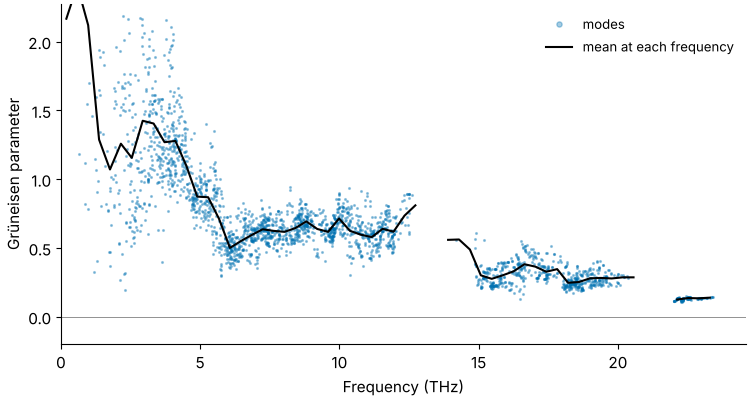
The volume Grüneisen parameters of 2,500 modes of F2 picked at random from the mesh, of which 18 lie outside the plot. A positive one softens as the crystal swells. Modes with a negative one hold 0.0% of the heat capacity at 300 K.

#### Expansion to first order

Warming at a fixed cell builds up a thermal pressure, positive in compression, whose slope with temperature is Σ c·γᵢ/V over the modes, where c is a mode's heat capacity. Letting the cell yield turns that into α = S·Σ c·γ/V. At 300 K, Cv = 2.3916 k per atom and V = 11.819 Å³ per atom, so Cv/V = 2.7937 MPa/K.

| Direction | γ, weighted by heat capacity | Thermal pressure's slope (MPa/K) | α (10⁻⁶/K) |
| --- | --- | --- | --- |
| xx | 0.826 | 2.307 | 30.46 |
| yy | 0.850 | 2.375 | 11.15 |
| zz | 0.602 | 1.681 | 26.53 |
| yz | −0.022 | −0.061 | −7.15 |
| xz | −0.001 | −0.002 | 0.80 |
| xy | −0.003 | −0.009 | −0.07 |

The first three add up to a volume coefficient of 68.1×10⁻⁶/K, and the shears are engineering strains. The tensor's principal values are 10.4, 27.3, 30.5×10⁻⁶/K. Zero-point motion alone swells the static cell by 1.28% in volume. The heat capacity at constant pressure adds T·V·α·C·α, which is 0.0364 k per atom at 300 K.

| T (K) | γ = αBV/Cv | α along a (10⁻⁶/K) | along b | along c | α volume | Volume over the static one (%) | Cp (J/(K mol of atoms)) |
| --- | --- | --- | --- | --- | --- | --- | --- |
| 30 | 1.425 | 2.30 | 0.44 | 4.40 | 7.18 | 1.283 | 1.064 |
| 40 | 1.314 | 4.72 | 0.95 | 7.09 | 12.78 | 1.293 | 2.058 |
| 50 | 1.225 | 7.27 | 1.55 | 9.61 | 18.44 | 1.308 | 3.185 |
| 75 | 1.063 | 13.02 | 3.18 | 14.56 | 30.74 | 1.371 | 6.131 |
| 100 | 0.962 | 17.59 | 4.72 | 17.92 | 40.21 | 1.460 | 8.869 |
| 125 | 0.896 | 21.08 | 6.09 | 20.27 | 47.41 | 1.570 | 11.241 |
| 150 | 0.849 | 23.69 | 7.26 | 21.98 | 52.90 | 1.695 | 13.256 |
| 200 | 0.787 | 27.15 | 9.07 | 24.25 | 60.42 | 1.980 | 16.387 |
| 250 | 0.749 | 29.19 | 10.31 | 25.66 | 65.10 | 2.295 | 18.605 |
| 300 | 0.724 | 30.46 | 11.17 | 26.58 | 68.14 | 2.629 | 20.188 |
| 350 | 0.708 | 31.31 | 11.77 | 27.21 | 70.21 | 2.975 | 21.338 |
| 400 | 0.697 | 31.89 | 12.20 | 27.65 | 71.66 | 3.330 | 22.195 |
| 450 | 0.688 | 32.30 | 12.52 | 27.98 | 72.72 | 3.691 | 22.849 |
| 500 | 0.682 | 32.60 | 12.75 | 28.22 | 73.51 | 4.056 | 23.362 |
| 600 | 0.674 | 33.01 | 13.08 | 28.56 | 74.58 | 4.797 | 24.113 |
| 700 | 0.669 | 33.27 | 13.29 | 28.77 | 75.25 | 5.547 | 24.639 |
| 800 | 0.666 | 33.43 | 13.43 | 28.91 | 75.69 | 6.301 | 25.037 |

Under 30 K the mesh is too coarse for the few modes that count. By 900 K the strain from warming has passed 1.7% in the mean or 3% in one direction, and a theory of first order gives no value.

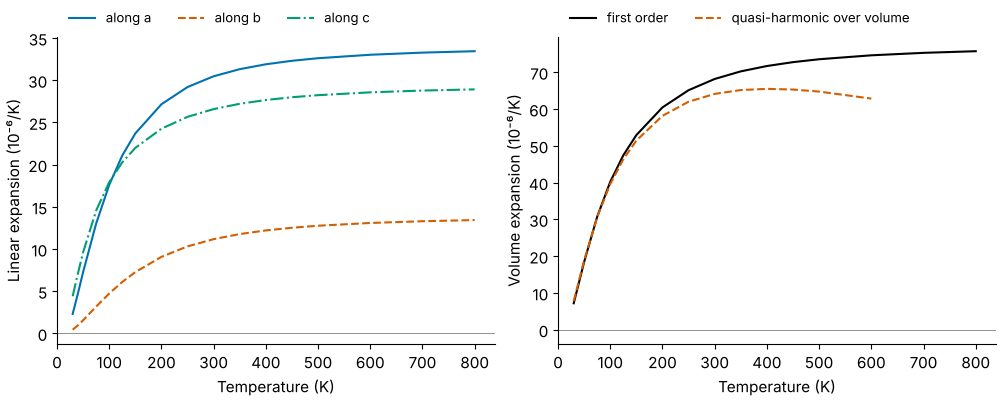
The coefficients of thermal expansion of F2, along the conventional cell's axes to first order (left) and of its volume (right). The first-order curves end before the strain from warming passes 1.7% in the mean or 3% in one direction. The quasi-harmonic curve ends where its least free energy leaves the volumes in the fit, or at 1,000 K.

#### The quasi-harmonic approximation over volume

At each of these volumes the cell's shape and the atoms were relaxed in the static potential, and the phonons were calculated again. Energies are in meV per atom, the static one being measured from the static minimum.

| Change (%) | Volume (Å³/atom) | Static energy | Static pressure (GPa) | Lowest mode (THz) | Mean (THz) | Phonons' free energy at 0 K | 300 K | 600 K | 900 K | In the fit |
| --- | --- | --- | --- | --- | --- | --- | --- | --- | --- | --- |
| −3.5 | 11.405 | 1.51 | 1.243 | 0.29 | 9.941 | 61.67 | 32.18 | −58.35 | −186.28 | yes |
| −2.0 | 11.583 | 0.47 | 0.658 | 0.29 | 9.862 | 61.18 | 31.22 | −60.10 | −188.85 | yes |
| −1.0 | 11.701 | 0.11 | 0.313 | 0.29 | 9.813 | 60.87 | 30.61 | −61.21 | −190.49 | yes |
| 0.0 | 11.819 | 0.00 | 0.000 | 0.28 | 9.766 | 60.59 | 30.01 | −62.29 | −192.08 | yes |
| 1.0 | 11.937 | 0.11 | −0.280 | 0.28 | 9.723 | 60.32 | 29.45 | −63.32 | −193.58 | yes |
| 2.0 | 12.056 | 0.40 | −0.527 | 0.27 | 9.683 | 60.07 | 28.93 | −64.28 | −195.01 | yes |
| 3.5 | 12.233 | 1.16 | −0.830 | 0.25 | 9.631 | 59.74 | 28.22 | −65.58 | −196.93 | yes |
| 5.0 | 12.410 | 2.21 | −1.040 | 0.22 | 9.591 | 59.50 | 27.65 | −66.63 | −198.47 | yes |
| 7.0 | 12.646 | 3.83 | −1.115 | 0.14 | 9.571 | 59.37 | 27.28 | −67.34 | −199.53 | no |
| 9.5 | 12.942 | 5.58 | −0.753 | 0.12 | 9.622 | 59.69 | 27.85 | −66.34 | −198.06 | no |

Modes that are imaginary or under 0.1 THz are left out of the sums, and take their entropy with them. So the fit uses the longest run of volumes round the static one in which a real lowest mode keeps a third of its frequency, the share that is left out changes by under 0.05%, the cell relaxed, and the results lie on smooth curves.

The static energy is fitted by a third-order Birch–Murnaghan curve, which gives the calculated pressures within 0.03 GPa, and the phonons' free energy by a parabola, which misses it at 300 K by at most 0.028 meV per atom. Their sum F is least at the equilibrium volume. There B = V·∂²F/∂V², α = (∂s/∂V)/B with s the entropy, and Cp = Cv + T·V·B·α².

| T (K) | Volume (Å³/atom) | B (GPa) | α volume (10⁻⁶/K) | The same to first order | Cp (J/(K mol of atoms)) |
| --- | --- | --- | --- | --- | --- |
| 0 | 11.9635 | 28.4 | 0.0 | 0.0 | 0.000 |
| 50 | 11.9676 | 28.3 | 18.8 | 18.4 | 3.255 |
| 75 | 11.9751 | 28.2 | 30.6 | 30.7 | 6.216 |
| 100 | 11.9856 | 28.0 | 39.6 | 40.2 | 8.958 |
| 125 | 11.9984 | 27.8 | 46.3 | 47.4 | 11.329 |
| 150 | 12.0133 | 27.6 | 51.4 | 52.9 | 13.337 |
| 200 | 12.0464 | 27.2 | 58.1 | 60.4 | 16.449 |
| 250 | 12.0826 | 26.8 | 62.0 | 65.1 | 18.641 |
| 300 | 12.1208 | 26.5 | 64.1 | 68.1 | 20.194 |
| 350 | 12.1602 | 26.2 | 65.1 | 70.2 | 21.310 |
| 400 | 12.1999 | 25.9 | 65.5 | 71.7 | 22.130 |
| 450 | 12.2398 | 25.7 | 65.3 | 72.7 | 22.744 |
| 500 | 12.2797 | 25.5 | 64.7 | 73.5 | 23.213 |
| 600 | 12.3584 | 25.2 | 62.8 | 74.6 | 23.865 |

By 700 K the least free energy has left the volumes in the fit, and no value is given.

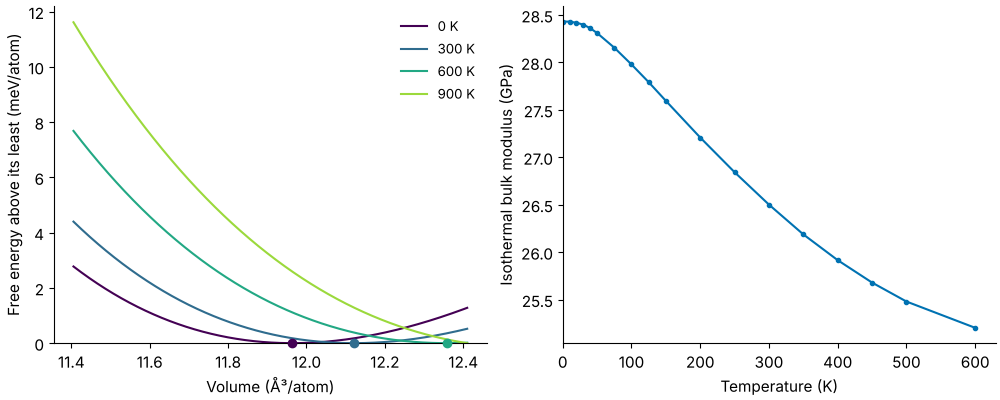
The fitted quasi-harmonic free energy of F2 against volume, each curve measured from its own lowest value, with a dot on each minimum that lies inside the range (left). The bulk modulus is the curvature at the minimum (right).

#### Error bars

The first-order calculation was repeated with a supercell of 1632 atoms, a mesh of 8×8×2 and strains of ±1.0%. Its lowest mode is 0.48 THz. At 300 K the two runs give the following.

| Run | α along a (10⁻⁶/K) | along b | along c | α volume | γ = αBV/Cv | Static B (GPa) | Cp (J/(K mol of atoms)) | Entropy (J/(K mol of atoms)) |
| --- | --- | --- | --- | --- | --- | --- | --- | --- |
| Main | 30.46 | 11.17 | 26.58 | 68.14 | 0.72 | 29.70 | 20.19 | 21.42 |
| Repeated | 30.54 | 11.07 | 26.61 | 68.21 | 0.73 | 29.71 | 20.19 | 21.42 |

The fit over volume was repeated without an outer volume.

| Fit | B (GPa) | α volume (10⁻⁶/K) |
| --- | --- | --- |
| All volumes | 26.50 | 64.09 |
| Without the smallest | 26.97 | 62.74 |
| Without the largest | 26.32 | 66.74 |

The potential was tested against r²SCAN+rVV10 (with parallel spins, and U = 3.30 eV on Co and 2.70 eV on Mn, from the calculation of U) in a cell of 34 atoms of F2, at rest and with every atom moved at random by about 0.06 Å along each axis, one way and then the opposite way. The part of the forces that changes sign is harmonic, and the part that keeps its sign is anharmonic.

| Part | DFT's rms force (eV/Å) | The potential's over DFT's, by least squares | Rms miss |
| --- | --- | --- | --- |
| Harmonic | 1.4564 | 0.91 | 15% |
| Anharmonic | 0.4276 | 1.05 | 39% |

Scaling each set of constants to match DFT gives a further row. The expansion goes as the cubic constants over the square of the harmonic ones, γ as their plain ratio, B as the harmonic ones, and the entropy as −1.5R times their logarithm.

| Value | Source | Arithmetic | Change |
| --- | --- | --- | --- |
| Volume expansion, first order (10⁻⁶/K) | supercell, mesh and strain | 68.21 − 68.14 | 0.07 |
| Volume expansion, first order (10⁻⁶/K) | the two theories | 64.09 − 68.14 | −4.05 |
| Volume expansion, first order (10⁻⁶/K) | the overall force ratio to DFT | 68.14 × (0.91²/1.05 − 1) | −14.40 |
| Volume expansion, quasi-harmonic over volume (10⁻⁶/K) | the two theories | 68.14 − 64.09 | 4.05 |
| Volume expansion, quasi-harmonic over volume (10⁻⁶/K) | the fit's range | 66.74 − 64.09 | 2.65 |
| Volume expansion, quasi-harmonic over volume (10⁻⁶/K) | the overall force ratio to DFT | 64.09 × (0.91²/1.05 − 1) | −13.54 |
| Grüneisen parameter, αBV/Cv | supercell, mesh and strain | 0.73 − 0.72 | 0.01 |
| Grüneisen parameter, αBV/Cv | the two theories | −4.05 × 0.0106, which is BV/Cv in 10⁶ K | −0.04 |
| Grüneisen parameter, αBV/Cv | the overall force ratio to DFT | 0.72 × (0.91/1.05 − 1) | −0.10 |
| Cp (J/(K mol of atoms)) | supercell, mesh and strain | 20.19 − 20.19 | 0.00 |
| Cp (J/(K mol of atoms)) | the expansion's bar | 2 × 14.96/68.14 × 0.30, which is Cp − Cv | 0.13 |
| Vibrational entropy (J/(K mol of atoms)) | supercell, mesh and strain | 21.42 − 21.42 | 0.00 |
| Vibrational entropy (J/(K mol of atoms)) | the overall force ratio to DFT | 1.5R × ln 0.91 | −1.18 |
| Static bulk modulus (GPa) | supercell, mesh and strain | 29.71 − 29.70 | 0.01 |
| Static bulk modulus (GPa) | the overall force ratio to DFT | 29.70 × (1/0.91 − 1) | 2.94 |
| Bulk modulus, quasi-harmonic over volume (GPa) | the fit's range | 26.97 − 26.50 | 0.47 |
| Bulk modulus, quasi-harmonic over volume (GPa) | the overall force ratio to DFT | 26.50 × (1/0.91 − 1) | 2.62 |

A value's bar is the root of the sum of the squares of its changes, and at least one in the last place that is printed.

### The polymorph's values

| At 300 K | Value | Error bar | The bar covers |
| --- | --- | --- | --- |
| Volume expansion, first order (10⁻⁶/K) | 68.1 | ±15.0 | supercell, mesh and strain; the two theories; the overall force ratio to DFT |
| Volume expansion, quasi-harmonic over volume (10⁻⁶/K) | 64.1 | ±14.4 | the two theories; the fit's range; the overall force ratio to DFT |
| Grüneisen parameter, αBV/Cv | 0.72 | ±0.11 | supercell, mesh and strain; the two theories; the overall force ratio to DFT |
| Cp (J/(K mol of atoms)) | 20.19 | ±0.13 | supercell, mesh and strain; the expansion's bar |
| Vibrational entropy (J/(K mol of atoms)) | 21.42 | ±1.18 | supercell, mesh and strain; the overall force ratio to DFT |
| Static bulk modulus (GPa) | 29.7 | ±2.9 | supercell, mesh and strain; the overall force ratio to DFT |
| Bulk modulus, quasi-harmonic over volume (GPa) | 26.5 | ±2.7 | the fit's range; the overall force ratio to DFT |
| Cp (J/(g K)) | 0.726 | ±0.005 | supercell, mesh and strain; the expansion's bar |
| Debye temperature of the hot limit, from the mean square frequency (K) | 699 | not calculated | nothing |

The linear expansion of F2 at 300 K, to first order and in 10⁻⁶/K, is:

| Run | Along a | Along b | Along c | Least principal value | Middle | Greatest |
| --- | --- | --- | --- | --- | --- | --- |
| Main | 30.5 | 11.2 | 26.6 | 10.4 | 27.3 | 30.5 |
| Repeated with other settings | 30.5 | 11.1 | 26.6 | 10.2 | 27.3 | 30.6 |

As a test, six supercells were drawn from the harmonic phonons' own distribution of displacements, with zero-point motion. This is the rms force that the harmonic constants miss in them, as a share of the whole, at the first of 100, 300 and 600 K where it passes 40%. The test's supercell is smaller than the phonons', and has harmonic constants of its own. A large share need not shift an element's mean frequency much.

| T (K) | All atoms of F2 | F | Mn | Co |
| --- | --- | --- | --- | --- |
| 600 | 34% | 35% | 30% | 45% |

No bar covers anharmonicity beyond the quasi-harmonic level or the functional's error. The test against DFT enters only as overall ratios of the forces in a fixed cell, and strains nothing, so the potential's error can be far over these bars, most of all in the bulk modulus. The potential has no spins, so magnetic order, its heat capacity and its coupling to the lattice are left out. For Co in F2 45% of the rms force isn't harmonic at 600 K, so that element's motion is rough from there. No separate long-range electric term is added to the phonons, so the splitting of longitudinal from transverse optical modes is missing at Γ and rough near it. Values above room temperature assume that the phase survives.

The route over volume fits a parabola to the phonons' free energy and entropy. On the same volumes, other polynomials give:

| T (K) | Fit | Volume expansion (10⁻⁶/K) | Bulk modulus (GPa) |
| --- | --- | --- | --- |
| 600 | Parabola, as above | 62.8 | 25.2 |
| 600 | Cubic | 46.7 | 32.3 |
| 600 | Quartic | 42.0 | 35.7 |

So these quasi-harmonic values hang on the fit's order, which no bar covers. The higher orders also follow the noise more, so they don't replace the parabola's.

